# Simulated properties of Ce3Sc5Al8O24, polymorph F1 (part 1 of 2)

The nominal charges in Ce3Sc5Al8O24 are Ce +3, Sc +3, Al +3 and O -2. A structure search gave the polymorphs and their orderings their names. “The learned potential” is the interatomic potential of that search. PET-MAD and PET-OMat are open learned potentials, and are named wherever they're used. Our DFT code, like VASP, is a plane-wave DFT code. These logs supplement a report on the compound, whose other calculations supply the inputs that aren't derived here.

S1, one ordering of polymorph F1, as relaxed in r²SCAN+rVV10 with no U, in fractional coordinates:
P1; a 6.730, b 7.863, c 9.422, α 101.7, β 100.6, γ 92.0
Ce 0.821 0.216 0.034
Ce 0.819 0.717 0.536
Ce 0.183 0.283 0.467
Sc 0.410 0.425 0.831
Sc 0.591 0.577 0.172
Sc 0.212 0.773 0.977
Sc 0.407 0.919 0.327
Sc 0.598 0.082 0.672
Al 0.305 0.193 0.079
Al 0.122 0.039 0.741
Al 0.889 0.951 0.261
Al 0.702 0.804 0.921
Al 0.311 0.700 0.589
Al 0.118 0.544 0.236
Al 0.890 0.466 0.769
Al 0.697 0.301 0.420
O 0.188 0.818 0.724
O 0.110 0.113 0.926
O 0.136 0.507 0.876
O 0.485 0.332 0.036
O 0.619 0.990 0.860
O 0.301 0.179 0.697
O 0.701 0.821 0.305
O 0.375 0.996 0.128
O 0.507 0.678 0.965
O 0.870 0.523 0.138
O 0.904 0.888 0.072
O 0.826 0.173 0.294
O 0.182 0.323 0.208
O 0.123 0.605 0.428
O 0.131 0.973 0.370
O 0.487 0.835 0.538
O 0.609 0.484 0.359
O 0.289 0.679 0.180
O 0.709 0.327 0.811
O 0.394 0.511 0.643
O 0.515 0.163 0.461
O 0.879 0.021 0.632
O 0.889 0.397 0.577
O 0.814 0.679 0.786
Ce has 8 O at 2.35–2.76 Å; Sc has 6 O at 2.01–2.53 Å; Al has 4 O at 1.74–1.79 Å.
By those neighbours, the Ce polyhedra share edges with one another and form isolated groups; the Sc polyhedra share edges with one another and form chains; the Al polyhedra share corners with one another and form chains. All the bonds between cations and anions together form a three-dimensional network.

A calculation below may use another cell or other axes, or relax the structure again.

## Magnetism of Ce3Sc5Al8O24, polymorph F1

The report has this polymorph's magnetic study, which fixed its Hubbard U as follows.

Our DFT code, linear response in r²SCAN+U, polymorph F1, in a first state, with U in = Ce 4.0 eV, cell repeated 1×1×1
Crystal: 40 atoms, lattice volume = 478.535 Å³
Ce (atom 37 and its equivalents): n₀ = 1.1569, χ₀ = -0.0363 eV⁻¹, χ = -0.0320 eV⁻¹, U = 3.681 eV
Ce (atom 38 and its equivalents): n₀ = 1.1526, χ₀ = -0.0357 eV⁻¹, χ = -0.0316 eV⁻¹, U = 3.650 eV
Ce (atom 39 and its equivalents): n₀ = 1.1514, χ₀ = -0.0354 eV⁻¹, χ = -0.0313 eV⁻¹, U = 3.649 eV

Our DFT code, linear response in r²SCAN+U, polymorph F1, in the lowest state of that study, with U in = Ce 3.66 eV, cell repeated 1×1×1
Crystal: 40 atoms, lattice volume = 478.535 Å³
Ce (atom 37 and its equivalents): n₀ = 1.1622, χ₀ = -0.0382 eV⁻¹, χ = -0.0335 eV⁻¹, U = 3.738 eV
Ce (atom 38 and its equivalents): n₀ = 1.1579, χ₀ = -0.0376 eV⁻¹, χ = -0.0330 eV⁻¹, U = 3.721 eV
Ce (atom 39 and its equivalents): n₀ = 1.1566, χ₀ = -0.0373 eV⁻¹, χ = -0.0328 eV⁻¹, U = 3.722 eV

U by element, polymorph F1. The U used comes from the state before the last search, as the mean over that element's sites, and the last column is how far it moves when recalculated in that search's lowest state
element  U used (eV)  from             change (eV)
Ce       3.66         linear response  0.07

## Elastic constants of Ce3Sc5Al8O24, polymorph F1

The elastic tensor says how hard the crystal is to deform in each way, and so whether it is mechanically stable, how stiff a polycrystal or a film of it would be, and how fast sound travels in it. It is found here by straining the cell a little, relaxing the atoms and reading the stress.

The values are for this polymorph's structure S1.

### The set-up

The calculations are in VASP, with the projector augmented-wave method, plane waves up to 600 eV and r²SCAN+rVV10 with a Hubbard U of 4.3 eV on Ce's f shell (fitted to HSE06's gap). The cell has 40 atoms, and its k-mesh is 3×3×2, centred on Γ. To keep one filling of the f shell, each distorted cell's run starts in the cell that it came from, where it must give that cell's energy to 0.1 meV per atom, if need be by restarting from that cell's on-site density matrices. It then carries those orbitals over. There is no spin–orbit coupling. Every distorted cell keeps that mesh and the same Fourier grids, of which the finer is 144×160×192, so that the errors of the grids cancel between cells. VASP calculates one fixed geometry at a time, which is called a point, and a quasi-Newton optimiser outside it moves the atoms between points, with a first guess at the curvatures that it corrects as it goes. The U comes from a separate calculation on this compound, and is held fixed as the cell is strained. No error bar here covers its uncertainty. The spins are in the lowest collinear order that was found for this structure. The cell's moment is 1.00 μB, and the moments within the atoms' spheres are 0.95, 0.95, -0.95 μB on Ce.

The U and these settings move the minimum a little, so the cell was relaxed again, from where an earlier relaxation had ended, and then the atoms alone. The points' volumes were 478.54, 478.54, 480.48, 480.60, 480.33, 480.33, 480.33, 480.33, 480.33, 480.33, 480.33, 480.33, 480.33, 480.33, 480.33, 480.33 and 480.33 Å³. A soft crystal's stress depends strongly on where its atoms sit, so the limit on forces is 3 meV/Å, or 6 after eight points. VASP's input for the last of these points was:

```
ENCUT = 600
PREC = Normal
LASPH = True
GGA_COMPAT = False
LMAXMIX = 6
LREAL = False
ISIF = 2
ALGO = Normal
EDIFF = 2e-06
NELM = 100
NELMIN = 14
NBANDS = 175
ISMEAR = 0
SIGMA = 0.03
NGXF = 144
NGYF = 160
NGZF = 192
NGX = 48
NGY = 50
NGZ = 60
AMIX = 0.2
AMIX_MAG = 0.6
BMIX_MAG = 0.3
AMIN = 0.03
ISPIN = 2
MAGMOM = 0.0 0.0 0.0 0.0 0.0 0.0 0.0 0.0 0.0 0.0 0.0 0.0 0.0 0.0 0.0 0.0 0.0 0.0 0.0 0.0 0.0 0.0 0.0 0.0 0.0 0.0 0.0 0.0 0.0 0.0 0.0 0.0 0.0 0.0 0.0 0.0 0.0 0.899 0.901 -0.901
LDAU = True
LDAUTYPE = 2
LDAUL = -1 -1 -1 3
LDAUU = 0.0 0.0 0.0 4.3
LDAUJ = 0 0 0 0
METAGGA = R2SCAN
LUSE_VDW = True
IVDW_NL = 2
BPARAM = 11.95
CPARAM = 0.0093
```

The run was last resumed at point 8, which starts the electrons afresh. There they settled only in a direct minimisation of the energy, which isn't listed, and were then checked in these cycles, whose columns are the step, the energy in eV, its change, the change of the band energy, the number of evaluations, and the residuals of the orbitals and of the density:

```
DAV:   1    -0.494082064054E+03   -0.49408E+03   -0.12728E-05  7380   0.236E-02    0.232E-03
DAV:   2    -0.494082064264E+03   -0.21014E-06   -0.19779E-06  7125   0.143E-02    0.228E-03
DAV:   3    -0.494082064354E+03   -0.90680E-07   -0.84626E-07  6525   0.852E-03    0.230E-03
DAV:   4    -0.494082064406E+03   -0.51259E-07   -0.51878E-07  6225   0.739E-03    0.239E-03
DAV:   5    -0.494082064472E+03   -0.66524E-07   -0.34550E-07  5580   0.539E-03
```

For each point the next listing has VASP's last cycle, its energy in eV and its stress, and then the largest force. The stress is in kbar, in the order xx, yy, zz, xy, yz, zx, and is positive in compression. Below, stresses are multiplied by −0.1, to be in GPa and positive in tension, and are put in the order xx, yy, zz, yz, xz, xy.

```
point 1
DAV:   5    -0.494078069412E+03   -0.64445E-06   -0.35966E-07  6352   0.522E-03
   1 F= -.49407807E+03 E0= -.49407807E+03  d E =-.101307E-33  mag=     1.0000
  in kB       0.84014     3.13537     2.61858    -0.30214     1.57617     1.24408
  largest force 263.6 meV/Å
point 2
DAV:  74    -0.493856739740E+03    0.58103E-06   -0.18910E-05  8910   0.181E-02
   1 F= -.49385674E+03 E0= -.49385674E+03  d E =-.430747E-14  mag=     1.0000
  in kB       0.67968     2.65045     2.45524    -0.19954     0.88246     1.29143
  largest force 331.0 meV/Å
point 3
DAV:  32    -0.493878411975E+03   -0.19572E-05   -0.23333E-06  6810   0.813E-03
   1 F= -.49387841E+03 E0= -.49387841E+03  d E =-.302879E-37  mag=     1.0000
  in kB      -5.05230    -4.98124    -5.73558    -0.29738    -0.27588     0.18682
  largest force 130.2 meV/Å
point 4
DAV:  21    -0.493886169412E+03    0.14306E-05   -0.10020E-06  6150   0.770E-03
   1 F= -.49388617E+03 E0= -.49388617E+03  d E =-.114687E-29  mag=     1.0000
  in kB      -4.81096    -5.35211    -4.81324    -0.12639    -0.10041    -0.22561
  largest force 29.9 meV/Å
point 5
DAV:  54    -0.493889142560E+03   -0.19656E-05   -0.51462E-06  7650   0.923E-03
   1 F= -.49388914E+03 E0= -.49388914E+03  d E =-.599088E-29  mag=     1.0000
  in kB      -4.21708    -4.33005    -4.34480    -0.07053    -0.07365    -0.10800
  largest force 11.7 meV/Å
point 6
DAV:   5    -0.494082064434E+03   -0.46246E-07   -0.33091E-07  5400   0.532E-03
   1 F= -.49408206E+03 E0= -.49408206E+03  d E =-.432553E-19  mag=     1.0000
  in kB      -4.53224    -4.22410    -3.78404    -0.56240     0.43237    -0.21245
  largest force 123.2 meV/Å
point 7
DAV:   5    -0.494082059784E+03   -0.18226E-07   -0.35199E-07  4875   0.545E-03
   1 F= -.49408206E+03 E0= -.49408206E+03  d E =-.327021E-19  mag=     1.0000
  in kB      -4.51648    -4.20945    -3.76382    -0.56751     0.42791    -0.21227
  largest force 123.8 meV/Å
point 8
DAV:   5    -0.494082064472E+03   -0.66524E-07   -0.34550E-07  5580   0.539E-03
   1 F= -.49408206E+03 E0= -.49408206E+03  d E =-.323066E-19  mag=     1.0000
  in kB      -4.53004    -4.22203    -3.78201    -0.56216     0.43223    -0.21290
  largest force 123.1 meV/Å
point 9
DAV:  10    -0.494084075319E+03    0.39008E-06   -0.13653E-05 10590   0.200E-02
   1 F= -.49408408E+03 E0= -.49408408E+03  d E =-.184084E-21  mag=     1.0000
  in kB      -4.47079    -4.07650    -4.08193    -0.49958     0.43399    -0.55224
  largest force 40.8 meV/Å
point 10
DAV:   8    -0.494084264436E+03    0.19668E-05   -0.47384E-06  8040   0.150E-02
   1 F= -.49408426E+03 E0= -.49408426E+03  d E =-.745571E-20  mag=     1.0000
  in kB      -4.60391    -4.15837    -4.05757    -0.45529     0.43394    -0.42258
  largest force 9.4 meV/Å
point 11
DAV:  12    -0.494081837210E+03    0.46995E-06   -0.34278E-06  7710   0.154E-02
   1 F= -.49408184E+03 E0= -.49408184E+03  d E =-.137954E-18  mag=     1.0000
  in kB      -5.06183    -4.29744    -3.73466    -0.01322     0.15511     0.44186
  largest force 103.2 meV/Å
point 12
DAV:  14    -0.494084217548E+03   -0.74688E-06   -0.99970E-06  7320   0.201E-02
   1 F= -.49408422E+03 E0= -.49408422E+03  d E =-.163323E-19  mag=     1.0000
  in kB      -4.66734    -4.20092    -3.96845    -0.36642     0.34248    -0.25594
  largest force 15.1 meV/Å
point 13
DAV:  14    -0.494084257984E+03   -0.23867E-06   -0.21532E-07  4500   0.524E-03
   1 F= -.49408426E+03 E0= -.49408426E+03  d E =-.730551E-19  mag=     1.0000
  in kB      -4.63192    -4.18737    -3.98069    -0.38808     0.36394    -0.29596
  largest force 5.5 meV/Å
point 14
DAV:  14    -0.494084275983E+03    0.43892E-06   -0.11894E-06  4545   0.131E-02
   1 F= -.49408428E+03 E0= -.49408428E+03  d E =-.179855E-18  mag=     1.0000
  in kB      -4.56867    -4.15286    -3.96463    -0.41177     0.38422    -0.36719
  largest force 3.4 meV/Å
point 15
DAV:  14    -0.494084282585E+03   -0.97636E-07   -0.37271E-07  5175   0.482E-03
   1 F= -.49408428E+03 E0= -.49408428E+03  d E =-.684594E-18  mag=     1.0000
  in kB      -4.55794    -4.14399    -4.00085    -0.43022     0.38129    -0.35860
  largest force 4.8 meV/Å
point 16
DAV:  14    -0.494084283806E+03   -0.17952E-06   -0.25179E-07  4500   0.503E-03
   1 F= -.49408428E+03 E0= -.49408428E+03  d E =-.887540E-18  mag=     1.0000
  in kB      -4.58859    -4.17910    -3.99206    -0.42611     0.39499    -0.37402
  largest force 4.5 meV/Å
point 17
DAV:  14    -0.494084285431E+03   -0.21857E-06   -0.69123E-08  4545   0.221E-03
   1 F= -.49408429E+03 E0= -.49408429E+03  d E =-.923842E-18  mag=     1.0000
  in kB      -4.58969    -4.18163    -3.99242    -0.42633     0.39492    -0.37409
  largest force 2.0 meV/Å
```

The energy jumps by -193 meV at point 6, though the forces just before were at most 11.7 meV/Å, so the electrons probably settled in another filling there. The cell's shape was relaxed before that, and so may keep some stress.

The last point's cell, and its atoms' positions in Å and forces in eV/Å, follow. The atoms are in the order 24 O, 8 Al, 5 Sc and 3 Ce.

```
  volume of cell :      480.33
      direct lattice vectors                 reciprocal lattice vectors
     6.740907400 -0.002764800 -0.007182700     0.148381766  0.005369128  0.029640899
    -0.284021300  7.858812500 -0.001733800     0.000081752  0.127254762  0.027739738
    -1.740252400 -1.975923700  9.069587100     0.000117527  0.000028579  0.110287380

 POSITION                                       TOTAL-FORCE (eV/Angst)
 -----------------------------------------------------------------------------------
     -0.23907      5.00332      6.53444         0.000081     -0.000351      0.000302
     -0.89514     -0.96062      8.39413        -0.000209      0.001187     -0.000081
     -0.74633      2.24204      7.94353         0.000705      0.000013     -0.000517
      3.10855      2.53610      0.32577        -0.000241      0.000052      0.000143
      2.38003      6.06806      7.77272        -0.000495     -0.000098     -0.000456
      0.76389      0.03174      6.31638         0.000323      0.000165     -0.000671
      3.94854      5.84851      2.76437        -0.000045     -0.000074      0.000317
      2.02485      7.57312      1.15524         0.000131     -0.000041     -0.000662
      1.54422      3.42096      8.75067        -0.000135     -0.000163     -0.000589
      5.47548      3.85095      1.24398         0.000434      0.000411     -0.000269
      5.67997      6.87116      0.65813        -0.001078      0.001030      0.000394
      5.00327      0.77572      2.68321         0.000058      0.000093      0.001100
      0.75766      2.12022      1.86522         0.000002     -0.001151      0.001600
     -0.06824      3.89755      3.87564         0.000058     -0.000242      0.000415
     -0.04433      6.89215      3.34795        -0.000099     -0.000054      0.000053
      2.11104      5.50382      4.86934        -0.000153     -0.000201      0.000072
      3.34094      3.08753      3.23580         0.000218      0.000224     -0.000047
      1.44358      4.98005      1.62295         0.000226     -0.000358     -0.000049
      3.27449      0.96880      7.35027        -0.000055      0.000156     -0.000217
      1.40446      2.75636      5.83974         0.000271      0.000125     -0.000213
      2.61698      0.37346      4.17587        -0.000157      0.000450     -0.000195
      4.81683     -1.06208      5.73446         0.000231     -0.000483     -0.000197
      4.86205      2.00066      5.22955        -0.000139      0.000804     -0.000137
      3.94816      3.78379      7.16068         0.000911      0.000262      0.000123
      1.86745      1.35221      0.71180        -0.000046      0.000049     -0.000086
     -0.47676     -1.15856      6.71863         0.000089      0.000053      0.000185
      5.25588      6.95130      2.36982        -0.000131      0.000413      0.000154
      2.89429      4.50317      8.34295        -0.000556      0.000331     -0.000097
      0.88632      4.33738      5.33182         0.000146      0.000207      0.000180
      0.23144      3.81284      2.13266        -0.000057     -0.000055     -0.000255
      4.53016      2.13807      6.97216         0.000300     -0.000012      0.000123
      3.87364      1.53214      3.81123         0.000169     -0.000190     -0.000200
      1.20625      1.68962      7.53538        -0.000196     -0.000050      0.000058
      3.51952      4.19249      1.55157         0.000231     -0.000036     -0.000039
     -0.47598      4.13667      8.85537         0.000358     -0.000319     -0.000590
      1.90894      6.56787      2.96186         0.000244     -0.000014     -0.000455
      2.84174     -0.68813      6.09308        -0.000199     -0.000237     -0.000324
      5.42432      1.60906      0.32314        -0.000503     -0.000898      0.000405
      4.40943      4.56529      4.85476        -0.000130     -0.000622      0.000334
      0.34184      1.30175      4.24143        -0.000562     -0.000377      0.000384
 -----------------------------------------------------------------------------------
    total drift:                               -0.001011     -0.002710      0.001682
```

This is the unstrained structure of polymorph F1. Reduced by its symmetry, with the conventional cell in Å and degrees and one atom of each site, it is:

```
P1; a 6.741, b 7.864, c 9.444, α 101.7, β 100.7, γ 92.1
Ce 0.823 0.214 0.036
Ce 0.823 0.716 0.536
Ce 0.183 0.283 0.468
Sc 0.411 0.424 0.831
Sc 0.591 0.577 0.172
Sc 0.214 0.772 0.977
Sc 0.406 0.918 0.327
Sc 0.599 0.082 0.672
Al 0.305 0.192 0.079
Al 0.122 0.039 0.741
Al 0.887 0.951 0.262
Al 0.701 0.805 0.921
Al 0.313 0.700 0.588
Al 0.118 0.544 0.235
Al 0.890 0.466 0.770
Al 0.696 0.301 0.421
O 0.185 0.818 0.721
O 0.111 0.111 0.926
O 0.137 0.506 0.876
O 0.485 0.332 0.036
O 0.616 0.988 0.858
O 0.301 0.179 0.697
O 0.699 0.821 0.306
O 0.375 0.996 0.128
O 0.507 0.678 0.965
O 0.870 0.525 0.138
O 0.899 0.893 0.073
O 0.826 0.174 0.297
O 0.179 0.322 0.206
O 0.126 0.603 0.428
O 0.130 0.970 0.369
O 0.487 0.836 0.537
O 0.608 0.483 0.357
O 0.289 0.679 0.179
O 0.709 0.327 0.811
O 0.396 0.513 0.644
O 0.514 0.164 0.461
O 0.879 0.024 0.633
O 0.887 0.400 0.577
O 0.818 0.680 0.790
Ce has 8 O at 2.38–2.71 Å; Sc has 5 or 6 O at 2.01–2.49 Å; Al has 4 O at 1.74–1.80 Å.
```

Tensors and directions refer to the frame that has x along a and y in the plane of a and b. In it the conventional cell's vectors, in Å, are:

```
a = 6.7409 -0.0028 -0.0072
b = -0.2840 7.8588 -0.0017
c = -1.7403 -1.9759 9.0696
```

### The strained cells

Hooke's law in Voigt's notation is σ = C ε, where the indices 1 to 6 stand for xx, yy, zz, yz, xz and xy, and a shear is the engineering strain, twice the tensor's entry. The symmetry of this cell leaves 21 independent constants. Each strain gives six stresses, and 6 strains fix them all. Each is taken with both signs, and half the difference of the two stresses is used, which cancels the stress at rest and the term of second order. In each run the first point has the atoms carried along by the strain, and the later ones relax them at a fixed cell. The last geometry is calculated again, from its own orbitals, since the stress settles later than the energy. The forces' change between such repeats is their noise, and can take them a little over the limit.

Strain 1 is ε₁ = 1%.

```
the start, in the cell that it came from
   1 F= -.49408428E+03 E0= -.49408428E+03  d E =-.233198E-23  mag=    -1.0000
point 1
DAV:  13    -0.494037770212E+03   -0.18140E-05   -0.74574E-06  7088   0.183E-02
   1 F= -.49403777E+03 E0= -.49403777E+03  d E =-.161804E-23  mag=    -1.0000
  in kB     -36.21542   -14.60784   -14.12528    -0.88675    -0.15974    -1.07314
  largest force 187.5 meV/Å
point 2
DAV:  14    -0.494050700981E+03   -0.17912E-05   -0.39500E-06  6536   0.163E-02
   1 F= -.49405070E+03 E0= -.49405070E+03  d E =-.135735E-23  mag=    -1.0000
  in kB     -25.18151   -11.42757   -11.18984    -1.70419     0.41973    -0.62859
  largest force 49.4 meV/Å
point 3
DAV:  11    -0.494051592009E+03   -0.14129E-06   -0.41697E-06  7168   0.154E-02
   1 F= -.49405159E+03 E0= -.49405159E+03  d E =-.166138E-19  mag=    -1.0000
  in kB     -26.31546   -11.64765   -11.25708    -1.45335     0.34945    -0.92341
  largest force 42.0 meV/Å
point 4
DAV:  14    -0.494051965655E+03   -0.72133E-06   -0.42386E-06  6496   0.179E-02
   1 F= -.49405197E+03 E0= -.49405197E+03  d E =-.386900E-19  mag=    -1.0000
  in kB     -26.72246   -11.64283   -11.35998    -1.43828     0.29285    -0.81122
  largest force 7.0 meV/Å
point 5
DAV:  14    -0.494051913453E+03   -0.99593E-06   -0.10406E-06  4440   0.955E-03
   1 F= -.49405191E+03 E0= -.49405191E+03  d E =-.829657E-17  mag=    -1.0000
  in kB     -26.64809   -11.64104   -11.38977    -1.38230     0.25557    -0.65198
  largest force 13.1 meV/Å
point 6
DAV:  14    -0.494051989028E+03   -0.34322E-06   -0.17310E-06  4576   0.911E-03
   1 F= -.49405199E+03 E0= -.49405199E+03  d E =-.202681E-16  mag=    -1.0000
  in kB     -26.59791   -11.67021   -11.39246    -1.43120     0.30052    -0.76926
  largest force 4.2 meV/Å
point 7
DAV:  14    -0.494051982030E+03   -0.12815E-06   -0.64815E-07  4392   0.796E-03
   1 F= -.49405198E+03 E0= -.49405198E+03  d E =-.114201E-16  mag=    -1.0000
  in kB     -26.56626   -11.68010   -11.26541    -1.41600     0.32589    -0.75193
  largest force 9.0 meV/Å
point 8
DAV:  14    -0.494052010039E+03   -0.80729E-06   -0.10009E-06  4432   0.623E-03
   1 F= -.49405201E+03 E0= -.49405201E+03  d E =-.316276E-16  mag=    -1.0000
  in kB     -26.55019   -11.62834   -11.34957    -1.45958     0.31301    -0.76859
  largest force 4.2 meV/Å
point 9
DAV:  14    -0.494052017475E+03   -0.11468E-05   -0.12207E-06  4720   0.717E-03
   1 F= -.49405202E+03 E0= -.49405202E+03  d E =-.167327E-16  mag=    -1.0000
  in kB     -26.61759   -11.70625   -11.34018    -1.42640     0.30826    -0.79212
  largest force 5.1 meV/Å
point 10
DAV:  15    -0.494052024247E+03    0.11844E-05   -0.58480E-07  4552   0.701E-03
   1 F= -.49405202E+03 E0= -.49405202E+03  d E =-.169038E-16  mag=    -1.0000
  in kB     -26.61616   -11.70863   -11.34150    -1.42724     0.30844    -0.79260
  largest force 2.8 meV/Å
```

The last point's cell, positions and forces are:

```
  volume of cell :      485.14
      direct lattice vectors                 reciprocal lattice vectors
     6.808316500 -0.002764800 -0.007182700     0.146912639  0.005369128  0.029640898
    -0.286861500  7.858812500 -0.001733800     0.000080942  0.127254762  0.027739738
    -1.757654900 -1.975923700  9.069587100     0.000116364  0.000028579  0.110287380

 POSITION                                       TOTAL-FORCE (eV/Angst)
 -----------------------------------------------------------------------------------
     -0.24079      5.00905      6.54216         0.000222      0.000252      0.000457
     -0.90911     -0.93027      8.39344        -0.001329      0.000933     -0.000172
     -0.74765      2.24625      7.93034        -0.000087     -0.000720      0.000149
      3.13993      2.53309      0.33032         0.000713     -0.000663     -0.000054
      2.41154      6.06452      7.76662         0.001864      0.000674     -0.000124
      0.77254      0.02366      6.31284         0.000166      0.000057     -0.000733
      3.98346      5.85346      2.76768        -0.000183      0.000644     -0.000060
      2.03090      7.57679      1.14958        -0.000965      0.000056     -0.000380
      1.56733      3.41755      8.74668         0.000668     -0.000176     -0.000332
      5.53134      3.85087      1.25436        -0.000101     -0.000732      0.000263
      5.70805      6.88417      0.66038        -0.000654     -0.001229      0.000574
      5.05753      0.77480      2.69252         0.000516      0.000393      0.000391
      0.76408      2.12648      1.86813         0.000037      0.000439     -0.000168
     -0.07060      3.90636      3.87745        -0.000035     -0.000097      0.000599
     -0.04225      6.89456      3.33199         0.000165      0.001283      0.000308
      2.12789      5.50017      4.86901        -0.000343      0.000047      0.000014
      3.39165      3.08462      3.23948         0.000386     -0.000178      0.000318
      1.46695      4.97263      1.62169        -0.000201     -0.000126      0.000268
      3.30548      0.97033      7.34906        -0.000055      0.000105      0.000041
      1.39729      2.75723      5.84139        -0.000202      0.000095      0.000034
      2.64347      0.37598      4.17233        -0.000218      0.000725     -0.000026
      4.86197     -1.06802      5.74306        -0.000177      0.000039      0.000212
      4.91235      1.99308      5.23177         0.000048     -0.000454      0.000115
      3.97552      3.77328      7.15240         0.000817     -0.000442      0.001467
      1.87822      1.36235      0.71221        -0.000103      0.000065     -0.000151
     -0.48739     -1.15275      6.72003         0.000009     -0.000362     -0.000108
      5.30414      6.94955      2.37491        -0.000135      0.000166     -0.000267
      2.92790      4.49854      8.33856         0.000176     -0.000119      0.000327
      0.88768      4.34426      5.33393         0.000013      0.000327      0.000351
      0.23239      3.81998      2.13163         0.000180      0.000192     -0.000213
      4.57821      2.13259      6.97598         0.000181      0.000091      0.000258
      3.91779      1.52453      3.81572         0.000157      0.000274     -0.000028
      1.21757      1.67901      7.53091         0.000917     -0.000109     -0.000507
      3.56630      4.18835      1.55767        -0.000255     -0.000397      0.000071
     -0.43339      4.12456      8.84879        -0.000352     -0.000854     -0.000809
      1.92161      6.56778      2.96035         0.000280      0.000115     -0.000769
      2.87424     -0.69108      6.09078        -0.000091     -0.000655     -0.000183
      5.47890      1.60373      0.32425        -0.001934      0.002043      0.000322
      4.45160      4.56186      4.85810        -0.000585      0.000167     -0.001624
      0.34325      1.30259      4.23921         0.000491     -0.001868      0.000169
 -----------------------------------------------------------------------------------
    total drift:                               -0.001550     -0.001698     -0.000159
```

Strain 1 reversed is ε₁ = −1%.

```
the start, in the cell that it came from
   1 F= -.49408428E+03 E0= -.49408428E+03  d E =-.233163E-23  mag=    -1.0000
point 1
DAV:  14    -0.494032858600E+03   -0.78894E-06   -0.14529E-06  6168   0.127E-02
   1 F= -.49403286E+03 E0= -.49403286E+03  d E =-.212041E-21  mag=    -1.0000
  in kB      29.44991     6.86685     6.76541    -0.08539     0.99963     0.32198
  largest force 207.3 meV/Å
point 2
DAV:  17    -0.494047686010E+03    0.16514E-06   -0.20469E-06  5728   0.145E-02
   1 F= -.49404769E+03 E0= -.49404769E+03  d E =-.130588E-21  mag=    -1.0000
  in kB      18.50003     3.83761     4.06964     0.32920     0.65900    -0.36766
  largest force 30.0 meV/Å
point 3
DAV:  17    -0.494047952703E+03    0.12180E-05   -0.66941E-06  6808   0.185E-02
   1 F= -.49404795E+03 E0= -.49404795E+03  d E =-.410486E-20  mag=    -1.0000
  in kB      19.39055     4.28390     3.88749     0.21477     0.64942    -0.22515
  largest force 17.3 meV/Å
point 4
DAV:  13    -0.494048070022E+03   -0.12978E-05   -0.16072E-06  4824   0.160E-02
   1 F= -.49404807E+03 E0= -.49404807E+03  d E =-.166608E-19  mag=    -1.0000
  in kB      19.41365     4.10249     4.09806     0.28858     0.66478    -0.26401
  largest force 21.4 meV/Å
point 5
DAV:  18    -0.494018987780E+03   -0.12231E-05   -0.30279E-06  6160   0.125E-02
   1 F= -.49401899E+03 E0= -.49401899E+03  d E =-.118908E-34  mag=    -1.0000
  in kB      17.98687    -0.26550     6.27814     1.58489     0.99982    -1.17240
  largest force 195.7 meV/Å
point 6
DAV:  18    -0.494047570952E+03   -0.39571E-06   -0.24156E-06  6096   0.177E-02
   1 F= -.49404757E+03 E0= -.49404757E+03  d E =-.101396E-19  mag=    -1.0000
  in kB      18.75258     3.43842     4.43719     0.46130     0.63213    -0.35514
  largest force 21.7 meV/Å
point 7
DAV:  15    -0.494048047464E+03   -0.33814E-06   -0.96552E-07  5192   0.114E-02
   1 F= -.49404805E+03 E0= -.49404805E+03  d E =-.321667E-19  mag=    -1.0000
  in kB      19.08336     3.84775     4.09063     0.30327     0.65776    -0.35526
  largest force 9.6 meV/Å
point 8
DAV:  14    -0.494048061890E+03   -0.31623E-06   -0.27635E-07  4048   0.540E-03
   1 F= -.49404806E+03 E0= -.49404806E+03  d E =-.173926E-18  mag=    -1.0000
  in kB      19.07293     3.87777     4.03886     0.29881     0.66172    -0.37146
  largest force 4.3 meV/Å
point 9
DAV:  14    -0.494048087887E+03   -0.24077E-06   -0.62032E-07  4208   0.727E-03
   1 F= -.49404809E+03 E0= -.49404809E+03  d E =-.943408E-19  mag=    -1.0000
  in kB      19.11226     3.93968     4.03988     0.35967     0.63348    -0.23217
  largest force 5.2 meV/Å
point 10
DAV:  14    -0.494048089750E+03    0.28627E-06   -0.43930E-08  4000   0.265E-03
   1 F= -.49404809E+03 E0= -.49404809E+03  d E =-.972764E-19  mag=    -1.0000
  in kB      19.11637     3.94134     4.04164     0.36010     0.63320    -0.23114
  largest force 3.6 meV/Å
```

The last point's cell, positions and forces are:

```
  volume of cell :      475.53
      direct lattice vectors                 reciprocal lattice vectors
     6.673498300 -0.002764800 -0.007182700     0.149880573  0.005369129  0.029640899
    -0.281181100  7.858812500 -0.001733800     0.000082577  0.127254762  0.027739738
    -1.722849900 -1.975923700  9.069587100     0.000118714  0.000028579  0.110287380

 POSITION                                       TOTAL-FORCE (eV/Angst)
 -----------------------------------------------------------------------------------
     -0.23535      4.99630      6.52693         0.000938      0.001057      0.000080
     -0.88023     -0.99457      8.39537        -0.001969      0.002704     -0.000477
     -0.74435      2.23818      7.95609         0.001057     -0.000595     -0.000253
      3.07573      2.53956      0.32094         0.000754     -0.000703      0.000572
      2.34552      6.07228      7.77660         0.000193     -0.000487     -0.000811
      0.75404      0.04032      6.31995         0.000028     -0.000806     -0.000473
      3.91340      5.84213      2.76265        -0.000450     -0.000092     -0.000307
      2.02154      7.56918      1.16082        -0.000555      0.000608     -0.000576
      1.52260      3.42309      8.75328         0.000487     -0.000081      0.000333
      5.42062      3.85034      1.23304        -0.000128      0.001126     -0.000081
      5.64240      6.86361      0.65801        -0.001683      0.003232      0.000276
      4.94817      0.77848      2.67636         0.000598     -0.000366      0.000055
      0.75126      2.11253      1.86271         0.000198     -0.001136      0.000370
     -0.06478      3.88787      3.87338         0.000209      0.000405     -0.000762
     -0.04818      6.89038      3.36367         0.000818     -0.000850     -0.000360
      2.09348      5.50824      4.86916        -0.000086      0.000089     -0.000929
      3.28916      3.09130      3.23209         0.000089      0.000333     -0.000244
      1.42027      4.98790      1.62344         0.000403      0.000194      0.000086
      3.24475      0.96651      7.35156         0.000306     -0.000523     -0.000185
      1.41400      2.75505      5.83785         0.000357      0.000585      0.000339
      2.59053      0.37053      4.17958        -0.000661     -0.000552     -0.000656
      4.77319     -1.05735      5.72610         0.000771      0.000162     -0.000104
      4.81004      2.00999      5.22828        -0.000131      0.000113     -0.000153
      3.92226      3.79618      7.17099         0.000749     -0.000937      0.003099
      1.85688      1.34106      0.71172         0.000299      0.000843      0.000180
     -0.46499     -1.16574      6.71798         0.000766     -0.002466      0.000732
      5.20446      6.95469      2.36673        -0.000866     -0.000243      0.000548
      2.85931      4.50982      8.34658         0.000085     -0.000511     -0.002300
      0.88635      4.32952      5.32886        -0.002498      0.000383      0.002416
      0.23167      3.80512      2.13294         0.000020     -0.000492      0.001510
      4.48186      2.14491      6.96945        -0.000033     -0.000417     -0.000834
      3.82782      1.54105      3.80775        -0.000210      0.000487      0.000288
      1.19551      1.69822      7.53900        -0.000493      0.001486     -0.000567
      3.47417      4.19659      1.54560        -0.002085     -0.000484     -0.000164
     -0.51100      4.14841      8.85779         0.001224     -0.001412     -0.001652
      1.89432      6.56760      2.96270        -0.000010      0.000187      0.000477
      2.81074     -0.68492      6.09391        -0.000910      0.001069      0.001656
      5.36919      1.61307      0.32220         0.001294     -0.002279     -0.000528
      4.36778      4.56853      4.85170         0.001124     -0.000540      0.000314
      0.33874      1.30059      4.24393         0.000003      0.000909     -0.000915
 -----------------------------------------------------------------------------------
    total drift:                               -0.000024     -0.000192      0.000346
```

Strain 2 is ε₂ = 1%.

```
the start, in the cell that it came from
   1 F= -.49408428E+03 E0= -.49408428E+03  d E =-.233188E-23  mag=    -1.0000
point 1
DAV:  13    -0.494034215982E+03   -0.27288E-06   -0.55035E-06  6688   0.170E-02
   1 F= -.49403422E+03 E0= -.49403422E+03  d E =-.801134E-23  mag=    -1.0000
  in kB     -15.06380   -39.16077   -14.52959     0.15856    -0.28443     0.03880
  largest force 199.1 meV/Å
point 2
DAV:  17    -0.494046942979E+03   -0.18044E-06   -0.36112E-06  6896   0.221E-02
   1 F= -.49404694E+03 E0= -.49404694E+03  d E =-.161539E-17  mag=    -1.0000
  in kB     -12.01072   -27.94513   -13.78759    -0.78371    -0.79062     0.80804
  largest force 83.4 meV/Å
point 3
DAV:  18    -0.494046577764E+03    0.65314E-06   -0.10100E-05  9104   0.212E-02
   1 F= -.49404658E+03 E0= -.49404658E+03  d E =-.228883E-17  mag=    -1.0000
  in kB     -11.95048   -28.18151   -13.37750    -1.02003    -0.55937     0.19128
  largest force 138.5 meV/Å
point 4
DAV:  16    -0.494048814246E+03   -0.41873E-06   -0.81194E-06  7592   0.230E-02
   1 F= -.49404881E+03 E0= -.49404881E+03  d E =-.770665E-15  mag=    -1.0000
  in kB     -11.92628   -29.10263   -13.67413    -0.82021    -0.78493     0.61030
  largest force 21.8 meV/Å
point 5
DAV:  15    -0.494048906669E+03    0.73713E-07   -0.36054E-06  5888   0.173E-02
   1 F= -.49404891E+03 E0= -.49404891E+03  d E =-.503453E-15  mag=    -1.0000
  in kB     -12.30296   -29.53045   -13.51138    -0.72109    -0.67456     0.33738
  largest force 26.3 meV/Å
point 6
DAV:  14    -0.494049073119E+03   -0.15296E-06   -0.57395E-06  6280   0.156E-02
   1 F= -.49404907E+03 E0= -.49404907E+03  d E =-.875392E-14  mag=    -1.0000
  in kB     -12.14410   -29.26675   -13.68789    -0.77248    -0.72890     0.50704
  largest force 3.4 meV/Å
point 7
DAV:  14    -0.494049084870E+03   -0.49693E-06   -0.13513E-06  4720   0.595E-03
   1 F= -.49404908E+03 E0= -.49404908E+03  d E =-.100660E-13  mag=    -1.0000
  in kB     -12.18195   -29.30821   -13.65883    -0.76209    -0.74236     0.49685
  largest force 4.8 meV/Å
point 8
DAV:  14    -0.494049089467E+03   -0.15318E-06   -0.24006E-07  4000   0.481E-03
   1 F= -.49404909E+03 E0= -.49404909E+03  d E =-.103942E-13  mag=    -1.0000
  in kB     -12.15987   -29.30073   -13.68410    -0.77841    -0.72078     0.49176
  largest force 3.3 meV/Å
point 9
DAV:  14    -0.494049093612E+03    0.15546E-06   -0.18926E-07  4000   0.491E-03
   1 F= -.49404909E+03 E0= -.49404909E+03  d E =-.112078E-13  mag=    -1.0000
  in kB     -12.18520   -29.31417   -13.68893    -0.77878    -0.71336     0.48121
  largest force 3.7 meV/Å
point 10
DAV:  14    -0.494049096680E+03   -0.67070E-07   -0.79131E-08  4000   0.249E-03
   1 F= -.49404910E+03 E0= -.49404910E+03  d E =-.113445E-13  mag=    -1.0000
  in kB     -12.18557   -29.31463   -13.68830    -0.77912    -0.71355     0.48072
  largest force 3.0 meV/Å
```

The last point's cell, positions and forces are:

```
  volume of cell :      485.14
      direct lattice vectors                 reciprocal lattice vectors
     6.740907400 -0.002792400 -0.007182700     0.148381766  0.005315969  0.029640899
    -0.284021300  7.937400600 -0.001733800     0.000081751  0.125994814  0.027739737
    -1.740252400 -1.995682900  9.069587100     0.000117527  0.000028296  0.110287380

 POSITION                                       TOTAL-FORCE (eV/Angst)
 -----------------------------------------------------------------------------------
     -0.23839      5.06616      6.54073        -0.000938      0.000769     -0.002157
     -0.90427     -0.92697      8.38752         0.000260     -0.000914     -0.000008
     -0.74394      2.27486      7.93949         0.000117      0.000553     -0.000747
      3.10590      2.56364      0.32906        -0.000135     -0.000014      0.000228
      2.39105      6.12216      7.76920         0.000410      0.000014      0.000385
      0.76281      0.03462      6.31578        -0.000092      0.000635     -0.000332
      3.95419      5.90243      2.76125         0.000316      0.000066     -0.000112
      2.01005      7.65453      1.14478        -0.000426     -0.000648      0.000346
      1.54921      3.45108      8.75161        -0.000116     -0.000015      0.000794
      5.48004      3.87583      1.23892         0.000032     -0.000056      0.000315
      5.67427      6.94373      0.65914         0.000447     -0.000512      0.000142
      5.00105      0.77585      2.68577        -0.000250     -0.000064     -0.000132
      0.76221      2.14874      1.87061        -0.000021     -0.000946      0.001117
     -0.07285      3.94271      3.87647         0.000260     -0.000134      0.000014
     -0.03841      6.98039      3.34445         0.000251     -0.000161     -0.000125
      2.10408      5.55854      4.86871         0.000111      0.000149     -0.000278
      3.35583      3.11281      3.23768        -0.000285     -0.000070     -0.000260
      1.44476      5.02964      1.63076        -0.000326      0.000082      0.000226
      3.27499      0.97210      7.34401        -0.000106      0.000476     -0.000021
      1.38816      2.79071      5.84191        -0.000015      0.000110      0.000020
      2.62195      0.37739      4.17330        -0.000261     -0.000012      0.000110
      4.81467     -1.09087      5.73013         0.000202      0.001638      0.000299
      4.86427      2.01625      5.23191         0.000042      0.000225     -0.000272
      3.93523      3.80464      7.15930         0.000026     -0.000050      0.000327
      1.86437      1.36884      0.70933        -0.000049      0.000031      0.000225
     -0.47654     -1.16688      6.71726        -0.000257      0.000096      0.000034
      5.25384      7.02447      2.37358        -0.000029      0.000010     -0.000020
      2.89468      4.54955      8.34259        -0.000062      0.000151      0.000151
      0.88161      4.38236      5.33480         0.000056     -0.000031     -0.000082
      0.23546      3.84721      2.13323         0.000043      0.000092      0.000141
      4.52511      2.15690      6.97485        -0.000158     -0.000112     -0.000008
      3.87575      1.54768      3.81317        -0.000079      0.000144     -0.000006
      1.20709      1.70268      7.53154         0.000814     -0.000434     -0.000457
      3.52915      4.22913      1.55664        -0.000731      0.000519     -0.000056
     -0.45879      4.15409      8.86114         0.001601      0.000493     -0.000536
      1.90967      6.64040      2.95835        -0.000234      0.000497     -0.000182
      2.84340     -0.70132      6.09168         0.000641     -0.000474      0.000419
      5.41967      1.62063      0.32520         0.000377      0.000440      0.001350
      4.40333      4.60627      4.86300        -0.001802     -0.002147      0.001150
      0.34567      1.31761      4.23886         0.000362     -0.000396     -0.002003
 -----------------------------------------------------------------------------------
    total drift:                               -0.000247     -0.001627      0.001532
```

Strain 2 reversed is ε₂ = −1%.

```
the start, in the cell that it came from
   1 F= -.49408428E+03 E0= -.49408428E+03  d E =-.233184E-23  mag=    -1.0000
point 1
DAV:  13    -0.494027244620E+03   -0.18272E-05   -0.62513E-06  6688   0.162E-02
   1 F= -.49402724E+03 E0= -.49402724E+03  d E =-.220291E-22  mag=    -1.0000
  in kB       6.52215    33.15554     7.28282    -1.05872     1.26601    -0.78490
  largest force 224.8 meV/Å
point 2
DAV:  25    -0.494043648992E+03   -0.70836E-06   -0.29327E-06  5448   0.143E-02
   1 F= -.49404365E+03 E0= -.49404365E+03  d E =-.348643E-27  mag=    -1.0000
  in kB       3.34574    20.44524     6.30492    -0.05319     1.48332    -1.60408
  largest force 40.2 meV/Å
point 3
DAV:  15    -0.494044212240E+03   -0.12670E-05   -0.70568E-06  7272   0.171E-02
   1 F= -.49404421E+03 E0= -.49404421E+03  d E =-.783115E-24  mag=    -1.0000
  in kB       3.22545    20.59832     6.28761     0.14133     1.43973    -1.26350
  largest force 38.7 meV/Å
point 4
DAV:   8    -0.494044471479E+03   -0.14287E-05   -0.12531E-05  9288   0.230E-02
   1 F= -.49404447E+03 E0= -.49404447E+03  d E =-.108460E-23  mag=    -1.0000
  in kB       3.56329    21.35265     6.43328     0.10360     1.52348    -1.34730
  largest force 18.7 meV/Å
point 5
DAV:  15    -0.494033950210E+03   -0.84298E-06   -0.77507E-06  7728   0.215E-02
   1 F= -.49403395E+03 E0= -.49403395E+03  d E =-.271778E-24  mag=    -1.0000
  in kB       5.08419    24.39263     7.30451    -0.60238     2.25374    -2.73949
  largest force 200.1 meV/Å
point 6
DAV:  16    -0.494044350778E+03    0.10279E-05   -0.14297E-06  5512   0.117E-02
   1 F= -.49404435E+03 E0= -.49404435E+03  d E =-.962744E-22  mag=    -1.0000
  in kB       3.74460    21.61584     6.54706    -0.06143     1.60370    -1.54001
  largest force 16.2 meV/Å
point 7
DAV:  14    -0.494044434014E+03   -0.18075E-06   -0.53195E-07  4008   0.695E-03
   1 F= -.49404443E+03 E0= -.49404443E+03  d E =-.432627E-21  mag=    -1.0000
  in kB       3.63364    21.44365     6.46463    -0.01919     1.56028    -1.49684
  largest force 4.6 meV/Å
point 8
DAV:  14    -0.494044449911E+03   -0.60453E-06   -0.51123E-07  4440   0.686E-03
   1 F= -.49404445E+03 E0= -.49404445E+03  d E =-.688531E-21  mag=    -1.0000
  in kB       3.62967    21.43006     6.43291    -0.01676     1.55760    -1.47146
  largest force 8.6 meV/Å
point 9
DAV:  14    -0.494044480111E+03   -0.23905E-06   -0.32116E-07  4056   0.514E-03
   1 F= -.49404448E+03 E0= -.49404448E+03  d E =-.726221E-21  mag=    -1.0000
  in kB       3.53944    21.29113     6.41825     0.02280     1.54941    -1.43905
  largest force 3.9 meV/Å
point 10
DAV:  14    -0.494044486797E+03   -0.13503E-05   -0.87640E-07  4856   0.699E-03
   1 F= -.49404449E+03 E0= -.49404449E+03  d E =-.774699E-21  mag=    -1.0000
  in kB       3.54068    21.29030     6.41805     0.02251     1.54899    -1.43869
  largest force 4.3 meV/Å
```

The last point's cell, positions and forces are:

```
  volume of cell :      475.53
      direct lattice vectors                 reciprocal lattice vectors
     6.740907400 -0.002737200 -0.007182700     0.148381766  0.005423362  0.029640899
    -0.284021300  7.780224400 -0.001733800     0.000081753  0.128540163  0.027739738
    -1.740252400 -1.956164500  9.069587100     0.000117527  0.000028868  0.110287380

 POSITION                                       TOTAL-FORCE (eV/Angst)
 -----------------------------------------------------------------------------------
     -0.23976      4.93929      6.52553         0.000463      0.000244      0.004309
     -0.88297     -1.00137      8.40142         0.000648     -0.003399      0.002049
     -0.74924      2.20730      7.94876        -0.000396      0.002061     -0.002417
      3.11178      2.50822      0.32215        -0.001443      0.000020      0.001046
      2.36854      6.01412      7.77530        -0.000107     -0.000433      0.000158
      0.76484      0.02823      6.31703        -0.000216      0.000467      0.000400
      3.94218      5.79532      2.76821        -0.000325     -0.000583     -0.000637
      2.04138      7.49184      1.16679        -0.001156      0.000593     -0.000546
      1.53902      3.39133      8.74921        -0.000206      0.001034     -0.000848
      5.47054      3.82654      1.24918        -0.000515     -0.000480      0.000932
      5.68250      6.80063      0.65795         0.002355     -0.000001     -0.001492
      5.00569      0.77713      2.68140         0.000827     -0.000514     -0.001330
      0.75252      2.09123      1.85842         0.000123     -0.001199      0.003129
     -0.06284      3.85185      3.87406         0.000763      0.000390      0.001030
     -0.05155      6.80330      3.35175        -0.000197      0.000139     -0.000610
      2.11880      5.44902      4.87013        -0.000163     -0.000404     -0.000152
      3.32564      3.06307      3.23416        -0.001259     -0.000548     -0.001731
      1.44196      4.93059      1.61423        -0.000425     -0.000102      0.000623
      3.27367      0.96661      7.35677         0.000110      0.000749     -0.000917
      1.42156      2.72140      5.83728         0.000986      0.001136      0.000683
      2.61153      0.36984      4.17834        -0.000590      0.000567     -0.000636
      4.81923     -1.03285      5.74039         0.001134      0.000630      0.000640
      4.85934      1.98539      5.22751        -0.000891     -0.000368     -0.001862
      3.96353      3.76442      7.16364         0.000723      0.001146     -0.000413
      1.87135      1.33520      0.71458         0.001163     -0.000128      0.000141
     -0.47630     -1.15154      6.72016         0.000447      0.000356     -0.000777
      5.25658      6.87903      2.36646        -0.000978      0.000114      0.001626
      2.89374      4.45711      8.34300        -0.001380      0.000639     -0.001514
      0.89206      4.29170      5.32775         0.000536     -0.000281     -0.000467
      0.22740      3.77837      2.13141        -0.000544      0.000319     -0.000320
      4.53540      2.11980      6.96973        -0.000262      0.000491      0.000277
      3.87090      1.51730      3.80950        -0.000663      0.000478      0.000131
      1.20451      1.67667      7.53915         0.001337      0.000452     -0.001322
      3.50978      4.15622      1.54656         0.001582     -0.000362     -0.000417
     -0.49343      4.12149      8.84889         0.000870     -0.002162      0.000941
      1.90727      6.49490      2.96563        -0.000336      0.000571     -0.000882
      2.84010     -0.67436      6.09427        -0.000214     -0.000486      0.000842
      5.42924      1.59774      0.32028        -0.001971     -0.000585      0.001796
      4.41670      4.52558      4.84638        -0.000566      0.000206      0.001231
      0.33718      1.28481      4.24435         0.000738     -0.000766     -0.002695
 -----------------------------------------------------------------------------------
    total drift:                               -0.000554     -0.000469      0.001724
```

Strain 3 is ε₃ = 1%.

```
the start, in the cell that it came from
   1 F= -.49408428E+03 E0= -.49408428E+03  d E =-.233187E-23  mag=    -1.0000
point 1
DAV:  13    -0.494036319496E+03   -0.75475E-06   -0.54634E-06  6520   0.171E-02
   1 F= -.49403632E+03 E0= -.49403632E+03  d E =-.314163E-21  mag=    -1.0000
  in kB     -14.75717   -14.71502   -37.80185    -0.49298    -0.99325    -1.55519
  largest force 239.6 meV/Å
point 2
DAV:  15    -0.494053264714E+03    0.16323E-05   -0.63742E-06  7336   0.227E-02
   1 F= -.49405326E+03 E0= -.49405326E+03  d E =-.204480E-28  mag=    -1.0000
  in kB     -11.92985   -13.75321   -25.11334    -1.98305    -0.74781    -1.29036
  largest force 35.0 meV/Å
point 3
DAV:  16    -0.494053633651E+03   -0.24910E-06   -0.40505E-06  6672   0.188E-02
   1 F= -.49405363E+03 E0= -.49405363E+03  d E =-.761911E-22  mag=    -1.0000
  in kB     -11.94544   -13.72521   -25.97798    -2.16671    -0.76836    -1.34367
  largest force 10.9 meV/Å
point 4
DAV:   8    -0.494053622559E+03    0.12364E-06   -0.27548E-06  6784   0.146E-02
   1 F= -.49405362E+03 E0= -.49405362E+03  d E =-.770492E-22  mag=    -1.0000
  in kB     -11.93296   -13.70275   -26.22914    -2.15432    -0.76405    -1.32942
  largest force 5.4 meV/Å
point 5
DAV:  14    -0.494053477205E+03   -0.18630E-06   -0.12148E-06  4352   0.115E-02
   1 F= -.49405348E+03 E0= -.49405348E+03  d E =-.100342E-20  mag=    -1.0000
  in kB     -11.84971   -13.51859   -26.32559    -2.13348    -0.76201    -1.27270
  largest force 15.7 meV/Å
point 6
DAV:  14    -0.494053630560E+03    0.24606E-06   -0.51886E-06  4936   0.129E-02
   1 F= -.49405363E+03 E0= -.49405363E+03  d E =-.208622E-20  mag=    -1.0000
  in kB     -11.92535   -13.62711   -26.12693    -2.11018    -0.76884    -1.28802
  largest force 4.3 meV/Å
point 7
DAV:  14    -0.494053648004E+03   -0.36789E-06   -0.73645E-07  4432   0.597E-03
   1 F= -.49405365E+03 E0= -.49405365E+03  d E =-.245648E-20  mag=    -1.0000
  in kB     -11.90991   -13.64692   -26.00557    -2.08922    -0.76174    -1.27569
  largest force 7.5 meV/Å
point 8
DAV:  14    -0.494053669900E+03   -0.35025E-06   -0.75991E-07  4104   0.654E-03
   1 F= -.49405367E+03 E0= -.49405367E+03  d E =-.440860E-20  mag=    -1.0000
  in kB     -11.92901   -13.68406   -25.91120    -2.10723    -0.75741    -1.31418
  largest force 5.0 meV/Å
point 9
DAV:  14    -0.494053683042E+03   -0.42650E-06   -0.43300E-07  4152   0.677E-03
   1 F= -.49405368E+03 E0= -.49405368E+03  d E =-.294282E-20  mag=    -1.0000
  in kB     -11.96120   -13.68410   -25.93958    -2.08234    -0.79336    -1.25267
  largest force 5.1 meV/Å
point 10
DAV:  14    -0.494053686297E+03   -0.15702E-07   -0.98216E-08  4000   0.260E-03
   1 F= -.49405369E+03 E0= -.49405369E+03  d E =-.323390E-20  mag=    -1.0000
  in kB     -11.95991   -13.68242   -25.93840    -2.08153    -0.79365    -1.25193
  largest force 4.1 meV/Å
```

The last point's cell, positions and forces are:

```
  volume of cell :      485.14
      direct lattice vectors                 reciprocal lattice vectors
     6.740907400 -0.002764800 -0.007254500     0.148381766  0.005369128  0.029347424
    -0.284021300  7.858812500 -0.001751100     0.000081752  0.127254762  0.027465087
    -1.740252400 -1.975923700  9.160283000     0.000117527  0.000028578  0.109195425

 POSITION                                       TOTAL-FORCE (eV/Angst)
 -----------------------------------------------------------------------------------
     -0.24376      5.00866      6.56203        -0.000519     -0.000754     -0.000487
     -0.87896     -0.97369      8.48033         0.000906     -0.003964      0.000709
     -0.75524      2.25157      8.01795         0.000262      0.000590     -0.000406
      3.10995      2.53864      0.33038         0.000001     -0.000289      0.000139
      2.37812      6.07576      7.85057        -0.000517     -0.000263      0.000511
      0.75810      0.03531      6.38214         0.000095      0.000148      0.000118
      3.95226      5.84867      2.79131         0.000145     -0.000337      0.000073
      2.02655      7.56837      1.17919         0.000905      0.000312     -0.000142
      1.54389      3.42006      8.84177        -0.000462      0.000633     -0.000035
      5.48139      3.84351      1.26888        -0.000280      0.000543     -0.000188
      5.66170      6.87586      0.66168        -0.000636      0.001666      0.000119
      5.00173      0.78204      2.71126         0.000226      0.000088      0.000672
      0.76228      2.10981      1.87908        -0.000545     -0.000203     -0.000938
     -0.05371      3.88618      3.90811         0.000248     -0.000121     -0.000190
     -0.04445      6.89488      3.36132        -0.000166      0.000069     -0.000203
      2.11440      5.50603      4.91715         0.000195     -0.000473      0.000170
      3.34791      3.09269      3.26874        -0.000795     -0.000486     -0.000312
      1.44609      4.97427      1.64432        -0.000038      0.000275     -0.000198
      3.27419      0.97297      7.42373         0.000344     -0.000057      0.000338
      1.38823      2.75085      5.90246         0.000168      0.000138     -0.000588
      2.61794      0.37313      4.22108        -0.000101      0.000359     -0.000110
      4.81206     -1.05819      5.81089        -0.000352     -0.000403      0.000236
      4.85431      2.00506      5.28132        -0.000103      0.001235     -0.000448
      3.92628      3.78963      7.21659         0.000656     -0.000055      0.001280
      1.87181      1.34675      0.71932         0.000812     -0.000141     -0.000246
     -0.47776     -1.16252      6.79449         0.000235      0.000871     -0.000454
      5.25314      6.95866      2.38101        -0.000999      0.000093      0.001111
      2.89244      4.50777      8.42001        -0.000853      0.000326     -0.000049
      0.88808      4.33431      5.37567         0.001005     -0.000070     -0.000457
      0.23707      3.79982      2.16214         0.000553     -0.000216     -0.001278
      4.52536      2.14883      7.03028        -0.000645     -0.000792      0.001250
      3.87536      1.53508      3.84973        -0.000591      0.000033     -0.000105
      1.20086      1.69268      7.60833         0.000670      0.000969      0.000732
      3.52752      4.18568      1.57464        -0.000593     -0.000234     -0.001248
     -0.46072      4.12028      8.98072         0.000575      0.001284     -0.000132
      1.91335      6.56974      2.99834         0.000788      0.000157     -0.000020
      2.83803     -0.68807      6.16026        -0.000107      0.000354      0.001000
      5.42850      1.61399      0.31682         0.000575     -0.001555     -0.000740
      4.41528      4.57615      4.90017        -0.000988      0.000363      0.000262
      0.34079      1.29530      4.29005        -0.000076     -0.000092      0.000255
 -----------------------------------------------------------------------------------
    total drift:                               -0.000474     -0.000957      0.001588
```

Strain 3 reversed is ε₃ = −1%.

```
the start, in the cell that it came from
   1 F= -.49408428E+03 E0= -.49408428E+03  d E =-.233192E-23  mag=    -1.0000
point 1
DAV:  14    -0.494027788648E+03   -0.56037E-06   -0.13715E-06  6200   0.117E-02
   1 F= -.49402779E+03 E0= -.49402779E+03  d E =-.658666E-24  mag=    -1.0000
  in kB       6.21362     7.07386    32.21679    -0.27997     1.72967     0.95882
  largest force 269.8 meV/Å
point 2
DAV:  17    -0.494044733917E+03    0.15743E-05   -0.16539E-05  9968   0.187E-02
   1 F= -.49404473E+03 E0= -.49404473E+03  d E =-.758651E-15  mag=    -1.0000
  in kB       3.17468     6.25743    18.79229     0.82564     1.39952    -0.12279
  largest force 51.7 meV/Å
point 3
DAV:  14    -0.494045050202E+03    0.10571E-05   -0.34132E-06  6976   0.160E-02
   1 F= -.49404505E+03 E0= -.49404505E+03  d E =-.577741E-23  mag=    -1.0000
  in kB       2.97683     5.75059    19.61045     1.82747     1.39916     0.58782
  largest force 35.0 meV/Å
point 4
DAV:  15    -0.494046010883E+03    0.11762E-05   -0.14799E-05  9984   0.237E-02
   1 F= -.49404601E+03 E0= -.49404601E+03  d E =-.309379E-17  mag=    -1.0000
  in kB       3.32333     6.26426    20.12601     1.21368     1.42372     0.33174
  largest force 13.1 meV/Å
point 5
DAV:  14    -0.494046009364E+03   -0.95792E-07   -0.70891E-07  4024   0.855E-03
   1 F= -.49404601E+03 E0= -.49404601E+03  d E =-.583467E-16  mag=    -1.0000
  in kB       3.33593     6.23396    19.91843     1.23231     1.40924     0.35267
  largest force 14.1 meV/Å
point 6
DAV:  14    -0.494046037084E+03   -0.24424E-06   -0.69824E-07  4696   0.695E-03
   1 F= -.49404604E+03 E0= -.49404604E+03  d E =-.142051E-15  mag=    -1.0000
  in kB       3.26946     6.15291    19.91756     1.22979     1.43404     0.26903
  largest force 5.4 meV/Å
point 7
DAV:  14    -0.494046038859E+03   -0.55432E-06   -0.13514E-06  4024   0.111E-02
   1 F= -.49404604E+03 E0= -.49404604E+03  d E =-.179447E-15  mag=    -1.0000
  in kB       3.31345     6.27349    20.01729     1.25078     1.40441     0.38892
  largest force 5.9 meV/Å
point 8
DAV:  14    -0.494046055275E+03   -0.38629E-06   -0.78138E-07  4264   0.115E-02
   1 F= -.49404606E+03 E0= -.49404606E+03  d E =-.292613E-15  mag=    -1.0000
  in kB       3.29705     6.21723    19.94259     1.22951     1.41981     0.33971
  largest force 2.0 meV/Å
point 9
DAV:  14    -0.494046059243E+03   -0.82066E-07   -0.82708E-08  4000   0.250E-03
   1 F= -.49404606E+03 E0= -.49404606E+03  d E =-.374369E-15  mag=    -1.0000
  in kB       3.29402     6.21632    19.94155     1.22929     1.41993     0.33857
  largest force 2.0 meV/Å
```

The last point's cell, positions and forces are:

```
  volume of cell :      475.53
      direct lattice vectors                 reciprocal lattice vectors
     6.740907400 -0.002764800 -0.007110900     0.148381766  0.005369129  0.029940302
    -0.284021300  7.858812500 -0.001716500     0.000081752  0.127254762  0.028019937
    -1.740252400 -1.975923700  8.978891200     0.000117528  0.000028579  0.111401394

 POSITION                                       TOTAL-FORCE (eV/Angst)
 -----------------------------------------------------------------------------------
     -0.23755      5.00278      6.49384        -0.000178     -0.000217     -0.000463
     -0.91244     -0.94368      8.30465        -0.000354     -0.000777      0.000292
     -0.73662      2.23017      7.87023         0.000642      0.000569     -0.000409
      3.10811      2.53229      0.32218        -0.000626     -0.000093     -0.000060
      2.38283      6.05905      7.69415         0.000125     -0.000115      0.000127
      0.77030      0.02957      6.25065         0.000039      0.000134     -0.000032
      3.94532      5.84846      2.73682        -0.000271      0.000028      0.000099
      2.01969      7.57646      1.12954         0.000552      0.000012     -0.000341
      1.54412      3.42132      8.66063        -0.000249      0.000233     -0.000078
      5.47075      3.85879      1.21684         0.000423     -0.000051      0.000203
      5.69859      6.86733      0.65621        -0.000944      0.000373     -0.000247
      5.00501      0.76876      2.65796        -0.000074      0.000151      0.000074
      0.75293      2.12899      1.84967         0.000072     -0.000302      0.000757
     -0.08249      3.90560      3.84168        -0.000125     -0.000197      0.000084
     -0.04306      6.88855      3.33582         0.000262      0.000391      0.000257
      2.10942      5.50181      4.81970        -0.000144      0.000130      0.000062
      3.33577      3.08302      3.20389        -0.000315     -0.000646      0.000143
      1.44111      4.98377      1.60371         0.000189      0.000033     -0.000006
      3.27397      0.96507      7.27617         0.000146      0.000265     -0.000448
      1.42237      2.76409      5.77672        -0.000255      0.000451     -0.000206
      2.61510      0.37509      4.12978        -0.000248      0.000031     -0.000078
      4.81991     -1.06209      5.65604         0.000065     -0.000347     -0.000153
      4.86957      1.99764      5.17921         0.000077      0.000276      0.000074
      3.97454      3.77807      7.11044        -0.000251     -0.000043      0.000099
      1.86237      1.35685      0.70162         0.000138     -0.000004     -0.000426
     -0.47668     -1.15266      6.63985        -0.000112     -0.000130      0.000038
      5.25928      6.94420      2.36066        -0.000057      0.000112     -0.000003
      2.89562      4.49777      8.26763        -0.000070      0.000077      0.000023
      0.88536      4.34116      5.28427         0.000115      0.000038      0.000075
      0.22565      3.82291      2.10282         0.000149      0.000025     -0.000464
      4.53558      2.12654      6.91557        -0.000002     -0.000221      0.000144
      3.87209      1.52988      3.77432        -0.000067      0.000018     -0.000185
      1.21257      1.68829      7.46171         0.000486      0.001302      0.000131
      3.51293      4.19805      1.53007         0.000209      0.000172      0.000033
     -0.49843      4.14616      8.73956         0.000130     -0.000572      0.000614
      1.90575      6.56738      2.92597         0.000944      0.000198     -0.000663
      2.84457     -0.68828      6.02609        -0.000047     -0.000074      0.000307
      5.41962      1.60387      0.32848        -0.000168     -0.001982     -0.000018
      4.40448      4.55564      4.81158        -0.000492      0.000965      0.000055
      0.34236      1.30785      4.19436         0.000287     -0.000217      0.000588
 -----------------------------------------------------------------------------------
    total drift:                               -0.001765     -0.000822      0.002581
```

Strain 4 is ε₄ = 1.5%.

```
the start, in the cell that it came from
   1 F= -.49408428E+03 E0= -.49408428E+03  d E =-.233190E-23  mag=    -1.0000
point 1
DAV:  17    -0.494046814428E+03   -0.17107E-05   -0.14252E-06  5648   0.120E-02
   1 F= -.49404681E+03 E0= -.49404681E+03  d E =-.821668E-22  mag=    -1.0000
  in kB      -5.25217    -4.88231    -5.64347     0.20973   -17.27460    -0.60302
  largest force 201.4 meV/Å
point 2
DAV:  14    -0.494056512597E+03    0.10552E-06   -0.12524E-05  9896   0.351E-02
   1 F= -.49405651E+03 E0= -.49405651E+03  d E =-.210046E-17  mag=    -1.0000
  in kB      -4.78158    -5.64610    -5.71477    -0.78658   -11.88139    -1.12467
  largest force 50.8 meV/Å
point 3
DAV:  23    -0.493999244187E+03   -0.42652E-07   -0.14295E-06  5408   0.110E-02
   1 F= -.49399924E+03 E0= -.49399924E+03  d E =-.298894E-50  mag=    -1.0000
  in kB      -3.22191    -6.01993    -7.34044    -3.65366    -5.16720    -5.36515
  largest force 213.8 meV/Å
point 4
DAV:  16    -0.494053143092E+03    0.25164E-07   -0.46739E-06  7152   0.260E-02
   1 F= -.49405314E+03 E0= -.49405314E+03  d E =-.616381E-16  mag=    -1.0000
  in kB      -4.25114    -5.75699    -6.25597    -1.48853   -11.22236    -2.21538
  largest force 48.7 meV/Å
point 5
DAV:  15    -0.494056303096E+03   -0.12793E-05   -0.33856E-06  6248   0.145E-02
   1 F= -.49405630E+03 E0= -.49405630E+03  d E =-.911692E-18  mag=    -1.0000
  in kB      -4.67196    -5.71553    -5.59967    -0.83340   -12.38404    -1.08774
  largest force 28.0 meV/Å
point 6
DAV:  15    -0.494056519654E+03    0.13482E-05   -0.91757E-06  7192   0.257E-02
   1 F= -.49405652E+03 E0= -.49405652E+03  d E =-.793040E-20  mag=    -1.0000
  in kB      -4.68207    -5.92371    -5.53577    -0.79651   -13.17059    -0.86369
  largest force 40.4 meV/Å
point 7
DAV:  17    -0.494055855876E+03    0.95893E-06   -0.64824E-07  5104   0.975E-03
   1 F= -.49405586E+03 E0= -.49405586E+03  d E =-.107972E-18  mag=    -1.0000
  in kB      -4.38455    -5.42326    -5.66736    -0.74119   -13.58310    -0.53050
  largest force 33.2 meV/Å
point 8
DAV:  17    -0.494056684039E+03    0.15933E-05   -0.15550E-05 10000   0.255E-02
   1 F= -.49405668E+03 E0= -.49405668E+03  d E =-.677524E-17  mag=    -1.0000
  in kB      -4.59449    -5.71705    -5.59285    -0.76900   -13.11367    -0.78064
  largest force 7.6 meV/Å
point 9
DAV:  14    -0.494056706906E+03   -0.11505E-06   -0.20309E-06  4648   0.128E-02
   1 F= -.49405671E+03 E0= -.49405671E+03  d E =-.841520E-16  mag=    -1.0000
  in kB      -4.61443    -5.62233    -5.61249    -0.79032   -12.99657    -0.84320
  largest force 25.1 meV/Å
point 10
DAV:  18    -0.494056774382E+03    0.42259E-07   -0.79951E-06  8168   0.212E-02
   1 F= -.49405677E+03 E0= -.49405677E+03  d E =-.459214E-15  mag=    -1.0000
  in kB      -4.57200    -5.64271    -5.56079    -0.78193   -12.94202    -0.80333
  largest force 5.6 meV/Å
point 11
DAV:  14    -0.494056781720E+03   -0.13157E-05   -0.12853E-06  4944   0.714E-03
   1 F= -.49405678E+03 E0= -.49405678E+03  d E =-.621000E-15  mag=    -1.0000
  in kB      -4.56280    -5.64003    -5.56079    -0.77767   -12.94776    -0.79979
  largest force 6.5 meV/Å
```

The last point's cell, positions and forces are:

```
  volume of cell :      480.31
      direct lattice vectors                 reciprocal lattice vectors
     6.740907400 -0.002818700 -0.007203400     0.148381766  0.005147111  0.029602295
    -0.284021300  7.858799500  0.057207300     0.000081752  0.127053861  0.026786834
    -1.740252400 -1.907901800  9.054767700     0.000117527 -0.000798621  0.110293369

 POSITION                                       TOTAL-FORCE (eV/Angst)
 -----------------------------------------------------------------------------------
     -0.23655      5.05014      6.57094        -0.001013     -0.000211     -0.000748
     -0.89748     -0.89311      8.38016         0.001119     -0.003250     -0.000657
     -0.74181      2.29806      7.96661         0.000343     -0.002771      0.002142
      3.11024      2.53976      0.35437         0.000004     -0.000238      0.000867
      2.38027      6.12927      7.82386        -0.000229     -0.001490     -0.001229
      0.76591      0.08003      6.31965        -0.000186     -0.000253     -0.000423
      3.94645      5.86498      2.80552        -0.000059      0.000019      0.000897
      2.02959      7.57929      1.20236         0.000494     -0.000094     -0.000202
      1.54537      3.48333      8.76777        -0.000404      0.000244     -0.000239
      5.47189      3.85929      1.26103         0.000492     -0.000038      0.000684
      5.67084      6.88382      0.72101        -0.003001      0.002742      0.002248
      5.00321      0.79860      2.70174         0.000857      0.001500      0.000977
      0.75597      2.13389      1.87354        -0.000073      0.000198     -0.000334
     -0.06893      3.92995      3.89586        -0.000895     -0.000611     -0.000648
     -0.04331      6.91738      3.40820         0.000420     -0.000230      0.001377
      2.11279      5.54237      4.91766        -0.000459     -0.000390      0.000409
      3.33758      3.11783      3.26931         0.000455      0.000525     -0.000706
      1.44412      4.99680      1.65884         0.000181      0.000261     -0.000054
      3.27412      1.01818      7.35326        -0.000113     -0.000258     -0.000592
      1.40345      2.79649      5.85307         0.000647      0.000730      0.000168
      2.61384      0.40296      4.16974        -0.000171      0.000388      0.000112
      4.81722     -1.01984      5.71635        -0.000035     -0.000090     -0.000142
      4.86195      2.04079      5.25263        -0.000018      0.000969      0.001182
      3.94906      3.83565      7.19975         0.002917      0.003611     -0.000226
      1.86074      1.35831      0.71672        -0.000565      0.000133     -0.000947
     -0.47945     -1.11137      6.70560        -0.000374     -0.000163      0.000522
      5.25470      6.97411      2.43310         0.000095      0.000045      0.001308
      2.90300      4.56567      8.38458         0.000010     -0.000134      0.000829
      0.87961      4.37769      5.35730         0.000473     -0.000514     -0.000154
      0.22732      3.82751      2.15047         0.000029      0.000035     -0.000675
      4.53360      2.19022      6.99697        -0.000357     -0.000196      0.001631
      3.87759      1.56182      3.83140         0.000269      0.000143      0.000929
      1.20642      1.74086      7.54754         0.000748     -0.001885      0.000402
      3.51977      4.20456      1.58309         0.003223      0.003759     -0.004277
     -0.45631      4.20097      8.87745        -0.002236      0.000067     -0.001134
      1.90619      6.59010      3.00879        -0.001538     -0.000699     -0.002154
      2.84354     -0.64287      6.08616        -0.000788      0.001542     -0.002247
      5.41888      1.60977      0.33512         0.002351     -0.001217     -0.000501
      4.40488      4.60281      4.88848        -0.002028     -0.001050      0.002143
      0.34405      1.33287      4.25226        -0.000584     -0.001128     -0.000538
 -----------------------------------------------------------------------------------
    total drift:                               -0.000603     -0.001125     -0.001482
```

Strain 4 reversed is ε₄ = −1.5%.

```
the start, in the cell that it came from
   1 F= -.49408428E+03 E0= -.49408428E+03  d E =-.233165E-23  mag=    -1.0000
point 1
DAV:  20    -0.494042819527E+03   -0.13622E-05   -0.32372E-06  5944   0.139E-02
   1 F= -.49404282E+03 E0= -.49404282E+03  d E =-.673706E-22  mag=    -1.0000
  in kB      -3.53638    -2.52598    -1.58121    -1.02200    17.98907    -0.07147
  largest force 200.1 meV/Å
point 2
DAV:  54    -0.494052579047E+03   -0.13527E-06   -0.13680E-06  4432   0.129E-02
   1 F= -.49405258E+03 E0= -.49405258E+03  d E =-.214237E-21  mag=    -1.0000
  in kB      -4.31604    -2.45657    -2.49756    -0.22359    12.87385     0.01747
  largest force 29.1 meV/Å
point 3
DAV:  17    -0.494052942938E+03    0.13386E-05   -0.93093E-07  4592   0.112E-02
   1 F= -.49405294E+03 E0= -.49405294E+03  d E =-.320305E-19  mag=    -1.0000
  in kB      -4.27275    -2.46408    -2.45242    -0.21495    13.47391     0.00887
  largest force 12.9 meV/Å
point 4
DAV:  24    -0.494039352945E+03   -0.54124E-06   -0.43162E-06  5880   0.220E-02
   1 F= -.49403935E+03 E0= -.49403935E+03  d E =-.166744E-16  mag=    -1.0000
  in kB      -3.59194    -2.55448    -1.98371    -0.00600    16.13213    -0.95434
  largest force 107.0 meV/Å
point 5
DAV:  21    -0.494052657465E+03    0.13654E-05   -0.27910E-06  6336   0.120E-02
   1 F= -.49405266E+03 E0= -.49405266E+03  d E =-.539741E-19  mag=    -1.0000
  in kB      -4.23306    -2.66026    -2.41484    -0.18504    13.74890    -0.18067
  largest force 20.4 meV/Å
point 6
DAV:  15    -0.494052886539E+03   -0.70511E-06   -0.14658E-05  8288   0.150E-02
   1 F= -.49405289E+03 E0= -.49405289E+03  d E =-.371319E-19  mag=    -1.0000
  in kB      -4.19150    -2.44760    -2.36894    -0.15945    13.55859    -0.04902
  largest force 8.1 meV/Å
point 7
DAV:  14    -0.494052911794E+03   -0.39011E-06   -0.90091E-07  4920   0.680E-03
   1 F= -.49405291E+03 E0= -.49405291E+03  d E =-.519108E-19  mag=    -1.0000
  in kB      -4.16557    -2.45889    -2.43407    -0.21478    13.51802    -0.06802
  largest force 5.9 meV/Å
point 8
DAV:  14    -0.494052925020E+03   -0.27561E-06   -0.59594E-07  4216   0.521E-03
   1 F= -.49405293E+03 E0= -.49405293E+03  d E =-.235260E-19  mag=    -1.0000
  in kB      -4.19724    -2.52542    -2.36871    -0.18791    13.44829    -0.00755
  largest force 6.1 meV/Å
point 9
DAV:  14    -0.494052940839E+03   -0.62926E-07   -0.32310E-07  4032   0.577E-03
   1 F= -.49405294E+03 E0= -.49405294E+03  d E =-.713671E-19  mag=    -1.0000
  in kB      -4.19627    -2.44150    -2.40120    -0.20978    13.44669    -0.02858
  largest force 4.6 meV/Å
point 10
DAV:  14    -0.494052942346E+03    0.10756E-06   -0.49263E-08  4000   0.200E-03
   1 F= -.49405294E+03 E0= -.49405294E+03  d E =-.872245E-19  mag=    -1.0000
  in kB      -4.19824    -2.44279    -2.40124    -0.20922    13.44600    -0.02834
  largest force 2.8 meV/Å
```

The last point's cell, positions and forces are:

```
  volume of cell :      480.31
      direct lattice vectors                 reciprocal lattice vectors
     6.740907400 -0.002710900 -0.007162000     0.148381766  0.005591750  0.029682837
    -0.284021300  7.858825500 -0.060674900     0.000081751  0.127469980  0.028695763
    -1.740252400 -2.043945600  9.084406500     0.000117528  0.000855783  0.110293799

 POSITION                                       TOTAL-FORCE (eV/Angst)
 -----------------------------------------------------------------------------------
     -0.24157      4.95764      6.49892         0.000178      0.000864      0.000518
     -0.89479     -1.02404      8.40764         0.000275      0.000911     -0.000045
     -0.74976      2.18636      7.91914         0.000227      0.000656     -0.000266
      3.10642      2.53216      0.29716        -0.000523      0.000312      0.000041
      2.38012      6.00577      7.72178        -0.000546     -0.002009     -0.000757
      0.76246     -0.01673      6.31271         0.000137     -0.000222     -0.000062
      3.95047      5.83214      2.72316         0.000007     -0.000842      0.000639
      2.01917      7.56783      1.10708        -0.000616     -0.000033      0.000186
      1.54382      3.35852      8.73393         0.000732     -0.000296     -0.000163
      5.47859      3.84314      1.22678        -0.000486      0.000453      0.001319
      5.68996      6.85793      0.59536         0.001314     -0.001422     -0.000283
      5.00351      0.75171      2.66470        -0.000755     -0.000724     -0.000453
      0.75849      2.10685      1.85766         0.000176      0.000379      0.000104
     -0.06828      3.86613      3.85570         0.000287      0.000218      0.000311
     -0.04467      6.86673      3.28743        -0.000416     -0.000733      0.000110
      2.10950      5.46507      4.82071        -0.000307      0.000250      0.000065
      3.34436      3.05601      3.20285         0.000637     -0.000428     -0.000561
      1.44341      4.96239      1.58691         0.000087     -0.000137     -0.000033
      3.27465      0.91969      7.34712         0.000189      0.000261      0.000132
      1.40544      2.71735      5.82600         0.000938      0.001133      0.000916
      2.62029      0.34406      4.18213        -0.000277     -0.000929      0.000144
      4.81634     -1.10437      5.75230        -0.000127     -0.000057     -0.000026
      4.86307      1.95989      5.20628         0.000175     -0.001551     -0.000075
      3.94794      3.73085      7.12204        -0.000774      0.000561     -0.002594
      1.87279      1.34705      0.70670        -0.000388      0.000223     -0.000087
     -0.47454     -1.20444      6.73195        -0.000220      0.000435     -0.000015
      5.25756      6.92745      2.30662         0.000508     -0.000206      0.000411
      2.88640      4.43973      8.30165         0.000115     -0.000002     -0.000572
      0.89260      4.29821      5.30660        -0.000436      0.000148      0.000312
      0.23483      3.79889      2.11507        -0.000175     -0.000196      0.000082
      4.52735      2.08486      6.94712         0.000033     -0.000553     -0.000063
      3.87031      1.50141      3.79125         0.000261     -0.000374     -0.000092
      1.20678      1.63900      7.52248        -0.000057      0.000437      0.000720
      3.51836      4.17929      1.52095         0.000493     -0.000386      0.000072
     -0.49548      4.07195      8.83237         0.001187      0.000683      0.000095
      1.91240      6.54607      2.91433        -0.001071      0.000760      0.000783
      2.83983     -0.73412      6.10038        -0.000057      0.000656      0.000515
      5.42798      1.60757      0.31243         0.001463      0.000171     -0.000114
      4.41373      4.52701      4.82201        -0.001263      0.001349     -0.001504
      0.34057      1.27104      4.22975        -0.000925      0.000242      0.000289
 -----------------------------------------------------------------------------------
    total drift:                               -0.001546      0.000093      0.000705
```

Strain 5 is ε₅ = 1.5%.

```
the start, in the cell that it came from
   1 F= -.49408428E+03 E0= -.49408428E+03  d E =-.233196E-23  mag=    -1.0000
point 1
DAV:  18    -0.494044925339E+03   -0.11494E-05   -0.34327E-06  6312   0.134E-02
   1 F= -.49404493E+03 E0= -.49404493E+03  d E =-.203524E-22  mag=    -1.0000
  in kB      -5.32191    -3.42075    -5.58518    -1.54119     0.17251   -17.10486
  largest force 277.2 meV/Å
point 2
DAV:  25    -0.494058965548E+03   -0.15902E-05   -0.19830E-06  5704   0.112E-02
   1 F= -.49405897E+03 E0= -.49405897E+03  d E =-.701162E-21  mag=    -1.0000
  in kB      -4.50044    -2.13574    -4.99640    -1.11289    -0.30222    -8.00316
  largest force 88.6 meV/Å
point 3
DAV:  26    -0.494060624582E+03   -0.44733E-06   -0.13795E-06  5968   0.111E-02
   1 F= -.49406062E+03 E0= -.49406062E+03  d E =-.172821E-19  mag=    -1.0000
  in kB      -5.62224    -3.62626    -5.80105    -1.78082     0.18279    -8.58661
  largest force 77.2 meV/Å
point 4
DAV:  23    -0.494060179292E+03    0.11300E-06   -0.15105E-06  4168   0.125E-02
   1 F= -.49406018E+03 E0= -.49406018E+03  d E =-.533423E-19  mag=    -1.0000
  in kB      -5.53956    -3.51139    -5.29900    -1.73890     0.08634   -10.40327
  largest force 41.8 meV/Å
point 5
DAV:  16    -0.494061657192E+03   -0.20771E-06   -0.50645E-06  6576   0.163E-02
   1 F= -.49406166E+03 E0= -.49406166E+03  d E =-.721672E-19  mag=    -1.0000
  in kB      -5.35593    -3.37010    -5.20233    -1.54508     0.09806    -9.82433
  largest force 38.4 meV/Å
point 6
DAV:  17    -0.494062142067E+03    0.77125E-09   -0.11872E-06  4512   0.105E-02
   1 F= -.49406214E+03 E0= -.49406214E+03  d E =-.389640E-18  mag=    -1.0000
  in kB      -5.31589    -3.22573    -5.23242    -1.50798    -0.00290   -10.01230
  largest force 27.3 meV/Å
point 7
DAV:  22    -0.494061980935E+03   -0.19524E-05   -0.79963E-06  6560   0.169E-02
   1 F= -.49406198E+03 E0= -.49406198E+03  d E =-.244144E-17  mag=    -1.0000
  in kB      -4.87169    -2.48241    -5.19626    -1.30251    -0.33393    -9.91751
  largest force 42.5 meV/Å
point 8
DAV:  15    -0.494062374158E+03    0.81337E-06   -0.44794E-06  5944   0.227E-02
   1 F= -.49406237E+03 E0= -.49406237E+03  d E =-.152618E-17  mag=    -1.0000
  in kB      -5.18792    -2.93010    -5.29136    -1.47684    -0.05482    -9.60951
  largest force 15.5 meV/Å
point 9
DAV:  14    -0.494062447565E+03    0.60267E-07   -0.41033E-07  4160   0.675E-03
   1 F= -.49406245E+03 E0= -.49406245E+03  d E =-.157605E-17  mag=    -1.0000
  in kB      -5.15586    -2.98435    -5.24272    -1.55179    -0.05552    -9.62903
  largest force 9.4 meV/Å
point 10
DAV:  17    -0.494062517896E+03   -0.11018E-05   -0.35971E-06  4920   0.175E-02
   1 F= -.49406252E+03 E0= -.49406252E+03  d E =-.262041E-17  mag=    -1.0000
  in kB      -5.12157    -2.94017    -5.26600    -1.58912    -0.06235    -9.54925
  largest force 11.0 meV/Å
point 11
DAV:  14    -0.494062494520E+03   -0.10889E-06   -0.47419E-07  4000   0.648E-03
   1 F= -.49406249E+03 E0= -.49406249E+03  d E =-.349204E-17  mag=    -1.0000
  in kB      -5.02006    -2.76401    -5.14389    -1.60956    -0.04218    -9.29580
  largest force 13.0 meV/Å
point 12
DAV:  14    -0.494062527365E+03   -0.33317E-07   -0.35501E-07  4104   0.661E-03
   1 F= -.49406253E+03 E0= -.49406253E+03  d E =-.379612E-17  mag=    -1.0000
  in kB      -5.01576    -2.79697    -5.22771    -1.59702    -0.05323    -9.45171
  largest force 5.0 meV/Å
point 13
DAV:  14    -0.494062529337E+03   -0.51713E-06   -0.19615E-07  4288   0.378E-03
   1 F= -.49406253E+03 E0= -.49406253E+03  d E =-.377682E-17  mag=    -1.0000
  in kB      -5.01598    -2.79720    -5.22808    -1.59673    -0.05310    -9.45095
  largest force 5.6 meV/Å
```

The last point's cell, positions and forces are:

```
  volume of cell :      480.31
      direct lattice vectors                 reciprocal lattice vectors
     6.740853500 -0.002764800  0.043374100     0.148167795  0.005369129  0.028529641
    -0.284034300  7.858812500 -0.003864000    -0.000126303  0.127254762  0.027740685
    -1.672230500 -1.975923700  9.056535200    -0.000709668  0.000028580  0.110292703

 POSITION                                       TOTAL-FORCE (eV/Angst)
 -----------------------------------------------------------------------------------
     -0.19138      4.99738      6.54877        -0.000756     -0.000011      0.000420
     -0.82377     -0.95465      8.39762        -0.000231      0.005513      0.001018
     -0.70355      2.25458      7.93461         0.000126      0.000193      0.000560
      3.11111      2.54348      0.35095        -0.000653      0.000870      0.000307
      2.43827      6.07648      7.80736         0.000322      0.000500      0.000315
      0.81228      0.02907      6.32559         0.000587      0.000021      0.000062
      3.96921      5.85263      2.78518        -0.000227     -0.000178      0.000058
      2.03284      7.57399      1.17230        -0.000192     -0.000713     -0.000355
      1.61031      3.41810      8.76134         0.000052     -0.000972      0.000930
      5.49271      3.85019      1.29638         0.001809     -0.001172      0.001038
      5.70169      6.85575      0.68137         0.002771     -0.002847     -0.000748
      5.02764      0.77431      2.70796        -0.000495     -0.000145     -0.000621
      0.76946      2.11811      1.87898        -0.000398      0.001165     -0.000034
     -0.03357      3.89966      3.88456        -0.000168      0.000153      0.001154
     -0.02688      6.88896      3.34101        -0.000161      0.000903     -0.000580
      2.14579      5.50686      4.89078        -0.000573      0.000551      0.000325
      3.36490      3.08858      3.26535         0.001484     -0.000271      0.000026
      1.45984      4.97916      1.64013         0.000733     -0.000132      0.000795
      3.32583      0.97222      7.37227        -0.000478     -0.000117     -0.000176
      1.44025      2.74623      5.84177        -0.001120     -0.000104     -0.001023
      2.65089      0.36762      4.19665         0.000170     -0.000606      0.000318
      4.86700     -1.06589      5.78145         0.000585     -0.000392     -0.000078
      4.89980      1.99696      5.25378        -0.000050     -0.000565     -0.000890
      3.97573      3.78407      7.15614        -0.003100     -0.001739     -0.003247
      1.87636      1.35112      0.72643         0.000099     -0.000060     -0.000283
     -0.42757     -1.16475      6.71885        -0.000274      0.000186      0.001181
      5.28256      6.95153      2.39719         0.000348     -0.000307     -0.001712
      2.95660      4.50768      8.36188         0.000910     -0.000144      0.001548
      0.92640      4.32996      5.34164        -0.000013      0.000445      0.000539
      0.24736      3.80959      2.13947        -0.000767     -0.000340      0.000356
      4.57937      2.14580      6.99864        -0.000095     -0.000235     -0.000141
      3.90247      1.53371      3.83804        -0.000374     -0.000341     -0.000362
      1.25556      1.69122      7.54386         0.000099     -0.000046      0.000124
      3.53197      4.19319      1.57820        -0.001156     -0.000960     -0.001208
     -0.40763      4.14145      8.86618        -0.000155      0.003734     -0.001875
      1.93350      6.56617      2.98159        -0.000445     -0.001090      0.001048
      2.88643     -0.68794      6.12000         0.000097      0.000541      0.000167
      5.43203      1.61879      0.36056        -0.000184     -0.002906     -0.000744
      4.44949      4.56951      4.87717         0.002000      0.001562      0.000194
      0.37145      1.29566      4.24634        -0.000124      0.000057      0.001591
 -----------------------------------------------------------------------------------
    total drift:                               -0.000181     -0.000384      0.001570
```

Strain 5 reversed is ε₅ = −1.5%.

```
the start, in the cell that it came from
   1 F= -.49408428E+03 E0= -.49408428E+03  d E =-.233166E-23  mag=    -1.0000
point 1
DAV:  16    -0.494048282539E+03   -0.16062E-05   -0.48692E-06  6240   0.118E-02
   1 F= -.49404828E+03 E0= -.49404828E+03  d E =-.508202E-22  mag=    -1.0000
  in kB      -3.24221    -4.61510    -1.81047     0.69670     0.70865    16.42533
  largest force 289.1 meV/Å
point 2
DAV:  17    -0.494063063085E+03    0.33950E-07   -0.18761E-05 11240   0.224E-02
   1 F= -.49406306E+03 E0= -.49406306E+03  d E =-.324283E-16  mag=    -1.0000
  in kB      -4.46530    -5.77064    -3.37620    -0.48193     1.04596     6.57360
  largest force 87.5 meV/Å
point 3
DAV:  14    -0.494064964206E+03   -0.15671E-05   -0.23160E-06  6832   0.136E-02
   1 F= -.49406496E+03 E0= -.49406496E+03  d E =-.264217E-20  mag=    -1.0000
  in kB      -3.96037    -5.36063    -2.23360     0.79069     0.77050     7.30466
  largest force 77.3 meV/Å
point 4
DAV:  11    -0.494066826956E+03   -0.11460E-05   -0.72526E-06  7808   0.146E-02
   1 F= -.49406683E+03 E0= -.49406683E+03  d E =-.185379E-16  mag=    -1.0000
  in kB      -4.20096    -5.37548    -3.02068     0.37331     0.82640     8.27727
  largest force 28.4 meV/Å
point 5
DAV:  14    -0.494066857143E+03   -0.48271E-06   -0.10439E-06  4680   0.862E-03
   1 F= -.49406686E+03 E0= -.49406686E+03  d E =-.446956E-17  mag=    -1.0000
  in kB      -4.16924    -5.57578    -2.68310     0.43707     0.90677     8.11062
  largest force 12.4 meV/Å
point 6
DAV:  14    -0.494066950773E+03   -0.37870E-06   -0.13826E-06  4432   0.105E-02
   1 F= -.49406695E+03 E0= -.49406695E+03  d E =-.194351E-16  mag=    -1.0000
  in kB      -4.15662    -5.44807    -2.81860     0.40458     0.86656     8.02179
  largest force 5.0 meV/Å
point 7
DAV:  14    -0.494066956777E+03   -0.32227E-06   -0.66145E-07  4288   0.564E-03
   1 F= -.49406696E+03 E0= -.49406696E+03  d E =-.171644E-16  mag=    -1.0000
  in kB      -4.19303    -5.50770    -2.80016     0.44051     0.86923     8.07698
  largest force 4.8 meV/Å
point 8
DAV:  14    -0.494066963036E+03   -0.42918E-06   -0.10817E-06  4632   0.610E-03
   1 F= -.49406696E+03 E0= -.49406696E+03  d E =-.330274E-16  mag=    -1.0000
  in kB      -4.14244    -5.46787    -2.81866     0.40647     0.88168     8.05226
  largest force 4.9 meV/Å
point 9
DAV:  14    -0.494066968158E+03   -0.39345E-06   -0.50054E-07  4424   0.499E-03
   1 F= -.49406697E+03 E0= -.49406697E+03  d E =-.299037E-16  mag=    -1.0000
  in kB      -4.16824    -5.46850    -2.81711     0.42012     0.86346     8.07559
  largest force 3.1 meV/Å
point 10
DAV:  14    -0.494066970692E+03    0.19216E-07   -0.84273E-08  4000   0.274E-03
   1 F= -.49406697E+03 E0= -.49406697E+03  d E =-.351331E-16  mag=    -1.0000
  in kB      -4.16646    -5.46649    -2.81601     0.42016     0.86363     8.07536
  largest force 1.4 meV/Å
```

The last point's cell, positions and forces are:

```
  volume of cell :      480.31
      direct lattice vectors                 reciprocal lattice vectors
     6.740961300 -0.002764800 -0.057739500     0.148612432  0.005369128  0.030755492
    -0.284008300  7.858812500  0.000396400     0.000289816  0.127254762  0.027741911
    -1.808274300 -1.975923700  9.082639000     0.000944736  0.000028578  0.110294465

 POSITION                                       TOTAL-FORCE (eV/Angst)
 -----------------------------------------------------------------------------------
     -0.28532      5.00883      6.52096         0.000169      0.000006     -0.000063
     -0.96726     -0.96752      8.38965        -0.000102      0.000123     -0.000162
     -0.78567      2.22505      7.95058         0.000087     -0.000516      0.000454
      3.10580      2.52750      0.30081         0.000203     -0.000018      0.000080
      2.32334      6.05829      7.73459        -0.000011     -0.000004      0.000007
      0.71659      0.03430      6.30664         0.000069     -0.000431      0.000045
      3.92580      5.84426      2.74433        -0.000280      0.000068     -0.000064
      2.01545      7.57079      1.13603         0.000009     -0.000192     -0.000289
      1.47866      3.42328      8.73816         0.000191     -0.000005     -0.000068
      5.45759      3.85189      1.19213        -0.000041      0.000008      0.000139
      5.65146      6.89163      0.63824        -0.000727      0.000539      0.000286
      4.97775      0.77894      2.66094        -0.000043      0.000147      0.000494
      0.74529      2.12100      1.85173        -0.000107      0.000582     -0.000926
     -0.10211      3.89446      3.86713         0.000070     -0.000127      0.000050
     -0.06360      6.89545      3.35585        -0.000168     -0.000314      0.000075
      2.07634      5.50116      4.84695         0.000076      0.000152     -0.000118
      3.31521      3.08780      3.20607        -0.000063      0.000408      0.000752
      1.42584      4.98034      1.60389         0.000146      0.000093     -0.000053
      3.22442      0.96528      7.32803         0.000118     -0.000099      0.000035
      1.37366      2.76795      5.83795         0.000370      0.000225      0.000233
      2.58206      0.37976      4.15375         0.000176     -0.000059      0.000144
      4.76825     -1.05801      5.68597         0.000167      0.000040     -0.000353
      4.82192      2.00715      5.20611        -0.000493      0.000068      0.000273
      3.93170      3.78504      7.17583         0.000477      0.000175      0.000359
      1.85749      1.35228      0.69625        -0.000039     -0.000109      0.000007
     -0.52493     -1.15254      6.71812         0.000081     -0.000016     -0.000064
      5.22602      6.95270      2.34556         0.000064      0.000081      0.000045
      2.83242      4.49902      8.32526        -0.000164     -0.000110     -0.000107
      0.84715      4.34494      5.32191        -0.000010     -0.000019      0.000114
      0.21536      3.81520      2.12577         0.000015      0.000123      0.000096
      4.48262      2.12989      6.94708         0.000089      0.000034     -0.000139
      3.84301      1.53237      3.78526        -0.000017     -0.000119      0.000154
      1.15976      1.68740      7.52643        -0.000033     -0.000230      0.000110
      3.50630      4.19213      1.52439         0.000031      0.000244      0.000073
     -0.54605      4.12941      8.83883         0.000294     -0.000327     -0.000316
      1.88204      6.56974      2.93969        -0.000335      0.000038      0.000126
      2.79832     -0.68821      6.06466        -0.000046      0.000405     -0.000630
      5.41489      1.59834      0.28633         0.000017     -0.001165     -0.000732
      4.36797      4.56139      4.83217         0.000266     -0.000295      0.000471
      0.31237      1.30781      4.23703        -0.000507      0.000595     -0.000540
 -----------------------------------------------------------------------------------
    total drift:                                0.000623     -0.001434     -0.001519
```

Strain 6 is ε₆ = 1.5%.

```
the start, in the cell that it came from
   1 F= -.49408428E+03 E0= -.49408428E+03  d E =-.233197E-23  mag=    -1.0000
point 1
DAV:  15    -0.494043860704E+03   -0.18662E-05   -0.27486E-06  6200   0.142E-02
   1 F= -.49404386E+03 E0= -.49404386E+03  d E =-.385083E-23  mag=    -1.0000
  in kB      -4.89465    -2.95226    -3.99728   -17.68106     1.07341    -1.52011
  largest force 288.3 meV/Å
point 2
DAV:  21    -0.494035295741E+03   -0.12665E-05   -0.15792E-06  5816   0.118E-02
   1 F= -.49403530E+03 E0= -.49403530E+03  d E =-.457749E-33  mag=    -1.0000
  in kB      -5.47975    -5.36126    -4.17314    -7.50756     0.40020     0.33274
  largest force 356.1 meV/Å
point 3
DAV:  19    -0.494053400599E+03   -0.16278E-05   -0.32218E-06  6344   0.105E-02
   1 F= -.49405340E+03 E0= -.49405340E+03  d E =-.323867E-20  mag=    -1.0000
  in kB      -5.24759    -4.99428    -8.51469    -6.60897    -0.54255    -2.25836
  largest force 197.3 meV/Å
point 4
DAV:  12    -0.494061758368E+03   -0.12588E-05   -0.61185E-06  7144   0.139E-02
   1 F= -.49406176E+03 E0= -.49406176E+03  d E =-.287260E-21  mag=    -1.0000
  in kB      -5.70931    -4.94566    -6.19734    -9.35943     0.25125    -1.53982
  largest force 54.1 meV/Å
point 5
DAV:  14    -0.494061911004E+03   -0.28691E-06   -0.83110E-07  5544   0.719E-03
   1 F= -.49406191E+03 E0= -.49406191E+03  d E =-.220519E-19  mag=    -1.0000
  in kB      -5.92747    -4.49627    -6.34042    -9.95619     0.28927    -1.25104
  largest force 26.6 meV/Å
point 6
DAV:  14    -0.494062180480E+03   -0.22856E-06   -0.66489E-07  4048   0.765E-03
   1 F= -.49406218E+03 E0= -.49406218E+03  d E =-.619314E-18  mag=    -1.0000
  in kB      -5.80401    -4.75686    -6.40538    -9.59314     0.23482    -1.49498
  largest force 8.8 meV/Å
point 7
DAV:  14    -0.494062164608E+03   -0.37970E-07   -0.11916E-06  4288   0.105E-02
   1 F= -.49406216E+03 E0= -.49406216E+03  d E =-.130724E-17  mag=    -1.0000
  in kB      -5.73200    -4.62579    -6.40467    -9.51406     0.16508    -1.37760
  largest force 8.2 meV/Å
point 8
DAV:  14    -0.494062193079E+03   -0.14414E-06   -0.58290E-07  4280   0.605E-03
   1 F= -.49406219E+03 E0= -.49406219E+03  d E =-.153350E-17  mag=    -1.0000
  in kB      -5.81482    -4.70630    -6.38626    -9.57707     0.21400    -1.43037
  largest force 6.0 meV/Å
point 9
DAV:  14    -0.494062196262E+03   -0.13304E-07   -0.35379E-07  4112   0.651E-03
   1 F= -.49406220E+03 E0= -.49406220E+03  d E =-.291553E-17  mag=    -1.0000
  in kB      -5.83684    -4.77853    -6.33135    -9.61020     0.25447    -1.45842
  largest force 5.5 meV/Å
point 10
DAV:  14    -0.494062197675E+03    0.28343E-07   -0.50257E-08  4000   0.206E-03
   1 F= -.49406220E+03 E0= -.49406220E+03  d E =-.453216E-17  mag=    -1.0000
  in kB      -5.83926    -4.78015    -6.33227    -9.61071     0.25380    -1.45855
  largest force 3.8 meV/Å
```

The last point's cell, positions and forces are:

```
  volume of cell :      480.31
      direct lattice vectors                 reciprocal lattice vectors
     6.740886700  0.047792000 -0.007182700     0.148349842  0.004256504  0.029640898
    -0.225080200  7.856682300 -0.001733800    -0.000872708  0.127261308  0.027739738
    -1.755071800 -1.988975600  9.069587100     0.000117319  0.000027699  0.110287380

 POSITION                                       TOTAL-FORCE (eV/Angst)
 -----------------------------------------------------------------------------------
     -0.19486      4.99656      6.52916         0.000555     -0.000337      0.001317
     -0.88496     -0.98335      8.39599        -0.000657      0.001489      0.000438
     -0.73803      2.24658      7.94632         0.000306      0.000196     -0.000640
      3.13076      2.55969      0.32921        -0.000816     -0.000551      0.000338
      2.41674      6.10024      7.78749        -0.000499      0.000059     -0.000765
      0.75478      0.04070      6.31780        -0.000510     -0.000512      0.000323
      4.00112      5.87813      2.76338         0.000725      0.000755     -0.000886
      2.08635      7.57951      1.16145        -0.000186     -0.000172      0.000482
      1.56447      3.43550      8.74771         0.000847     -0.000113     -0.000260
      5.50806      3.88991      1.24068        -0.000262     -0.000346      0.000763
      5.73740      6.89807      0.65441         0.000386     -0.000738     -0.000005
      4.99945      0.81483      2.67520         0.000079      0.000237     -0.000973
      0.78401      2.12262      1.86422         0.000115     -0.000792      0.002323
     -0.03026      3.90224      3.87019        -0.000503      0.000093      0.000172
      0.00736      6.89498      3.34964        -0.000219      0.000492     -0.000471
      2.15494      5.51805      4.87654        -0.001024     -0.000798      0.000416
      3.36160      3.12481      3.23964        -0.000027     -0.000104     -0.001522
      1.47823      4.99410      1.62422        -0.000322     -0.000681      0.000190
      3.28511      0.99378      7.35185         0.000479      0.000855     -0.000631
      1.42539      2.75165      5.83186        -0.000543     -0.000519      0.000197
      2.61935      0.39370      4.17491         0.000706      0.000773     -0.000253
      4.80554     -1.02912      5.74010         0.000116      0.000759      0.000075
      4.87112      2.02999      5.22974        -0.000241     -0.000622     -0.000571
      3.95487      3.81751      7.14757        -0.000695     -0.000666     -0.000849
      1.89685      1.36445      0.70859         0.000633      0.000503     -0.000297
     -0.47916     -1.16155      6.71316         0.000538      0.000235     -0.000332
      5.30688      6.98634      2.36979        -0.000784     -0.001027     -0.000325
      2.91277      4.52560      8.34727        -0.000510     -0.000491      0.000512
      0.93255      4.34019      5.32389         0.000794      0.000896     -0.000455
      0.26844      3.81809      2.12529         0.000564      0.000798      0.000015
      4.53731      2.17066      6.97449        -0.000511     -0.000804     -0.000153
      3.87234      1.56162      3.81482        -0.000655     -0.000568      0.000716
      1.21219      1.70467      7.53525         0.000772      0.000801     -0.000040
      3.55234      4.21995      1.55138        -0.000700      0.000321     -0.000054
     -0.46331      4.15006      8.86158        -0.000493      0.000635     -0.000480
      1.96059      6.58128      2.96583         0.000511     -0.000112      0.000281
      2.83294     -0.66706      6.09909        -0.000567      0.000761      0.000118
      5.45115      1.64852      0.32452         0.002845     -0.000750     -0.000043
      4.45611      4.59619      4.85617        -0.001719     -0.001284      0.003108
      0.34235      1.30744      4.23725         0.001472      0.001328     -0.001777
 -----------------------------------------------------------------------------------
    total drift:                                0.000263      0.000375      0.000367
```

Strain 6 reversed is ε₆ = −1.5%.

```
the start, in the cell that it came from
   1 F= -.49408428E+03 E0= -.49408428E+03  d E =-.233191E-23  mag=    -1.0000
point 1
DAV:  15    -0.494047365759E+03   -0.13409E-05   -0.15789E-06  6024   0.137E-02
   1 F= -.49404737E+03 E0= -.49404737E+03  d E =-.125451E-21  mag=    -1.0000
  in kB      -3.68496    -4.76097    -3.67167    16.86304    -0.17405     0.71971
  largest force 298.7 meV/Å
point 2
DAV:  18    -0.494065752095E+03    0.11386E-05   -0.14592E-06  5440   0.125E-02
   1 F= -.49406575E+03 E0= -.49406575E+03  d E =-.226832E-16  mag=    -1.0000
  in kB      -2.91573    -3.40832    -1.59755     8.04907     0.75434     0.14636
  largest force 35.3 meV/Å
point 3
DAV:  21    -0.494065659973E+03   -0.11705E-05   -0.51379E-06  6128   0.193E-02
   1 F= -.49406566E+03 E0= -.49406566E+03  d E =-.342717E-20  mag=    -1.0000
  in kB      -3.41681    -3.59995    -0.68343     8.41462     0.81935     0.96289
  largest force 23.8 meV/Å
point 4
DAV:   9    -0.494066209201E+03    0.16279E-05   -0.22644E-06  6832   0.129E-02
   1 F= -.49406621E+03 E0= -.49406621E+03  d E =-.453155E-17  mag=    -1.0000
  in kB      -3.19248    -3.56922    -1.13016     8.68303     0.76641     0.76794
  largest force 48.7 meV/Å
point 5
DAV:  16    -0.494012870235E+03   -0.16597E-05   -0.84380E-06  7816   0.260E-02
   1 F= -.49401287E+03 E0= -.49401287E+03  d E =-.101878E-32  mag=    -1.0000
  in kB      -1.19925    -2.26664    -7.98799    10.67471     0.45414    -2.30743
  largest force 368.6 meV/Å
point 6
DAV:  17    -0.494064908460E+03    0.22563E-06   -0.28976E-06  6704   0.207E-02
   1 F= -.49406491E+03 E0= -.49406491E+03  d E =-.313229E-13  mag=    -1.0000
  in kB      -2.88596    -3.51551    -2.43586     8.65343     0.83291    -0.20780
  largest force 40.7 meV/Å
point 7
DAV:  51    -0.494066324618E+03   -0.52262E-06   -0.14794E-06  5520   0.110E-02
   1 F= -.49406632E+03 E0= -.49406632E+03  d E =-.385963E-16  mag=    -1.0000
  in kB      -3.19295    -3.51000    -1.50738     8.57259     0.79657     0.55764
  largest force 19.2 meV/Å
point 8
DAV:  14    -0.494066213773E+03   -0.35299E-06   -0.48533E-07  4024   0.753E-03
   1 F= -.49406621E+03 E0= -.49406621E+03  d E =-.146395E-16  mag=    -1.0000
  in kB      -3.14776    -3.54381    -1.53678     8.49132     0.83543     0.44817
  largest force 18.4 meV/Å
point 9
DAV:  14    -0.494066300962E+03    0.18925E-07   -0.59055E-07  4000   0.804E-03
   1 F= -.49406630E+03 E0= -.49406630E+03  d E =-.141349E-16  mag=    -1.0000
  in kB      -3.13894    -3.47988    -1.49720     8.46971     0.81406     0.52543
  largest force 7.1 meV/Å
point 10
DAV:  14    -0.494066300995E+03   -0.29944E-06   -0.42660E-07  4048   0.686E-03
   1 F= -.49406630E+03 E0= -.49406630E+03  d E =-.923837E-17  mag=    -1.0000
  in kB      -3.17885    -3.54142    -1.41893     8.44605     0.85204     0.44673
  largest force 6.3 meV/Å
point 11
DAV:  14    -0.494066316363E+03   -0.40166E-06   -0.31331E-07  4144   0.660E-03
   1 F= -.49406632E+03 E0= -.49406632E+03  d E =-.110862E-16  mag=    -1.0000
  in kB      -3.15846    -3.50903    -1.43811     8.42989     0.83332     0.50865
  largest force 6.7 meV/Å
point 12
DAV:  14    -0.494066321872E+03   -0.19529E-06   -0.19722E-07  4024   0.446E-03
   1 F= -.49406632E+03 E0= -.49406632E+03  d E =-.818395E-17  mag=    -1.0000
  in kB      -3.17459    -3.51134    -1.43502     8.41325     0.84071     0.48775
  largest force 3.5 meV/Å
point 13
DAV:  14    -0.494066323730E+03   -0.19358E-06   -0.56601E-08  3928   0.209E-03
   1 F= -.49406632E+03 E0= -.49406632E+03  d E =-.832358E-17  mag=    -1.0000
  in kB      -3.17524    -3.51134    -1.43429     8.41265     0.83983     0.48709
  largest force 2.0 meV/Å
```

The last point's cell, positions and forces are:

```
  volume of cell :      480.31
      direct lattice vectors                 reciprocal lattice vectors
     6.740928100 -0.053321600 -0.007182700     0.148430385  0.006482356  0.029640899
    -0.342962400  7.860942700 -0.001733800     0.001036221  0.127262533  0.027739738
    -1.725433000 -1.962871800  9.069587100     0.000117748  0.000029462  0.110287380

 POSITION                                       TOTAL-FORCE (eV/Angst)
 -----------------------------------------------------------------------------------
     -0.28216      5.01008      6.53856        -0.000146     -0.000061      0.000479
     -0.90625     -0.93838      8.39123         0.000940     -0.000117     -0.000328
     -0.75248      2.23681      7.93955         0.000183      0.000006     -0.000032
      3.08562      2.51241      0.32224         0.000174      0.000959     -0.000310
      2.34223      6.03509      7.75616         0.000709     -0.000370      0.000977
      0.77296      0.02289      6.31436         0.000434      0.000239     -0.000171
      3.89541      5.81801      2.76682        -0.000239     -0.000134     -0.000686
      1.96403      7.56660      1.14786        -0.000399      0.000472     -0.000065
      1.52526      3.40552      8.75313         0.000289     -0.000389      0.000578
      5.44294      3.81200      1.24645        -0.000090      0.000041      0.000348
      5.61637      6.85036      0.66414        -0.000024     -0.001924     -0.000371
      5.00601      0.73757      2.69411        -0.000359     -0.000263     -0.000595
      0.73105      2.11708      1.86567         0.000569      0.000913      0.000004
     -0.10567      3.89261      3.88017         0.000046     -0.000147     -0.000355
     -0.09655      6.88970      3.34618        -0.000256     -0.000040     -0.000096
      2.06705      5.49020      4.86123         0.000173      0.000307      0.000091
      3.31960      3.05075      3.23272         0.000403     -0.000487      0.000332
      1.40906      4.96595      1.62044         0.000456      0.000553      0.000298
      3.26469      0.94299      7.34955        -0.000607     -0.000083      0.000002
      1.38583      2.76153      5.84698        -0.000156      0.000667     -0.000846
      2.61389      0.35310      4.17678        -0.000014     -0.000329      0.000374
      4.82863     -1.09549      5.72791        -0.000095      0.000005      0.000112
      4.85177      1.97211      5.23087         0.000068      0.000085     -0.000018
      3.94387      3.75008      7.17753        -0.000988      0.000490     -0.001162
      1.83719      1.33928      0.71387        -0.000815     -0.000767      0.000685
     -0.47412     -1.15577      6.72351        -0.000579     -0.000530      0.000725
      5.20272      6.91736      2.37239         0.000491      0.000760     -0.000978
      2.87608      4.48154      8.33911         0.000973      0.000566      0.000035
      0.84098      4.33428      5.33864        -0.000491     -0.000374      0.000267
      0.19463      3.80724      2.13886        -0.000460     -0.000827      0.000214
      4.52365      2.10522      6.97152        -0.000051      0.000943     -0.000080
      3.87375      1.50360      3.80944         0.000668      0.000461     -0.000901
      1.20192      1.67398      7.53476        -0.000824     -0.000521      0.001320
      3.48693      4.16443      1.55208         0.000901      0.000602      0.000015
     -0.48345      4.12242      8.84677         0.000092     -0.000379      0.000548
      1.85660      6.55440      2.95733        -0.000149      0.000255     -0.000869
      2.85096     -0.70935      6.08642        -0.000011     -0.000219     -0.000612
      5.39529      1.56770      0.32274        -0.000122      0.000721     -0.000023
      4.36224      4.53408      4.85422        -0.000536     -0.001195      0.001221
      0.34128      1.29592      4.24542        -0.000159      0.000111     -0.000126
 -----------------------------------------------------------------------------------
    total drift:                                0.001991     -0.000181     -0.001127
```

### From the stresses to their changes

With a finite basis, VASP's normal stresses carry an offset, which its energies don't, and which falls as one over the volume. It can be read from any strain that changes the volume, provided that both its cells settled and stayed in the same state. Between the two signs, Simpson's rule gives the work per volume as (σ₊ + 4σ₀ + σ₋)·ε/3, and the excess of that over the rise in energy per volume, divided by the change in relative volume, is the offset.

| strain | work (MPa) | rise in energy (MPa) | change in relative volume | offset (GPa) |
| --- | --- | --- | --- | --- |
| 1 | 8.62 | -1.31 | 0.020 | 0.497 |
| 2 | 8.25 | -1.54 | 0.020 | 0.489 |
| 3 | 7.32 | -2.54 | 0.020 | 0.493 |

Their median, 0.493 GPa, times the unstrained volume over the cell's own, is taken off every normal stress from here on. The values span 0.007 GPa. That leaves the unstrained cell with a stress of -0.034 -0.075 -0.094 -0.039 0.037 0.043 GPa.

Strain 1. Less the offset, the relaxed stress is 2.173 0.682 0.646 -0.031 0.079 0.143 GPa, and the opposite strain's -2.410 -0.892 -0.902 -0.063 0.023 -0.036. Half their difference is 2.292 0.787 0.774 0.016 0.028 0.089 GPa. From the first points, with the atoms clamped, it is 3.288 1.079 1.049 0.058 0.070 0.040 GPa. The atoms relaxed away from where the strain put them. Taking half the difference between the two signs, the root mean square and the largest shift of each element are, in mÅ: O 14.4 and 32.6; Al 9.6 and 13.3; Sc 21.9 and 45.4; Ce 4.4 and 5.1.

Strain 2. Less the offset, the relaxed stress is 0.730 2.443 0.880 0.071 -0.048 0.078 GPa, and the opposite strain's -0.852 -2.627 -1.140 -0.155 0.144 -0.002. Half their difference is 0.791 2.535 1.010 0.113 -0.096 0.040 GPa. From the first points, with the atoms clamped, it is 1.084 3.621 1.096 0.078 -0.041 -0.061 GPa. The atoms relaxed away from where the strain put them. Taking half the difference between the two signs, the root mean square and the largest shift of each element are, in mÅ: O 16.1 and 48.5; Al 5.0 and 6.6; Sc 15.9 and 31.1; Ce 8.7 and 11.9.

Strain 3. Less the offset, the relaxed stress is 0.708 0.880 2.105 0.079 0.125 0.208 GPa, and the opposite strain's -0.828 -1.120 -2.492 -0.142 -0.034 -0.123. Half their difference is 0.768 1.000 2.299 0.111 0.080 0.166 GPa. From the first points, with the atoms clamped, it is 1.053 1.094 3.506 0.136 0.126 0.011 GPa. The atoms relaxed away from where the strain put them. Taking half the difference between the two signs, the root mean square and the largest shift of each element are, in mÅ: O 15.4 and 31.5; Al 11.8 and 17.4; Sc 19.2 and 39.4; Ce 10.8 and 12.3.

Strain 4. Less the offset, the relaxed stress is -0.037 0.071 0.063 1.295 0.080 0.078 GPa, and the opposite strain's -0.074 -0.249 -0.253 -1.345 0.003 0.021. Half their difference is 0.018 0.160 0.158 1.320 0.039 0.028 GPa. From the first points, with the atoms clamped, it is 0.086 0.118 0.203 1.763 0.027 -0.062 GPa. The atoms relaxed away from where the strain put them. Taking half the difference between the two signs, the root mean square and the largest shift of each element are, in mÅ: O 9.4 and 16.8; Al 10.0 and 12.5; Sc 10.1 and 21.4; Ce 4.2 and 4.8.

Strain 5. Less the offset, the relaxed stress is 0.008 -0.214 0.029 0.005 0.945 0.160 GPa, and the opposite strain's -0.077 0.053 -0.212 -0.086 -0.808 -0.042. Half their difference is 0.042 -0.133 0.121 0.046 0.876 0.101 GPa. From the first points, with the atoms clamped, it is 0.104 -0.060 0.189 0.027 1.677 0.112 GPa. The atoms relaxed away from where the strain put them. Taking half the difference between the two signs, the root mean square and the largest shift of each element are, in mÅ: O 17.2 and 50.6; Al 9.1 and 17.2; Sc 10.2 and 18.5; Ce 10.8 and 12.4.

Strain 6. Less the offset, the relaxed stress is 0.091 -0.015 0.140 -0.025 0.146 0.961 GPa, and the opposite strain's -0.176 -0.142 -0.350 -0.084 -0.049 -0.841. Half their difference is 0.133 0.063 0.245 0.029 0.097 0.901 GPa. From the first points, with the atoms clamped, it is 0.060 -0.090 0.016 -0.062 0.112 1.727 GPa. The atoms relaxed away from where the strain put them. Taking half the difference between the two signs, the root mean square and the largest shift of each element are, in mÅ: O 13.2 and 27.7; Al 13.0 and 19.9; Sc 14.0 and 28.2; Ce 13.3 and 15.9.

### Checks

The energies give a second estimate of each strain's stiffness, ε·Cε/|ε|², which owes nothing to the stresses. It can be much noisier, since the number of plane waves changes in steps with the cell, and so is only a check against gross errors. The sag is the work done on a cell, by the trapezoid rule, less its rise in energy, as a mean over the two signs. It is near zero if the response is linear, and large if the atoms or electrons fell into another state.

| strain | stiffness from the stresses (GPa) | from the energies (GPa) | mean sag (meV/atom) | largest shift of an atom (mÅ) | largest stress that the fit misses (GPa) |
| --- | --- | --- | --- | --- | --- |
| 1 | 229.2 | 228.3 | 0.003 | 49.3 | 0.003 |
| 2 | 253.5 | 250.1 | 0.013 | 52.3 | 0.005 |
| 3 | 229.9 | 229.6 | 0.001 | 43.1 | 0.005 |
| 4 | 88.0 | 87.2 | 0.006 | 21.7 | 0.004 |
| 5 | 58.4 | 57.9 | 0.004 | 58.3 | 0.004 |
| 6 | 60.1 | 59.4 | 0.006 | 30.8 | 0.002 |

To test the strain's size, strain 6 was repeated at half of it.

For ε₆ = 0.75%, the points were:

```
the start, in the cell that it came from
   1 F= -.49408428E+03 E0= -.49408428E+03  d E =-.233213E-23  mag=    -1.0000
point 1
DAV:  13    -0.494073871130E+03   -0.18014E-05   -0.22432E-06  6120   0.126E-02
   1 F= -.49407387E+03 E0= -.49407387E+03  d E =-.647314E-23  mag=    -1.0000
  in kB      -4.79781    -3.63311    -4.02186    -9.06076     0.72016    -0.93826
  largest force 145.6 meV/Å
point 2
DAV:  13    -0.494077938734E+03   -0.25106E-06   -0.73599E-06  7672   0.183E-02
   1 F= -.49407794E+03 E0= -.49407794E+03  d E =-.202854E-25  mag=    -1.0000
  in kB      -5.17972    -4.46946    -4.90660    -4.52401     0.26300    -0.54126
  largest force 37.4 meV/Å
point 3
DAV:  11    -0.494077661232E+03    0.50693E-06   -0.81219E-06  7664   0.221E-02
   1 F= -.49407766E+03 E0= -.49407766E+03  d E =-.738495E-21  mag=    -1.0000
  in kB      -5.36242    -4.53715    -5.91968    -4.58102     0.21798    -1.34039
  largest force 55.0 meV/Å
point 4
DAV:  10    -0.494078407811E+03   -0.82120E-06   -0.19928E-05  9648   0.240E-02
   1 F= -.49407841E+03 E0= -.49407841E+03  d E =-.204047E-22  mag=    -1.0000
  in kB      -5.22756    -4.53076    -5.04668    -4.94016     0.25939    -0.78478
  largest force 12.6 meV/Å
point 5
DAV:  14    -0.494078415539E+03   -0.24318E-06   -0.37220E-07  4000   0.602E-03
   1 F= -.49407842E+03 E0= -.49407842E+03  d E =-.125081E-20  mag=    -1.0000
  in kB      -5.20178    -4.42228    -5.18214    -4.93053     0.22850    -0.79862
  largest force 14.3 meV/Å
point 6
DAV:  14    -0.494078435161E+03    0.47257E-08   -0.67763E-07  4080   0.984E-03
   1 F= -.49407844E+03 E0= -.49407844E+03  d E =-.477733E-19  mag=    -1.0000
  in kB      -5.24558    -4.52678    -5.17809    -4.90470     0.27890    -0.89682
  largest force 5.7 meV/Å
point 7
DAV:  14    -0.494078455259E+03   -0.15589E-06   -0.66633E-07  4184   0.570E-03
   1 F= -.49407846E+03 E0= -.49407846E+03  d E =-.338323E-18  mag=    -1.0000
  in kB      -5.18720    -4.45594    -5.19435    -4.96381     0.30702    -0.93381
  largest force 8.6 meV/Å
point 8
DAV:  14    -0.494078460243E+03   -0.76652E-08   -0.28628E-07  4000   0.574E-03
   1 F= -.49407846E+03 E0= -.49407846E+03  d E =-.322995E-18  mag=    -1.0000
  in kB      -5.23819    -4.49878    -5.19162    -4.96865     0.28021    -0.88889
  largest force 4.9 meV/Å
point 9
DAV:  14    -0.494078462372E+03   -0.60685E-07   -0.41523E-07  4256   0.429E-03
   1 F= -.49407846E+03 E0= -.49407846E+03  d E =-.567266E-18  mag=    -1.0000
  in kB      -5.22294    -4.50104    -5.21321    -4.96624     0.29063    -0.92764
  largest force 4.2 meV/Å
point 10
DAV:  14    -0.494078463143E+03    0.11637E-06   -0.44987E-08  4000   0.217E-03
   1 F= -.49407846E+03 E0= -.49407846E+03  d E =-.756197E-18  mag=    -1.0000
  in kB      -5.22525    -4.50395    -5.21492    -4.96689     0.29095    -0.92767
  largest force 2.9 meV/Å
```

For ε₆ = −0.75%, the points were:

```
the start, in the cell that it came from
   1 F= -.49408428E+03 E0= -.49408428E+03  d E =-.233202E-23  mag=    -1.0000
point 1
DAV:  10    -0.494075597640E+03   -0.19954E-05   -0.40477E-06  6456   0.148E-02
   1 F= -.49407560E+03 E0= -.49407560E+03  d E =-.198287E-22  mag=    -1.0000
  in kB      -4.25966    -4.63305    -3.93675     8.21066     0.09603     0.18219
  largest force 148.0 meV/Å
point 2
DAV:  15    -0.494080176597E+03   -0.18706E-05   -0.16406E-06  5512   0.134E-02
   1 F= -.49408018E+03 E0= -.49408018E+03  d E =-.362062E-19  mag=    -1.0000
  in kB      -3.71713    -3.77999    -2.87080     3.78636     0.55944    -0.15921
  largest force 22.4 meV/Å
point 3
DAV:  20    -0.494080086059E+03   -0.63400E-06   -0.49493E-06  6736   0.169E-02
   1 F= -.49408009E+03 E0= -.49408009E+03  d E =-.180622E-20  mag=    -1.0000
  in kB      -4.11387    -3.92548    -2.28374     3.97851     0.61437     0.40041
  largest force 21.8 meV/Å
point 4
DAV:  27    -0.494034456340E+03    0.42477E-07   -0.12101E-06  5248   0.102E-02
   1 F= -.49403446E+03 E0= -.49403446E+03  d E =-.578485E-36  mag=    -1.0000
  in kB      -6.01367    -5.30687     0.60615     6.11042    -0.02740     3.93415
  largest force 279.4 meV/Å
point 5
DAV:  21    -0.494078381085E+03    0.28723E-06   -0.22625E-06  5568   0.111E-02
   1 F= -.49407838E+03 E0= -.49407838E+03  d E =-.139128E-20  mag=    -1.0000
  in kB      -4.33951    -4.28636    -1.82674     4.78334     0.41575     0.87903
  largest force 31.6 meV/Å
point 6
DAV:  14    -0.494079820924E+03    0.41293E-06   -0.69754E-06  7064   0.184E-02
   1 F= -.49407982E+03 E0= -.49407982E+03  d E =-.109909E-18  mag=    -1.0000
  in kB      -4.09840    -4.06287    -2.35422     4.37527     0.49747     0.52964
  largest force 14.9 meV/Å
point 7
DAV:  14    -0.494079970370E+03    0.68177E-06   -0.18392E-05  9088   0.207E-02
   1 F= -.49407997E+03 E0= -.49407997E+03  d E =-.134182E-18  mag=    -1.0000
  in kB      -4.02755    -3.98505    -2.36246     4.34600     0.49253     0.45673
  largest force 10.5 meV/Å
point 8
DAV:  14    -0.494080016589E+03   -0.69642E-07   -0.32615E-07  4328   0.604E-03
   1 F= -.49408002E+03 E0= -.49408002E+03  d E =-.310425E-18  mag=    -1.0000
  in kB      -4.01884    -3.97683    -2.42571     4.34881     0.48387     0.44467
  largest force 12.0 meV/Å
point 9
DAV:  14    -0.494080027012E+03   -0.31894E-07   -0.83434E-07  4152   0.102E-02
   1 F= -.49408003E+03 E0= -.49408003E+03  d E =-.223825E-18  mag=    -1.0000
  in kB      -4.10311    -4.09622    -2.44475     4.33677     0.51742     0.35788
  largest force 14.0 meV/Å
point 10
DAV:  14    -0.494080047961E+03    0.29286E-07   -0.49118E-06  4920   0.167E-02
   1 F= -.49408005E+03 E0= -.49408005E+03  d E =-.486614E-18  mag=    -1.0000
  in kB      -3.97201    -3.94394    -2.46904     4.38071     0.45454     0.45690
  largest force 15.1 meV/Å
point 11
DAV:  14    -0.494080044999E+03    0.97962E-06   -0.27880E-06  4456   0.167E-02
   1 F= -.49408004E+03 E0= -.49408004E+03  d E =-.280469E-18  mag=    -1.0000
  in kB      -4.05495    -4.07878    -2.47800     4.36075     0.52142     0.32107
  largest force 11.4 meV/Å
point 12
DAV:  14    -0.494080096894E+03   -0.10008E-06   -0.65457E-07  4296   0.587E-03
   1 F= -.49408010E+03 E0= -.49408010E+03  d E =-.327244E-18  mag=    -1.0000
  in kB      -4.05619    -4.03508    -2.43285     4.28850     0.51183     0.36419
  largest force 10.5 meV/Å
point 13
DAV:  14    -0.494080089437E+03   -0.21926E-07   -0.35087E-07  4000   0.615E-03
   1 F= -.49408009E+03 E0= -.49408009E+03  d E =-.400462E-18  mag=    -1.0000
  in kB      -4.02626    -4.03584    -2.49480     4.36301     0.51494     0.30723
  largest force 9.5 meV/Å
point 14
DAV:  14    -0.494080123613E+03   -0.12272E-06   -0.66091E-07  4536   0.532E-03
   1 F= -.49408012E+03 E0= -.49408012E+03  d E =-.636015E-18  mag=    -1.0000
  in kB      -4.02253    -4.01123    -2.49826     4.30539     0.50637     0.34642
  largest force 10.3 meV/Å
point 15
DAV:  14    -0.494080157161E+03   -0.12854E-06   -0.45898E-07  4024   0.538E-03
   1 F= -.49408016E+03 E0= -.49408016E+03  d E =-.444455E-18  mag=    -1.0000
  in kB      -4.03129    -3.98246    -2.46781     4.27270     0.51168     0.32571
  largest force 8.0 meV/Å
point 16
DAV:  14    -0.494080226667E+03   -0.96865E-07   -0.43637E-07  4072   0.682E-03
   1 F= -.49408023E+03 E0= -.49408023E+03  d E =-.768795E-18  mag=    -1.0000
  in kB      -3.99454    -3.91802    -2.53819     4.21442     0.51846     0.31565
  largest force 6.8 meV/Å
point 17
DAV:  14    -0.494080312362E+03   -0.11114E-06   -0.14641E-06  4040   0.140E-02
   1 F= -.49408031E+03 E0= -.49408031E+03  d E =-.395622E-17  mag=    -1.0000
  in kB      -3.90169    -3.86592    -2.63321     4.09337     0.52895     0.23501
  largest force 5.9 meV/Å
point 18
DAV:  14    -0.494080314001E+03   -0.13123E-06   -0.64068E-08  4000   0.263E-03
   1 F= -.49408031E+03 E0= -.49408031E+03  d E =-.388734E-17  mag=    -1.0000
  in kB      -3.89898    -3.86308    -2.63076     4.09407     0.52945     0.23543
  largest force 5.3 meV/Å
```

Less the offset, the relaxed stress is 0.029 -0.043 0.028 -0.029 0.093 0.497 GPa, and the opposite strain's -0.103 -0.107 -0.230 -0.053 -0.024 -0.409. Half their difference is 0.066 0.032 0.129 0.012 0.058 0.453 GPa. Doubled, that is 0.133 0.064 0.258 0.024 0.116 0.906 GPa, against the whole strain's 0.133 0.063 0.245 0.029 0.097 0.901. The difference has a part of 0.0045 GPa that is common to the three normal stresses, and at most 0.0190 GPa besides. The first is read as noise in the pressure, which any strain would have, and over a normal strain of 1% it is 0.45 GPa in a constant. The second holds noise as well as any curvature, and over the whole strain's smallest component, 1.5%, it is 1.27 GPa.

### The tensor

A least-squares fit of a tensor with the crystal's symmetry to all these stresses has 15 to spare. It leaves at most 0.52 GPa unexplained in a constant, and a standard deviation of 0.35 GPa. With the atoms relaxed it is, in GPa:

```
   229.2     78.9     77.1      1.3      2.8      8.9
    78.9    253.5    100.5     10.9     -9.1      4.2
    77.1    100.5    229.9     10.7      8.0     16.4
     1.3     10.9     10.7     88.0      2.8      1.9
     2.8     -9.1      8.0      2.8     58.4      6.6
     8.9      4.2     16.4      1.9      6.6     60.1
```

With the atoms clamped it is:

```
   328.8    108.1    105.1      5.7      6.9      4.0
   108.1    362.1    109.5      7.8     -4.0     -6.0
   105.1    109.5    350.6     13.6     12.6      1.1
     5.7      7.8     13.6    117.5      1.8     -4.1
     6.9     -4.0     12.6      1.8    111.8      7.5
     4.0     -6.0      1.1     -4.1      7.5    115.1
```

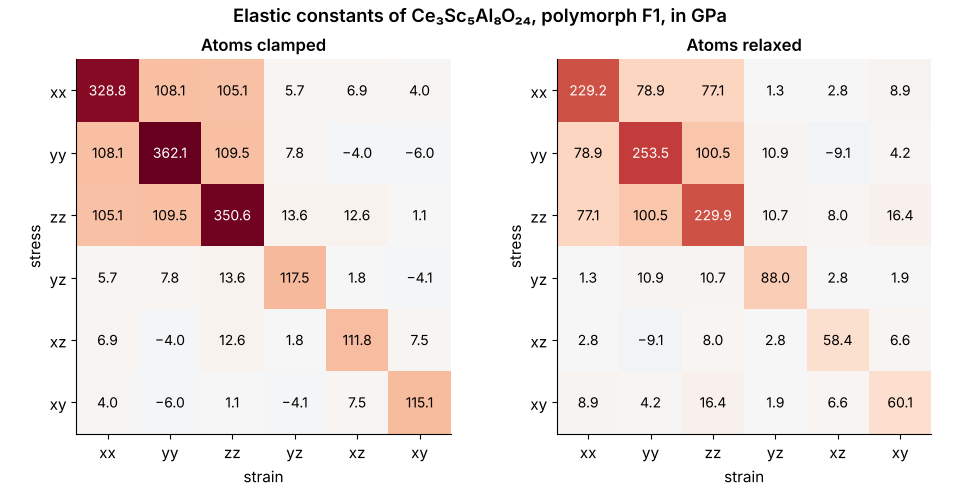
The elastic constants of polymorph F1 in GPa, with the atoms carried along by the strain (left) and after they relax (right). The atoms' own relaxation lowers the six diagonal constants by 25 to 48%.

The error bar of a constant is taken as the root of the summed squares of the fit's scatter and the change with the size of the strain, which is √(0.35² + 1.27²) = 1.32 GPa. A constant with an index of 1, 2 or 3 also has the noise in the pressure, which makes √(1.32² + 0.45²) = 1.39 GPa. It covers those alone, as far as the runs here test them. It leaves out the k-mesh, which wasn't tested, the cutoff, the Fourier grids, the limit on forces, the stress left in the unstrained cell, the functional's error and the effect of temperature.

A crystal is mechanically stable if every strain costs energy, which needs all six eigenvalues to be positive in Kelvin's form, where each shear's row and column is multiplied by √2. They are 103.5, 114.0, 150.3, 164.2, 179.8 and 413.6 GPa. It is mechanically stable, since the tensor's least eigenvalue is 103.5 GPa, for a strain in the proportions ε₂ = 0.14, ε₃ = −0.07, ε₄ = −0.06, ε₅ = 1, ε₆ = −0.7. This tests uniform strains only. The atoms relax within each strained cell's own size and symmetry, so an unstable vibration need not show.

The f shell of Ce has several self-consistent fillings. The unstrained cell's is what an unconstrained start gave, and need not be the lowest. Spin–orbit coupling would change both it and its coupling to strain.

### A polycrystal's moduli

The compliance is the tensor's inverse. In 1/TPa it is:

```
    5.18    -1.14    -1.22     0.22    -0.23    -0.34
   -1.14     5.10    -1.88    -0.42     1.10     0.22
   -1.22    -1.88     5.71    -0.39    -0.87    -1.14
    0.22    -0.42    -0.39    11.48    -0.55    -0.20
   -0.23     1.10    -0.87    -0.55    17.64    -1.73
   -0.34     0.22    -1.14    -0.20    -1.73    17.19
```

Voigt's bound gives every grain the same strain. With A = C₁₁ + C₂₂ + C₃₃ = 712.6, B = C₁₂ + C₁₃ + C₂₃ = 256.5 and D = C₄₄ + C₅₅ + C₆₆ = 206.5 GPa, the bulk modulus is (A + 2B)/9 = 136.2 GPa and the shear modulus (A − B + 3D)/15 = 71.7 GPa. Reuss's bound gives every grain the same stress. The same sums of the compliance are A′ = 15.99, B′ = -4.24 and D′ = 46.31 per TPa, so the bulk modulus is 1/(A′ + 2B′) = 133.1 GPa and the shear modulus 15/(4A′ − 4B′ + 3D′) = 68.2 GPa.

Hill's means of the two bounds are K = 134.7 GPa and G = 70.0 GPa. Young's modulus is then 9KG/(3K + G) = 178.9 GPa, and Poisson's ratio (3K − 2G)/(6K + 2G) = 0.279. The universal index of anisotropy comes from the ratios of the bounds, as 5 × 71.698/68.223 + 136.180/133.140 − 6 = 0.28, where an isotropic solid has 0.

Pugh's ratio K/G is 1.92. The larger it is, the more easily the crystal shears for its resistance to compression.

### How it depends on direction

Written with four indices, C_ijkl is the entry of Voigt's matrix, and S_ijkl is that of the compliance above, halved for each of its two pairs of indices that is a shear. Along a unit vector n, Young's modulus is 1/(S_ijkl n_i n_j n_k n_l), and the linear compressibility, by which a pressure shortens that direction, is S_ijkk n_i n_j. The shear modulus and Poisson's ratio also depend on a second direction at right angles, so the table has their ranges. The squares of the three sound speeds are the eigenvalues of C_ijkl n_j n_l over the density. The directions are those of the conventional cell.

| direction | Young's modulus (GPa) | linear compressibility (1/TPa) | shear modulus (GPa) | Poisson's ratio | sound speeds (km/s) |
| --- | --- | --- | --- | --- | --- |
| [1 0 0] | 193.0 | 2.82 | 52.2 to 63.8 | 0.20 to 0.25 | 3.49, 3.90, 7.30 |
| [0 1 0] | 196.4 | 2.12 | 58.0 to 86.8 | 0.16 to 0.42 | 3.72, 4.50, 7.68 |
| [0 0 1] | 166.5 | 2.67 | 56.8 to 80.2 | 0.21 to 0.35 | 3.67, 4.38, 7.17 |
| [1 1 0] | 160.2 | 1.76 | 72.9 to 81.7 | 0.35 to 0.37 | 4.25, 4.36, 7.40 |
| [1 −1 0] | 158.7 | 3.03 | 65.0 to 82.3 | 0.13 to 0.39 | 3.97, 4.38, 7.01 |
| [1 0 1] | 162.7 | 2.85 | 65.2 to 83.2 | 0.14 to 0.40 | 3.96, 4.41, 7.12 |
| [1 0 −1] | 142.9 | 2.63 | 65.3 to 75.9 | 0.25 to 0.37 | 3.98, 4.20, 6.89 |
| [0 1 1] | 200.2 | 2.33 | 61.7 to 76.9 | 0.22 to 0.31 | 3.78, 4.23, 7.80 |
| [0 1 −1] | 200.8 | 2.52 | 52.5 to 66.5 | 0.23 to 0.27 | 3.51, 3.99, 7.48 |
| [1 1 1] | 218.9 | 2.04 | 60.8 to 78.6 | 0.19 to 0.36 | 3.79, 4.32, 7.95 |
| [1 1 −1] | 168.1 | 2.26 | 59.0 to 69.3 | 0.21 to 0.41 | 3.73, 4.06, 7.31 |
| [1 −1 1] | 163.6 | 2.96 | 63.4 to 76.7 | 0.16 to 0.35 | 3.85, 4.24, 7.10 |
| [1 −1 −1] | 155.5 | 2.77 | 63.0 to 84.6 | 0.21 to 0.36 | 3.89, 4.43, 7.10 |

Over all directions, given as Cartesian unit vectors, Young's modulus runs from 140.1 GPa along (-0.63, 0.02, 0.78) to 239.7 GPa along (0.08, 0.73, 0.68), and the linear compressibility runs from 1.65 per TPa along (0.46, 0.85, 0.26) to 3.22 per TPa along (0.82, -0.52, 0.25). The shear modulus runs from 51.9 to 87.7 GPa, and Poisson's ratio from 0.12 to 0.45.

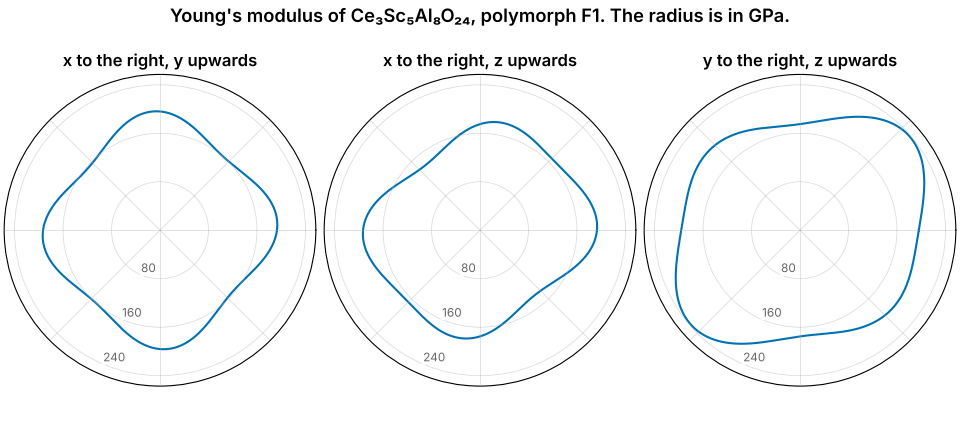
Young's modulus of polymorph F1 along each direction in the three Cartesian planes. An isotropic solid would give three equal circles. Over all directions, in these planes or not, it runs from 140.1 to 239.7 GPa.

### Sound and the Debye temperature

With the standard atomic masses, the cell's 1244.96 u in 480.33 Å³ make a density ρ of 4.304 g/cm³. In a polycrystal the longitudinal speed is √((K + 4G/3)/ρ) = 7.277 km/s and the transverse √(G/ρ) = 4.032 km/s. With these as v_l and v_t, Debye's mean speed is v = [(2/v_t³ + 1/v_l³)/3]^(−1/3) = 4.491 km/s. Averaging the single crystal's own 1/v³ over directions gives 4.471 km/s instead. With 40 atoms in the cell, Debye's wave number is k_D = (6π² N/V)^(1/3) = 1.7021 per Å, and the Debye temperature is ħ k_D v/k_B = 584 K. It governs the lattice's heat capacity at low temperatures, and ignores the optical branches.

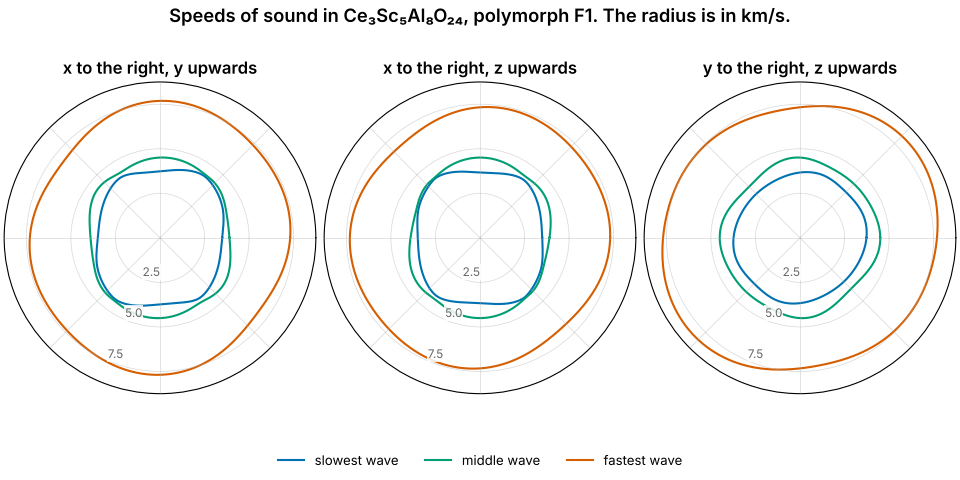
The phase speeds of the three sound waves of polymorph F1 along each direction in the three Cartesian planes. In these planes the slowest falls to 3.47 km/s, and the fastest reaches 8.10 km/s.

For error bars, the working above was repeated on 1,000 tensors. In each, every independent constant was shifted by a Gaussian draw with a standard deviation of 1.32 GPa. The noise in the pressure, 0.45 GPa, was drawn once for all the constants whose indices are both at most 3, and separately for each that has one such index. Half the range that holds the middle 68% of the results gives K = 134.7 ± 0.7 GPa, G = 70.0 ± 0.6 GPa, a Young's modulus of 178.9 ± 1.2 GPa, a Poisson's ratio of 0.279 ± 0.002, a longitudinal speed of 7.28 ± 0.02 km/s, a transverse speed of 4.03 ± 0.02 km/s and a Debye temperature of 584 ± 2 K. These leave out the uncertainty of Hill's mean itself, which the bounds put within ±1.5 GPa for K and ±1.7 GPa for G.

### Films

A film that is held to a substrate has an equal strain e in its plane and no stress on its faces. Its energy per volume is M e², where M is the plane's biaxial modulus, and its strain along the normal is proportional to e. The tensor gives these for the low-index planes:

| plane | biaxial modulus (GPa) | normal strain over e | energy at a misfit of 2% (meV/atom) |
| --- | --- | --- | --- |
| (1 0 0) | 281.6 | -0.68 | 8.4 |
| (0 1 0) | 239.9 | -0.67 | 7.2 |
| (0 0 1) | 250.3 | -0.78 | 7.5 |
| (1 1 0) | 208.1 | -0.82 | 6.2 |
| (1 0 1) | 257.0 | -0.78 | 7.7 |
| (1 0 −1) | 244.9 | -0.87 | 7.3 |
| (1 −1 0) | 267.5 | -0.83 | 8.0 |
| (0 1 1) | 263.1 | -0.58 | 7.9 |
| (0 1 −1) | 271.3 | -0.67 | 8.1 |
| (1 1 1) | 239.3 | -0.68 | 7.2 |
| (1 1 −1) | 210.3 | -0.87 | 6.3 |
| (1 −1 1) | 258.2 | -0.90 | 7.7 |
| (1 −1 −1) | 254.0 | -0.81 | 7.6 |

### How far to trust it

These are the constants of a perfect crystal at 0 K without vibrations. Warming usually softens a crystal, and pores soften a polycrystal much more. No error bar here covers the functional's own error. The cell has no centre of inversion, so a strain may polarise it. These constants are at zero electric field, and the sound speeds leave out the stiffening that such a polarisation would bring.

## Ideal strength of Ce3Sc5Al8O24, polymorph F1

The ideal strength is the highest stress that a perfect crystal bears before it gives way. A real one fails at its flaws far sooner, but the ideal strength sets the limit, and shows which bonds go first and whether shear or tension is the easier way to fail.

The values are for this polymorph's structure S1.

The settings and the unstrained structure are those of the elastic constants: VASP with plane waves up to 600 eV and r²SCAN+rVV10 with a Hubbard U of 4.3 eV on Ce's f shell (fitted to HSE06's gap), in a cell of 40 atoms with a 3×3×2 k-mesh. To keep one filling of the f shell, each distorted cell's run starts in the cell that it came from, where it must give that cell's energy to 0.1 meV per atom, if need be by restarting from that cell's on-site density matrices. It then carries those orbitals over. There is no spin–orbit coupling. The spins are in the lowest collinear order that was found for this structure. A load is applied in steps, each to the last one's relaxed cell. One strain is imposed, and the other five and the atoms relax until those stresses match the unstrained cell's, to forces under 10 meV/Å, or 20 after eight points. A relaxation starts from a guess in the open learned potential PET-OMat, where that stays near the start. That guess could break a bond too soon, so where the stress falls by over 3% straight after its highest, the step is done again without it. A load ends once its stress has fallen by about 2% from its highest, or after twelve steps, or at a step that doesn't settle. So only the first peak is found, which may be a slip or a change of structure rather than a fracture. The first pull is across the most widely spaced planes. The shear slides the most widely spaced planes along their shortest repeat, in one sense only. The cell keeps whatever symmetry the load leaves it, so a weaker way of failing that breaks that symmetry, or needs a larger cell, would be missed. The numbers of k-points and of points in the Fourier grids stay as they were, so along a stretch the k-mesh gets finer and the grids coarser.

For each point the listings have VASP's last cycle, its energy in eV and its stress, and then the largest force. The stress is in kbar, in the order xx, yy, zz, xy, yz, zx, and is positive in compression. In the tables it is multiplied by −0.1 and resolved on the load. It is the true stress, and the strain is the engineering one. Normal stresses first have the finite basis's offset taken off, which is 0.493 GPa, with tension positive, times the unstrained volume over the cell's own. The unstrained cell keeps a stress of -0.034 -0.075 -0.094 -0.039 0.037 0.043 GPa, with tension positive and in the order xx, yy, zz, yz, xz, xy. Indices are the conventional cell's, and Cartesian directions refer to the frame that has x along a and y in the plane of a and b. The unstrained cell's last point was:

```
DAV:  14    -0.494084285431E+03   -0.21857E-06   -0.69123E-08  4545   0.221E-03
   1 F= -.49408429E+03 E0= -.49408429E+03  d E =-.923842E-18  mag=     1.0000
  in kB      -4.58969    -4.18163    -3.99242    -0.42633     0.39492    -0.37409
```

Gaps are followed on the k-mesh alone, whose points are in the calculated cell's reciprocal vectors, so the true one may be smaller.

The levels, in eV, are:

```
on the mesh  k = 0.0000 0.3333 0.5000  spin 1  highest filled 5.6608  lowest empty 9.0481
on the mesh  k = -0.3333 0.3333 0.5000  spin 1  highest filled 5.6530  lowest empty 9.0469
```

The gap is 9.0469 − 5.6608 = 3.3861 eV.

### The pull across (0 0 1)

In Cartesian axes the pull is along (0.00, 0.00, 1.00). Each step adds a strain of 4% to the last cell.

Step 1:

```
the start, in the cell that it came from
   1 F= -.49408428E+03 E0= -.49408428E+03  d E =-.233181E-23  mag=    -1.0000
point 1
DAV:  22    -0.493329055253E+03   -0.11384E-05   -0.48865E-06  6552   0.131E-02
   1 F= -.49332906E+03 E0= -.49332906E+03  d E =-.120456E-13  mag=    -1.0000
  in kB     -41.63616   -42.19760  -125.91438    -0.20192    -5.47663    -4.33016
  largest force 791.0 meV/Å
point 2
DAV:  24    -0.493695078474E+03    0.11314E-08   -0.47391E-06  6216   0.126E-02
   1 F= -.49369508E+03 E0= -.49369508E+03  d E =-.186727E-27  mag=    -1.0000
  in kB      -7.08103    -8.00177   -71.03994    -2.83053     0.54368    -1.22102
  largest force 201.0 meV/Å
point 3
DAV:  19    -0.493708506601E+03    0.47589E-06   -0.50888E-06  5912   0.124E-02
   1 F= -.49370851E+03 E0= -.49370851E+03  d E =-.173653E-11  mag=    -1.0000
  in kB      -3.35955    -4.83929   -59.53162     0.17961    -0.15337     2.09058
  largest force 334.1 meV/Å
point 4
DAV:  16    -0.493656946114E+03   -0.71369E-06   -0.55683E-06  6376   0.124E-02
   1 F= -.49365695E+03 E0= -.49365695E+03  d E =-.790086E-49  mag=    -1.0000
  in kB       1.12541     2.18113   -58.27943     3.88041     1.40180    -0.72616
  largest force 470.2 meV/Å
point 5
DAV:  16    -0.493727001584E+03   -0.18472E-05   -0.31141E-06  6184   0.128E-02
   1 F= -.49372700E+03 E0= -.49372700E+03  d E =-.142474E-11  mag=    -1.0000
  in kB      -4.49117    -4.29456   -60.54641    -1.04168     0.52657     0.45885
  largest force 97.9 meV/Å
point 6
DAV:  27    -0.493723162446E+03   -0.42437E-06   -0.11766E-06  5344   0.956E-03
   1 F= -.49372316E+03 E0= -.49372316E+03  d E =-.766832E-12  mag=    -1.0000
  in kB      -4.77320    -4.23062   -60.53540    -0.39043     0.18962    -1.10013
  largest force 178.1 meV/Å
point 7
DAV:  18    -0.493731096987E+03    0.29826E-06   -0.15498E-06  5792   0.103E-02
   1 F= -.49373110E+03 E0= -.49373110E+03  d E =-.192417E-11  mag=    -1.0000
  in kB      -4.48678    -4.16485   -61.01541    -0.54620     0.60813    -0.16799
  largest force 19.3 meV/Å
point 8
DAV:  13    -0.493731398884E+03   -0.44304E-06   -0.14604E-06  5288   0.107E-02
   1 F= -.49373140E+03 E0= -.49373140E+03  d E =-.175945E-11  mag=    -1.0000
  in kB      -4.58804    -4.13934   -60.87657    -0.42991     0.32700    -0.35127
  largest force 14.3 meV/Å
point 9
DAV:   8    -0.493731382780E+03   -0.16887E-05   -0.40571E-06  7296   0.153E-02
   1 F= -.49373138E+03 E0= -.49373138E+03  d E =-.219035E-11  mag=    -1.0000
  in kB      -4.52257    -4.09715   -60.91618    -0.44899     0.53267    -0.40713
  largest force 16.4 meV/Å
point 10
DAV:  15    -0.493721680477E+03    0.87792E-06   -0.13343E-05  8648   0.389E-02
   1 F= -.49372168E+03 E0= -.49372168E+03  d E =-.518760E-42  mag=    -1.0000
  in kB      -3.81905    -3.52944   -61.63110    -0.34897     1.38074    -0.38960
  largest force 93.8 meV/Å
point 11
DAV:  15    -0.493731075719E+03   -0.11352E-05   -0.44654E-06  6824   0.193E-02
   1 F= -.49373108E+03 E0= -.49373108E+03  d E =-.479107E-11  mag=    -1.0000
  in kB      -4.38948    -4.11817   -61.20356    -0.41906     0.46873    -0.26056
  largest force 13.4 meV/Å
```

The last point's cell, positions and forces are:

```
  volume of cell :      489.26
      direct lattice vectors                 reciprocal lattice vectors
     6.687411114 -0.028301823 -0.026383118     0.149674529  0.006069583  0.028932578
    -0.311590167  7.759817346 -0.015959343     0.000651936  0.128950556  0.026919917
    -1.745424394 -1.962109944  9.441079300     0.000419368  0.000234941  0.106046451

 POSITION                                       TOTAL-FORCE (eV/Angst)
 -----------------------------------------------------------------------------------
     -0.30428      4.94777      6.55358         0.004986     -0.000459      0.002791
     -0.81531     -1.13782      8.74430        -0.004690     -0.004922     -0.007905
     -0.80896      2.21614      8.25684         0.001502      0.001203      0.001433
      3.08547      2.49426      0.31709        -0.000009     -0.001541     -0.000263
      2.28818      5.99980      8.06806        -0.001458      0.001475     -0.003444
      0.71931      0.03330      6.59187        -0.000651     -0.001304     -0.002026
      3.89537      5.75695      2.85096         0.001154     -0.002342      0.005047
      2.01223      7.44082      1.26129         0.005459     -0.002785     -0.001088
      1.47659      3.36557      9.11476        -0.001046      0.002794     -0.002181
      5.42812      3.77175      1.31331        -0.000130     -0.000858     -0.003438
      5.56013      6.78185      0.65306        -0.003863      0.007160      0.006812
      4.94957      0.77636      2.79370         0.003923      0.001715      0.009972
      0.74400      2.02961      1.87239        -0.003393     -0.000872     -0.003058
     -0.02894      3.75679      3.98489         0.000003     -0.003004     -0.005049
     -0.08983      6.77674      3.41231         0.001892     -0.001437      0.001727
      2.09112      5.42839      5.03373         0.002318     -0.001202     -0.002917
      3.28656      3.05177      3.33942        -0.002390     -0.000151      0.002028
      1.41089      4.88404      1.69812        -0.001907      0.006277     -0.010573
      3.21987      0.96004      7.63882         0.003370     -0.003440      0.007834
      1.34154      2.68790      6.08349        -0.000805      0.001297     -0.006019
      2.57389      0.35224      4.36149        -0.001054      0.002233     -0.000057
      4.74730     -1.02405      6.03497        -0.001261      0.002119     -0.003198
      4.76286      1.99098      5.42076         0.000210      0.003275      0.001355
      3.84215      3.76630      7.40356         0.001743      0.001450      0.003349
      1.87497      1.28388      0.73011        -0.000687      0.004330      0.001779
     -0.48603     -1.18623      7.02281         0.002877      0.000505      0.002956
      5.17222      6.87121      2.38585        -0.002623     -0.001149     -0.001931
      2.82044      4.43973      8.64491         0.002410     -0.001071      0.000197
      0.87127      4.24623      5.46833         0.002180     -0.000831      0.001097
      0.22588      3.69379      2.23855         0.001319      0.000678      0.002013
      4.45377      2.13805      7.18640        -0.003207     -0.000273      0.002023
      3.82336      1.51122      3.94936         0.001280     -0.000126      0.000254
      1.14978      1.68618      7.83025         0.000191     -0.003801      0.002574
      3.48060      4.10243      1.61660        -0.004278      0.003503     -0.001410
     -0.52633      4.03901      9.37271         0.007001     -0.008058      0.008181
      1.88063      6.47122      3.09989         0.002233     -0.000646      0.001264
      2.78238     -0.69226      6.36066         0.001330     -0.000948     -0.001716
      5.39935      1.60589      0.25979        -0.004151     -0.002870      0.000825
      4.37689      4.54035      4.99442        -0.007806      0.002559     -0.009594
      0.30436      1.23209      4.45738        -0.001976      0.001514      0.000357
 -----------------------------------------------------------------------------------
    total drift:                               -0.000972     -0.004853     -0.002342
```

The levels, in eV, are:

```
on the mesh  k = 0.0000 0.3333 0.5000  spin 2  highest filled 5.2824  lowest empty 8.7930
on the mesh  k = 0.0000 0.0000 0.0000  spin 2  highest filled 5.2755  lowest empty 8.7924
```

The gap is 8.7924 − 5.2824 = 3.5100 eV.

Step 2:

```
the start, in the cell that it came from
   1 F= -.49373121E+03 E0= -.49373121E+03  d E =-.185149E-37  mag=    -0.9999
point 1
DAV:  25    -0.492330847980E+03   -0.18208E-05   -0.20806E-06  5688   0.974E-03
   1 F= -.49233085E+03 E0= -.49233085E+03  d E =-.975635E-17  mag=    -1.0000
  in kB     -39.92251   -41.21112  -171.97354     0.51664    -6.27963    -3.83439
  largest force 648.3 meV/Å
point 2
DAV:  28    -0.492734128954E+03    0.21697E-06   -0.16063E-06  5408   0.907E-03
   1 F= -.49273413E+03 E0= -.49273413E+03  d E =-.374026E-21  mag=    -1.0000
  in kB      -5.25280    -9.60073  -115.51535    -3.23928     0.01186    -1.33002
  largest force 199.2 meV/Å
point 3
DAV:  26    -0.492782097660E+03    0.31553E-06   -0.12720E-06  5408   0.765E-03
   1 F= -.49278210E+03 E0= -.49278210E+03  d E =-.527340E-33  mag=    -1.0000
  in kB      -5.14210    -4.86500  -101.98572     1.50578    -0.65732     2.16314
  largest force 234.4 meV/Å
point 4
DAV:  17    -0.492800550398E+03    0.33607E-06   -0.13441E-06  6288   0.951E-03
   1 F= -.49280055E+03 E0= -.49280055E+03  d E =-.490633E-42  mag=    -1.0000
  in kB      -2.32397    -1.23646   -94.79700    -0.06506     1.72482    -1.46561
  largest force 237.8 meV/Å
point 5
DAV:  40    -0.492816209677E+03    0.20941E-06   -0.60046E-06  5960   0.835E-03
   1 F= -.49281621E+03 E0= -.49281621E+03  d E =-.954047E-41  mag=    -1.0000
  in kB      -4.68479    -4.55183   -94.28096    -0.44938     0.31496    -0.65434
  largest force 149.4 meV/Å
point 6
DAV:  16    -0.492819519177E+03   -0.19280E-06   -0.17015E-06  5832   0.968E-03
   1 F= -.49281952E+03 E0= -.49281952E+03  d E =-.469502E-35  mag=    -1.0000
  in kB      -4.93362    -3.76937   -93.26861    -0.63769    -0.05221    -0.41836
  largest force 101.9 meV/Å
point 7
DAV:  17    -0.492824518023E+03    0.93241E-07   -0.62650E-07  5264   0.777E-03
   1 F= -.49282452E+03 E0= -.49282452E+03  d E =-.830134E-40  mag=    -1.0000
  in kB      -4.65514    -4.34773   -92.06774    -0.34897     0.20053    -0.06107
  largest force 71.0 meV/Å
point 8
DAV:  48    -0.492834536248E+03   -0.90971E-07   -0.17412E-05  6056   0.908E-03
   1 F= -.49283454E+03 E0= -.49283454E+03  d E =-.480551E-39  mag=    -1.0000
  in kB      -5.11052    -4.46599   -89.37187     0.04428     0.54652    -0.14369
  largest force 108.2 meV/Å
point 9
DAV:  89    -0.492831261258E+03   -0.13532E-05   -0.33430E-06  5944   0.114E-02
   1 F= -.49283126E+03 E0= -.49283126E+03  d E =-.701467E-39  mag=    -1.0000
  in kB      -4.92373    -4.34016   -89.29292     0.03049     0.48005    -0.12241
  largest force 108.1 meV/Å
point 10
DAV:  18    -0.492850237950E+03    0.11578E-05   -0.11583E-06  5920   0.770E-03
   1 F= -.49285024E+03 E0= -.49285024E+03  d E =-.168657E-31  mag=    -1.0000
  in kB      -4.90641    -4.50836   -87.33680    -0.74019    -0.01713    -1.00058
  largest force 85.7 meV/Å
point 11
DAV:  17    -0.492878009120E+03    0.32715E-06   -0.17927E-06  6264   0.790E-03
   1 F= -.49287801E+03 E0= -.49287801E+03  d E =-.537564E-27  mag=    -1.0000
  in kB      -4.53865    -4.69544   -82.81800    -0.97768    -0.48063    -0.84962
  largest force 85.9 meV/Å
point 12
DAV:  16    -0.492892716028E+03   -0.88696E-06   -0.78788E-06  6184   0.111E-02
   1 F= -.49289272E+03 E0= -.49289272E+03  d E =-.185224E-22  mag=    -1.0000
  in kB      -3.23051    -4.49681   -75.99535    -0.94450    -0.38229     0.36006
  largest force 231.8 meV/Å
point 13
DAV:  44    -0.492898023668E+03   -0.19553E-05   -0.34825E-07  4192   0.566E-03
   1 F= -.49289802E+03 E0= -.49289802E+03  d E =-.149414E-14  mag=    -1.0000
  in kB      -3.43835    -2.79623   -70.88134    -1.16640     1.00035    -0.19744
  largest force 277.7 meV/Å
point 14
DAV:  64    -0.492888793970E+03   -0.11266E-05   -0.19262E-05  6540   0.117E-02
   1 F= -.49288879E+03 E0= -.49288879E+03  d E =-.617556E-17  mag=    -1.0000
  in kB      -2.87633    -2.43129   -70.52312    -1.16974     0.89171    -0.12590
  largest force 276.9 meV/Å
point 15
DAV:  35    -0.492942951202E+03   -0.50798E-06   -0.15327E-06  6465   0.794E-03
   1 F= -.49294295E+03 E0= -.49294295E+03  d E =-.937516E-28  mag=     1.0000
  in kB      -5.43415    -4.57128   -68.58981    -0.13729    -0.37666    -0.90710
  largest force 146.5 meV/Å
point 16
DAV:  22    -0.492950333411E+03   -0.12871E-07   -0.81648E-07  5715   0.694E-03
   1 F= -.49295033E+03 E0= -.49295033E+03  d E =-.932773E-25  mag=     1.0000
  in kB      -5.16223    -4.53856   -69.20134    -0.04411     0.42760    -0.73843
  largest force 55.3 meV/Å
point 17
DAV:  15    -0.492951533507E+03   -0.10993E-05   -0.60318E-07  5085   0.751E-03
   1 F= -.49295153E+03 E0= -.49295153E+03  d E =-.609304E-21  mag=     1.0000
  in kB      -4.35280    -3.97812   -68.08190    -0.43472     0.36403    -0.34908
  largest force 19.8 meV/Å
```

The last point's cell, positions and forces are:

```
  volume of cell :      497.10
      direct lattice vectors                 reciprocal lattice vectors
     6.646007232 -0.117955635 -0.076340935     0.150946734  0.008330551  0.028955000
    -0.413862625  7.634746380 -0.039040949     0.002631996  0.131257413  0.026325504
    -1.780235630 -1.937461446  9.838054861     0.001181755  0.000585520  0.101975262

 POSITION                                       TOTAL-FORCE (eV/Angst)
 -----------------------------------------------------------------------------------
     -0.42696      4.82127      6.55124         0.001151     -0.000917      0.001538
     -0.74674     -1.38404      9.03954        -0.000565      0.000156      0.001510
     -0.83253      1.91694      8.53255        -0.001177     -0.002414      0.001695
      3.08743      2.35089      0.25316        -0.003031      0.001554      0.002248
      2.24487      5.79485      8.20008        -0.000415     -0.004591     -0.002856
      0.74728     -0.07852      6.90033        -0.004014      0.002889     -0.003855
      3.66368      5.67393      2.83240        -0.001835      0.002562     -0.002259
      1.80707      7.23246      1.30109        -0.000741     -0.007142      0.000065
      1.32263      3.26191      9.45208        -0.008894      0.002855      0.002091
      5.29149      3.65602      1.41619        -0.001566     -0.002632     -0.000882
      5.15899      6.93830      0.74054         0.002029     -0.015311      0.001083
      4.88761      0.77521      3.18285        -0.007939     -0.002294     -0.003702
      0.66909      1.95824      1.69507         0.004491      0.002409      0.006447
      0.00083      3.52406      4.09767         0.003565      0.002435     -0.001689
     -0.34292      6.54634      3.53987        -0.000471      0.001384      0.004558
      2.05363      5.27802      5.14974        -0.001308      0.003623     -0.005139
      3.15577      3.00900      3.40012        -0.000452      0.000070      0.000826
      1.27376      4.73482      1.71163        -0.001121      0.001265     -0.001794
      3.14829      0.91518      7.85135        -0.000741     -0.000515     -0.007948
      1.28730      2.59645      6.36896         0.003060      0.004346      0.005312
      2.41477      0.32279      4.52017        -0.004573      0.001257      0.000523
      4.78793     -0.97844      6.21294         0.000678     -0.002014     -0.005392
      4.52237      2.11318      5.66957        -0.004730      0.003756     -0.002111
      4.06055      3.60584      8.31920         0.004688      0.001669      0.003038
      1.84872      1.15790      0.66455         0.000998      0.002019      0.000225
     -0.47562     -1.28593      7.31183         0.002264     -0.003594     -0.002125
      4.91590      6.84908      2.45470        -0.003256      0.004052     -0.005509
      2.67942      4.35433      9.08547        -0.001548      0.002163     -0.001833
      0.84490      4.09024      5.59852         0.000238     -0.003715      0.000090
      0.15561      3.51745      2.33331        -0.004223     -0.001036      0.002835
      4.39019      2.10526      7.45979         0.000088     -0.001060     -0.004661
      3.64477      1.52895      4.17383         0.002649      0.001260      0.000727
      1.11657      1.59216      8.13233         0.005675     -0.002134     -0.000280
      3.33030      3.95851      1.61446         0.000783     -0.000959     -0.004616
     -0.73413      3.84750      9.71912         0.004828      0.004244      0.000118
      1.66070      6.34034      3.13533         0.003006     -0.001064     -0.000856
      2.77758     -0.76050      6.54233        -0.001679     -0.002612      0.006022
      5.41032      1.63914      0.03220         0.003612      0.018643      0.005410
      4.40371      4.57594      4.81947         0.003968     -0.001923      0.011056
      0.10710      1.05871      4.87444         0.006508     -0.008685      0.000091
 -----------------------------------------------------------------------------------
    total drift:                                0.000965      0.000834      0.001912
```

The levels, in eV, are:

```
on the mesh  k = 0.0000 0.3333 0.0000  spin 1  highest filled 5.1706  lowest empty 8.6647
on the mesh  k = 0.0000 0.0000 0.0000  spin 1  highest filled 5.1705  lowest empty 8.6472
```

The gap is 8.6472 − 5.1706 = 3.4766 eV.

Step 3:

```
the start, in the cell that it came from
   1 F= -.49295139E+03 E0= -.49295139E+03  d E =-.449282E-20  mag=    -1.0000
point 1
DAV:  32    -0.491927937147E+03    0.88961E-06   -0.52243E-07  5192   0.540E-03
   1 F= -.49192794E+03 E0= -.49192794E+03  d E =-.101386E-11  mag=    -1.0000
  in kB      -2.08482    -3.64013  -107.00822     0.01846    -0.21871    -0.47331
  largest force 127.5 meV/Å
point 2
DAV:  24    -0.491937484993E+03   -0.93781E-06   -0.24752E-06  5904   0.121E-02
   1 F= -.49193748E+03 E0= -.49193748E+03  d E =-.513728E-45  mag=    -1.0000
  in kB      -4.71347    -3.75722  -110.21125    -0.32347     0.76909    -0.53545
  largest force 83.5 meV/Å
point 3
DAV:  18    -0.491940678256E+03   -0.67639E-06   -0.54535E-06  6120   0.114E-02
   1 F= -.49194068E+03 E0= -.49194068E+03  d E =-.288287E-42  mag=    -1.0000
  in kB      -4.61011    -4.17691  -109.08124    -0.53276     0.37717    -0.40747
  largest force 21.9 meV/Å
point 4
DAV:  16    -0.491940874983E+03   -0.75968E-06   -0.12961E-05  8776   0.210E-02
   1 F= -.49194087E+03 E0= -.49194087E+03  d E =-.409865E-13  mag=    -1.0000
  in kB      -4.20197    -3.89795  -108.93535    -0.49530     0.34329    -0.45321
  largest force 12.7 meV/Å
point 5
DAV:  17    -0.491941018509E+03    0.73451E-08   -0.17011E-06  5560   0.137E-02
   1 F= -.49194102E+03 E0= -.49194102E+03  d E =-.110100E-41  mag=    -1.0000
  in kB      -4.38801    -3.99711  -108.98648    -0.46178     0.49323    -0.46499
  largest force 8.1 meV/Å
```

The last point's cell, positions and forces are:

```
  volume of cell :      505.64
      direct lattice vectors                 reciprocal lattice vectors
     6.596319271 -0.157226525 -0.058855433     0.152071146  0.009515107  0.027419817
    -0.458327453  7.527331881 -0.070204273     0.003407397  0.133297285  0.025798954
    -1.723990419 -1.936531556 10.233310751     0.000897992  0.000969193  0.098054777

 POSITION                                       TOTAL-FORCE (eV/Angst)
 -----------------------------------------------------------------------------------
     -0.46760      4.70311      6.69212         0.000166      0.001346      0.001200
     -0.61784     -1.47669      9.37806        -0.005596      0.005031     -0.000351
     -0.85375      1.75805      8.82448         0.000764      0.002359      0.001406
      3.10014      2.30185      0.23795         0.000033     -0.001428      0.001145
      2.32301      5.68184      8.49904        -0.000843     -0.001738     -0.001115
      0.80207     -0.16690      7.22300         0.000402      0.000093     -0.000992
      3.57917      5.59063      2.88399        -0.000656      0.000773     -0.001477
      1.70611      7.10427      1.33422        -0.001259     -0.002233     -0.002148
      1.28794      3.20099      9.79088         0.000497     -0.001270      0.000727
      5.23787      3.55148      1.54072         0.001373     -0.000346      0.000609
      4.98351      6.94144      0.77882        -0.002300      0.001545     -0.000664
      4.85747      0.72369      3.46547         0.000098     -0.000637      0.000318
      0.67626      1.92843      1.63857        -0.000521     -0.001569      0.002190
      0.03566      3.39382      4.23159        -0.000367      0.000344      0.000412
     -0.41262      6.41426      3.59746         0.000418     -0.002226     -0.003360
      2.06116      5.14838      5.37163        -0.002279      0.001125      0.000692
      3.13869      2.94322      3.54370         0.000573      0.000277      0.000430
      1.24558      4.62420      1.79497         0.000497     -0.001608     -0.000147
      3.11809      0.89862      8.10954         0.001372     -0.000589      0.000735
      1.20420      2.49546      6.62762         0.001544      0.001355      0.001107
      2.35282      0.28714      4.70917         0.000864     -0.000383     -0.001742
      4.83281     -0.97428      6.49618         0.000288      0.004129      0.002238
      4.42993      2.11017      5.93022        -0.000102      0.000717      0.000638
      4.06568      3.47092      8.81052         0.000358      0.000080      0.001410
      1.85934      1.10828      0.63288         0.001220      0.000497      0.002292
     -0.43521     -1.36014      7.62469         0.000635      0.000876     -0.003754
      4.82496      6.78904      2.50999        -0.000882     -0.000160      0.000350
      2.67078      4.28786      9.49634        -0.000826     -0.000115     -0.001029
      0.83068      3.96252      5.76789         0.000063     -0.000941      0.000442
      0.14220      3.39484      2.45211         0.000077     -0.000308      0.000402
      4.37143      2.08478      7.74220         0.000224     -0.000873     -0.000635
      3.59050      1.49716      4.40928         0.000499     -0.000429     -0.000085
      1.11155      1.53975      8.42946         0.000888      0.000067     -0.001286
      3.27590      3.82047      1.72580         0.000848      0.000050     -0.000034
      1.01402      5.65632     -0.06501         0.000465     -0.001331      0.000581
      1.60074      6.26281      3.19308         0.000455     -0.000457      0.000261
      2.79912     -0.81942      6.84243        -0.001364     -0.000131      0.000023
      3.72269     -0.21736     10.14566        -0.000398      0.002523     -0.001947
      4.39718      4.54611      4.89630         0.003388     -0.006638     -0.003176
      0.04410      0.91896      5.19870        -0.000619      0.002223      0.004336
 -----------------------------------------------------------------------------------
    total drift:                               -0.001329      0.003081      0.010770
```

The levels, in eV, are:

```
on the mesh  k = 0.0000 0.0000 0.0000  spin 2  highest filled 4.9811  lowest empty 8.5313
```

The gap is 8.5313 − 4.9811 = 3.5502 eV.

Step 4:

```
the start, in the cell that it came from
   1 F= -.49194112E+03 E0= -.49194112E+03  d E =-.355177E-45  mag=     1.0002
point 1
DAV:  24    -0.490412573063E+03    0.81163E-07   -0.18283E-06  6330   0.873E-03
   1 F= -.49041257E+03 E0= -.49041257E+03  d E =-.105317E-34  mag=     1.0000
  in kB      -1.01456    -1.47060  -122.66534     0.18873     0.20839    -2.56582
  largest force 162.7 meV/Å
point 2
DAV:  25    -0.490436005193E+03   -0.11854E-06   -0.85652E-07  5820   0.776E-03
   1 F= -.49043601E+03 E0= -.49043601E+03  d E =-.148344E-35  mag=     1.0000
  in kB      -4.55431    -4.65213  -131.21819    -0.99145     0.41945     0.16679
  largest force 73.9 meV/Å
point 3
DAV:  22    -0.490438140738E+03   -0.13080E-05   -0.15516E-06  6315   0.934E-03
   1 F= -.49043814E+03 E0= -.49043814E+03  d E =-.221848E-34  mag=     1.0000
  in kB      -5.59183    -4.40303  -132.60835    -0.54370     0.37951    -0.11070
  largest force 76.8 meV/Å
point 4
DAV:  19    -0.490440353365E+03    0.26761E-07   -0.70468E-07  5640   0.808E-03
   1 F= -.49044035E+03 E0= -.49044035E+03  d E =-.324532E-31  mag=     1.0000
  in kB      -3.57793    -3.39982  -129.17118    -0.21156     0.42469    -0.25174
  largest force 34.6 meV/Å
point 5
DAV:  23    -0.490441411087E+03   -0.56581E-07   -0.35736E-06  6930   0.109E-02
   1 F= -.49044141E+03 E0= -.49044141E+03  d E =-.661712E-33  mag=     1.0000
  in kB      -4.16551    -3.82537  -130.45244    -0.50179     0.38618    -0.20512
  largest force 11.7 meV/Å
point 6
DAV:  10    -0.490441428063E+03   -0.15128E-05   -0.24255E-06  6240   0.136E-02
   1 F= -.49044143E+03 E0= -.49044143E+03  d E =-.192918E-32  mag=     1.0000
  in kB      -4.29249    -3.86109  -130.47589    -0.47088     0.38844    -0.17544
  largest force 4.8 meV/Å
```

The last point's cell, positions and forces are:

```
  volume of cell :      521.56
      direct lattice vectors                 reciprocal lattice vectors
     6.574611048 -0.151160040 -0.029807937     0.152443281  0.009822970  0.025846739
    -0.451531923  7.492966042 -0.184556147     0.003209259  0.134310649  0.026745518
    -1.673579575 -2.083243906 10.662451504     0.000481719  0.002352241  0.094322257

 POSITION                                       TOTAL-FORCE (eV/Angst)
 -----------------------------------------------------------------------------------
     -0.46966      4.59972      6.85159         0.000047     -0.000038     -0.000918
     -0.64580     -1.36898      9.67798         0.002084      0.000097     -0.000701
     -0.77332      1.63828      9.07473        -0.000227      0.000073     -0.000041
      3.12793      2.26521      0.35387         0.000037      0.001056     -0.001283
      2.40690      5.53744      8.87832        -0.002101     -0.000345     -0.000263
      0.89605     -0.29817      7.48034         0.000227      0.000374     -0.001079
      3.51673      5.55088      2.93583        -0.000288     -0.001020      0.002580
      1.62478      7.01305      1.07663        -0.000065      0.000575     -0.000057
      1.33771      3.04204     10.01232        -0.000498      0.000137     -0.000022
      5.23805      3.51587      1.68257         0.000135      0.000996      0.000318
      4.87997      6.94605      0.78100        -0.000317     -0.002851      0.001173
      4.88000      0.65624      3.69825         0.000144     -0.000103      0.000516
      0.68438      1.88328      1.66763         0.000891     -0.000047     -0.000003
      0.10643      3.33188      4.35290         0.001344     -0.003231      0.000204
     -0.40142      6.30149      3.53249        -0.000636     -0.002596     -0.000842
      2.18875      4.94252      5.79359         0.001634     -0.000219     -0.000965
      3.19283      2.88297      3.74809         0.000906      0.000732      0.001089
      1.27656      4.52402      1.78582         0.000265      0.000107     -0.000694
      3.16320      0.79016      8.47376        -0.000255      0.000087      0.000488
      1.17252      2.34869      6.80471        -0.000233     -0.000933     -0.000379
      2.29185      0.24591      4.68774        -0.001104      0.000857      0.000431
      4.87257     -1.00425      6.79724         0.000050     -0.000703     -0.001337
      4.39568      2.00408      6.19884         0.001631     -0.002772     -0.000204
      4.13095      3.31140      9.21424        -0.000636     -0.000012     -0.001349
      1.82213      1.10643      0.55699        -0.000063      0.000335      0.000209
     -0.40402     -1.41824      7.93059         0.000181     -0.000456      0.000590
      4.79233      6.72724      2.52337         0.000261     -0.000430     -0.000676
      2.72778      4.13901      9.89264         0.000324      0.000106      0.000327
      0.84602      3.84023      5.94739        -0.000094      0.000231     -0.000665
      0.16764      3.32479      2.55404        -0.000315     -0.000016     -0.000398
      4.40551      1.97419      8.03227         0.000226      0.000461      0.000410
      3.59465      1.41987      4.63425        -0.000163     -0.000326     -0.000062
      1.18176      1.46200      8.60288        -0.000281     -0.000038      0.002033
      3.27600      3.66982      1.91452        -0.000593     -0.000381     -0.000532
     -0.62357      3.33381     10.50169        -0.000625      0.000233      0.000035
      1.56656      6.32429      2.96176        -0.000328     -0.000045     -0.000717
      2.86791     -1.02325      7.32348        -0.001617      0.000430      0.002099
      5.43106      1.77579     -0.06613         0.001084      0.001817     -0.000187
      4.40576      4.51270      5.03184        -0.001608      0.003358     -0.000609
      0.07190      0.75630      5.39597         0.000578      0.004498      0.001483
 -----------------------------------------------------------------------------------
    total drift:                               -0.002541      0.001514      0.010632
```

The levels, in eV, are:

```
on the mesh  k = 0.0000 0.0000 0.0000  spin 1  highest filled 4.6658  lowest empty 8.1810
```

The gap is 8.1810 − 4.6658 = 3.5152 eV.

Step 5:

```
the start, in the cell that it came from
   1 F= -.49044145E+03 E0= -.49044145E+03  d E =-.129158E-26  mag=    -1.0000
point 1
DAV:  25    -0.488659488865E+03   -0.10344E-05   -0.87716E-06  6200   0.122E-02
   1 F= -.48865949E+03 E0= -.48865949E+03  d E =-.124775E-13  mag=    -1.0000
  in kB      -1.61017    -0.70352  -145.79967     0.76276     1.49423    -0.73233
  largest force 152.5 meV/Å
point 2
DAV:  16    -0.488668673741E+03    0.50715E-06   -0.18933E-06  6392   0.101E-02
   1 F= -.48866867E+03 E0= -.48866867E+03  d E =-.201757E-19  mag=    -1.0000
  in kB      -4.36276    -4.39399  -154.80677    -0.59362    -0.07631    -1.22573
  largest force 107.9 meV/Å
point 3
DAV:  26    -0.488670908218E+03    0.64711E-06   -0.67897E-07  5600   0.659E-03
   1 F= -.48867091E+03 E0= -.48867091E+03  d E =-.297675E-20  mag=    -1.0000
  in kB      -5.57148    -5.00215  -152.48966    -1.02338    -0.16352     0.10487
  largest force 70.0 meV/Å
point 4
DAV:  16    -0.488675843666E+03    0.66240E-06   -0.34133E-06  6160   0.130E-02
   1 F= -.48867584E+03 E0= -.48867584E+03  d E =-.255642E-15  mag=    -1.0000
  in kB      -3.78851    -3.31532  -150.94512    -0.23909     0.58222    -0.53488
  largest force 34.6 meV/Å
point 5
DAV:  16    -0.488676615940E+03   -0.17135E-05   -0.90189E-07  5408   0.951E-03
   1 F= -.48867662E+03 E0= -.48867662E+03  d E =-.867841E-17  mag=    -1.0000
  in kB      -4.06653    -3.67343  -151.68162    -0.48743     0.37068    -0.47674
  largest force 6.6 meV/Å
```

The last point's cell, positions and forces are:

```
  volume of cell :      538.81
      direct lattice vectors                 reciprocal lattice vectors
     6.580432476 -0.100014097 -0.031838125     0.152226417  0.009167437  0.025088920
    -0.395597325  7.437617403 -0.317412079     0.002198892  0.135763471  0.027997931
    -1.696983370 -2.266705711 11.124654960     0.000498403  0.003899882  0.090761077

 POSITION                                       TOTAL-FORCE (eV/Angst)
 -----------------------------------------------------------------------------------
     -0.40959      4.50777      6.96879        -0.001572      0.000612     -0.000245
     -0.61928     -1.41417     10.03553        -0.000735      0.000567     -0.000512
     -0.67100      1.47971      9.23211         0.000685     -0.000551      0.000195
      3.16269      2.13242      0.61868        -0.002202     -0.000296      0.001098
      2.47340      5.32094      9.24874         0.000143      0.000683      0.000193
      0.94536     -0.39965      7.73545         0.001113     -0.000701      0.003067
      3.50814      5.51276      2.97954        -0.000423     -0.001535      0.000222
      1.56266      6.88086      0.87432         0.000183     -0.000571     -0.000308
      1.37995      2.83120     10.25600        -0.000504      0.000303     -0.000462
      5.24325      3.53685      1.75076        -0.000338     -0.000054     -0.000469
      4.83515      6.91235      0.76018        -0.000370      0.000363     -0.000239
      4.89173      0.60092      3.92568        -0.002874      0.000619     -0.002008
      0.61332      1.81933      1.65796         0.001191     -0.000097     -0.000665
      0.15285      3.29211      4.41301         0.003529     -0.003655     -0.000198
     -0.35450      6.18185      3.47738         0.001643     -0.001616     -0.001210
      2.26760      4.83213      6.03268        -0.000876     -0.000106      0.001032
      3.26854      2.85795      3.97655        -0.000034      0.000794     -0.000051
      1.33636      4.40944      1.77028         0.002416     -0.001570      0.001033
      3.16944      0.66513      8.84225        -0.000574     -0.001626      0.001088
      1.22067      2.24545      6.85468         0.001354      0.002019      0.001338
      2.23409      0.25937      4.66930         0.002781      0.000958     -0.002179
      4.84680     -1.06085      7.18362        -0.001301     -0.001680      0.000395
      4.37212      1.87707      6.46887         0.000715     -0.001772      0.000136
      4.19116      3.09581      9.62772        -0.001480      0.002346     -0.002060
      1.77840      1.06781      0.53480         0.001749      0.000364      0.001710
     -0.38009     -1.47764      8.27295         0.000748     -0.000870      0.000323
      4.80585      6.65882      2.51664         0.000826     -0.000192      0.001182
      2.77374      3.92472     10.29812         0.000326     -0.002108      0.000439
      0.89050      3.75886      6.02222         0.000040     -0.001135      0.000497
      0.17564      3.27449      2.59584        -0.001292      0.000311      0.002116
      4.43192      1.81337      8.31938         0.001004      0.000151     -0.001050
      3.59251      1.36381      4.85649        -0.000442     -0.000871     -0.001339
      1.23978      1.45065      8.66781        -0.000606     -0.000719     -0.001546
      3.30067      3.55844      2.11156         0.000693      0.000305      0.001482
     -0.55052      2.96622     10.84736         0.000145     -0.000750     -0.000463
      1.56874      6.29590      2.81089        -0.002045      0.000165      0.001175
      2.89269     -1.20384      7.81576        -0.000844      0.000462     -0.001737
      5.36803      1.82024     -0.03083        -0.000107      0.000876     -0.001148
      4.43743      4.51102      5.18029        -0.000394      0.006517      0.001081
      0.09970      0.61318      5.55399        -0.002271      0.004058     -0.001914
 -----------------------------------------------------------------------------------
    total drift:                               -0.002668     -0.001823      0.002088
```

The levels, in eV, are:

```
on the mesh  k = 0.0000 0.0000 0.0000  spin 2  highest filled 4.2699  lowest empty 7.6484
```

The gap is 7.6484 − 4.2699 = 3.3785 eV.

Step 6:

```
the start, in the cell that it came from
   1 F= -.48867698E+03 E0= -.48867698E+03  d E =-.108664E-33  mag=    -1.0000
point 1
DAV:  24    -0.485965418489E+03   -0.46034E-06   -0.81857E-07  5700   0.726E-03
   1 F= -.48596542E+03 E0= -.48596542E+03  d E =-.234058E-27  mag=    -1.0000
  in kB     -32.55364   -35.13622  -250.09394     1.48846    -9.42521    -5.93366
  largest force 707.4 meV/Å
point 2
DAV:  14    -0.486346307353E+03    0.42902E-06   -0.46796E-06  7065   0.114E-02
   1 F= -.48634631E+03 E0= -.48634631E+03  d E =-.136245E-34  mag=    -1.0000
  in kB      -5.58202   -11.52407  -210.85603     1.87553    -2.86277    -2.82541
  largest force 139.9 meV/Å
point 3
DAV:  71    -0.486447520602E+03    0.52808E-06   -0.42018E-07  5535   0.525E-03
   1 F= -.48644752E+03 E0= -.48644752E+03  d E =-.146524E-36  mag=    -1.0000
  in kB      -3.70436    -6.01000  -191.25650     1.73989     0.64973    -1.56569
  largest force 121.7 meV/Å
point 4
DAV:  26    -0.486483835055E+03   -0.65616E-06   -0.95668E-07  5655   0.698E-03
   1 F= -.48648384E+03 E0= -.48648384E+03  d E =-.244216E-41  mag=    -1.0000
  in kB      -2.94131    -3.68049  -178.01664     0.76627     2.12417    -1.13627
  largest force 115.5 meV/Å
point 5
DAV:  60    -0.486505702424E+03    0.15608E-05   -0.49193E-06  7245   0.103E-02
   1 F= -.48650570E+03 E0= -.48650570E+03  d E =-.186112E-40  mag=    -1.0000
  in kB      -2.44884    -1.99891  -166.84543    -0.84463     2.83663     0.54923
  largest force 148.4 meV/Å
point 6
DAV:  89    -0.486538605761E+03   -0.17248E-05   -0.35778E-06  6705   0.776E-03
   1 F= -.48653861E+03 E0= -.48653861E+03  d E =-.517047E-42  mag=    -1.0000
  in kB      -4.83914    -5.02153  -159.91685    -1.25749    -0.26353     3.27379
  largest force 206.8 meV/Å
point 7
DAV:  38    -0.486558816098E+03   -0.11263E-05   -0.60993E-06  6435   0.924E-03
   1 F= -.48655882E+03 E0= -.48655882E+03  d E =-.336780E-11  mag=    -1.0000
  in kB      -5.52854    -7.66240  -153.69964    -1.05475    -0.73989     1.68103
  largest force 360.2 meV/Å
point 8
DAV:  18    -0.486575350001E+03    0.14353E-06   -0.11128E-06  5970   0.820E-03
   1 F= -.48657535E+03 E0= -.48657535E+03  d E =-.131935E-40  mag=    -1.0000
  in kB      -5.10194    -4.62601  -149.80326    -0.95969     0.42357     2.01096
  largest force 294.0 meV/Å
point 9
DAV:  20    -0.486594691804E+03    0.69736E-07   -0.92740E-07  6525   0.578E-03
   1 F= -.48659469E+03 E0= -.48659469E+03  d E =-.657440E-38  mag=    -1.0000
  in kB      -7.48404    -5.33690  -137.49490     0.37358    -1.17016     3.10389
  largest force 356.0 meV/Å
point 10
DAV:  16    -0.486614055981E+03    0.20292E-06   -0.25067E-06  6495   0.902E-03
   1 F= -.48661406E+03 E0= -.48661406E+03  d E =-.171229E-41  mag=    -1.0000
  in kB      -4.92482    -4.84570  -132.62672    -0.25171     0.18106     2.97764
  largest force 187.5 meV/Å
point 11
DAV:  65    -0.486642416237E+03    0.15396E-05   -0.79646E-07  5805   0.773E-03
   1 F= -.48664242E+03 E0= -.48664242E+03  d E =-.850663E-21  mag=    -1.0000
  in kB      -5.50391    -8.00248  -122.89530    -0.18000    -1.16080     2.96287
  largest force 219.3 meV/Å
point 12
DAV:  15    -0.486662480683E+03    0.97075E-06   -0.33464E-06  6615   0.106E-02
   1 F= -.48666248E+03 E0= -.48666248E+03  d E =-.432552E-20  mag=    -1.0000
  in kB      -2.87061    -5.83111  -112.61855     0.25245     0.53781     3.41327
  largest force 200.7 meV/Å
point 13
DAV:  22    -0.486669039498E+03   -0.30842E-06   -0.30306E-06  6600   0.780E-03
   1 F= -.48666904E+03 E0= -.48666904E+03  d E =-.109697E-22  mag=    -1.0000
  in kB      -6.04519    -5.08311   -98.17464    -0.42711    -1.82682     3.41411
  largest force 248.3 meV/Å
point 14
DAV:  16    -0.486666924609E+03   -0.15667E-05   -0.17194E-06  6900   0.740E-03
   1 F= -.48666692E+03 E0= -.48666692E+03  d E =-.804674E-30  mag=    -1.0000
  in kB      -2.57155    -1.85783  -108.61056    -0.42079     1.46725     3.17752
  largest force 236.3 meV/Å
point 15
DAV:  16    -0.486685082148E+03    0.93576E-06   -0.23550E-06  6585   0.109E-02
   1 F= -.48668508E+03 E0= -.48668508E+03  d E =-.620570E-25  mag=    -1.0000
  in kB      -5.03001    -4.21239  -103.10344    -0.14755    -0.20533     2.67937
  largest force 146.6 meV/Å
point 16
DAV:  28    -0.486682574894E+03   -0.11503E-05   -0.62548E-07  5535   0.722E-03
   1 F= -.48668257E+03 E0= -.48668257E+03  d E =-.575346E-27  mag=    -1.0000
  in kB      -3.55628    -5.07397   -95.13030    -0.82847     0.47192     3.10993
  largest force 225.2 meV/Å
point 17
DAV:  19    -0.486690121564E+03   -0.53857E-06   -0.10840E-06  5895   0.667E-03
   1 F= -.48669012E+03 E0= -.48669012E+03  d E =-.101040E-24  mag=    -1.0000
  in kB      -3.95789    -3.96879   -99.99046    -0.50359     1.04670     2.68864
  largest force 74.9 meV/Å
point 18
DAV:  44    -0.486693340275E+03   -0.10665E-05   -0.14587E-06  6825   0.834E-03
   1 F= -.48669334E+03 E0= -.48669334E+03  d E =-.228753E-27  mag=    -1.0000
  in kB      -3.83839    -3.90824   -96.60545    -0.38926     0.50663     2.76358
  largest force 86.3 meV/Å
```

The last point's cell, positions and forces are:

```
  volume of cell :      547.01
      direct lattice vectors                 reciprocal lattice vectors
     6.895038371  0.064167066 -0.457264153     0.147206337  0.006320275  0.033676148
    -0.215202556  6.953160232 -0.364255021     0.000512289  0.145308242  0.028115596
    -2.579566040 -2.254540448 11.699015669     0.005769612  0.004771281  0.087668926

 POSITION                                       TOTAL-FORCE (eV/Angst)
 -----------------------------------------------------------------------------------
     -0.98911      4.46159      6.58804         0.009627      0.017671      0.049856
     -1.05415     -1.72561     10.22729         0.004209      0.001249     -0.000162
     -1.27614      1.37445      9.51346        -0.007172      0.026432      0.022228
      3.20606      2.09479      0.49264        -0.004382      0.002848      0.002423
      2.08994      4.80198      9.57655         0.007490     -0.006862      0.013728
      0.34083     -0.40803      8.08011        -0.002435     -0.009855      0.007579
      3.73170      5.29849      2.70090        -0.001545      0.003760     -0.035075
      1.79053      6.45590      0.62424        -0.013444      0.011719      0.005938
      0.89647      2.43805     10.68711         0.007854     -0.003881     -0.019121
      5.47402      3.40661      1.56288        -0.003317     -0.021004     -0.014062
      5.05840      6.69295      0.59919         0.002523      0.005382      0.006888
      5.08322      0.39122      4.27702        -0.030554      0.001407     -0.007189
      0.55824      1.78744      1.20486         0.027346      0.019845     -0.004527
      0.32550      2.79842      4.27935        -0.007311     -0.024652     -0.057683
     -0.11660      5.91600      3.27178         0.069124     -0.021798     -0.036360
      1.65603      4.78506      6.04956        -0.001536     -0.014728      0.026257
      3.52750      2.74035      3.96261        -0.005784      0.004297     -0.021442
      1.51015      4.11709      1.78331        -0.001822     -0.008272      0.003973
      2.56993      0.64184      8.99761        -0.000135      0.011926     -0.010122
      0.63194      2.20919      7.00830         0.002353      0.011940      0.023934
      2.45732      0.14005      4.67758         0.019063      0.019907     -0.019535
      4.19778     -1.01621      7.54965        -0.008770      0.002885      0.017867
      3.88126      1.91242      6.71208         0.003004      0.015338      0.048876
      3.75693      2.64163     10.17795         0.013326     -0.015270     -0.013009
      1.83331      1.04530      0.17775         0.006744     -0.015747     -0.009296
     -1.04819     -1.46032      8.49727        -0.015781     -0.019883      0.007218
      5.12776      6.35301      2.33575        -0.006277      0.012859     -0.015184
      2.30948      3.51522     10.78366        -0.014830      0.016271     -0.008593
      0.38957      3.55584      5.89087         0.004535      0.022371      0.032954
      0.24423      3.03817      2.51477        -0.011880      0.000272      0.003165
      3.96332      1.64871      8.48268         0.012675     -0.002581     -0.028559
      3.73801      1.34017      5.02482        -0.007576     -0.002481     -0.014467
      0.60677      1.47183      8.84125        -0.017000      0.019348      0.033373
      3.54401      3.34589      2.07406         0.010542     -0.014096     -0.004126
     -1.11862      2.51315     11.29990         0.017604     -0.015221     -0.022455
      1.73888      6.02886      2.53231        -0.035655      0.005780     -0.005299
      2.30708     -1.25059      8.21577         0.026490     -0.018137     -0.030228
      5.36790      1.98978     -0.34189        -0.045177      0.010988      0.020376
      3.79635      4.79851      5.11047        -0.003596     -0.015281      0.084876
      0.36134      0.25408      5.66309         0.001470     -0.014745     -0.035013
 -----------------------------------------------------------------------------------
    total drift:                                0.000122      0.006972      0.020436
```

The levels, in eV, are:

```
on the mesh  k = 0.0000 0.3333 0.0000  spin 2  highest filled 4.2188  lowest empty 7.7999
on the mesh  k = 0.0000 0.0000 0.0000  spin 2  highest filled 4.2173  lowest empty 7.3522
```

The gap is 7.3522 − 4.2188 = 3.1334 eV.

The table follows the longest of each kind of bond that the unstrained crystal has, which are the contacts within 1.2 times an atom's nearest distance and under 1 Å longer than the sum of the covalent radii, or else under 1.1 times that sum, counting only a cation's distances to anions. Together, the steps are:

| strain (%) | stress (GPa) | energy (meV/atom) | volume (Å³/atom) | space group | gap on the mesh (eV) | cell's moment (μB) | largest atom's moment (μB) | longest Al–O (Å) | longest Ce–O (Å) | longest Sc–O (Å) |
| --- | --- | --- | --- | --- | --- | --- | --- | --- | --- | --- |
| 0.00 | -0.094 | 0.00 | 12.008 | P1 | 3.386 | 1.00 | 0.95 | 1.796 | 2.714 | 2.489 |
| 4.00 | 5.636 | 8.83 | 12.231 | P1 | 3.510 | 1.00 | 0.95 | 1.810 | 2.741 | 2.970 |
| 8.16 | 6.332 | 28.32 | 12.427 | P1 | 3.477 | 1.00 | 0.95 | 1.830 | 3.648 | 3.328 |
| 12.49 | 10.430 | 53.58 | 12.641 | P1 | 3.550 | 1.00 | 0.95 | 1.842 | 4.073 | 3.621 |
| 16.99 | 12.593 | 91.07 | 13.039 | P1 | 3.515 | 1.00 | 0.95 | 1.852 | 4.360 | 3.866 |
| 21.71 | 14.728 | 135.19 | 13.470 | P1 | 3.378 | 1.00 | 0.95 | 1.863 | 4.674 | 4.176 |
| 26.64 | 9.227 | 184.77 | 13.675 | P1 | 3.133 | 1.00 | 0.94 | 1.975 | 5.508 | 5.100 |

At step 6 the atoms were still moving when the relaxation stopped, with a force of 86 meV/Å, so that row is no relaxed state. In the relaxed steps the other five stresses stay within 0.033 GPa of the unstrained cell's. The first step's rise in stress over its strain is 143.3 GPa, where the elastic tensor, calculated separately, gives 175.2 for a very small one. The work of a step is the mean of stress times volume at its two ends, times its logarithmic strain, summed over the components. Up to step 5 that comes to 133.0 meV per atom, against a rise in energy of 135.2.

The stress was at its highest in the last relaxed step, and the next step did not settle, so that stress, 14.73 GPa at a strain of 21.7%, is only a lower bound on this path's strength. By the last relaxed step a new bond has formed, Sc–O, from 2.89 Å at rest to 2.20, so the structure is rearranging and not only stretching. A contact that was no bond at rest counts as a new one once it comes from beyond 1.25 to within 1.15 times its atom's nearest distance at rest, or from beyond 1.5 to within 1.2, if it is then under 1 Å longer than the sum of the covalent radii.

### The shear on (0 0 −1) along [1 0 0]

In Cartesian axes the plane's normal is (0.00, 0.00, -1.00), and the side that it faces slides along (1.00, 0.00, 0.00). Each step adds a strain of 5.3% to the last cell.

Step 1:

```
the start, in the cell that it came from
   1 F= -.49408428E+03 E0= -.49408428E+03  d E =-.233178E-23  mag=    -1.0000
point 1
DAV:  30    -0.493762690981E+03   -0.19860E-05   -0.15259E-06  5192   0.899E-03
   1 F= -.49376269E+03 E0= -.49376269E+03  d E =-.389835E-18  mag=    -1.0000
  in kB      -5.70643    -2.77793    -6.56697    -0.71797    -0.25457    20.57745
  largest force 275.2 meV/Å
point 2
DAV:  27    -0.493849311948E+03   -0.19122E-05   -0.31238E-06  6104   0.164E-02
   1 F= -.49384931E+03 E0= -.49384931E+03  d E =-.100463E-47  mag=    -1.0000
  in kB      -4.53687    -1.96175    -5.27068     1.86059     1.04807    26.19628
  largest force 156.7 meV/Å
point 3
DAV:  16    -0.493860772320E+03   -0.34251E-06   -0.32136E-06  6616   0.168E-02
   1 F= -.49386077E+03 E0= -.49386077E+03  d E =-.204686E-13  mag=    -1.0000
  in kB      -4.72057    -4.76044    -4.08202     0.08619     0.34215    26.84642
  largest force 69.1 meV/Å
point 4
DAV:  17    -0.493860088962E+03   -0.14961E-05   -0.47449E-06  6640   0.153E-02
   1 F= -.49386009E+03 E0= -.49386009E+03  d E =-.483263E-18  mag=    -1.0000
  in kB      -5.00677    -4.74501    -3.81958    -0.49124     0.53694    27.49658
  largest force 167.3 meV/Å
point 5
DAV:  14    -0.493862841145E+03   -0.62568E-06   -0.63420E-06  7944   0.192E-02
   1 F= -.49386284E+03 E0= -.49386284E+03  d E =-.104448E-11  mag=    -1.0000
  in kB      -4.37234    -4.13027    -3.98471    -0.49645     0.66984    27.29257
  largest force 38.9 meV/Å
point 6
DAV:  14    -0.493863309145E+03   -0.12053E-05   -0.27607E-06  5840   0.157E-02
   1 F= -.49386331E+03 E0= -.49386331E+03  d E =-.828479E-14  mag=    -1.0000
  in kB      -4.51254    -4.08974    -3.87778    -0.38183     0.45487    27.56771
  largest force 26.5 meV/Å
point 7
DAV:   8    -0.493863512191E+03   -0.17558E-05   -0.96080E-06  7864   0.197E-02
   1 F= -.49386351E+03 E0= -.49386351E+03  d E =-.130800E-13  mag=    -1.0000
  in kB      -4.57902    -4.23584    -4.12732    -0.42322     0.43691    27.48112
  largest force 8.0 meV/Å
```

The last point's cell, positions and forces are:

```
  volume of cell :      480.49
      direct lattice vectors                 reciprocal lattice vectors
     6.744009195  0.006432683 -0.007183009     0.148314709  0.005161767  0.037444819
    -0.273581772  7.835712490  0.003473917    -0.000092341  0.127605363  0.027577998
    -2.227463244 -1.966975742  9.093878434     0.000117185 -0.000044669  0.109983124

 POSITION                                       TOTAL-FORCE (eV/Angst)
 -----------------------------------------------------------------------------------
     -0.56874      5.00778      6.49233        -0.000026     -0.002789     -0.001083
     -1.36221     -0.99626      8.37688        -0.002349     -0.005729      0.004125
     -1.09767      2.17629      7.96990        -0.004286      0.000598     -0.001903
      3.09729      2.50174      0.32325         0.001577     -0.000923      0.001089
      1.98635      6.02640      7.72685         0.001025     -0.000978      0.004729
      0.42831      0.04576      6.32105        -0.000885      0.001843      0.000028
      3.79837      5.82546      2.80854         0.001527      0.000412     -0.000461
      1.97334      7.54162      1.15759         0.001949     -0.001619      0.002406
      1.08364      3.42622      8.77267         0.002426      0.001926     -0.000693
      5.38463      3.85208      1.22242         0.000419     -0.001084      0.000454
      5.55923      6.93019      0.74472        -0.002645     -0.000139     -0.003865
      4.83912      0.79998      2.74538         0.001083      0.000546     -0.001885
      0.66944      2.11390      1.83791        -0.001182      0.001086     -0.000027
     -0.27259      3.87198      3.85452         0.001603     -0.001660     -0.001014
     -0.20060      6.88067      3.38480        -0.000682      0.001856      0.000461
      1.86849      5.48674      4.86500         0.004004     -0.001747      0.003589
      3.16176      3.09235      3.22962         0.001014      0.000397      0.001299
      1.34175      4.96903      1.59789        -0.000217     -0.000333     -0.000567
      2.90538      0.96532      7.38160         0.001061      0.001392      0.001482
      1.14699      2.79049      5.89135        -0.001800     -0.002598      0.000319
      2.38159      0.40019      4.17806        -0.000427      0.001144     -0.000113
      4.49473     -1.02773      5.71231        -0.002630     -0.000541      0.000112
      4.57330      2.03359      5.29137         0.001053      0.000683      0.001894
      3.70131      3.79108      7.35384        -0.007159      0.000893     -0.003388
      1.82039      1.34843      0.70684         0.001817      0.001610      0.001193
     -0.82556     -1.13316      6.72479         0.002415      0.001400     -0.003553
      5.09073      6.94780      2.43129        -0.000485     -0.000942      0.002494
      2.46012      4.48341      8.38611         0.003803     -0.001088     -0.002764
      0.61560      4.35502      5.33515        -0.001012      0.001178      0.001137
      0.12507      3.80879      2.12430         0.000122      0.000178      0.000234
      4.17881      2.11798      7.02183         0.000412      0.003487     -0.001187
      3.66240      1.53869      3.83445        -0.001096     -0.000302      0.001732
      0.84184      1.68625      7.55888        -0.000195     -0.000977     -0.001277
      3.43510      4.18442      1.55492        -0.001098      0.000903      0.000870
     -0.95639      4.10614      8.81611         0.001159      0.001098      0.002808
      1.73957      6.55871      2.94766         0.000735      0.000221     -0.000857
      2.52718     -0.67693      6.08788         0.000863      0.000429     -0.002654
      5.38902      1.57947      0.33478        -0.000236     -0.001567     -0.001906
      4.14071      4.55463      4.89859        -0.002918      0.004712     -0.003631
      0.12603      1.32120      4.25071         0.001257     -0.002974      0.000372
 -----------------------------------------------------------------------------------
    total drift:                               -0.002599     -0.003823      0.004562
```

The levels, in eV, are:

```
on the mesh  k = 0.0000 0.3333 0.0000  spin 2  highest filled 5.6859  lowest empty 9.0295
on the mesh  k = 0.0000 0.0000 0.0000  spin 2  highest filled 5.6837  lowest empty 9.0263
```

The gap is 9.0263 − 5.6859 = 3.3404 eV.

Step 2:

```
the start, in the cell that it came from
   1 F= -.49386353E+03 E0= -.49386353E+03  d E =-.112200E-47  mag=    -1.0001
point 1
DAV:  71    -0.493041243394E+03    0.11740E-05   -0.41738E-06  5832   0.113E-02
   1 F= -.49304124E+03 E0= -.49304124E+03  d E =-.511668E-28  mag=    -1.0000
  in kB      -4.34671    -2.86400    -5.56206    -0.62371    -0.22927    43.21911
  largest force 287.7 meV/Å
point 2
DAV:  29    -0.493153799084E+03   -0.11523E-05   -0.77352E-07  5160   0.866E-03
   1 F= -.49315380E+03 E0= -.49315380E+03  d E =-.411983E-20  mag=    -1.0000
  in kB      -6.51335    -2.22267    -8.20906     2.15733     1.14919    48.55697
  largest force 138.1 meV/Å
point 3
DAV:  18    -0.493187660266E+03   -0.13977E-05   -0.17159E-06  6152   0.906E-03
   1 F= -.49318766E+03 E0= -.49318766E+03  d E =-.776667E-21  mag=    -1.0000
  in kB      -4.11692    -3.96110    -7.11720     0.71859    -0.23405    51.90327
  largest force 257.2 meV/Å
point 4
DAV:  19    -0.493199225458E+03   -0.18880E-05   -0.18734E-06  5576   0.122E-02
   1 F= -.49319923E+03 E0= -.49319923E+03  d E =-.425481E-17  mag=    -1.0000
  in kB      -3.99136    -4.44674    -3.21440    -0.44981     0.59210    53.29202
  largest force 101.4 meV/Å
point 5
DAV:  21    -0.493204157745E+03   -0.20766E-06   -0.19711E-06  5544   0.101E-02
   1 F= -.49320416E+03 E0= -.49320416E+03  d E =-.335018E-14  mag=    -1.0000
  in kB      -3.93516    -3.33919    -3.76677    -1.41021     0.98688    53.90655
  largest force 73.0 meV/Å
point 6
DAV:  13    -0.493206899399E+03   -0.44631E-06   -0.15890E-06  5984   0.154E-02
   1 F= -.49320690E+03 E0= -.49320690E+03  d E =-.151564E-14  mag=    -1.0000
  in kB      -4.45306    -3.77074    -4.14257    -0.93341     0.65310    54.14262
  largest force 40.0 meV/Å
point 7
DAV:  17    -0.493207907144E+03   -0.19297E-05   -0.10703E-06  5304   0.109E-02
   1 F= -.49320791E+03 E0= -.49320791E+03  d E =-.195230E-12  mag=    -1.0000
  in kB      -4.49808    -4.09940    -4.52674    -0.50665     0.58057    54.26819
  largest force 45.7 meV/Å
point 8
DAV:  17    -0.493208456312E+03   -0.90956E-06   -0.12927E-06  5240   0.928E-03
   1 F= -.49320846E+03 E0= -.49320846E+03  d E =-.428560E-13  mag=    -1.0000
  in kB      -4.62228    -4.30674    -4.05976    -0.27326     0.46297    53.98485
  largest force 27.4 meV/Å
point 9
DAV:  13    -0.493208538606E+03    0.15094E-07   -0.11438E-06  4896   0.963E-03
   1 F= -.49320854E+03 E0= -.49320854E+03  d E =-.289936E-13  mag=    -1.0000
  in kB      -4.50490    -4.16685    -4.03922    -0.43886     0.59399    53.96611
  largest force 9.4 meV/Å
```

The last point's cell, positions and forces are:

```
  volume of cell :      481.75
      direct lattice vectors                 reciprocal lattice vectors
     6.747860858  0.016378453 -0.007205818     0.148231246  0.004968960  0.045130830
    -0.262757690  7.812959004  0.002805623    -0.000281310  0.127973164  0.027444633
    -2.716680474 -1.965958101  9.139333292     0.000116958 -0.000035368  0.109444330

 POSITION                                       TOTAL-FORCE (eV/Angst)
 -----------------------------------------------------------------------------------
     -0.89144      5.00476      6.44279         0.000819     -0.000892      0.005494
     -1.78552     -1.09753      8.38697         0.003398      0.006530      0.005795
     -1.47636      2.14041      8.00996         0.000402     -0.000499      0.000097
      3.08314      2.47311      0.31729        -0.001253     -0.000321     -0.000171
      1.59138      5.98974      7.71216        -0.000624      0.001748      0.001743
      0.08721      0.05901      6.34562         0.001599     -0.000125      0.000570
      3.65037      5.80182      2.84430         0.000698     -0.000191     -0.001120
      1.93736      7.51687      1.20161        -0.000823      0.007003     -0.000964
      0.62136      3.43358      8.81925         0.001288     -0.000002     -0.000130
      5.29540      3.84941      1.21665         0.000758      0.000226     -0.002195
      5.44741      6.96663      0.80525         0.000881      0.001352      0.000390
      4.66943      0.81696      2.80261         0.000375     -0.001056      0.000027
      0.58696      2.10502      1.79779         0.000216      0.001645     -0.005241
     -0.44174      3.83168      3.83203        -0.005859      0.001047     -0.001369
     -0.36441      6.86192      3.41370        -0.003142     -0.002859     -0.000700
      1.63048      5.46577      4.87716        -0.002895      0.001525     -0.003679
      2.98266      3.08830      3.21619        -0.001921     -0.002480     -0.004073
      1.24298      4.96235      1.57730         0.000616     -0.000508     -0.000789
      2.53436      0.96050      7.43279        -0.001613     -0.000065      0.002525
      0.86485      2.80776      5.96047         0.001935     -0.001145      0.001371
      2.14961      0.41969      4.19898         0.000299     -0.000486      0.000559
      4.17259     -0.99625      5.72693         0.000935      0.002960      0.000926
      4.27101      2.06553      5.35490         0.001016     -0.001608     -0.000399
      3.36745      3.79020      7.50127         0.003260     -0.001752      0.000374
      1.78718      1.33776      0.70771        -0.002204     -0.002614     -0.001476
     -1.16441     -1.12540      6.75125         0.000033      0.000039     -0.003468
      4.92614      6.94217      2.46989         0.000471      0.000337      0.001680
      2.02350      4.46174      8.43581        -0.000978     -0.000939      0.001048
      0.35198      4.36041      5.34582        -0.000228      0.000160     -0.001671
      0.03049      3.79751      2.11605         0.000598      0.001309      0.002537
      3.80708      2.11464      7.07101         0.000855     -0.000783     -0.001073
      3.45086      1.53891      3.86047         0.000123      0.000289     -0.000500
      0.45305      1.69036      7.59937         0.000751      0.000311     -0.002887
      3.35123      4.17229      1.55723        -0.000562     -0.000118      0.001070
     -1.41395      4.09887      8.83936         0.000437     -0.005886     -0.001943
      1.57052      6.54326      2.95615         0.000452     -0.001037      0.001963
      2.21644     -0.66918      6.11215         0.000132      0.001520      0.000452
      5.35175      1.56632      0.33981        -0.005528      0.001246     -0.000216
      3.87695      4.55147      4.92445         0.004786     -0.004530      0.000647
     -0.08513      1.32993      4.27046         0.000499      0.000649      0.004797
 -----------------------------------------------------------------------------------
    total drift:                                0.000318      0.000052     -0.000174
```

The levels, in eV, are:

```
on the mesh  k = 0.0000 0.3333 0.0000  spin 2  highest filled 5.6628  lowest empty 9.0427
on the mesh  k = 0.0000 0.0000 0.0000  spin 2  highest filled 5.6578  lowest empty 9.0410
```

The gap is 9.0410 − 5.6628 = 3.3782 eV.

The table follows the longest of each kind of bond that the unstrained crystal has, which are the contacts within 1.2 times an atom's nearest distance and under 1 Å longer than the sum of the covalent radii, or else under 1.1 times that sum, counting only a cation's distances to anions. Together, the steps are:

| strain (%) | stress (GPa) | energy (meV/atom) | volume (Å³/atom) | space group | gap on the mesh (eV) | cell's moment (μB) | largest atom's moment (μB) | longest Al–O (Å) | longest Ce–O (Å) | longest Sc–O (Å) |
| --- | --- | --- | --- | --- | --- | --- | --- | --- | --- | --- |
| 0.00 | -0.037 | 0.00 | 12.008 | P1 | 3.386 | 1.00 | 0.95 | 1.796 | 2.714 | 2.489 |
| 5.34 | 2.748 | 5.52 | 12.012 | P1 | 3.340 | 1.00 | 0.95 | 1.803 | 2.645 | 2.523 |
| 10.69 | 5.397 | 21.89 | 12.044 | P1 | 3.378 | 1.00 | 0.95 | 1.810 | 2.758 | 2.615 |

In the relaxed steps the other five stresses stay within 0.022 GPa of the unstrained cell's. The first step's rise in stress over its strain is 52.2 GPa, where the elastic tensor, calculated separately, gives 56.7 for a very small one. The work of a step is the mean of stress times volume at its two ends, times its logarithmic strain, summed over the components. Up to step 2 that comes to 21.7 meV per atom, against a rise in energy of 21.9.

The stress was at its highest in the last relaxed step, and the next step did not finish, so that stress, 5.40 GPa at a strain of 10.7%, is only a lower bound on this path's strength. By the last relaxed step a new bond has formed, Sc–O, from 2.89 Å at rest to 2.40, so the structure is rearranging and not only stretching. A contact that was no bond at rest counts as a new one once it comes from beyond 1.25 to within 1.15 times its atom's nearest distance at rest, or from beyond 1.5 to within 1.2, if it is then under 1 Å longer than the sum of the covalent radii.

### All the loads

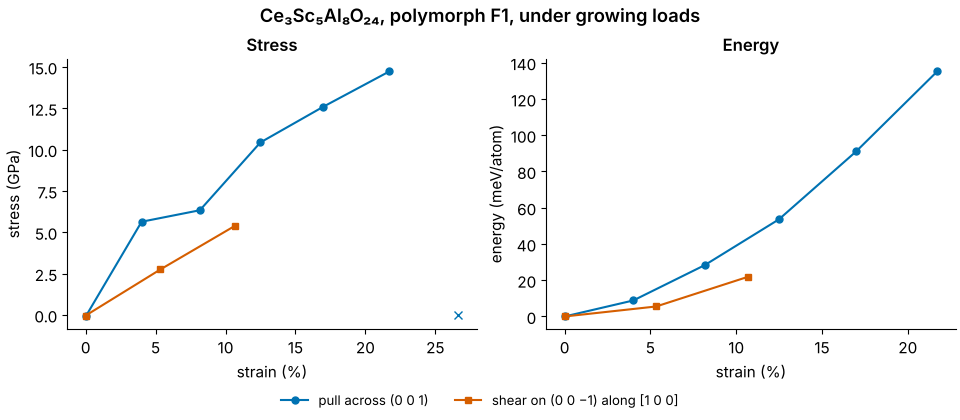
The stress (left) and the energy (right) of polymorph F1 along each load, with the other strains and the atoms relaxed at every step. A curve that ends without a peak gives only a lower bound on its strength. A cross at zero stress marks the strain of a further step, which isn't drawn since its atoms didn't settle.

The f shell of Ce has several self-consistent fillings. The unstrained cell's is what an unconstrained start gave, and need not be the lowest. Spin–orbit coupling would change both it and its coupling to strain. In the pull across (0 0 1), the atoms were still moving when the last step stopped, with a force of 86 meV/Å. By then one Sc–O contact had come from 2.89 Å at rest to a bond's 2.13, so the structure may have been changing into another. The shear on (0 0 −1) along [1 0 0] is cut off at step 3, where the electrons began +13 meV from their energy in the cell that it came from, and so with the f shell filled in another way. These strengths are for a perfect crystal at 0 K, with its symmetry kept, and along these loads alone. The weakest direction may be another, and vibrations and flaws would lower them all. Their ranges come from the steps' size alone, and leave out the k-mesh and the functional's error.

## Vibrations at the zone centre, in DFT: polymorph F1 of Ce3Sc5Al8O24

The state of this polymorph that was run is S1.

### The relaxed cell

A calculation with spin can converge on a state that isn't the lowest. With a U, here 3.66 eV on Ce, several fillings of a partly filled shell can each be self-consistent too. So a single point in r²SCAN+rVV10+U came before the relaxation, on a coarse k-mesh and with scf.lower_state_search set to standard. At that setting our DFT code can try other magnetic orders of the same cell and keep a lower one. It doesn't always try any, and no setting proves that a state is the lowest.

That run ended at an energy of -48499.6777 eV, with a net moment of 1.00 μB in its cell. The magnetic atoms kept the relative signs that they started with. The relaxed cell has a net moment of 1.00 μB, with opposed moments (2 Ce up, 1 Ce down). The table has each atom that was given a starting moment or ended either run with at least 0.3 μB. These moments needn't add up to the cell's.

| Atom | Start (μB) | After the single point (μB) | Relaxed (μB) |
|---|---:|---:|---:|
| Ce1 | 0.94 | 0.94 | 0.94 |
| Ce2 | 0.94 | 0.95 | 0.95 |
| Ce3 | -0.95 | -0.95 | -0.95 |

Frequencies are curvatures of the energy at its minimum, and a low one moves a lot with a small error in the structure. So the cell and the atoms were relaxed again with the settings that give the forces: r²SCAN+rVV10 with a Hubbard U of 3.66 eV on Ce in our DFT code, with projector-augmented waves up to 500 eV and a mesh of 4×3×3 k-points through Γ. All the runs here are without spin–orbit coupling. Our DFT code's steps follow, between which the energy can also shift slightly as the basis follows the cell. The aim was forces under 0.004 eV/Å and stresses under 0.01 GPa.

| Step | Energy above the lowest (meV/atom) | Largest force component (eV/Å) | Pressure (GPa) |
| --- | --- | --- | --- |
| 1 | 0.047 | 0.0336 | 0.065 |
| 2 | 0.021 | 0.0285 | 0.095 |
| 3 | 0.011 | 0.0183 | 0.017 |
| 4 | 0.003 | 0.0103 | 0.021 |
| 5 | 0.000 | 0.0050 | 0.001 |
| 6 | 0.000 | 0.0023 | 0.000 |
| 7 | 0.006 | 0.0023 | 0.000 |

The volume went from 12.012 to 11.999 Å³ per atom. The total energy at rest is -1212.4920 eV per atom, which compares only with runs of the same build and settings and the same U. The space group is P1 and the point group 1. The gap on this mesh is 3.21 eV. The primitive cell that it returned, averaged over that symmetry, has these vectors, as rows in Å. They fix the Cartesian axes x, y and z of every tensor below:

```
 6.7381   0.0038  -0.0003
-0.2880   7.8625   0.0012
-1.7388  -1.9782   9.0594
```

| Atom | Fractional coordinates in the primitive cell | Moment (μB) |
| --- | --- | --- |
| O1 | 0.18727 0.81909 0.72293 | 0.00 |
| O2 | 0.11026 0.11253 0.92609 | 0.00 |
| O3 | 0.13676 0.50650 0.87591 | 0.00 |
| O4 | 0.48509 0.33206 0.03632 | 0.00 |
| O5 | 0.61808 0.98900 0.85818 | 0.00 |
| O6 | 0.30064 0.17961 0.69653 | 0.00 |
| O7 | 0.70054 0.82156 0.30561 | 0.00 |
| O8 | 0.37517 0.99625 0.12745 | 0.00 |
| O9 | 0.50745 0.67847 0.96510 | 0.00 |
| O10 | 0.87018 0.52469 0.13801 | 0.00 |
| O11 | 0.90128 0.89113 0.07275 | 0.00 |
| O12 | 0.82585 0.17318 0.29500 | 0.00 |
| O13 | 0.18027 0.32282 0.20688 | 0.00 |
| O14 | 0.12500 0.60518 0.42824 | 0.00 |
| O15 | 0.13065 0.97179 0.36941 | 0.00 |
| O16 | 0.48752 0.83553 0.53765 | 0.00 |
| O17 | 0.60908 0.48343 0.35727 | 0.00 |
| O18 | 0.28939 0.67942 0.17962 | 0.00 |
| O19 | 0.70955 0.32771 0.81110 | 0.00 |
| O20 | 0.39537 0.51245 0.64372 | 0.00 |
| O21 | 0.51448 0.16397 0.46065 | 0.00 |
| O22 | 0.87900 0.02309 0.63297 | 0.00 |
| O23 | 0.88768 0.39867 0.57673 | 0.00 |
| O24 | 0.81764 0.68013 0.78859 | 0.00 |
| Al1 | 0.30538 0.19271 0.07917 | 0.00 |
| Al2 | 0.12218 0.03937 0.74135 | 0.00 |
| Al3 | 0.88870 0.95081 0.26151 | 0.00 |
| Al4 | 0.70175 0.80480 0.92011 | 0.00 |
| Al5 | 0.31270 0.70027 0.58888 | 0.00 |
| Al6 | 0.11806 0.54509 0.23584 | 0.00 |
| Al7 | 0.89073 0.46590 0.76880 | 0.00 |
| Al8 | 0.69643 0.30105 0.42002 | 0.00 |
| Sc1 | 0.41121 0.42465 0.83113 | 0.00 |
| Sc2 | 0.59080 0.57734 0.17143 | 0.00 |
| Sc3 | 0.21360 0.77279 0.97639 | 0.00 |
| Sc4 | 0.40687 0.91861 0.32675 | 0.00 |
| Sc5 | 0.59860 0.08216 0.67215 | 0.00 |
| Ce1 | 0.82176 0.21549 0.03550 | 0.94 |
| Ce2 | 0.82094 0.71705 0.53545 | 0.95 |
| Ce3 | 0.18408 0.28335 0.46770 | -0.95 |

The spins are collinear and not all parallel, with 1.0 μB in the cell: opposed moments (2 Ce up, 1 Ce down); started from the lowest order of the magnetic calculations.

The U is the same as in the magnetic calculations, where it is calculated by linear response. A U belongs to its program's projectors, so this one is our DFT code's alone.

The tensors are averaged over the crystal's symmetry without its spins, which this order may break slightly.

### Displaced cells and force constants

Each atom that symmetry doesn't relate to an earlier one was moved by 0.015 Å, in as many directions as its site's symmetry needs, and in both senses unless symmetry turns one into the other. That takes 240 cells, where there would be 240 without symmetry. Our DFT code returned these energies in eV (at zero smearing) and forces along x, y and z in eV/Å, with the shifts in Å:

```
at rest; energy -48499.680372
O1 -0.00004 -0.00039 -0.00100
O2 -0.00037 -0.00033 0.00034
O3 -0.00006 -0.00013 -0.00034
O4 0.00020 -0.00005 0.00055
O5 0.00004 0.00076 -0.00077
O6 0.00024 -0.00017 -0.00087
O7 -0.00002 0.00048 0.00038
O8 -0.00006 0.00027 0.00084
O9 0.00037 -0.00015 0.00005
O10 -0.00055 0.00051 0.00048
O11 -0.00043 0.00032 0.00085
O12 0.00011 -0.00039 0.00095
O13 0.00009 0.00006 0.00077
O14 0.00028 -0.00025 0.00025
O15 0.00038 0.00001 -0.00003
O16 -0.00043 0.00005 -0.00062
O17 -0.00032 -0.00064 -0.00020
O18 0.00032 0.00011 0.00143
O19 -0.00032 -0.00001 -0.00069
O20 0.00017 -0.00007 -0.00092
O21 -0.00018 0.00024 -0.00021
O22 -0.00025 0.00036 -0.00034
O23 0.00041 -0.00002 -0.00074
O24 0.00036 0.00039 -0.00121
Al1 -0.00017 -0.00051 -0.00157
Al2 0.00011 -0.00029 0.00120
Al3 -0.00021 -0.00010 -0.00144
Al4 0.00041 -0.00090 0.00025
Al5 -0.00059 0.00029 0.00119
Al6 -0.00020 0.00003 -0.00118
Al7 0.00049 0.00099 0.00177
Al8 0.00054 -0.00025 -0.00007
Sc1 -0.00062 0.00015 0.00123
Sc2 0.00104 -0.00028 -0.00120
Sc3 -0.00076 0.00018 -0.00121
Sc4 -0.00015 0.00037 -0.00075
Sc5 0.00003 0.00012 0.00130
Ce1 0.00099 -0.00068 -0.00107
Ce2 -0.00012 -0.00025 0.00229
Ce3 -0.00068 0.00017 0.00031

O1 moved by 0.01500 0.00001 0.00000; energy -48499.678840
O1 -0.20500 0.11837 0.10163
O2 -0.00101 -0.01122 -0.01050
O3 -0.00416 0.00151 -0.00058
O4 -0.00060 -0.00093 0.00176
O5 0.01431 0.00787 0.00425
O6 -0.00301 0.00577 -0.00073
O7 0.00210 -0.00065 0.00227
O8 -0.00121 0.00108 -0.00049
O9 0.00357 -0.00372 0.00476
O10 -0.00063 0.00085 0.00028
O11 0.00109 -0.00038 -0.00015
O12 -0.00058 -0.00059 0.00129
O13 0.00066 -0.00031 -0.00128
O14 -0.00562 -0.00091 -0.00312
O15 -0.00154 -0.00021 -0.00052
O16 0.02393 0.00526 -0.01786
O17 0.00199 0.00248 0.00326
O18 0.00038 0.00054 -0.00029
O19 0.00271 0.00146 -0.00082
O20 0.00611 -0.01939 -0.00567
O21 0.00224 0.00066 -0.00051
O22 0.02391 -0.02191 0.00755
O23 -0.00070 0.00149 0.00050
O24 0.01871 0.01001 -0.00685
Al1 0.00337 -0.00079 0.00117
Al2 0.04815 -0.04522 -0.00440
Al3 0.00087 0.00002 -0.00180
Al4 -0.01099 0.00426 0.00109
Al5 0.09030 -0.03909 -0.06855
Al6 -0.00062 0.00034 0.00021
Al7 0.00122 -0.00485 0.00231
Al8 -0.00115 -0.00062 -0.00082
Sc1 0.00023 0.00435 -0.00599
Sc2 0.00086 0.00092 -0.00403
Sc3 0.01324 -0.00235 0.00050
Sc4 -0.00050 -0.00236 0.00479
Sc5 -0.01741 -0.00763 0.00412
Ce1 -0.00350 -0.00209 -0.00160
Ce2 -0.00537 -0.00539 -0.00988
Ce3 0.00367 0.00336 0.00470

O1 moved by -0.01500 -0.00001 0.00000; energy -48499.678855
O1 0.20185 -0.11679 -0.09741
O2 0.00045 0.01052 0.01112
O3 0.00406 -0.00174 -0.00010
O4 0.00103 0.00080 -0.00071
O5 -0.01406 -0.00610 -0.00566
O6 0.00341 -0.00631 -0.00097
O7 -0.00219 0.00156 -0.00153
O8 0.00109 -0.00054 0.00211
O9 -0.00287 0.00340 -0.00460
O10 -0.00047 0.00023 0.00075
O11 -0.00194 0.00106 0.00190
O12 0.00081 -0.00026 0.00062
O13 -0.00050 0.00047 0.00277
O14 0.00611 0.00049 0.00374
O15 0.00231 0.00016 0.00041
O16 -0.02460 -0.00508 0.01632
O17 -0.00271 -0.00390 -0.00379
O18 0.00024 -0.00029 0.00310
O19 -0.00334 -0.00142 -0.00057
O20 -0.00580 0.01896 0.00372
O21 -0.00265 -0.00019 0.00008
O22 -0.02456 0.02302 -0.00848
O23 0.00154 -0.00153 -0.00202
O24 -0.01829 -0.00945 0.00462
Al1 -0.00371 -0.00020 -0.00423
Al2 -0.04740 0.04556 0.00693
Al3 -0.00127 -0.00022 -0.00101
Al4 0.01182 -0.00608 -0.00069
Al5 -0.08808 0.03647 0.06523
Al6 0.00020 -0.00029 -0.00267
Al7 -0.00033 0.00690 0.00115
Al8 0.00226 0.00015 0.00066
Sc1 -0.00142 -0.00400 0.00846
Sc2 0.00125 -0.00149 0.00168
Sc3 -0.01476 0.00258 -0.00269
Sc4 0.00022 0.00307 -0.00620
Sc5 0.01749 0.00778 -0.00155
Ce1 0.00537 0.00047 -0.00055
Ce2 0.00455 0.00500 0.01406
Ce3 -0.00504 -0.00278 -0.00399

O1 moved by -0.00055 0.01499 0.00000; energy -48499.677943
O1 0.12760 -0.32214 -0.08784
O2 -0.01014 0.01494 0.02124
O3 0.00153 0.01319 -0.00532
O4 0.00051 0.00393 0.00117
O5 0.00422 -0.00308 0.00329
O6 0.00772 0.03216 -0.00226
O7 -0.00020 -0.00127 -0.00032
O8 0.00040 -0.00373 0.00129
O9 -0.00326 0.00257 -0.00483
O10 0.00009 0.00242 0.00168
O11 -0.00039 -0.00257 0.00065
O12 0.00007 0.00046 0.00179
O13 -0.00017 0.00303 0.00445
O14 -0.00052 0.00042 0.01446
O15 0.00134 0.00059 -0.00269
O16 0.00344 -0.00835 -0.00436
O17 -0.00065 0.00017 0.00074
O18 -0.00059 0.00069 -0.00128
O19 -0.00045 0.00602 -0.00005
O20 -0.01426 0.02717 0.00588
O21 -0.00084 0.00338 -0.00209
O22 -0.02668 0.01188 -0.00958
O23 0.00186 0.00449 0.00168
O24 0.00873 -0.00147 -0.00404
Al1 -0.00523 -0.00241 -0.01026
Al2 -0.04969 0.17154 0.01451
Al3 0.00065 0.00068 0.00016
Al4 0.00222 0.00791 0.00269
Al5 -0.04162 0.06016 0.04473
Al6 -0.00016 -0.00187 -0.00460
Al7 -0.00491 -0.00798 0.00166
Al8 0.00058 -0.00405 -0.00155
Sc1 0.00154 -0.02011 0.00352
Sc2 0.00188 -0.00196 -0.00002
Sc3 -0.00315 0.01365 0.01432
Sc4 -0.00080 0.00265 0.00220
Sc5 -0.00007 -0.00351 0.00182
Ce1 0.00529 -0.00550 -0.00573
Ce2 -0.00402 0.01915 0.00296
Ce3 -0.00185 -0.01330 -0.00003

O1 moved by 0.00055 -0.01499 0.00000; energy -48499.678043
O1 -0.12281 0.30398 0.08521
O2 0.00930 -0.01551 -0.02033
O3 -0.00172 -0.01363 0.00480
O4 -0.00002 -0.00405 -0.00010
O5 -0.00414 0.00467 -0.00488
O6 -0.00712 -0.03207 0.00052
O7 0.00010 0.00212 0.00114
O8 -0.00048 0.00424 0.00040
O9 0.00403 -0.00280 0.00497
O10 -0.00124 -0.00130 -0.00058
O11 -0.00048 0.00325 0.00111
O12 0.00015 -0.00135 0.00013
O13 0.00033 -0.00285 -0.00295
O14 0.00112 -0.00074 -0.01396
O15 -0.00057 -0.00071 0.00253
O16 -0.00462 0.00828 0.00324
O17 -0.00005 -0.00159 -0.00129
O18 0.00123 -0.00044 0.00411
O19 -0.00013 -0.00592 -0.00136
O20 0.01495 -0.02766 -0.00796
O21 0.00044 -0.00297 0.00166
O22 0.02569 -0.01122 0.00857
O23 -0.00113 -0.00446 -0.00331
O24 -0.00798 0.00244 0.00164
Al1 0.00480 0.00143 0.00709
Al2 0.04377 -0.15536 -0.01005
Al3 -0.00099 -0.00083 -0.00295
Al4 -0.00137 -0.00974 -0.00214
Al5 0.04200 -0.05947 -0.04416
Al6 -0.00025 0.00188 0.00208
Al7 0.00598 0.00999 0.00175
Al8 0.00053 0.00357 0.00145
Sc1 -0.00286 0.02030 -0.00115
Sc2 0.00021 0.00133 -0.00241
Sc3 0.00159 -0.01344 -0.01653
Sc4 0.00043 -0.00183 -0.00373
Sc5 0.00002 0.00391 0.00080
Ce1 -0.00338 0.00379 0.00363
Ce2 0.00422 -0.01922 0.00214
Ce3 0.00050 0.01397 0.00089

O1 moved by -0.00276 -0.00315 0.01440; energy -48499.679058
O1 0.10528 -0.03372 -0.16822
O2 -0.01006 0.02213 0.01294
O3 -0.00033 -0.01155 -0.00237
O4 0.00176 0.00163 0.00173
O5 0.00377 0.00589 -0.00694
O6 0.00010 -0.01077 -0.00913
O7 -0.00006 -0.00044 0.00661
O8 0.00189 0.00255 0.01155
O9 0.00752 -0.00737 0.00416
O10 0.00041 0.00101 0.00518
O11 -0.00294 0.00109 0.00556
O12 0.00057 -0.00037 0.00446
O13 -0.00168 0.00277 0.00851
O14 -0.00306 0.01433 0.02686
O15 -0.00046 -0.00295 0.00630
O16 -0.02057 -0.00563 0.00946
O17 0.00042 0.00132 0.00581
O18 0.00073 -0.00641 0.01564
O19 -0.00186 -0.00275 -0.00472
O20 -0.00245 0.00647 -0.00933
O21 -0.00070 -0.00065 0.00148
O22 0.01106 -0.00789 -0.00906
O23 0.00133 0.00088 -0.00433
O24 -0.01158 -0.00464 -0.00760
Al1 -0.00366 -0.00433 -0.01029
Al2 -0.00508 -0.01120 0.04406
Al3 -0.00147 0.00113 -0.00854
Al4 -0.00057 -0.00371 -0.00012
Al5 -0.06682 0.02650 0.10687
Al6 0.00411 0.00170 -0.01521
Al7 0.00374 0.00584 0.00894
Al8 0.00102 -0.00115 -0.00138
Sc1 -0.00530 0.00612 0.01253
Sc2 -0.00157 0.00158 -0.01026
Sc3 -0.00243 0.01589 -0.02954
Sc4 0.00156 0.00389 -0.01688
Sc5 0.00185 0.00691 0.01367
Ce1 0.00570 -0.00399 -0.00514
Ce2 -0.00949 -0.00830 0.00845
Ce3 -0.00065 -0.00181 -0.00170

O1 moved by 0.00276 0.00315 -0.01440; energy -48499.679064
O1 -0.11161 0.03947 0.17053
O2 0.00925 -0.02252 -0.01226
O3 0.00020 0.01106 0.00158
O4 -0.00129 -0.00175 -0.00069
O5 -0.00372 -0.00420 0.00523
O6 0.00035 0.01014 0.00745
O7 -0.00007 0.00132 -0.00568
O8 -0.00194 -0.00189 -0.00976
O9 -0.00661 0.00699 -0.00407
O10 -0.00156 0.00007 -0.00412
O11 0.00201 -0.00034 -0.00379
O12 -0.00037 -0.00048 -0.00247
O13 0.00182 -0.00266 -0.00700
O14 0.00347 -0.01508 -0.02665
O15 0.00124 0.00298 -0.00640
O16 0.01990 0.00571 -0.01056
O17 -0.00108 -0.00259 -0.00619
O18 -0.00004 0.00650 -0.01256
O19 0.00122 0.00281 0.00326
O20 0.00270 -0.00649 0.00753
O21 0.00034 0.00113 -0.00182
O22 -0.01130 0.00842 0.00847
O23 -0.00053 -0.00088 0.00288
O24 0.01223 0.00538 0.00519
Al1 0.00326 0.00327 0.00719
Al2 0.00558 0.00957 -0.04133
Al3 0.00114 -0.00133 0.00571
Al4 0.00143 0.00180 0.00073
Al5 0.07180 -0.03046 -0.10981
Al6 -0.00448 -0.00162 0.01273
Al7 -0.00275 -0.00383 -0.00538
Al8 0.00011 0.00068 0.00119
Sc1 0.00400 -0.00574 -0.00987
Sc2 0.00364 -0.00211 0.00781
Sc3 0.00066 -0.01580 0.02822
Sc4 -0.00194 -0.00319 0.01525
Sc5 -0.00184 -0.00656 -0.01111
Ce1 -0.00374 0.00225 0.00302
Ce2 0.00930 0.00766 -0.00463
Ce3 -0.00075 0.00232 0.00219

O2 moved by 0.01500 0.00001 0.00000; energy -48499.678837
O1 -0.00087 -0.01010 -0.01326
O2 -0.20440 -0.01467 -0.03983
O3 -0.00375 -0.00202 -0.00063
O4 0.02999 0.01241 0.01341
O5 0.01311 0.00434 0.00492
O6 0.01094 0.00980 -0.02035
O7 0.00323 0.00124 0.00074
O8 0.00832 -0.01677 0.02821
O9 0.00334 0.00059 0.00022
O10 0.00094 -0.00597 -0.00310
O11 0.00370 0.01054 -0.00635
O12 0.00120 0.00194 -0.00599
O13 -0.00720 -0.00142 -0.00456
O14 -0.00032 -0.00084 -0.00218
O15 -0.00314 -0.00001 -0.00097
O16 0.00172 0.00012 0.00113
O17 0.00050 -0.00083 0.00047
O18 -0.00098 -0.00234 0.00212
O19 0.00716 -0.00477 0.00453
O20 0.00148 0.00019 -0.00170
O21 0.00236 0.00080 0.00069
O22 0.00078 0.00334 0.01443
O23 -0.00069 -0.00059 -0.00058
O24 -0.00052 0.00141 0.00043
Al1 0.09146 0.01369 0.08074
Al2 0.04099 -0.00702 -0.03959
Al3 -0.00020 -0.00184 0.00336
Al4 -0.00595 -0.00612 -0.00162
Al5 -0.00406 0.00139 0.00401
Al6 0.00294 0.00142 0.00085
Al7 0.00382 0.00497 0.00002
Al8 -0.00252 0.00061 0.00053
Sc1 -0.00695 -0.00870 0.00224
Sc2 -0.00436 -0.00299 -0.00398
Sc3 0.00759 0.01524 -0.00140
Sc4 -0.00008 0.00366 -0.00768
Sc5 -0.01250 0.00169 -0.00392
Ce1 0.01888 0.00183 -0.01219
Ce2 0.00160 -0.00269 0.00130
Ce3 0.00248 -0.00153 0.00554

O2 moved by -0.01500 -0.00001 0.00000; energy -48499.678841
O1 0.00062 0.00938 0.01141
O2 0.20482 0.01183 0.03252
O3 0.00361 0.00168 -0.00004
O4 -0.02956 -0.01222 -0.01222
O5 -0.01311 -0.00268 -0.00666
O6 -0.01059 -0.01020 0.01850
O7 -0.00336 -0.00032 0.00017
O8 -0.00855 0.01721 -0.02639
O9 -0.00265 -0.00086 -0.00014
O10 -0.00203 0.00731 0.00429
O11 -0.00450 -0.00994 0.00820
O12 -0.00101 -0.00294 0.00814
O13 0.00744 0.00154 0.00591
O14 0.00081 0.00038 0.00267
O15 0.00394 -0.00007 0.00085
O16 -0.00273 -0.00009 -0.00230
O17 -0.00117 -0.00047 -0.00091
O18 0.00162 0.00261 0.00071
O19 -0.00784 0.00505 -0.00609
O20 -0.00118 -0.00041 -0.00018
O21 -0.00277 -0.00036 -0.00108
O22 -0.00116 -0.00267 -0.01510
O23 0.00150 0.00063 -0.00089
O24 0.00131 -0.00063 -0.00272
Al1 -0.08937 -0.01318 -0.07754
Al2 -0.04166 0.00646 0.04201
Al3 -0.00016 0.00173 -0.00615
Al4 0.00679 0.00439 0.00212
Al5 0.00292 -0.00086 -0.00168
Al6 -0.00345 -0.00138 -0.00338
Al7 -0.00298 -0.00296 0.00342
Al8 0.00369 -0.00110 -0.00072
Sc1 0.00584 0.00894 0.00031
Sc2 0.00655 0.00232 0.00153
Sc3 -0.00897 -0.01517 -0.00088
Sc4 -0.00026 -0.00294 0.00621
Sc5 0.01249 -0.00138 0.00669
Ce1 -0.01943 -0.00314 0.01136
Ce2 -0.00155 0.00226 0.00299
Ce3 -0.00387 0.00220 -0.00489

O2 moved by -0.00055 0.01499 0.00000; energy -48499.679793
O1 -0.01079 0.01472 0.02365
O2 -0.00558 -0.07722 -0.07036
O3 0.00223 0.01922 -0.00022
O4 0.01245 0.00644 0.00755
O5 -0.00041 -0.00465 -0.00167
O6 0.00885 -0.00343 -0.01149
O7 0.00001 0.00302 -0.00013
O8 -0.01560 0.00748 -0.02530
O9 -0.00041 0.00500 0.00071
O10 -0.00128 0.00499 0.00249
O11 0.01093 0.00598 -0.00871
O12 -0.00036 -0.00380 0.00280
O13 -0.00043 0.00104 0.01991
O14 -0.00044 0.00295 0.00466
O15 0.00142 -0.00173 -0.00181
O16 -0.00208 -0.00055 -0.00097
O17 0.00026 0.00074 0.00183
O18 0.00042 0.00536 0.00031
O19 -0.00396 0.00208 -0.00454
O20 -0.00025 0.00454 -0.00201
O21 0.00048 -0.00145 -0.00198
O22 0.00203 -0.00676 0.00100
O23 -0.00003 0.00127 -0.00138
O24 0.00105 0.00515 0.00019
Al1 0.01439 0.03786 0.02378
Al2 -0.00864 0.03374 0.02761
Al3 -0.00080 0.00233 0.00353
Al4 -0.00397 -0.00348 -0.00223
Al5 0.00479 -0.00438 -0.00410
Al6 0.00006 -0.00731 -0.00482
Al7 0.00387 -0.00796 0.00606
Al8 0.00119 0.00073 -0.00050
Sc1 -0.00657 -0.01040 0.00633
Sc2 0.00151 -0.00889 -0.00503
Sc3 0.00648 -0.03995 0.00379
Sc4 -0.00097 -0.00173 0.00543
Sc5 -0.00216 0.00660 0.00332
Ce1 -0.00421 0.01391 0.00462
Ce2 -0.00282 -0.00282 -0.00203
Ce3 -0.00062 0.00134 -0.00026

O2 moved by 0.00055 -0.01499 0.00000; energy -48499.679803
O1 0.01090 -0.01565 -0.02603
O2 0.00575 0.07658 0.07023
O3 -0.00232 -0.01933 -0.00053
O4 -0.01174 -0.00661 -0.00649
O5 0.00053 0.00641 0.00011
O6 -0.00839 0.00288 0.00982
O7 -0.00011 -0.00208 0.00100
O8 0.01567 -0.00680 0.02723
O9 0.00121 -0.00531 -0.00061
O10 0.00012 -0.00390 -0.00142
O11 -0.01197 -0.00539 0.01064
O12 0.00055 0.00300 -0.00094
O13 0.00061 -0.00102 -0.01835
O14 0.00094 -0.00345 -0.00421
O15 -0.00066 0.00168 0.00171
O16 0.00115 0.00063 -0.00020
O17 -0.00093 -0.00206 -0.00229
O18 0.00023 -0.00516 0.00261
O19 0.00336 -0.00202 0.00305
O20 0.00058 -0.00479 0.00012
O21 -0.00086 0.00190 0.00159
O22 -0.00251 0.00752 -0.00158
O23 0.00083 -0.00128 -0.00012
O24 -0.00036 -0.00439 -0.00255
Al1 -0.01525 -0.03955 -0.02743
Al2 0.00854 -0.03373 -0.02401
Al3 0.00048 -0.00254 -0.00635
Al4 0.00485 0.00156 0.00273
Al5 -0.00601 0.00493 0.00649
Al6 -0.00047 0.00737 0.00233
Al7 -0.00285 0.00999 -0.00253
Al8 -0.00009 -0.00118 0.00037
Sc1 0.00523 0.01077 -0.00381
Sc2 0.00059 0.00836 0.00265
Sc3 -0.00817 0.04053 -0.00639
Sc4 0.00063 0.00243 -0.00695
Sc5 0.00216 -0.00629 -0.00075
Ce1 0.00574 -0.01569 -0.00649
Ce2 0.00284 0.00235 0.00647
Ce3 -0.00076 -0.00070 0.00094

O2 moved by -0.00276 -0.00315 0.01440; energy -48499.677039
O1 -0.00800 0.01782 0.01108
O2 0.00024 -0.04962 -0.47126
O3 -0.00031 -0.00733 -0.00597
O4 -0.00373 0.00610 -0.00770
O5 -0.00275 0.00058 -0.01203
O6 -0.02252 -0.01623 0.02270
O7 0.00036 -0.00095 0.00643
O8 0.02182 -0.02089 0.02170
O9 -0.00027 -0.00247 -0.00481
O10 -0.00278 0.00457 0.00161
O11 -0.01068 -0.01096 0.00356
O12 -0.00089 -0.00072 0.00766
O13 -0.00188 0.01754 0.03283
O14 -0.00141 0.00273 0.00830
O15 -0.00104 -0.00007 0.00580
O16 0.00006 0.00080 0.00431
O17 0.00150 0.00068 0.00472
O18 0.00067 0.00107 0.00160
O19 0.00089 -0.00087 -0.00723
O20 -0.00063 0.00046 0.00075
O21 -0.00033 -0.00067 0.00695
O22 0.01579 0.00735 0.02646
O23 0.00091 -0.00060 0.00202
O24 0.00194 0.00101 -0.00446
Al1 0.06615 0.01920 0.12979
Al2 -0.05209 0.01788 0.21364
Al3 0.00053 0.00168 -0.01001
Al4 0.00210 -0.00055 0.01010
Al5 0.00334 -0.00285 -0.00583
Al6 0.00244 -0.00932 -0.00554
Al7 -0.00199 0.00518 0.00270
Al8 0.00079 0.00016 -0.00660
Sc1 0.00431 0.01038 0.01349
Sc2 0.00177 -0.00203 -0.00343
Sc3 -0.00277 0.01225 0.01805
Sc4 0.00040 0.00392 -0.01563
Sc5 -0.00273 -0.00081 0.00340
Ce1 -0.00478 -0.00076 0.02697
Ce2 -0.00296 -0.00967 -0.00743
Ce3 -0.00143 0.00599 -0.01866

O2 moved by 0.00276 0.00315 -0.01440; energy -48499.676941
O1 0.00794 -0.01869 -0.01297
O2 -0.01157 0.05080 0.48791
O3 0.00018 0.00703 0.00535
O4 0.00385 -0.00637 0.00865
O5 0.00283 0.00094 0.01053
O6 0.02343 0.01608 -0.02480
O7 -0.00042 0.00189 -0.00569
O8 -0.02157 0.02129 -0.02004
O9 0.00098 0.00218 0.00492
O10 0.00164 -0.00355 -0.00066
O11 0.00971 0.01143 -0.00189
O12 0.00108 -0.00005 -0.00579
O13 0.00212 -0.01702 -0.03081
O14 0.00195 -0.00321 -0.00778
O15 0.00181 0.00007 -0.00589
O16 -0.00094 -0.00072 -0.00555
O17 -0.00214 -0.00196 -0.00517
O18 -0.00002 -0.00083 0.00121
O19 -0.00152 0.00086 0.00589
O20 0.00098 -0.00058 -0.00256
O21 -0.00002 0.00114 -0.00741
O22 -0.01650 -0.00675 -0.02753
O23 -0.00011 0.00058 -0.00349
O24 -0.00121 -0.00023 0.00208
Al1 -0.06100 -0.01805 -0.12778
Al2 0.05768 -0.02238 -0.23218
Al3 -0.00093 -0.00187 0.00716
Al4 -0.00131 -0.00129 -0.00958
Al5 -0.00450 0.00342 0.00817
Al6 -0.00282 0.00933 0.00322
Al7 0.00297 -0.00323 0.00080
Al8 0.00030 -0.00066 0.00648
Sc1 -0.00555 -0.01011 -0.01118
Sc2 0.00033 0.00153 0.00111
Sc3 0.00129 -0.01216 -0.02039
Sc4 -0.00071 -0.00318 0.01420
Sc5 0.00280 0.00108 -0.00088
Ce1 0.00618 -0.00037 -0.02894
Ce2 0.00273 0.00924 0.01200
Ce3 0.00008 -0.00567 0.01931

O3 moved by 0.01500 0.00001 0.00000; energy -48499.677773
O1 -0.00417 0.00100 -0.00168
O2 -0.00401 0.00183 -0.00015
O3 -0.34591 0.01268 -0.10445
O4 0.00802 -0.00901 0.01099
O5 0.00347 -0.00048 -0.00245
O6 0.00037 -0.01115 -0.00840
O7 0.00143 -0.00001 0.00238
O8 0.00031 0.00027 0.00156
O9 0.03071 0.02069 0.01292
O10 0.00831 0.00165 -0.00689
O11 0.00186 -0.00068 -0.00164
O12 0.00005 0.00028 0.00172
O13 -0.00180 0.00106 -0.00009
O14 -0.00292 0.00050 -0.00159
O15 -0.00029 -0.00048 -0.00068
O16 0.00164 0.00073 0.00009
O17 0.00241 -0.00088 0.00239
O18 -0.00343 -0.00010 0.00491
O19 0.04385 0.00587 0.00412
O20 0.00786 0.00907 -0.02050
O21 0.00173 0.00046 -0.00009
O22 -0.00110 -0.00041 -0.00046
O23 0.00203 0.00264 0.01431
O24 0.03561 -0.02895 0.01517
Al1 0.00518 0.00236 -0.00236
Al2 0.00618 0.00157 -0.00061
Al3 -0.00021 -0.00023 -0.00069
Al4 -0.01636 -0.00036 0.01245
Al5 0.00073 -0.00679 0.00414
Al6 0.00365 0.00009 0.00418
Al7 0.14386 0.00029 0.07868
Al8 -0.00369 -0.00156 -0.00378
Sc1 0.06176 -0.00712 -0.00418
Sc2 -0.00670 0.00074 -0.01092
Sc3 0.02648 0.00538 0.00231
Sc4 -0.00064 0.00052 -0.00234
Sc5 -0.00559 -0.00044 -0.00075
Ce1 -0.00620 -0.00718 0.00286
Ce2 0.00007 0.00472 -0.00648
Ce3 0.00546 0.00140 0.00600

O3 moved by -0.01500 -0.00001 0.00000; energy -48499.677752
O1 0.00404 -0.00195 -0.00018
O2 0.00331 -0.00246 0.00084
O3 0.35025 -0.00992 0.11554
O4 -0.00761 0.00870 -0.00963
O5 -0.00339 0.00201 0.00091
O6 -0.00004 0.01057 0.00651
O7 -0.00150 0.00099 -0.00160
O8 -0.00057 0.00004 -0.00011
O9 -0.02947 -0.02032 -0.01238
O10 -0.00938 -0.00062 0.00795
O11 -0.00263 0.00132 0.00336
O12 0.00015 -0.00108 0.00021
O13 0.00199 -0.00093 0.00159
O14 0.00347 -0.00097 0.00206
O15 0.00108 0.00047 0.00058
O16 -0.00254 -0.00062 -0.00137
O17 -0.00305 -0.00041 -0.00278
O18 0.00394 0.00031 -0.00235
O19 -0.04428 -0.00617 -0.00565
O20 -0.00756 -0.00897 0.01823
O21 -0.00207 -0.00001 -0.00041
O22 0.00064 0.00109 -0.00023
O23 -0.00103 -0.00262 -0.01562
O24 -0.03511 0.03019 -0.01798
Al1 -0.00543 -0.00329 -0.00079
Al2 -0.00593 -0.00206 0.00295
Al3 -0.00022 0.00003 -0.00218
Al4 0.01711 -0.00152 -0.01195
Al5 -0.00177 0.00725 -0.00180
Al6 -0.00418 -0.00009 -0.00643
Al7 -0.15530 0.00046 -0.08500
Al8 0.00474 0.00107 0.00361
Sc1 -0.05567 0.00500 0.00505
Sc2 0.00887 -0.00134 0.00837
Sc3 -0.02774 -0.00491 -0.00442
Sc4 0.00034 0.00024 0.00101
Sc5 0.00561 0.00082 0.00347
Ce1 0.00807 0.00593 -0.00514
Ce2 -0.00039 -0.00519 0.01105
Ce3 -0.00672 -0.00103 -0.00529

O3 moved by -0.00055 0.01499 0.00000; energy -48499.679401
O1 0.00176 0.01310 -0.00961
O2 -0.00211 0.01874 -0.00327
O3 0.02279 -0.12953 -0.02672
O4 -0.00773 0.00444 -0.00932
O5 0.00012 0.00844 -0.00216
O6 -0.00730 0.01185 0.00856
O7 0.00085 -0.00040 0.00138
O8 0.00644 0.01845 0.01504
O9 0.01849 -0.00697 0.00233
O10 0.00102 -0.00374 -0.00206
O11 -0.00327 0.00506 0.00356
O12 0.00070 0.00189 0.00201
O13 -0.00053 0.00117 -0.00233
O14 0.00035 -0.00277 0.00037
O15 -0.00089 0.00198 0.00271
O16 0.00023 0.00185 0.00083
O17 0.00029 -0.00310 0.00076
O18 0.00214 -0.00687 0.01307
O19 0.00700 0.00450 0.00305
O20 0.00044 -0.00997 0.00287
O21 -0.00033 0.00187 0.00393
O22 -0.00108 0.00608 0.00214
O23 0.00435 -0.00585 0.00718
O24 -0.02812 0.01122 -0.01533
Al1 0.00424 -0.01538 0.00886
Al2 0.00090 -0.01820 -0.00367
Al3 -0.00002 -0.00158 -0.00502
Al4 0.00287 -0.00810 -0.00204
Al5 -0.00434 0.00435 0.00541
Al6 0.00250 0.00623 0.00112
Al7 -0.00451 0.04088 0.00214
Al8 -0.00109 -0.00147 -0.00343
Sc1 -0.00779 0.02842 0.00623
Sc2 -0.00168 0.00941 -0.00077
Sc3 -0.00664 0.03584 -0.00246
Sc4 -0.00002 -0.00025 -0.00995
Sc5 0.00253 -0.00996 -0.00317
Ce1 -0.00406 -0.01097 0.00698
Ce2 0.00075 -0.00101 0.00860
Ce3 0.00078 0.00035 -0.00782

O3 moved by 0.00055 -0.01499 0.00000; energy -48499.679429
O1 -0.00178 -0.01372 0.00738
O2 0.00131 -0.01951 0.00396
O3 -0.02531 0.12431 0.02271
O4 0.00821 -0.00446 0.01040
O5 -0.00002 -0.00688 0.00057
O6 0.00794 -0.01221 -0.01040
O7 -0.00087 0.00133 -0.00059
O8 -0.00636 -0.01752 -0.01296
O9 -0.01752 0.00647 -0.00225
O10 -0.00204 0.00477 0.00295
O11 0.00231 -0.00441 -0.00184
O12 -0.00048 -0.00263 -0.00004
O13 0.00067 -0.00102 0.00391
O14 0.00021 0.00223 0.00015
O15 0.00163 -0.00194 -0.00274
O16 -0.00107 -0.00177 -0.00205
O17 -0.00091 0.00178 -0.00111
O18 -0.00152 0.00686 -0.01014
O19 -0.00771 -0.00437 -0.00444
O20 -0.00022 0.00976 -0.00456
O21 0.00000 -0.00134 -0.00430
O22 0.00054 -0.00534 -0.00283
O23 -0.00342 0.00588 -0.00836
O24 0.02853 -0.01058 0.01270
Al1 -0.00459 0.01419 -0.01201
Al2 -0.00066 0.01760 0.00616
Al3 -0.00038 0.00137 0.00209
Al4 -0.00211 0.00633 0.00265
Al5 0.00310 -0.00360 -0.00303
Al6 -0.00284 -0.00615 -0.00342
Al7 0.00645 -0.03888 0.00210
Al8 0.00211 0.00091 0.00315
Sc1 0.00717 -0.02797 -0.00372
Sc2 0.00371 -0.00989 -0.00164
Sc3 0.00574 -0.03075 0.00238
Sc4 -0.00029 0.00105 0.00829
Sc5 -0.00250 0.01011 0.00574
Ce1 0.00609 0.00948 -0.00909
Ce2 -0.00098 0.00064 -0.00406
Ce3 -0.00208 -0.00013 0.00831

O3 moved by -0.00276 -0.00315 0.01440; energy -48499.679500
O1 0.00016 -0.00831 -0.00214
O2 0.00042 -0.00461 -0.00451
O3 -0.04312 -0.00295 -0.12988
O4 0.00695 -0.00248 -0.00120
O5 -0.00050 0.00024 -0.00487
O6 -0.00357 0.00639 0.00071
O7 0.00106 0.00126 0.00356
O8 0.00192 0.00325 0.00617
O9 0.00633 -0.00046 -0.00877
O10 -0.00921 -0.00142 0.00738
O11 -0.00289 0.00192 0.00049
O12 -0.00007 0.00090 0.00538
O13 -0.00032 -0.00338 0.00647
O14 -0.00015 -0.00185 0.00667
O15 -0.00078 0.00240 0.00321
O16 -0.00063 -0.00150 0.00242
O17 0.00088 -0.00351 0.00705
O18 0.00704 0.00801 0.02336
O19 -0.00929 0.00256 -0.00723
O20 -0.01080 -0.00276 0.00934
O21 0.00063 0.00361 0.00390
O22 0.00042 0.00133 -0.00059
O23 0.01177 0.00273 0.02027
O24 0.01118 -0.00578 -0.01034
Al1 -0.00179 0.00280 -0.00239
Al2 -0.00292 -0.00133 0.00741
Al3 0.00022 -0.00194 -0.00432
Al4 0.00038 -0.00063 0.00721
Al5 0.00016 0.00717 -0.00475
Al6 0.00358 0.00358 -0.01675
Al7 0.05488 0.00063 0.07267
Al8 -0.00283 -0.00231 -0.00894
Sc1 -0.01769 0.00002 0.02795
Sc2 -0.00125 0.00011 -0.00560
Sc3 -0.00703 -0.00332 0.01600
Sc4 -0.00083 -0.00450 -0.01073
Sc5 0.00146 -0.00223 0.00220
Ce1 0.00569 0.00598 0.00161
Ce2 -0.00183 0.00509 -0.00441
Ce3 0.00243 -0.00472 -0.01401

O3 moved by 0.00276 0.00315 -0.01440; energy -48499.679513
O1 -0.00022 0.00762 0.00017
O2 -0.00114 0.00395 0.00515
O3 0.04445 0.00329 0.12875
O4 -0.00648 0.00233 0.00225
O5 0.00058 0.00128 0.00331
O6 0.00410 -0.00677 -0.00239
O7 -0.00110 -0.00029 -0.00278
O8 -0.00207 -0.00280 -0.00459
O9 -0.00573 0.00011 0.00878
O10 0.00794 0.00243 -0.00633
O11 0.00202 -0.00128 0.00120
O12 0.00028 -0.00170 -0.00349
O13 0.00051 0.00342 -0.00488
O14 0.00071 0.00136 -0.00615
O15 0.00154 -0.00238 -0.00328
O16 -0.00023 0.00162 -0.00363
O17 -0.00153 0.00223 -0.00749
O18 -0.00624 -0.00756 -0.02013
O19 0.00867 -0.00250 0.00586
O20 0.01142 0.00266 -0.01128
O21 -0.00099 -0.00315 -0.00431
O22 -0.00094 -0.00061 -0.00007
O23 -0.01123 -0.00283 -0.02206
O24 -0.01034 0.00642 0.00812
Al1 0.00139 -0.00374 -0.00073
Al2 0.00315 0.00073 -0.00502
Al3 -0.00062 0.00174 0.00147
Al4 0.00043 -0.00112 -0.00664
Al5 -0.00135 -0.00665 0.00710
Al6 -0.00394 -0.00351 0.01422
Al7 -0.05577 0.00093 -0.06905
Al8 0.00392 0.00184 0.00882
Sc1 0.01674 0.00007 -0.02523
Sc2 0.00333 -0.00069 0.00326
Sc3 0.00553 0.00373 -0.01839
Sc4 0.00051 0.00518 0.00924
Sc5 -0.00141 0.00244 0.00032
Ce1 -0.00366 -0.00731 -0.00368
Ce2 0.00162 -0.00563 0.00892
Ce3 -0.00383 0.00513 0.01468

O4 moved by 0.01500 0.00001 0.00000; energy -48499.678522
O1 -0.00083 -0.00019 0.00047
O2 0.02952 0.01259 0.00479
O3 0.00774 -0.00779 0.00643
O4 -0.24644 -0.11398 0.02891
O5 -0.00151 -0.00514 -0.00701
O6 -0.00231 0.00064 0.00206
O7 0.00054 0.00450 0.00328
O8 -0.00225 0.00765 -0.00162
O9 -0.00520 0.00183 -0.00141
O10 0.01835 0.01084 0.01086
O11 0.00202 -0.00204 0.00027
O12 0.00194 -0.00177 0.00574
O13 0.03043 0.00498 -0.01612
O14 0.00230 -0.00171 0.00061
O15 0.00225 0.00047 0.00024
O16 -0.00148 -0.00048 -0.00175
O17 -0.00431 -0.00164 0.00367
O18 0.00171 -0.00414 -0.00158
O19 0.00963 0.00497 -0.01830
O20 -0.00023 -0.00215 0.00180
O21 -0.00186 0.00007 -0.00156
O22 0.00204 -0.00011 0.00086
O23 0.00273 0.00082 -0.00082
O24 0.00276 0.00011 -0.00138
Al1 0.11365 0.07792 -0.02781
Al2 0.00019 -0.00199 -0.00568
Al3 -0.00206 -0.00003 -0.00243
Al4 0.00019 0.00090 0.00074
Al5 0.00046 0.00126 0.00097
Al6 -0.01269 0.00855 -0.00107
Al7 -0.00812 -0.00322 0.00075
Al8 0.00255 0.00027 -0.00164
Sc1 0.01947 0.00237 -0.00223
Sc2 0.02374 0.00660 0.00324
Sc3 -0.00053 0.00070 -0.00132
Sc4 0.00184 -0.00034 0.00340
Sc5 0.00199 0.00213 0.00724
Ce1 0.01527 -0.00181 0.00386
Ce2 -0.00107 -0.00032 0.00014
Ce3 -0.00238 -0.00134 0.00340

O4 moved by -0.01500 -0.00001 0.00000; energy -48499.678496
O1 0.00081 -0.00066 -0.00248
O2 -0.03007 -0.01367 -0.00439
O3 -0.00784 0.00762 -0.00719
O4 0.25058 0.12358 -0.03079
O5 0.00155 0.00684 0.00533
O6 0.00284 -0.00104 -0.00368
O7 -0.00071 -0.00375 -0.00251
O8 0.00229 -0.00704 0.00329
O9 0.00589 -0.00228 0.00154
O10 -0.01928 -0.00925 -0.00945
O11 -0.00288 0.00262 0.00153
O12 -0.00182 0.00087 -0.00374
O13 -0.03052 -0.00494 0.01802
O14 -0.00180 0.00125 -0.00010
O15 -0.00146 -0.00057 -0.00037
O16 0.00049 0.00050 0.00057
O17 0.00359 0.00032 -0.00435
O18 -0.00097 0.00444 0.00443
O19 -0.01010 -0.00469 0.01644
O20 0.00054 0.00178 -0.00348
O21 0.00146 0.00039 0.00114
O22 -0.00261 0.00074 -0.00164
O23 -0.00193 -0.00076 -0.00069
O24 -0.00204 0.00066 -0.00092
Al1 -0.12055 -0.08714 0.02737
Al2 -0.00001 0.00141 0.00829
Al3 0.00182 -0.00008 -0.00038
Al4 0.00077 -0.00269 -0.00024
Al5 -0.00171 -0.00065 0.00139
Al6 0.01219 -0.00866 -0.00152
Al7 0.00903 0.00522 0.00269
Al8 -0.00137 -0.00082 0.00153
Sc1 -0.02059 -0.00213 0.00461
Sc2 -0.02164 -0.00716 -0.00553
Sc3 -0.00111 -0.00031 -0.00112
Sc4 -0.00223 0.00109 -0.00487
Sc5 -0.00193 -0.00179 -0.00463
Ce1 -0.01081 -0.00130 -0.00559
Ce2 0.00122 -0.00002 0.00428
Ce3 0.00096 0.00205 -0.00281

O4 moved by -0.00055 0.01499 0.00000; energy -48499.678527
O1 -0.00086 0.00355 0.00142
O2 0.01084 0.00620 0.01056
O3 -0.00920 0.00422 -0.00390
O4 -0.10642 -0.25014 0.01338
O5 -0.00481 0.01162 0.00875
O6 -0.00072 -0.00666 0.00187
O7 0.00370 0.01856 0.01081
O8 0.01057 0.03160 -0.00737
O9 0.00089 0.02547 -0.00674
O10 0.01882 -0.00664 0.00235
O11 0.00097 0.00612 -0.00019
O12 -0.00158 0.00201 -0.00523
O13 0.00546 -0.00948 -0.00635
O14 0.00031 -0.00083 0.00048
O15 0.00112 0.00219 -0.00070
O16 -0.00091 0.00273 0.00038
O17 -0.00036 -0.01090 0.00775
O18 -0.00624 0.00992 0.00474
O19 0.00473 -0.00807 -0.00265
O20 0.00064 0.00688 -0.01208
O21 -0.00025 -0.00063 -0.00094
O22 -0.00019 0.00125 0.00325
O23 0.00095 -0.00148 -0.00174
O24 -0.00007 0.00390 -0.00109
Al1 0.07351 0.10263 -0.02279
Al2 0.00069 -0.00164 -0.00998
Al3 -0.00354 -0.00789 0.00140
Al4 -0.00432 -0.01366 0.00216
Al5 0.00080 -0.00473 0.00057
Al6 -0.00200 0.00776 -0.00413
Al7 0.00220 0.00231 0.00362
Al8 -0.00075 0.00552 0.00475
Sc1 -0.00256 0.02498 -0.00044
Sc2 0.00549 0.04718 0.01190
Sc3 0.00320 -0.02039 -0.00658
Sc4 0.00314 -0.01011 0.00566
Sc5 0.00112 0.00419 -0.00539
Ce1 -0.00381 0.02087 -0.00005
Ce2 -0.00100 -0.00256 -0.00308
Ce3 0.00047 0.00412 0.00566

O4 moved by 0.00055 -0.01499 0.00000; energy -48499.678528
O1 0.00080 -0.00433 -0.00340
O2 -0.01169 -0.00677 -0.00986
O3 0.00905 -0.00460 0.00319
O4 0.11255 0.25043 -0.01609
O5 0.00501 -0.00984 -0.01035
O6 0.00120 0.00624 -0.00350
O7 -0.00373 -0.01738 -0.00979
O8 -0.01089 -0.03137 0.00918
O9 -0.00011 -0.02522 0.00661
O10 -0.01967 0.00769 -0.00123
O11 -0.00178 -0.00539 0.00198
O12 0.00181 -0.00283 0.00717
O13 -0.00503 0.00975 0.00765
O14 0.00021 0.00031 0.00000
O15 -0.00037 -0.00221 0.00061
O16 -0.00005 -0.00267 -0.00152
O17 -0.00033 0.00938 -0.00823
O18 0.00676 -0.00966 -0.00185
O19 -0.00549 0.00807 0.00136
O20 -0.00031 -0.00710 0.01024
O21 -0.00015 0.00111 0.00057
O22 -0.00034 -0.00055 -0.00394
O23 -0.00015 0.00148 0.00028
O24 0.00082 -0.00315 -0.00125
Al1 -0.08110 -0.10843 0.02193
Al2 -0.00045 0.00100 0.01237
Al3 0.00314 0.00763 -0.00419
Al4 0.00508 0.01177 -0.00161
Al5 -0.00200 0.00532 0.00181
Al6 0.00152 -0.00755 0.00169
Al7 -0.00122 -0.00022 -0.00015
Al8 0.00185 -0.00603 -0.00489
Sc1 0.00122 -0.02397 0.00151
Sc2 -0.00241 -0.04420 -0.01138
Sc3 -0.00461 0.02076 0.00427
Sc4 -0.00341 0.01081 -0.00727
Sc5 -0.00106 -0.00398 0.00792
Ce1 0.00620 -0.02294 -0.00231
Ce2 0.00099 0.00219 0.00745
Ce3 -0.00182 -0.00355 -0.00496

O4 moved by -0.00276 -0.00315 0.01440; energy -48499.678925
O1 0.00149 -0.00062 -0.00017
O2 0.00413 0.00301 -0.00678
O3 0.01018 -0.00866 -0.00265
O4 0.10130 0.09022 -0.16177
O5 -0.00289 0.00418 -0.00200
O6 0.00441 0.00553 0.01247
O7 0.00187 0.00638 0.00654
O8 -0.00588 -0.01680 -0.00244
O9 0.00027 -0.01287 -0.00752
O10 0.00264 0.00140 -0.00605
O11 -0.00105 0.00050 -0.00294
O12 0.00322 -0.00310 0.00313
O13 -0.02650 -0.00336 0.01145
O14 0.00153 -0.00015 0.00587
O15 0.00039 0.00046 0.00255
O16 -0.00151 0.00019 0.00424
O17 0.00445 0.00677 0.02507
O18 -0.00244 0.00412 -0.00073
O19 -0.02087 -0.00049 0.01332
O20 -0.00130 -0.01335 0.02328
O21 -0.00137 -0.00089 0.00593
O22 -0.00080 0.00353 0.00272
O23 0.00098 -0.00167 0.00667
O24 -0.00031 -0.00227 0.00049
Al1 -0.06735 -0.06697 0.05035
Al2 -0.00462 -0.00499 0.00162
Al3 -0.00296 0.00089 0.00072
Al4 0.00328 0.00048 0.00410
Al5 -0.00276 0.00599 -0.00423
Al6 0.00375 -0.00773 -0.00416
Al7 0.00265 0.00566 -0.00246
Al8 -0.00223 0.00574 -0.01206
Sc1 -0.00255 -0.00259 0.01683
Sc2 0.00038 0.00295 0.02752
Sc3 -0.00135 0.00884 0.01137
Sc4 0.00202 0.00097 -0.00847
Sc5 0.00389 -0.00656 -0.00855
Ce1 0.00053 -0.00132 0.02208
Ce2 -0.00184 -0.00356 -0.00859
Ce3 -0.00273 0.00010 -0.01676

O4 moved by 0.00276 0.00315 -0.01440; energy -48499.678893
O1 -0.00156 -0.00016 -0.00177
O2 -0.00456 -0.00360 0.00765
O3 -0.01048 0.00844 0.00211
O4 -0.09736 -0.09091 0.16719
O5 0.00304 -0.00252 0.00053
O6 -0.00403 -0.00616 -0.01441
O7 -0.00200 -0.00558 -0.00578
O8 0.00579 0.01735 0.00402
O9 0.00046 0.01275 0.00778
O10 -0.00398 -0.00047 0.00699
O11 0.00018 0.00020 0.00466
O12 -0.00298 0.00226 -0.00135
O13 0.02636 0.00342 -0.01009
O14 -0.00105 -0.00030 -0.00551
O15 0.00037 -0.00057 -0.00274
O16 0.00056 -0.00010 -0.00546
O17 -0.00503 -0.00791 -0.02525
O18 0.00311 -0.00394 0.00355
O19 0.02090 0.00056 -0.01508
O20 0.00169 0.01339 -0.02568
O21 0.00100 0.00129 -0.00639
O22 0.00025 -0.00288 -0.00343
O23 -0.00016 0.00169 -0.00821
O24 0.00104 0.00311 -0.00280
Al1 0.06366 0.06287 -0.05388
Al2 0.00495 0.00446 0.00067
Al3 0.00266 -0.00106 -0.00347
Al4 -0.00248 -0.00244 -0.00367
Al5 0.00160 -0.00556 0.00664
Al6 -0.00414 0.00773 0.00181
Al7 -0.00171 -0.00367 0.00591
Al8 0.00328 -0.00616 0.01194
Sc1 0.00084 0.00528 -0.01794
Sc2 0.00195 -0.00270 -0.02981
Sc3 -0.00016 -0.00860 -0.01391
Sc4 -0.00239 -0.00021 0.00708
Sc5 -0.00394 0.00700 0.01109
Ce1 0.00107 -0.00006 -0.02380
Ce2 0.00184 0.00312 0.01313
Ce3 0.00142 0.00061 0.01767

O5 moved by 0.01500 0.00001 0.00000; energy -48499.679598
O1 0.01403 0.00423 0.00654
O2 0.01275 -0.00029 -0.00002
O3 0.00335 0.00006 -0.00020
O4 -0.00129 -0.00500 -0.00392
O5 -0.10316 0.05255 -0.04186
O6 0.00677 -0.00990 0.00650
O7 -0.00278 -0.00047 0.00084
O8 0.00600 0.00204 -0.00667
O9 -0.00129 0.01221 -0.00530
O10 -0.00207 0.00662 0.00302
O11 0.00531 -0.00993 0.01955
O12 -0.00098 -0.00075 0.00428
O13 0.00281 -0.00011 0.00241
O14 0.00105 0.00028 0.00240
O15 0.00327 0.00037 0.00170
O16 -0.00429 0.00011 0.00426
O17 -0.00108 0.00003 -0.00061
O18 0.00185 0.00100 0.00092
O19 -0.00516 0.00288 -0.00376
O20 -0.00080 0.00089 0.00029
O21 -0.00072 0.00023 -0.00112
O22 0.00694 0.00305 -0.01031
O23 0.00151 -0.00015 -0.00146
O24 0.00572 -0.01494 -0.00615
Al1 -0.00912 0.00399 0.00218
Al2 -0.01826 0.00327 -0.00006
Al3 0.00174 -0.00009 -0.00700
Al4 0.05247 -0.06127 0.02527
Al5 -0.00043 -0.00451 -0.00677
Al6 -0.00279 -0.00031 -0.00323
Al7 -0.00290 0.00317 0.00232
Al8 0.00246 -0.00104 -0.00043
Sc1 0.00092 0.00181 0.00104
Sc2 0.00531 -0.00051 0.00228
Sc3 -0.01480 -0.00478 0.00238
Sc4 -0.00050 -0.00014 0.00072
Sc5 0.02095 0.00919 -0.00777
Ce1 0.02173 0.00447 0.01549
Ce2 -0.00162 0.00136 0.00590
Ce3 -0.00287 0.00036 -0.00365

O5 moved by -0.01500 -0.00001 0.00000; energy -48499.679589
O1 -0.01432 -0.00517 -0.00874
O2 -0.01335 -0.00029 0.00078
O3 -0.00349 -0.00034 -0.00048
O4 0.00174 0.00491 0.00498
O5 0.10462 -0.05020 0.03888
O6 -0.00629 0.00967 -0.00836
O7 0.00270 0.00141 -0.00003
O8 -0.00611 -0.00154 0.00852
O9 0.00210 -0.01249 0.00540
O10 0.00088 -0.00558 -0.00199
O11 -0.00625 0.01053 -0.01757
O12 0.00116 -0.00011 -0.00232
O13 -0.00265 0.00019 -0.00095
O14 -0.00052 -0.00077 -0.00194
O15 -0.00248 -0.00039 -0.00179
O16 0.00341 0.00001 -0.00535
O17 0.00042 -0.00133 0.00018
O18 -0.00120 -0.00077 0.00194
O19 0.00450 -0.00283 0.00231
O20 0.00115 -0.00106 -0.00215
O21 0.00037 0.00018 0.00083
O22 -0.00748 -0.00227 0.00947
O23 -0.00072 0.00013 -0.00002
O24 -0.00504 0.01553 0.00376
Al1 0.00874 -0.00507 -0.00548
Al2 0.01860 -0.00392 0.00268
Al3 -0.00211 -0.00009 0.00420
Al4 -0.05261 0.05887 -0.02456
Al5 -0.00086 0.00508 0.00920
Al6 0.00240 0.00032 0.00078
Al7 0.00389 -0.00118 0.00116
Al8 -0.00133 0.00057 0.00028
Sc1 -0.00219 -0.00156 0.00141
Sc2 -0.00322 -0.00009 -0.00467
Sc3 0.01333 0.00528 -0.00486
Sc4 0.00016 0.00089 -0.00229
Sc5 -0.02117 -0.00921 0.01077
Ce1 -0.01982 -0.00562 -0.01685
Ce2 0.00156 -0.00182 -0.00142
Ce3 0.00148 0.00009 0.00430

O5 moved by -0.00055 0.01499 0.00000; energy -48499.677781
O1 0.00644 -0.00412 0.00455
O2 0.00258 -0.00578 -0.00031
O3 -0.00149 0.00743 0.00057
O4 -0.00572 0.01070 0.00550
O5 0.05153 -0.34241 0.11125
O6 -0.00977 0.00721 -0.00526
O7 0.00036 0.00062 -0.00122
O8 0.00169 -0.00463 -0.00369
O9 0.01071 0.03077 -0.01135
O10 -0.00173 0.01193 0.00360
O11 -0.01336 0.00115 -0.01986
O12 0.00022 -0.00474 0.00349
O13 0.00397 0.00176 0.00447
O14 0.00002 0.00140 0.00221
O15 0.00014 -0.00200 -0.00355
O16 -0.00136 -0.00935 0.00479
O17 0.00044 0.00272 -0.00020
O18 0.00110 0.00270 -0.00185
O19 0.00653 0.03089 -0.00362
O20 0.00132 0.00598 0.00158
O21 -0.00261 0.00577 -0.01286
O22 0.00981 -0.00859 -0.00363
O23 0.00056 0.00460 0.00134
O24 -0.02012 0.03077 0.00898
Al1 0.00040 0.00556 -0.00337
Al2 -0.00004 0.00958 0.00038
Al3 -0.00231 0.00367 0.00819
Al4 -0.05113 0.17899 -0.05258
Al5 -0.00364 -0.00268 -0.00936
Al6 -0.00187 -0.00471 -0.00268
Al7 -0.00349 -0.01703 0.00085
Al8 -0.00158 -0.00421 -0.00042
Sc1 0.00475 -0.02053 -0.00421
Sc2 0.00390 -0.01086 0.00382
Sc3 -0.00649 -0.00073 0.00344
Sc4 0.00053 0.00469 0.00423
Sc5 0.00521 0.05363 -0.03578
Ce1 0.01116 0.02899 0.01040
Ce2 0.00242 0.00356 -0.00815
Ce3 0.00098 -0.00272 0.00031

O5 moved by 0.00055 -0.01499 0.00000; energy -48499.677674
O1 -0.00644 0.00341 -0.00649
O2 -0.00333 0.00501 0.00092
O3 0.00137 -0.00773 -0.00121
O4 0.00616 -0.01079 -0.00435
O5 -0.05928 0.35988 -0.11872
O6 0.01014 -0.00773 0.00350
O7 -0.00050 0.00030 0.00212
O8 -0.00170 0.00522 0.00531
O9 -0.01013 -0.03143 0.01168
O10 0.00061 -0.01070 -0.00242
O11 0.01252 -0.00024 0.02169
O12 -0.00008 0.00374 -0.00148
O13 -0.00386 -0.00153 -0.00298
O14 0.00045 -0.00184 -0.00175
O15 0.00064 0.00189 0.00340
O16 0.00034 0.00942 -0.00580
O17 -0.00110 -0.00405 -0.00030
O18 -0.00046 -0.00243 0.00472
O19 -0.00692 -0.02999 0.00204
O20 -0.00104 -0.00624 -0.00352
O21 0.00218 -0.00530 0.01244
O22 -0.01045 0.00914 0.00301
O23 0.00025 -0.00457 -0.00288
O24 0.02123 -0.03023 -0.01133
Al1 -0.00096 -0.00645 0.00036
Al2 0.00027 -0.01009 0.00205
Al3 0.00199 -0.00379 -0.01089
Al4 0.05862 -0.19830 0.06050
Al5 0.00246 0.00312 0.01180
Al6 0.00144 0.00468 0.00014
Al7 0.00434 0.01907 0.00258
Al8 0.00273 0.00374 0.00033
Sc1 -0.00588 0.02087 0.00669
Sc2 -0.00181 0.01031 -0.00628
Sc3 0.00502 0.00094 -0.00589
Sc4 -0.00088 -0.00395 -0.00573
Sc5 -0.00489 -0.05219 0.03553
Ce1 -0.00845 -0.03068 -0.01168
Ce2 -0.00225 -0.00400 0.01250
Ce3 -0.00234 0.00348 0.00040

O5 moved by -0.00276 -0.00315 0.01440; energy -48499.678584
O1 0.00074 0.00357 -0.00780
O2 0.00201 0.00006 -0.00981
O3 -0.00205 -0.00311 -0.00525
O4 -0.00413 0.00766 -0.00006
O5 -0.03190 0.17232 -0.21452
O6 0.01153 -0.01051 -0.00301
O7 -0.00264 0.00013 0.00912
O8 -0.00849 -0.00365 0.01441
O9 -0.00512 -0.02116 -0.00027
O10 -0.00156 0.00768 0.00547
O11 0.02281 -0.01580 0.02181
O12 -0.00195 0.00018 0.01117
O13 0.00329 0.00113 0.00770
O14 0.00107 0.00127 0.00510
O15 0.00252 0.00054 0.00830
O16 0.00438 0.01061 0.02462
O17 -0.00073 -0.00178 0.00681
O18 0.00123 -0.00002 0.00616
O19 -0.00511 -0.01577 -0.01605
O20 0.00127 0.00109 -0.00368
O21 0.00322 -0.00981 0.02413
O22 -0.02472 0.00257 0.00888
O23 -0.00032 -0.00170 0.00036
O24 -0.00090 0.00426 -0.01060
Al1 0.00533 -0.00500 -0.00396
Al2 0.00461 -0.00342 0.01558
Al3 0.00187 0.00032 -0.01907
Al4 0.02324 -0.08136 0.06484
Al5 -0.00883 -0.00821 0.00112
Al6 -0.00246 -0.00058 -0.00789
Al7 0.00454 0.00529 0.00489
Al8 0.00672 0.00406 -0.00735
Sc1 -0.00344 0.00931 0.01729
Sc2 0.00365 0.00065 -0.01150
Sc3 0.00341 0.00704 0.00705
Sc4 -0.00219 0.00095 -0.02328
Sc5 -0.01060 -0.04196 0.07145
Ce1 0.00796 -0.00925 0.02390
Ce2 0.00647 -0.01163 -0.00701
Ce3 -0.00471 0.00403 -0.00905

O5 moved by 0.00276 0.00315 -0.01440; energy -48499.678571
O1 -0.00065 -0.00439 0.00599
O2 -0.00283 -0.00084 0.01046
O3 0.00189 0.00289 0.00458
O4 0.00464 -0.00780 0.00107
O5 0.02924 -0.17324 0.22045
O6 -0.01124 0.01011 0.00145
O7 0.00255 0.00075 -0.00831
O8 0.00829 0.00417 -0.01277
O9 0.00592 0.02087 0.00024
O10 0.00043 -0.00655 -0.00436
O11 -0.02326 0.01631 -0.02007
O12 0.00217 -0.00104 -0.00931
O13 -0.00321 -0.00093 -0.00627
O14 -0.00060 -0.00175 -0.00464
O15 -0.00178 -0.00061 -0.00848
O16 -0.00551 -0.01091 -0.02615
O17 0.00008 0.00050 -0.00735
O18 -0.00057 0.00023 -0.00338
O19 0.00456 0.01611 0.01492
O20 -0.00093 -0.00126 0.00187
O21 -0.00370 0.01047 -0.02502
O22 0.02473 -0.00204 -0.00969
O23 0.00110 0.00180 -0.00178
O24 0.00137 -0.00305 0.00847
Al1 -0.00577 0.00398 0.00098
Al2 -0.00448 0.00301 -0.01337
Al3 -0.00223 -0.00048 0.01638
Al4 -0.02081 0.07553 -0.06413
Al5 0.00767 0.00878 0.00102
Al6 0.00205 0.00062 0.00547
Al7 -0.00358 -0.00347 -0.00150
Al8 -0.00570 -0.00465 0.00728
Sc1 0.00223 -0.00913 -0.01496
Sc2 -0.00156 -0.00120 0.00924
Sc3 -0.00495 -0.00671 -0.00932
Sc4 0.00188 -0.00014 0.02199
Sc5 0.01110 0.04800 -0.07628
Ce1 -0.00551 0.00806 -0.02577
Ce2 -0.00645 0.01145 0.01127
Ce3 0.00343 -0.00349 0.00976

O6 moved by 0.01500 0.00001 0.00000; energy -48499.678596
O1 -0.00317 0.00699 -0.00013
O2 0.01049 0.00862 -0.01951
O3 0.00020 -0.00772 -0.00594
O4 -0.00237 -0.00112 0.00413
O5 0.00660 -0.00896 0.01035
O6 -0.23690 -0.10997 0.02909
O7 0.00088 0.00066 0.00086
O8 -0.00275 0.00095 -0.00203
O9 0.00048 0.00335 0.00295
O10 0.00040 0.00076 0.00158
O11 0.00236 0.00061 0.00199
O12 0.00222 -0.00053 0.00158
O13 -0.00015 -0.00151 0.00233
O14 -0.00062 -0.00138 -0.00010
O15 -0.00182 0.00160 0.00336
O16 0.00089 -0.00688 -0.00530
O17 0.00084 0.00001 0.00072
O18 -0.00058 -0.00021 0.00044
O19 0.02171 0.01046 0.00927
O20 -0.00462 0.00691 -0.00548
O21 0.00766 0.00425 -0.01743
O22 0.05200 0.01169 0.00199
O23 0.00656 -0.00230 0.00069
O24 0.00312 0.00070 -0.00221
Al1 0.00724 0.00090 0.00399
Al2 0.10705 0.07174 -0.02827
Al3 -0.00178 -0.00022 -0.00271
Al4 -0.00241 0.00238 -0.00135
Al5 0.00533 0.00026 0.00040
Al6 -0.00101 0.00124 -0.00140
Al7 -0.01106 0.00043 0.00613
Al8 -0.00530 -0.00395 -0.00132
Sc1 0.02580 0.00529 0.00643
Sc2 0.00143 -0.00050 -0.00288
Sc3 0.00221 -0.00126 0.00168
Sc4 0.00307 0.00243 0.00468
Sc5 0.00348 0.00537 0.00542
Ce1 -0.00849 0.00061 -0.00661
Ce2 -0.00402 -0.00232 0.00041
Ce3 0.01506 0.00060 0.00220

O6 moved by -0.01500 -0.00001 0.00000; energy -48499.678580
O1 0.00324 -0.00767 -0.00183
O2 -0.01104 -0.00942 0.02033
O3 -0.00018 0.00749 0.00530
O4 0.00278 0.00100 -0.00320
O5 -0.00646 0.01049 -0.01162
O6 0.23905 0.11907 -0.03311
O7 -0.00099 0.00024 -0.00004
O8 0.00266 -0.00042 0.00370
O9 0.00024 -0.00381 -0.00297
O10 -0.00156 0.00038 -0.00046
O11 -0.00321 0.00010 -0.00018
O12 -0.00198 -0.00034 0.00038
O13 0.00029 0.00165 -0.00077
O14 0.00113 0.00085 0.00056
O15 0.00262 -0.00161 -0.00343
O16 -0.00199 0.00674 0.00402
O17 -0.00151 -0.00132 -0.00126
O18 0.00122 0.00044 0.00238
O19 -0.02191 -0.00998 -0.01034
O20 0.00484 -0.00728 0.00367
O21 -0.00805 -0.00371 0.01667
O22 -0.05245 -0.01139 -0.00289
O23 -0.00577 0.00240 -0.00225
O24 -0.00237 0.00006 -0.00007
Al1 -0.00769 -0.00195 -0.00706
Al2 -0.11293 -0.08015 0.03335
Al3 0.00139 0.00006 -0.00006
Al4 0.00331 -0.00410 0.00180
Al5 -0.00646 0.00039 0.00192
Al6 0.00057 -0.00120 -0.00109
Al7 0.01195 0.00143 -0.00270
Al8 0.00640 0.00342 0.00125
Sc1 -0.02712 -0.00490 -0.00381
Sc2 0.00071 -0.00007 0.00056
Sc3 -0.00379 0.00164 -0.00405
Sc4 -0.00333 -0.00167 -0.00610
Sc5 0.00036 -0.00644 -0.00330
Ce1 0.01036 -0.00249 0.00432
Ce2 0.00403 0.00208 0.00404
Ce3 -0.01631 -0.00003 -0.00163

O6 moved by -0.00055 0.01499 0.00000; energy -48499.678527
O1 0.00599 0.03145 -0.00363
O2 0.00930 -0.00339 -0.01452
O3 -0.01103 0.01177 0.00723
O4 0.00118 -0.00650 0.00522
O5 -0.00987 0.00838 -0.01222
O6 -0.10274 -0.24988 0.01694
O7 0.00006 0.00100 0.00324
O8 -0.00085 0.00161 0.00063
O9 0.00281 0.01726 0.00927
O10 -0.00074 -0.00019 0.00098
O11 -0.00013 0.00259 -0.00027
O12 -0.00146 -0.00235 -0.00110
O13 0.00076 0.00045 -0.00628
O14 -0.00172 0.00559 0.00207
O15 0.00080 -0.00454 0.00534
O16 -0.00525 0.00991 0.00553
O17 0.00049 0.00153 0.00059
O18 0.00006 0.00170 0.00328
O19 0.01036 -0.00742 0.00008
O20 0.00432 0.03153 -0.01161
O21 0.00391 -0.00757 -0.00012
O22 0.00406 0.00331 0.00391
O23 -0.00390 0.00199 -0.00231
O24 0.00159 0.00627 -0.00232
Al1 0.00257 0.00448 0.00576
Al2 0.06911 0.09956 -0.01943
Al3 -0.00161 0.00130 -0.00232
Al4 -0.00288 -0.01172 0.00351
Al5 0.00708 -0.02110 -0.00336
Al6 0.00024 -0.00169 -0.00218
Al7 0.00462 -0.00206 0.00317
Al8 0.00084 0.00151 0.00183
Sc1 0.00901 0.04228 0.01509
Sc2 0.00012 -0.00088 -0.00599
Sc3 0.00186 -0.01263 0.00218
Sc4 0.00133 0.00223 -0.00633
Sc5 0.00393 0.02278 0.00102
Ce1 -0.00088 0.00741 0.00413
Ce2 -0.00208 -0.01222 -0.00380
Ce3 -0.00122 0.02622 -0.00320

O6 moved by 0.00055 -0.01499 0.00000; energy -48499.678535
O1 -0.00628 -0.03271 0.00173
O2 -0.00989 0.00286 0.01500
O3 0.01071 -0.01201 -0.00781
O4 -0.00070 0.00625 -0.00420
O5 0.01014 -0.00654 0.01067
O6 0.10848 0.24959 -0.02292
O7 -0.00018 -0.00009 -0.00235
O8 0.00076 -0.00102 0.00108
O9 -0.00204 -0.01729 -0.00904
O10 -0.00042 0.00132 0.00013
O11 -0.00072 -0.00182 0.00208
O12 0.00168 0.00139 0.00307
O13 -0.00058 -0.00023 0.00768
O14 0.00216 -0.00613 -0.00174
O15 -0.00003 0.00440 -0.00553
O16 0.00436 -0.00986 -0.00677
O17 -0.00116 -0.00289 -0.00109
O18 0.00059 -0.00146 -0.00039
O19 -0.01095 0.00740 -0.00156
O20 -0.00386 -0.03125 0.00939
O21 -0.00444 0.00795 -0.00014
O22 -0.00456 -0.00249 -0.00462
O23 0.00470 -0.00199 0.00079
O24 -0.00086 -0.00548 0.00003
Al1 -0.00298 -0.00544 -0.00879
Al2 -0.07575 -0.10479 0.02417
Al3 0.00126 -0.00148 -0.00045
Al4 0.00369 0.00981 -0.00301
Al5 -0.00828 0.02162 0.00584
Al6 -0.00068 0.00170 -0.00033
Al7 -0.00364 0.00418 0.00031
Al8 0.00035 -0.00191 -0.00197
Sc1 -0.00909 -0.03866 -0.00973
Sc2 0.00198 0.00032 0.00354
Sc3 -0.00334 0.01288 -0.00469
Sc4 -0.00167 -0.00159 0.00479
Sc5 -0.00335 -0.02248 0.00154
Ce1 0.00273 -0.00932 -0.00623
Ce2 0.00221 0.01181 0.00821
Ce3 -0.00032 -0.02456 0.00335

O6 moved by -0.00276 -0.00315 0.01440; energy -48499.678945
O1 -0.00057 -0.00979 -0.00919
O2 -0.02330 -0.01248 0.02521
O3 -0.00497 0.00766 0.00124
O4 0.00332 0.00420 0.01346
O5 0.00805 -0.00277 -0.00229
O6 0.09959 0.09485 -0.15737
O7 0.00008 0.00307 0.00345
O8 0.00122 -0.00148 0.00975
O9 0.00145 0.00496 0.00515
O10 0.00100 0.00172 0.00360
O11 -0.00085 -0.00098 0.00650
O12 0.00194 -0.00044 0.00802
O13 -0.00280 -0.00154 0.01600
O14 0.00131 -0.00509 -0.00007
O15 0.00186 0.00730 0.01119
O16 -0.00287 0.00353 -0.00180
O17 -0.00098 -0.00373 0.00361
O18 -0.00047 0.00082 0.00634
O19 0.00301 0.00063 -0.00707
O20 -0.00272 -0.01131 -0.01412
O21 -0.01829 -0.00054 0.01416
O22 -0.00568 0.00166 -0.00725
O23 0.00441 -0.00294 -0.00619
O24 -0.00041 -0.00023 -0.00460
Al1 -0.00053 -0.00045 -0.01953
Al2 -0.06444 -0.06325 0.05607
Al3 -0.00402 -0.00200 -0.00847
Al4 -0.00103 0.00093 0.00037
Al5 -0.00414 0.00252 0.00770
Al6 -0.00068 0.00130 -0.00654
Al7 0.00351 -0.00036 0.00964
Al8 0.00362 0.00563 -0.00199
Sc1 -0.00100 0.00048 0.03088
Sc2 0.00037 -0.00342 -0.01040
Sc3 -0.00063 0.00168 -0.00693
Sc4 0.00469 -0.00585 -0.01203
Sc5 -0.00234 -0.00465 0.02682
Ce1 0.00275 -0.00342 -0.01060
Ce2 0.00103 0.00041 0.00646
Ce3 -0.00043 -0.00664 0.02084

O6 moved by 0.00276 0.00315 -0.01440; energy -48499.678960
O1 0.00055 0.00914 0.00714
O2 0.02214 0.01152 -0.02424
O3 0.00486 -0.00795 -0.00197
O4 -0.00277 -0.00424 -0.01228
O5 -0.00790 0.00454 0.00059
O6 -0.09566 -0.09445 0.15846
O7 -0.00020 -0.00218 -0.00257
O8 -0.00129 0.00198 -0.00811
O9 -0.00074 -0.00531 -0.00512
O10 -0.00216 -0.00058 -0.00253
O11 -0.00005 0.00169 -0.00477
O12 -0.00178 -0.00048 -0.00613
O13 0.00301 0.00174 -0.01467
O14 -0.00084 0.00477 0.00058
O15 -0.00111 -0.00756 -0.01146
O16 0.00188 -0.00343 0.00073
O17 0.00033 0.00248 -0.00407
O18 0.00113 -0.00057 -0.00354
O19 -0.00375 -0.00058 0.00555
O20 0.00308 0.01117 0.01244
O21 0.01834 0.00097 -0.01482
O22 0.00520 -0.00086 0.00657
O23 -0.00371 0.00301 0.00481
O24 0.00115 0.00101 0.00231
Al1 0.00007 -0.00050 0.01641
Al2 0.06138 0.05958 -0.05388
Al3 0.00372 0.00189 0.00573
Al4 0.00193 -0.00279 0.00018
Al5 0.00294 -0.00206 -0.00544
Al6 0.00025 -0.00135 0.00409
Al7 -0.00257 0.00243 -0.00626
Al8 -0.00249 -0.00617 0.00182
Sc1 -0.00001 0.00054 -0.02830
Sc2 0.00173 0.00278 0.00803
Sc3 -0.00093 -0.00129 0.00464
Sc4 -0.00508 0.00669 0.01053
Sc5 0.00264 0.00490 -0.02428
Ce1 -0.00080 0.00153 0.00861
Ce2 -0.00094 -0.00091 -0.00219
Ce3 -0.00154 0.00890 -0.02260

O7 moved by 0.01500 0.00001 0.00000; energy -48499.678371
O1 0.00211 -0.00046 -0.00053
O2 0.00288 -0.00015 0.00140
O3 0.00141 0.00077 0.00125
O4 0.00086 0.00381 0.00358
O5 -0.00268 0.00117 -0.00391
O6 0.00118 -0.00006 -0.00048
O7 -0.26737 -0.11756 0.03841
O8 0.00580 -0.00812 0.01095
O9 -0.00267 -0.00069 0.00355
O10 0.00093 -0.01207 -0.00847
O11 0.00864 0.00815 -0.01549
O12 -0.00249 0.00929 0.00210
O13 0.00311 0.00018 0.00017
O14 0.00568 -0.00169 0.00169
O15 0.05473 0.01093 0.00074
O16 0.00839 0.00421 -0.01907
O17 -0.00517 0.00637 -0.00437
O18 0.02081 0.00892 0.01199
O19 -0.00143 -0.00048 -0.00197
O20 0.00118 0.00068 -0.00004
O21 0.00082 -0.00704 -0.00505
O22 -0.00221 0.00216 0.00343
O23 -0.00024 -0.00092 -0.00071
O24 -0.00049 -0.00143 0.00076
Al1 -0.00316 0.00257 -0.00253
Al2 -0.00200 -0.00020 0.00015
Al3 0.12944 0.08724 -0.03659
Al4 0.00801 0.00024 0.00549
Al5 -0.00615 -0.00375 0.00028
Al6 -0.01248 -0.00134 0.00205
Al7 -0.00080 0.00238 0.00163
Al8 0.00711 -0.00055 -0.00121
Sc1 0.00015 -0.00020 -0.00053
Sc2 0.02896 0.00549 0.00466
Sc3 -0.00790 0.00118 -0.00838
Sc4 0.00793 0.00212 0.00501
Sc5 0.00355 0.00247 0.00699
Ce1 0.00316 -0.00221 0.00210
Ce2 0.01548 0.00004 0.00278
Ce3 -0.00503 -0.00146 -0.00180

O7 moved by -0.01500 -0.00001 0.00000; energy -48499.678388
O1 -0.00217 -0.00033 -0.00132
O2 -0.00364 -0.00052 -0.00075
O3 -0.00151 -0.00107 -0.00195
O4 -0.00036 -0.00372 -0.00237
O5 0.00282 0.00059 0.00238
O6 -0.00070 -0.00039 -0.00118
O7 0.26429 0.10767 -0.03466
O8 -0.00586 0.00883 -0.00956
O9 0.00349 0.00040 -0.00334
O10 -0.00223 0.01313 0.00949
O11 -0.00963 -0.00734 0.01717
O12 0.00256 -0.01040 -0.00017
O13 -0.00298 0.00003 0.00129
O14 -0.00543 0.00121 -0.00119
O15 -0.05414 -0.01072 -0.00071
O16 -0.00947 -0.00429 0.01846
O17 0.00459 -0.00751 0.00380
O18 -0.02055 -0.00900 -0.00951
O19 0.00080 0.00059 0.00059
O20 -0.00084 -0.00094 -0.00184
O21 -0.00111 0.00769 0.00475
O22 0.00169 -0.00155 -0.00426
O23 0.00105 0.00101 -0.00073
O24 0.00129 0.00218 -0.00295
Al1 0.00269 -0.00368 -0.00054
Al2 0.00231 -0.00033 0.00235
Al3 -0.12172 -0.07867 0.03078
Al4 -0.00709 -0.00204 -0.00504
Al5 0.00497 0.00434 0.00209
Al6 0.01212 0.00155 -0.00453
Al7 0.00172 -0.00035 0.00182
Al8 -0.00603 0.00000 0.00117
Sc1 -0.00142 0.00047 0.00292
Sc2 -0.02675 -0.00622 -0.00723
Sc3 0.00634 -0.00082 0.00614
Sc4 -0.01273 0.00035 -0.00609
Sc5 -0.00362 -0.00214 -0.00448
Ce1 -0.00115 0.00025 -0.00444
Ce2 -0.01526 -0.00039 0.00106
Ce3 0.00371 0.00209 0.00260

O7 moved by -0.00055 0.01499 0.00000; energy -48499.678533
O1 -0.00123 -0.00212 -0.00253
O2 0.00030 0.00219 -0.00047
O3 -0.00060 -0.00105 0.00012
O4 0.00431 0.01779 0.01129
O5 -0.00075 0.00096 -0.00116
O6 0.00041 0.00031 0.00202
O7 -0.10518 -0.24962 0.01131
O8 -0.00870 0.00544 -0.00992
O9 0.00171 -0.00604 0.00348
O10 -0.01659 0.01423 0.01101
O11 0.00755 -0.00186 -0.01218
O12 0.00911 0.03705 -0.00002
O13 0.00118 0.00568 -0.00073
O14 -0.00317 0.00108 -0.00120
O15 0.00135 0.00192 0.00404
O16 0.00408 -0.00782 -0.00100
O17 0.00233 0.02845 -0.01046
O18 0.00884 -0.00757 0.00251
O19 -0.00068 0.00187 0.00089
O20 0.00097 0.00205 0.00038
O21 -0.00505 0.01004 0.00591
O22 0.00029 -0.00476 0.00452
O23 -0.00165 0.00569 0.00148
O24 0.00190 0.00105 -0.00856
Al1 -0.00378 -0.01111 0.00116
Al2 -0.00119 0.00127 0.00042
Al3 0.08190 0.09913 -0.02445
Al4 0.00255 0.00414 0.00686
Al5 -0.00024 0.00154 0.00264
Al6 0.00511 -0.00205 0.00153
Al7 0.00100 -0.00098 0.00042
Al8 0.00866 -0.02093 -0.00461
Sc1 -0.00127 0.00026 -0.00426
Sc2 0.00907 0.04123 0.01417
Sc3 -0.00230 0.00906 0.00288
Sc4 -0.00043 0.02272 -0.00105
Sc5 0.00140 0.00205 -0.00427
Ce1 0.00353 -0.01427 0.00336
Ce2 -0.00125 0.02396 0.00051
Ce3 -0.00344 -0.01100 -0.00600

O7 moved by 0.00055 -0.01499 0.00000; energy -48499.678515
O1 0.00123 0.00127 0.00057
O2 -0.00100 -0.00293 0.00110
O3 0.00048 0.00079 -0.00079
O4 -0.00387 -0.01820 -0.01044
O5 0.00093 0.00078 -0.00045
O6 0.00005 -0.00081 -0.00373
O7 0.10013 0.25135 -0.00618
O8 0.00854 -0.00497 0.01157
O9 -0.00095 0.00587 -0.00336
O10 0.01574 -0.01314 -0.01004
O11 -0.00849 0.00244 0.01414
O12 -0.00859 -0.03746 0.00195
O13 -0.00103 -0.00552 0.00219
O14 0.00365 -0.00148 0.00165
O15 -0.00064 -0.00216 -0.00424
O16 -0.00499 0.00793 -0.00029
O17 -0.00319 -0.03051 0.01017
O18 -0.00819 0.00797 0.00036
O19 0.00008 -0.00172 -0.00234
O20 -0.00065 -0.00229 -0.00227
O21 0.00452 -0.00963 -0.00623
O22 -0.00086 0.00533 -0.00542
O23 0.00245 -0.00563 -0.00298
O24 -0.00116 -0.00020 0.00629
Al1 0.00340 0.01022 -0.00426
Al2 0.00147 -0.00183 0.00213
Al3 -0.07571 -0.09582 0.01974
Al4 -0.00174 -0.00599 -0.00643
Al5 -0.00100 -0.00108 -0.00025
Al6 -0.00555 0.00196 -0.00407
Al7 -0.00004 0.00302 0.00297
Al8 -0.00755 0.02054 0.00436
Sc1 0.00003 -0.00003 0.00679
Sc2 -0.00826 -0.04528 -0.01956
Sc3 0.00079 -0.00874 -0.00530
Sc4 -0.00055 -0.02207 -0.00040
Sc5 -0.00141 -0.00165 0.00689
Ce1 -0.00169 0.01244 -0.00541
Ce2 0.00161 -0.02466 0.00488
Ce3 0.00207 0.01185 0.00673

O7 moved by -0.00276 -0.00315 0.01440; energy -48499.678978
O1 0.00163 -0.00061 0.00570
O2 -0.00082 -0.00143 0.00633
O3 0.00174 0.00088 0.00305
O4 0.00205 0.00547 0.00659
O5 0.00118 -0.00075 0.00835
O6 0.00045 0.00233 0.00215
O7 0.10560 0.08401 -0.15582
O8 0.00719 -0.00324 0.00024
O9 0.00390 0.00302 0.01238
O10 -0.00800 0.01160 0.00212
O11 -0.01862 -0.00972 0.02106
O12 -0.00121 -0.01086 -0.00791
O13 -0.00106 -0.00008 -0.00250
O14 0.00339 -0.00323 -0.00552
O15 -0.00522 0.00108 -0.00628
O16 -0.02061 -0.00117 0.01569
O17 -0.00242 -0.01087 -0.01262
O18 0.00357 0.00108 -0.00441
O19 -0.00104 0.00094 0.00409
O20 -0.00054 -0.00323 0.00260
O21 -0.00242 0.00394 -0.00145
O22 0.00165 0.00809 0.01132
O23 0.00159 -0.00507 -0.00098
O24 -0.00322 -0.00214 0.01518
Al1 -0.00170 0.00120 -0.00139
Al2 -0.00374 -0.00230 -0.00597
Al3 -0.06858 -0.06135 0.05394
Al4 0.00052 -0.00107 -0.01765
Al5 0.00250 0.00643 -0.00106
Al6 0.00373 -0.00120 0.00769
Al7 -0.00047 0.00291 -0.00358
Al8 -0.00318 0.00199 0.00623
Sc1 -0.00062 -0.00247 -0.00822
Sc2 0.00004 0.00259 0.02809
Sc3 -0.00126 -0.00202 -0.00947
Sc4 -0.00423 -0.00312 0.02377
Sc5 0.00474 -0.00617 -0.00974
Ce1 0.00114 0.00114 -0.00699
Ce2 0.00187 -0.00779 0.02005
Ce3 0.00050 0.00115 0.00491

O7 moved by 0.00276 0.00315 -0.01440; energy -48499.678977
O1 -0.00164 -0.00018 -0.00759
O2 0.00017 0.00075 -0.00561
O3 -0.00185 -0.00118 -0.00368
O4 -0.00153 -0.00551 -0.00550
O5 -0.00102 0.00259 -0.00989
O6 0.00002 -0.00278 -0.00387
O7 -0.10945 -0.08374 0.15390
O8 -0.00727 0.00378 0.00154
O9 -0.00325 -0.00337 -0.01241
O10 0.00683 -0.01045 -0.00092
O11 0.01814 0.01068 -0.01947
O12 0.00137 0.00972 0.00994
O13 0.00120 0.00025 0.00396
O14 -0.00291 0.00276 0.00586
O15 0.00598 -0.00132 0.00607
O16 0.01904 0.00119 -0.01650
O17 0.00173 0.00949 0.01194
O18 -0.00280 -0.00077 0.00736
O19 0.00043 -0.00078 -0.00548
O20 0.00085 0.00292 -0.00453
O21 0.00200 -0.00355 0.00094
O22 -0.00217 -0.00726 -0.01192
O23 -0.00076 0.00498 -0.00053
O24 0.00392 0.00283 -0.01721
Al1 0.00120 -0.00216 -0.00176
Al2 0.00395 0.00171 0.00844
Al3 0.07181 0.06408 -0.05632
Al4 0.00039 -0.00082 0.01815
Al5 -0.00371 -0.00583 0.00349
Al6 -0.00416 0.00115 -0.01015
Al7 0.00137 -0.00079 0.00695
Al8 0.00432 -0.00234 -0.00622
Sc1 -0.00061 0.00279 0.01066
Sc2 0.00183 -0.00397 -0.03057
Sc3 -0.00032 0.00235 0.00691
Sc4 0.00367 0.00390 -0.02526
Sc5 -0.00468 0.00642 0.01232
Ce1 0.00075 -0.00319 0.00473
Ce2 -0.00096 0.00591 -0.01376
Ce3 -0.00188 -0.00027 -0.00404

O8 moved by 0.01500 0.00001 0.00000; energy -48499.679647
O1 -0.00117 0.00000 0.00087
O2 0.00812 -0.01559 0.02106
O3 0.00036 0.00629 0.00324
O4 -0.00207 0.01060 -0.00367
O5 0.00615 0.00277 -0.00803
O6 -0.00246 -0.00112 -0.00027
O7 0.00579 -0.00802 0.00730
O8 -0.09701 0.05224 -0.02895
O9 -0.00030 -0.00898 -0.00572
O10 0.00248 0.00039 0.00051
O11 0.01575 0.00116 0.00202
O12 0.01021 0.00256 0.00653
O13 0.00381 -0.01113 -0.00316
O14 0.00111 -0.00029 -0.00080
O15 0.00535 0.00243 -0.00867
O16 -0.00090 0.00012 -0.00147
O17 -0.00107 0.00016 0.00073
O18 -0.00494 0.00721 -0.00195
O19 0.00131 0.00071 -0.00074
O20 -0.00053 0.00036 -0.00145
O21 -0.00305 0.00023 0.00338
O22 0.00239 0.00101 0.00148
O23 0.00118 0.00040 0.00116
O24 0.00203 -0.00008 0.00020
Al1 0.04702 -0.05193 0.01581
Al2 0.00259 -0.00176 -0.00485
Al3 -0.01597 0.00243 -0.00091
Al4 -0.00876 0.00291 0.00247
Al5 0.00099 -0.00015 0.00143
Al6 -0.00355 0.00138 -0.00013
Al7 -0.00254 0.00159 -0.00043
Al8 0.00058 -0.00384 -0.00590
Sc1 0.00350 0.00052 0.00473
Sc2 0.00240 0.00145 -0.00194
Sc3 0.02205 0.00185 0.00496
Sc4 0.02042 0.00631 -0.00618
Sc5 -0.00042 -0.00104 0.00289
Ce1 -0.01733 -0.00469 0.00220
Ce2 -0.00175 0.00004 -0.00085
Ce3 -0.00170 0.00147 0.00311

O8 moved by -0.01500 -0.00001 0.00000; energy -48499.679653
O1 0.00112 -0.00079 -0.00285
O2 -0.00874 0.01509 -0.02063
O3 -0.00051 -0.00656 -0.00390
O4 0.00245 -0.01074 0.00472
O5 -0.00599 -0.00106 0.00628
O6 0.00295 0.00073 -0.00146
O7 -0.00587 0.00882 -0.00635
O8 0.09582 -0.05167 0.03163
O9 0.00099 0.00859 0.00577
O10 -0.00362 0.00069 0.00054
O11 -0.01676 -0.00054 -0.00032
O12 -0.00988 -0.00332 -0.00443
O13 -0.00361 0.01139 0.00468
O14 -0.00057 -0.00020 0.00128
O15 -0.00453 -0.00252 0.00869
O16 -0.00004 0.00001 0.00015
O17 0.00041 -0.00144 -0.00116
O18 0.00567 -0.00688 0.00481
O19 -0.00194 -0.00062 -0.00068
O20 0.00086 -0.00054 -0.00042
O21 0.00264 0.00020 -0.00386
O22 -0.00291 -0.00031 -0.00218
O23 -0.00038 -0.00041 -0.00263
O24 -0.00130 0.00084 -0.00258
Al1 -0.04644 0.05103 -0.01891
Al2 -0.00236 0.00120 0.00726
Al3 0.01550 -0.00255 -0.00206
Al4 0.00957 -0.00464 -0.00181
Al5 -0.00220 0.00070 0.00095
Al6 0.00311 -0.00135 -0.00229
Al7 0.00349 0.00042 0.00392
Al8 0.00059 0.00335 0.00571
Sc1 -0.00474 -0.00022 -0.00228
Sc2 -0.00026 -0.00199 -0.00044
Sc3 -0.02354 -0.00202 -0.00786
Sc4 -0.02057 -0.00536 0.00437
Sc5 0.00048 0.00131 -0.00024
Ce1 0.01918 0.00284 -0.00426
Ce2 0.00166 -0.00050 0.00531
Ce3 0.00029 -0.00098 -0.00247

O8 moved by -0.00055 0.01499 0.00000; energy -48499.677678
O1 0.00083 -0.00434 0.00053
O2 -0.01763 0.00663 -0.02421
O3 0.00003 0.01759 0.00663
O4 0.00772 0.03152 -0.00883
O5 0.00158 -0.00420 -0.00524
O6 0.00101 0.00119 -0.00227
O7 -0.00868 0.00574 -0.00405
O8 0.05929 -0.36048 0.09887
O9 -0.01211 0.01544 0.00886
O10 -0.00171 0.00772 0.00103
O11 0.00299 -0.00545 0.00102
O12 0.00526 -0.00344 0.00573
O13 -0.01663 0.02732 0.00925
O14 0.00080 0.00364 0.00150
O15 0.00835 -0.00743 -0.00276
O16 -0.00202 0.00447 -0.01031
O17 0.00059 0.00492 0.00159
O18 0.00879 0.04017 -0.00895
O19 0.00022 0.00308 -0.00273
O20 0.00054 0.00287 0.00008
O21 -0.00083 -0.00704 0.00484
O22 -0.00064 -0.00157 -0.00393
O23 0.00068 0.00157 0.00171
O24 0.00124 -0.00037 0.00061
Al1 -0.04864 0.19839 -0.04740
Al2 -0.00268 0.00364 0.01197
Al3 -0.00061 0.00838 -0.00124
Al4 0.00396 0.00672 -0.00287
Al5 -0.00205 -0.00216 0.00079
Al6 -0.00575 -0.01791 -0.00055
Al7 -0.00369 -0.00241 -0.00130
Al8 -0.00172 -0.00342 -0.00816
Sc1 0.00368 -0.01313 0.00480
Sc2 0.00711 -0.02055 -0.00449
Sc3 0.00653 0.01985 -0.00054
Sc4 0.00257 0.04305 -0.02189
Sc5 0.00077 0.00302 0.00489
Ce1 -0.00151 -0.00291 0.00315
Ce2 0.00106 -0.00193 0.00276
Ce3 0.00132 0.00181 -0.00885

O8 moved by 0.00055 -0.01499 0.00000; energy -48499.677752
O1 -0.00088 0.00361 -0.00255
O2 0.01687 -0.00747 0.02488
O3 -0.00014 -0.01792 -0.00731
O4 -0.00720 -0.03125 0.00974
O5 -0.00155 0.00568 0.00375
O6 -0.00053 -0.00157 0.00052
O7 0.00868 -0.00467 0.00487
O8 -0.05217 0.34485 -0.09111
O9 0.01304 -0.01581 -0.00891
O10 0.00059 -0.00669 -0.00006
O11 -0.00381 0.00615 0.00075
O12 -0.00506 0.00255 -0.00384
O13 0.01653 -0.02704 -0.00764
O14 -0.00026 -0.00412 -0.00095
O15 -0.00748 0.00751 0.00256
O16 0.00115 -0.00435 0.00901
O17 -0.00121 -0.00619 -0.00194
O18 -0.00844 -0.04090 0.01209
O19 -0.00084 -0.00313 0.00131
O20 -0.00019 -0.00301 -0.00196
O21 0.00048 0.00745 -0.00529
O22 0.00013 0.00231 0.00326
O23 0.00013 -0.00162 -0.00320
O24 -0.00054 0.00116 -0.00304
Al1 0.04248 -0.18045 0.03835
Al2 0.00293 -0.00425 -0.00961
Al3 0.00020 -0.00862 -0.00159
Al4 -0.00310 -0.00865 0.00328
Al5 0.00084 0.00269 0.00158
Al6 0.00543 0.01795 -0.00187
Al7 0.00469 0.00442 0.00487
Al8 0.00276 0.00302 0.00795
Sc1 -0.00494 0.01343 -0.00222
Sc2 -0.00515 0.01989 0.00201
Sc3 -0.00916 -0.02117 -0.00380
Sc4 -0.00297 -0.04277 0.02234
Sc5 -0.00072 -0.00274 -0.00228
Ce1 0.00341 0.00169 -0.00523
Ce2 -0.00128 0.00138 0.00181
Ce3 -0.00268 -0.00135 0.00946

O8 moved by -0.00276 -0.00315 0.01440; energy -48499.678765
O1 -0.00126 0.00073 0.00884
O2 0.02760 -0.02300 0.02211
O3 0.00065 0.00843 0.00599
O4 -0.00332 -0.01677 -0.00207
O5 -0.00869 -0.00307 0.01279
O6 -0.00218 -0.00058 0.00770
O7 0.01063 -0.00900 -0.00100
O8 -0.02144 0.15579 -0.19546
O9 -0.00652 0.01106 0.00067
O10 -0.00223 -0.00231 -0.00388
O11 -0.00074 0.00175 -0.00764
O12 0.00109 0.00381 -0.00414
O13 -0.00211 0.00400 -0.00735
O14 -0.00043 -0.00193 0.00165
O15 -0.02167 0.00100 0.00953
O16 0.00235 -0.00990 0.02246
O17 0.00072 0.00082 -0.00255
O18 -0.00384 -0.01933 -0.01215
O19 0.00051 0.00035 0.00336
O20 -0.00033 -0.00102 0.00598
O21 0.00396 0.00938 0.02035
O22 0.00155 0.00129 0.00779
O23 0.00103 0.00110 0.00401
O24 0.00072 0.00054 0.00314
Al1 0.01455 -0.07017 0.05551
Al2 0.00159 -0.00053 -0.01669
Al3 0.00446 -0.00259 0.01058
Al4 0.00788 -0.00455 -0.00154
Al5 0.00537 0.00403 -0.00655
Al6 0.00334 0.00382 0.00101
Al7 -0.00290 0.00199 -0.00452
Al8 -0.00635 -0.00755 -0.00138
Sc1 0.00275 0.00042 -0.00861
Sc2 -0.00090 0.00774 0.01380
Sc3 0.00025 -0.01518 0.02347
Sc4 -0.00805 -0.03003 0.06031
Sc5 -0.00144 0.00108 -0.01912
Ce1 0.00265 0.00521 0.00957
Ce2 -0.00389 0.00285 -0.00653
Ce3 0.00468 -0.00971 -0.00946

O8 moved by 0.00276 0.00315 -0.01440; energy -48499.678782
O1 0.00115 -0.00152 -0.01079
O2 -0.02877 0.02263 -0.02136
O3 -0.00074 -0.00862 -0.00666
O4 0.00366 0.01655 0.00328
O5 0.00887 0.00460 -0.01429
O6 0.00264 0.00027 -0.00936
O7 -0.01048 0.00989 0.00164
O8 0.02317 -0.15250 0.18984
O9 0.00722 -0.01131 -0.00047
O10 0.00116 0.00327 0.00482
O11 0.00002 -0.00106 0.00935
O12 -0.00096 -0.00456 0.00590
O13 0.00247 -0.00420 0.00873
O14 0.00100 0.00136 -0.00121
O15 0.02189 -0.00089 -0.00949
O16 -0.00315 0.00977 -0.02322
O17 -0.00138 -0.00213 0.00207
O18 0.00442 0.01936 0.01469
O19 -0.00115 -0.00035 -0.00468
O20 0.00066 0.00083 -0.00775
O21 -0.00422 -0.00862 -0.02046
O22 -0.00203 -0.00056 -0.00841
O23 -0.00020 -0.00113 -0.00547
O24 0.00001 0.00022 -0.00549
Al1 -0.01587 0.07189 -0.05821
Al2 -0.00132 -0.00010 0.01899
Al3 -0.00478 0.00227 -0.01318
Al4 -0.00706 0.00276 0.00190
Al5 -0.00646 -0.00334 0.00887
Al6 -0.00375 -0.00359 -0.00330
Al7 0.00386 -0.00001 0.00800
Al8 0.00734 0.00700 0.00137
Sc1 -0.00397 -0.00013 0.01092
Sc2 0.00298 -0.00820 -0.01604
Sc3 -0.00217 0.01442 -0.02634
Sc4 0.00757 0.02647 -0.05510
Sc5 0.00147 -0.00090 0.02150
Ce1 -0.00070 -0.00652 -0.01183
Ce2 0.00359 -0.00324 0.01106
Ce3 -0.00596 0.00988 0.01015

O9 moved by 0.01500 0.00001 0.00000; energy -48499.678376
O1 0.00321 -0.00388 0.00613
O2 0.00264 -0.00098 0.00010
O3 0.02976 0.01864 0.01567
O4 -0.00532 0.00038 -0.00058
O5 -0.00173 0.01103 -0.00460
O6 0.00039 0.00237 0.00089
O7 -0.00313 0.00167 0.00376
O8 -0.00062 -0.01223 -0.00910
O9 -0.26693 -0.11106 0.03865
O10 0.00904 -0.00663 0.00854
O11 0.02448 0.01244 0.00813
O12 -0.00060 -0.00011 0.00219
O13 0.00306 -0.00041 0.00039
O14 0.00278 0.00086 0.00008
O15 0.00329 -0.00081 0.00063
O16 -0.00238 0.00004 -0.00257
O17 -0.00111 -0.00318 0.00278
O18 0.01381 0.00808 -0.02376
O19 0.00196 -0.00416 -0.00352
O20 -0.00415 -0.00125 0.00098
O21 -0.00122 -0.00057 -0.00223
O22 0.00216 0.00073 -0.00014
O23 0.00287 -0.00151 0.00001
O24 0.02758 0.00313 -0.01968
Al1 -0.00110 0.00326 -0.00257
Al2 -0.00204 0.00091 0.00066
Al3 -0.00083 -0.00198 -0.00884
Al4 0.11990 0.06796 -0.02833
Al5 0.00290 -0.00014 -0.00028
Al6 -0.01076 -0.00547 -0.00110
Al7 -0.01468 0.01009 -0.00030
Al8 0.00140 0.00103 -0.00008
Sc1 0.02568 0.00556 0.00442
Sc2 0.02394 0.00334 -0.00744
Sc3 0.01640 0.00487 0.00342
Sc4 0.00273 0.00247 0.00791
Sc5 0.00158 -0.00100 0.00639
Ce1 -0.00089 -0.00145 -0.00182
Ce2 -0.00244 -0.00243 0.00594
Ce3 -0.00161 0.00039 -0.00075

O9 moved by -0.01500 -0.00001 0.00000; energy -48499.678378
O1 -0.00323 0.00317 -0.00828
O2 -0.00338 0.00040 0.00056
O3 -0.03043 -0.01959 -0.01680
O4 0.00579 -0.00023 0.00163
O5 0.00167 -0.00965 0.00308
O6 0.00016 -0.00251 -0.00250
O7 0.00303 -0.00077 -0.00308
O8 0.00067 0.01296 0.01095
O9 0.26509 0.10108 -0.03589
O10 -0.01019 0.00753 -0.00746
O11 -0.02536 -0.01154 -0.00623
O12 0.00080 -0.00065 -0.00025
O13 -0.00287 0.00053 0.00117
O14 -0.00222 -0.00139 0.00045
O15 -0.00255 0.00085 -0.00065
O16 0.00152 0.00005 0.00136
O17 0.00048 0.00203 -0.00339
O18 -0.01327 -0.00805 0.02718
O19 -0.00271 0.00407 0.00210
O20 0.00455 0.00111 -0.00260
O21 0.00087 0.00107 0.00184
O22 -0.00268 0.00001 -0.00054
O23 -0.00208 0.00146 -0.00156
O24 -0.02669 -0.00224 0.01688
Al1 0.00066 -0.00441 -0.00056
Al2 0.00221 -0.00158 0.00182
Al3 0.00048 0.00180 0.00586
Al4 -0.11121 -0.06176 0.02588
Al5 -0.00417 0.00082 0.00262
Al6 0.01042 0.00560 -0.00129
Al7 0.01575 -0.00805 0.00396
Al8 -0.00027 -0.00158 -0.00006
Sc1 -0.02696 -0.00532 -0.00208
Sc2 -0.02193 -0.00395 0.00527
Sc3 -0.02280 -0.00270 -0.00578
Sc4 -0.00311 -0.00175 -0.00950
Sc5 -0.00146 0.00124 -0.00384
Ce1 0.00300 0.00004 -0.00029
Ce2 0.00225 0.00193 -0.00126
Ce3 0.00020 -0.00008 0.00129

O9 moved by -0.00055 0.01499 0.00000; energy -48499.678712
O1 -0.00374 0.00227 -0.00886
O2 0.00025 0.00487 -0.00079
O3 0.01926 -0.00669 0.00141
O4 0.00240 0.02508 -0.00669
O5 0.01254 0.03202 -0.01337
O6 0.00377 0.01701 0.00881
O7 -0.00044 -0.00554 0.00214
O8 -0.00892 0.01607 0.01462
O9 -0.09778 -0.22469 0.01222
O10 -0.00990 0.00389 -0.00319
O11 0.00907 0.00435 0.00741
O12 -0.00035 0.00263 0.00325
O13 -0.00004 0.00386 0.00112
O14 0.00062 -0.00189 -0.00092
O15 -0.00011 0.00052 0.00311
O16 -0.00037 -0.00125 -0.00145
O17 0.00004 0.00580 -0.01019
O18 0.00569 -0.00874 -0.00049
O19 -0.00657 0.00863 0.00302
O20 0.00058 -0.00832 0.00816
O21 -0.00057 0.00322 0.00052
O22 0.00072 0.00234 -0.00130
O23 0.00017 -0.00035 -0.00029
O24 0.00358 -0.00815 -0.00441
Al1 -0.00463 -0.01492 0.00084
Al2 -0.00256 -0.00811 0.00378
Al3 0.00023 -0.00007 -0.01012
Al4 0.06753 0.08724 -0.01899
Al5 -0.00230 0.00690 0.00636
Al6 0.00231 0.00078 0.00051
Al7 0.00043 0.00608 -0.00106
Al8 0.00177 -0.00514 -0.00068
Sc1 0.00090 0.03297 0.00341
Sc2 -0.00014 0.01892 0.00513
Sc3 0.00095 0.03098 0.00068
Sc4 0.00065 0.00481 -0.00816
Sc5 0.00257 -0.01096 0.00833
Ce1 0.00317 -0.01789 -0.00563
Ce2 0.00100 0.00391 0.00680
Ce3 -0.00173 -0.00247 -0.00500

O9 moved by 0.00055 -0.01499 0.00000; energy -48499.678710
O1 0.00362 -0.00310 0.00686
O2 -0.00102 -0.00557 0.00148
O3 -0.01953 0.00664 -0.00207
O4 -0.00204 -0.02572 0.00802
O5 -0.01223 -0.03019 0.01165
O6 -0.00336 -0.01762 -0.01073
O7 0.00039 0.00650 -0.00144
O8 0.00862 -0.01546 -0.01271
O9 0.09445 0.22563 -0.00909
O10 0.00886 -0.00280 0.00418
O11 -0.00989 -0.00387 -0.00576
O12 0.00057 -0.00344 -0.00134
O13 0.00020 -0.00371 0.00045
O14 -0.00006 0.00141 0.00140
O15 0.00086 -0.00053 -0.00321
O16 -0.00048 0.00132 0.00019
O17 -0.00069 -0.00708 0.00978
O18 -0.00488 0.00908 0.00316
O19 0.00608 -0.00869 -0.00446
O20 -0.00020 0.00838 -0.01002
O21 0.00022 -0.00275 -0.00098
O22 -0.00120 -0.00166 0.00060
O23 0.00064 0.00034 -0.00118
O24 -0.00308 0.00890 0.00218
Al1 0.00439 0.01395 -0.00401
Al2 0.00284 0.00761 -0.00138
Al3 -0.00064 -0.00008 0.00732
Al4 -0.06120 -0.08632 0.01782
Al5 0.00113 -0.00631 -0.00400
Al6 -0.00274 -0.00080 -0.00286
Al7 0.00054 -0.00426 0.00459
Al8 -0.00070 0.00463 0.00052
Sc1 -0.00284 -0.03596 -0.00336
Sc2 0.00234 -0.02024 -0.00641
Sc3 -0.00322 -0.03050 -0.00308
Sc4 -0.00098 -0.00397 0.00672
Sc5 -0.00257 0.01125 -0.00565
Ce1 -0.00130 0.01656 0.00341
Ce2 -0.00124 -0.00438 -0.00227
Ce3 0.00039 0.00278 0.00567

O9 moved by -0.00276 -0.00315 0.01440; energy -48499.678943
O1 0.00460 -0.00481 0.00326
O2 -0.00094 -0.00066 -0.00408
O3 0.00236 0.00031 -0.00964
O4 -0.00061 -0.01196 -0.00709
O5 -0.00736 -0.01892 -0.00103
O6 0.00233 0.00464 0.00442
O7 0.00401 0.00498 0.01321
O8 -0.00361 0.00769 0.00115
O9 0.10565 0.07916 -0.16137
O10 0.00937 -0.00585 -0.00082
O11 0.00125 0.00295 -0.00565
O12 0.00171 0.00006 0.00182
O13 -0.00106 -0.00238 0.00183
O14 0.00057 -0.00171 0.00768
O15 -0.00059 0.00307 0.00324
O16 -0.00143 -0.00087 0.00571
O17 -0.00136 -0.01223 0.02032
O18 -0.02421 -0.00307 0.02085
O19 -0.00312 0.00338 -0.00215
O20 0.00417 0.00744 0.02083
O21 -0.00094 0.00039 0.00486
O22 -0.00020 0.00049 0.00229
O23 0.00141 0.00024 0.00411
O24 -0.02110 -0.00164 0.00912
Al1 0.00256 0.00008 0.00233
Al2 -0.00262 0.00221 0.00376
Al3 -0.00444 -0.00479 -0.00153
Al4 -0.05973 -0.05190 0.05095
Al5 -0.00285 0.00498 -0.01127
Al6 0.00192 0.00562 -0.00597
Al7 0.00500 -0.00589 -0.00002
Al8 -0.00139 0.00444 -0.00532
Sc1 -0.00330 -0.00147 0.02726
Sc2 -0.00296 -0.00001 0.01022
Sc3 -0.00511 -0.00222 0.03009
Sc4 0.00311 -0.00612 -0.01211
Sc5 0.00189 0.00181 -0.00718
Ce1 0.00133 0.00559 0.00976
Ce2 -0.00171 -0.00019 -0.01412
Ce3 -0.00257 -0.00289 -0.00969

O9 moved by 0.00276 0.00315 -0.01440; energy -48499.678957
O1 -0.00471 0.00407 -0.00523
O2 0.00020 -0.00002 0.00476
O3 -0.00224 -0.00044 0.00906
O4 0.00101 0.01171 0.00805
O5 0.00745 0.02051 -0.00041
O6 -0.00181 -0.00489 -0.00609
O7 -0.00396 -0.00387 -0.01223
O8 0.00351 -0.00721 0.00037
O9 -0.10823 -0.07920 0.15791
O10 -0.01029 0.00682 0.00169
O11 -0.00221 -0.00244 0.00724
O12 -0.00148 -0.00087 0.00005
O13 0.00125 0.00244 -0.00031
O14 -0.00001 0.00120 -0.00715
O15 0.00135 -0.00303 -0.00333
O16 0.00055 0.00101 -0.00691
O17 0.00066 0.01072 -0.02034
O18 0.02420 0.00326 -0.01762
O19 0.00247 -0.00337 0.00079
O20 -0.00390 -0.00777 -0.02296
O21 0.00058 0.00005 -0.00527
O22 -0.00030 0.00026 -0.00292
O23 -0.00058 -0.00030 -0.00552
O24 0.02211 0.00243 -0.01151
Al1 -0.00289 -0.00100 -0.00545
Al2 0.00282 -0.00281 -0.00137
Al3 0.00395 0.00453 -0.00118
Al4 0.06385 0.05261 -0.05018
Al5 0.00171 -0.00445 0.01364
Al6 -0.00233 -0.00552 0.00361
Al7 -0.00406 0.00789 0.00347
Al8 0.00243 -0.00483 0.00515
Sc1 0.00194 0.00110 -0.02487
Sc2 0.00550 -0.00248 -0.00986
Sc3 0.00340 0.00261 -0.03246
Sc4 -0.00337 0.00673 0.01066
Sc5 -0.00181 -0.00159 0.00970
Ce1 0.00062 -0.00686 -0.01182
Ce2 0.00143 -0.00035 0.01855
Ce3 0.00123 0.00330 0.01030

O10 moved by 0.01500 0.00001 0.00000; energy -48499.677351
O1 -0.00009 0.00026 0.00017
O2 0.00109 -0.00100 -0.00179
O3 0.00877 0.00171 -0.00721
O4 0.01891 0.01963 0.01179
O5 -0.00137 -0.00033 -0.00230
O6 0.00122 -0.00037 0.00095
O7 0.00165 -0.01552 -0.01042
O8 0.00301 -0.00076 -0.00059
O9 0.00999 -0.00906 0.01002
O10 -0.40324 0.02942 -0.11075
O11 -0.00433 0.00284 0.00033
O12 -0.00394 -0.00092 0.00216
O13 0.02969 -0.03016 0.00927
O14 0.00362 0.00136 0.01934
O15 0.00039 0.00003 0.00019
O16 0.00205 0.00036 -0.00103
O17 0.00748 0.01160 -0.02314
O18 0.05161 0.00510 0.00608
O19 -0.00297 0.00068 0.00047
O20 0.00309 -0.00067 0.00174
O21 0.00196 0.00157 0.00008
O22 -0.00072 -0.00041 -0.00137
O23 -0.00308 0.00089 -0.00290
O24 -0.00109 0.00114 -0.00226
Al1 -0.01498 -0.00132 0.00892
Al2 0.00034 -0.00062 0.00173
Al3 0.00836 0.00173 -0.00400
Al4 0.00577 0.00340 -0.00118
Al5 -0.00541 -0.00115 -0.00316
Al6 0.18046 -0.01200 0.09458
Al7 0.00361 0.00097 0.00722
Al8 0.00353 -0.00881 0.00322
Sc1 -0.00707 0.00116 -0.00855
Sc2 0.08930 -0.00589 -0.00874
Sc3 -0.00986 -0.00525 0.00242
Sc4 -0.00842 0.00011 -0.00277
Sc5 -0.00052 0.00002 0.00136
Ce1 0.02560 0.00430 0.00780
Ce2 0.00705 0.00122 0.00955
Ce3 -0.00143 0.00472 -0.00722

O10 moved by -0.01500 -0.00001 0.00000; energy -48499.677391
O1 0.00005 -0.00106 -0.00217
O2 -0.00197 0.00030 0.00246
O3 -0.00894 -0.00200 0.00645
O4 -0.01874 -0.02032 -0.01110
O5 0.00165 0.00222 0.00094
O6 -0.00074 -0.00009 -0.00266
O7 -0.00147 0.01669 0.01145
O8 -0.00310 0.00132 0.00225
O9 -0.00925 0.00899 -0.01018
O10 0.39763 -0.02965 0.09909
O11 0.00342 -0.00215 0.00146
O12 0.00418 0.00013 -0.00032
O13 -0.02946 0.02989 -0.00749
O14 -0.00338 -0.00187 -0.01911
O15 0.00033 -0.00007 -0.00031
O16 -0.00305 -0.00030 -0.00007
O17 -0.00803 -0.01324 0.02316
O18 -0.05118 -0.00446 -0.00312
O19 0.00246 -0.00055 -0.00168
O20 -0.00278 0.00046 -0.00365
O21 -0.00234 -0.00113 -0.00042
O22 0.00015 0.00110 0.00067
O23 0.00389 -0.00089 0.00146
O24 0.00182 -0.00039 0.00002
Al1 0.01468 0.00044 -0.01201
Al2 -0.00008 0.00006 0.00071
Al3 -0.00878 -0.00189 0.00137
Al4 -0.00508 -0.00529 0.00163
Al5 0.00426 0.00172 0.00558
Al6 -0.16542 0.01165 -0.08632
Al7 -0.00253 0.00109 -0.00389
Al8 -0.00255 0.00845 -0.00333
Sc1 0.00574 -0.00085 0.01121
Sc2 -0.09769 0.00740 0.00788
Sc3 0.00846 0.00544 -0.00466
Sc4 0.00814 0.00047 0.00112
Sc5 0.00054 0.00027 0.00108
Ce1 -0.02383 -0.00615 -0.01015
Ce2 -0.00712 -0.00162 -0.00522
Ce3 0.00016 -0.00413 0.00790

O10 moved by -0.00055 0.01499 0.00000; energy -48499.679496
O1 0.00029 0.00142 -0.00009
O2 -0.00704 0.00385 0.00429
O3 0.00068 -0.00444 -0.00275
O4 0.00954 -0.00738 0.00166
O5 0.00606 0.01244 0.01027
O6 0.00039 -0.00097 0.00016
O7 -0.01284 0.01429 0.01288
O8 -0.00031 0.00747 -0.00054
O9 -0.00705 0.00330 -0.00763
O10 0.04435 -0.11554 -0.01122
O11 -0.00198 0.02708 -0.00410
O12 0.00128 0.00801 -0.00484
O13 -0.02631 0.01392 -0.00802
O14 0.00269 -0.00714 0.00385
O15 0.00027 0.00556 0.00273
O16 -0.00117 0.00057 0.00302
O17 0.00282 -0.00962 0.00084
O18 0.00984 0.00283 0.00346
O19 0.00129 -0.00464 0.00614
O20 0.00054 -0.00193 -0.00057
O21 0.00017 0.00247 0.00110
O22 -0.00093 0.00197 0.00224
O23 0.00049 -0.00180 -0.00103
O24 0.00015 0.00122 -0.00380
Al1 0.00452 -0.00657 -0.00423
Al2 0.00037 -0.00167 -0.00315
Al3 0.00021 -0.02117 -0.00635
Al4 0.00421 -0.01344 0.01011
Al5 -0.00132 -0.00025 -0.00079
Al6 -0.01679 0.03794 -0.00913
Al7 0.00195 0.00603 0.00340
Al8 -0.00230 0.00103 0.00354
Sc1 -0.00240 0.00774 0.00181
Sc2 -0.00944 0.02726 0.00214
Sc3 -0.00298 -0.00750 0.00533
Sc4 0.00345 -0.00807 -0.00467
Sc5 0.00033 -0.00021 -0.00565
Ce1 -0.00429 0.02595 -0.00170
Ce2 0.00085 0.00188 -0.00488
Ce3 0.00042 -0.00191 0.00619

O10 moved by 0.00055 -0.01499 0.00000; energy -48499.679462
O1 -0.00033 -0.00230 -0.00193
O2 0.00658 -0.00457 -0.00369
O3 -0.00086 0.00415 0.00215
O4 -0.00918 0.00746 -0.00061
O5 -0.00608 -0.01083 -0.01218
O6 0.00007 0.00053 -0.00188
O7 0.01245 -0.01335 -0.01180
O8 0.00024 -0.00699 0.00224
O9 0.00773 -0.00365 0.00776
O10 -0.04418 0.11998 0.01496
O11 0.00116 -0.02616 0.00583
O12 -0.00114 -0.00898 0.00698
O13 0.02687 -0.01377 0.00964
O14 -0.00234 0.00665 -0.00370
O15 0.00054 -0.00568 -0.00285
O16 0.00011 -0.00061 -0.00421
O17 -0.00338 0.00843 -0.00151
O18 -0.00909 -0.00278 -0.00062
O19 -0.00189 0.00497 -0.00765
O20 -0.00024 0.00170 -0.00137
O21 -0.00059 -0.00200 -0.00151
O22 0.00037 -0.00135 -0.00303
O23 0.00030 0.00189 -0.00047
O24 0.00062 -0.00049 0.00151
Al1 -0.00504 0.00554 0.00105
Al2 -0.00013 0.00113 0.00573
Al3 -0.00050 0.02100 0.00345
Al4 -0.00329 0.01175 -0.00955
Al5 0.00016 0.00086 0.00329
Al6 0.01502 -0.03770 0.00580
Al7 -0.00106 -0.00400 -0.00004
Al8 0.00350 -0.00166 -0.00368
Sc1 0.00120 -0.00755 0.00063
Sc2 0.01145 -0.02810 -0.00462
Sc3 0.00138 0.00799 -0.00778
Sc4 -0.00378 0.00891 0.00321
Sc5 -0.00032 0.00049 0.00836
Ce1 0.00624 -0.03141 -0.00174
Ce2 -0.00073 -0.00208 0.00934
Ce3 -0.00180 0.00256 -0.00549

O10 moved by -0.00276 -0.00315 0.01440; energy -48499.679595
O1 -0.00032 0.00018 0.00344
O2 -0.00277 0.00065 0.00081
O3 -0.00899 -0.00227 0.00636
O4 0.00443 -0.00023 -0.00602
O5 0.00150 0.00155 0.00322
O6 0.00099 0.00041 0.00194
O7 -0.00632 0.01049 0.00192
O8 -0.00060 -0.00051 -0.00288
O9 0.00774 -0.00235 -0.00077
O10 -0.03429 0.00289 -0.11437
O11 -0.00023 -0.00505 -0.00312
O12 0.00117 -0.00424 -0.00265
O13 0.00642 -0.00474 -0.00970
O14 0.01401 0.00156 0.02343
O15 0.00067 0.00136 -0.00101
O16 0.00037 0.00328 0.00290
O17 -0.01331 -0.00508 0.01011
O18 -0.01108 0.00208 -0.00644
O19 0.00344 0.00619 0.01230
O20 0.00134 -0.00293 0.00630
O21 -0.00032 -0.00141 0.00204
O22 -0.00099 0.00252 0.00246
O23 0.00014 -0.00154 0.00493
O24 -0.00009 -0.00272 0.00591
Al1 0.00010 0.00027 0.00339
Al2 0.00033 -0.00159 -0.00142
Al3 -0.00345 -0.00301 0.00719
Al4 -0.00314 0.00509 -0.00421
Al5 -0.00381 -0.00182 -0.00811
Al6 0.06370 -0.00710 0.06905
Al7 0.00346 0.00270 -0.01349
Al8 0.00000 0.00731 -0.00477
Sc1 -0.00217 -0.00092 -0.00395
Sc2 -0.02634 -0.00151 0.02513
Sc3 0.00385 0.00672 0.00157
Sc4 0.00207 -0.00164 0.00159
Sc5 -0.00038 -0.00377 -0.00681
Ce1 0.00103 -0.00178 0.01185
Ce2 0.00377 -0.00496 -0.01358
Ce3 -0.00189 0.00587 -0.00450

O10 moved by 0.00276 0.00315 -0.01440; energy -48499.679573
O1 0.00027 -0.00096 -0.00540
O2 0.00194 -0.00134 -0.00009
O3 0.00903 0.00201 -0.00711
O4 -0.00390 0.00016 0.00720
O5 -0.00130 0.00044 -0.00461
O6 -0.00052 -0.00082 -0.00364
O7 0.00620 -0.00950 -0.00118
O8 0.00052 0.00107 0.00456
O9 -0.00706 0.00211 0.00090
O10 0.03191 -0.00229 0.11629
O11 -0.00062 0.00591 0.00506
O12 -0.00102 0.00324 0.00466
O13 -0.00646 0.00510 0.01110
O14 -0.01317 -0.00199 -0.02258
O15 0.00012 -0.00140 0.00089
O16 -0.00129 -0.00319 -0.00411
O17 0.01236 0.00370 -0.01051
O18 0.01171 -0.00192 0.00929
O19 -0.00416 -0.00612 -0.01390
O20 -0.00100 0.00273 -0.00813
O21 -0.00007 0.00184 -0.00245
O22 0.00045 -0.00184 -0.00317
O23 0.00066 0.00154 -0.00643
O24 0.00080 0.00358 -0.00833
Al1 -0.00057 -0.00131 -0.00653
Al2 -0.00011 0.00102 0.00382
Al3 0.00310 0.00293 -0.00993
Al4 0.00407 -0.00704 0.00472
Al5 0.00260 0.00236 0.01045
Al6 -0.06256 0.00737 -0.07199
Al7 -0.00255 -0.00069 0.01712
Al8 0.00112 -0.00777 0.00465
Sc1 0.00094 0.00123 0.00633
Sc2 0.02825 0.00115 -0.02793
Sc3 -0.00544 -0.00644 -0.00407
Sc4 -0.00240 0.00241 -0.00300
Sc5 0.00046 0.00415 0.00937
Ce1 0.00098 -0.00058 -0.01448
Ce2 -0.00378 0.00448 0.01805
Ce3 0.00050 -0.00533 0.00515

O11 moved by 0.01500 0.00001 0.00000; energy -48499.679231
O1 0.00148 -0.00028 -0.00329
O2 0.00381 0.01140 -0.00698
O3 0.00216 -0.00289 -0.00310
O4 0.00264 0.00137 0.00066
O5 0.00588 -0.01206 0.02130
O6 0.00303 0.00022 -0.00068
O7 0.00915 0.00881 -0.01509
O8 0.01631 0.00434 0.00452
O9 0.02527 0.01012 0.00883
O10 -0.00447 -0.00135 -0.00051
O11 -0.15165 -0.02743 -0.05022
O12 -0.00150 -0.00824 -0.00925
O13 -0.00142 0.00159 0.00202
O14 -0.00062 -0.00073 0.00101
O15 0.00228 0.00220 0.01528
O16 0.00178 0.00039 0.00085
O17 0.00078 -0.00034 -0.00046
O18 0.00898 -0.00545 0.00596
O19 -0.00094 -0.00196 -0.00015
O20 0.00068 0.00000 -0.00016
O21 0.00197 0.00054 0.00172
O22 -0.00321 0.00024 -0.00107
O23 -0.00001 -0.00059 -0.00252
O24 -0.00594 -0.00075 -0.00651
Al1 -0.00623 -0.00635 -0.00288
Al2 -0.00088 -0.00013 0.00609
Al3 0.04497 -0.00399 -0.03766
Al4 0.08416 0.01073 0.06507
Al5 -0.00253 0.00035 0.00036
Al6 0.00323 0.00430 -0.00311
Al7 0.00256 0.00238 0.00350
Al8 -0.00253 0.00086 0.00202
Sc1 -0.00405 -0.00285 -0.00076
Sc2 -0.00460 -0.00790 -0.00073
Sc3 -0.03513 0.01531 0.01290
Sc4 -0.01281 0.00188 -0.00655
Sc5 0.00029 0.00372 -0.00532
Ce1 0.01420 0.00705 0.00008
Ce2 0.00204 -0.00212 0.00602
Ce3 0.00088 -0.00244 -0.00120

O11 moved by -0.01500 -0.00001 0.00000; energy -48499.679240
O1 -0.00155 -0.00048 0.00124
O2 -0.00456 -0.01188 0.00758
O3 -0.00232 0.00252 0.00234
O4 -0.00217 -0.00149 0.00043
O5 -0.00570 0.01373 -0.02307
O6 -0.00254 -0.00059 -0.00108
O7 -0.00912 -0.00791 0.01603
O8 -0.01619 -0.00365 -0.00268
O9 -0.02457 -0.01068 -0.00888
O10 0.00337 0.00240 0.00145
O11 0.15161 0.02957 0.05783
O12 0.00188 0.00737 0.01106
O13 0.00155 -0.00148 -0.00048
O14 0.00114 0.00023 -0.00053
O15 -0.00165 -0.00221 -0.01534
O16 -0.00265 -0.00030 -0.00207
O17 -0.00141 -0.00098 0.00004
O18 -0.00826 0.00553 -0.00297
O19 0.00032 0.00192 -0.00121
O20 -0.00033 -0.00016 -0.00173
O21 -0.00232 -0.00006 -0.00213
O22 0.00269 0.00048 0.00037
O23 0.00081 0.00056 0.00101
O24 0.00664 0.00158 0.00426
Al1 0.00590 0.00520 -0.00025
Al2 0.00112 -0.00047 -0.00365
Al3 -0.04456 0.00374 0.03479
Al4 -0.08583 -0.01404 -0.07011
Al5 0.00133 0.00023 0.00205
Al6 -0.00353 -0.00421 0.00072
Al7 -0.00150 -0.00043 0.00008
Al8 0.00356 -0.00133 -0.00214
Sc1 0.00274 0.00323 0.00329
Sc2 0.00655 0.00740 -0.00175
Sc3 0.03401 -0.01497 -0.01542
Sc4 0.01253 -0.00115 0.00488
Sc5 -0.00024 -0.00348 0.00791
Ce1 -0.01230 -0.00829 -0.00225
Ce2 -0.00222 0.00165 -0.00147
Ce3 -0.00220 0.00287 0.00188

O11 moved by -0.00055 0.01499 0.00000; energy -48499.679636
O1 -0.00082 -0.00333 -0.00096
O2 0.00989 0.00530 -0.00779
O3 -0.00114 0.00467 0.00226
O4 -0.00219 0.00557 0.00148
O5 -0.01041 0.00135 -0.02026
O6 0.00040 0.00200 -0.00174
O7 0.00741 -0.00163 -0.00858
O8 0.00019 -0.00565 0.00106
O9 0.01143 0.00408 0.00582
O10 0.00202 0.02714 0.00122
O11 -0.02346 -0.09987 -0.03706
O12 -0.00770 0.00916 0.02115
O13 0.00136 0.00518 0.00332
O14 -0.00031 0.00086 -0.00055
O15 0.00151 -0.00732 -0.00076
O16 0.00029 -0.00157 -0.00267
O17 -0.00037 0.00343 -0.00130
O18 -0.00465 0.00300 -0.00282
O19 -0.00109 0.00629 -0.00460
O20 0.00078 0.00146 0.00056
O21 -0.00179 -0.00052 -0.00082
O22 0.00054 -0.00167 -0.00241
O23 -0.00015 0.00321 0.00288
O24 0.00101 0.00178 0.01906
Al1 -0.00473 -0.00226 -0.00465
Al2 -0.00063 0.00213 0.00669
Al3 -0.00542 0.03320 0.01016
Al4 0.01285 0.04058 0.02268
Al5 -0.00034 0.00131 0.00135
Al6 0.00300 -0.00867 0.00266
Al7 0.00050 -0.00761 -0.00170
Al8 0.00515 -0.00479 -0.00447
Sc1 0.00091 -0.00854 -0.00164
Sc2 -0.00424 -0.01045 0.00203
Sc3 0.01259 0.01109 -0.00483
Sc4 -0.00153 0.00657 0.00148
Sc5 -0.00053 -0.00134 0.00771
Ce1 0.00250 -0.01397 -0.00204
Ce2 0.00041 0.00149 0.00145
Ce3 -0.00318 -0.00168 -0.00336

O11 moved by 0.00055 -0.01499 0.00000; energy -48499.679634
O1 0.00076 0.00252 -0.00103
O2 -0.01038 -0.00599 0.00831
O3 0.00104 -0.00492 -0.00295
O4 0.00257 -0.00565 -0.00043
O5 0.01046 0.00011 0.01858
O6 0.00009 -0.00242 0.00000
O7 -0.00746 0.00269 0.00936
O8 -0.00031 0.00613 0.00064
O9 -0.01072 -0.00426 -0.00572
O10 -0.00321 -0.02620 -0.00001
O11 0.02228 0.09878 0.04020
O12 0.00781 -0.00999 -0.01894
O13 -0.00114 -0.00503 -0.00177
O14 0.00082 -0.00133 0.00105
O15 -0.00081 0.00721 0.00048
O16 -0.00123 0.00165 0.00146
O17 -0.00029 -0.00472 0.00086
O18 0.00536 -0.00274 0.00571
O19 0.00045 -0.00617 0.00305
O20 -0.00045 -0.00165 -0.00243
O21 0.00139 0.00095 0.00040
O22 -0.00108 0.00234 0.00168
O23 0.00095 -0.00318 -0.00435
O24 -0.00029 -0.00087 -0.02143
Al1 0.00429 0.00133 0.00150
Al2 0.00087 -0.00267 -0.00418
Al3 0.00540 -0.03354 -0.01409
Al4 -0.01185 -0.04179 -0.02205
Al5 -0.00087 -0.00077 0.00103
Al6 -0.00346 0.00866 -0.00517
Al7 0.00047 0.00955 0.00523
Al8 -0.00403 0.00432 0.00431
Sc1 -0.00214 0.00877 0.00413
Sc2 0.00643 0.00975 -0.00449
Sc3 -0.01395 -0.01088 0.00231
Sc4 0.00122 -0.00583 -0.00297
Sc5 0.00058 0.00168 -0.00510
Ce1 -0.00091 0.01381 -0.00017
Ce2 -0.00042 -0.00193 0.00300
Ce3 0.00181 0.00231 0.00402

O11 moved by -0.00276 -0.00315 0.01440; energy -48499.677391
O1 -0.00114 -0.00006 0.00389
O2 -0.01017 -0.01321 0.00279
O3 -0.00266 0.00188 -0.00060
O4 -0.00030 -0.00257 -0.00382
O5 0.01880 -0.01611 0.01915
O6 0.00072 -0.00184 0.00491
O7 -0.01922 -0.01401 0.01982
O8 -0.00212 0.00091 -0.00820
O9 0.00028 0.00366 -0.00650
O10 -0.00090 -0.00956 -0.00465
O11 -0.01336 -0.01245 -0.42328
O12 -0.00785 0.01793 0.01383
O13 0.00073 0.00046 -0.00283
O14 0.00045 -0.00089 0.00286
O15 0.01582 0.00531 0.02532
O16 -0.00025 -0.00099 0.00687
O17 -0.00105 0.00002 0.00146
O18 0.00204 -0.00137 -0.00389
O19 0.00002 0.00160 -0.00013
O20 0.00232 0.00160 0.00361
O21 0.00025 0.00109 0.00503
O22 -0.00195 0.00014 0.00540
O23 -0.00156 0.00325 0.00698
O24 0.00109 0.01685 0.03199
Al1 0.00198 -0.00054 0.00793
Al2 0.00151 0.00121 -0.00743
Al3 -0.05021 0.00697 0.20109
Al4 0.04699 0.01267 0.10802
Al5 -0.00092 0.00056 -0.00503
Al6 -0.00257 0.00428 -0.00078
Al7 0.00451 -0.00850 -0.00197
Al8 0.00461 -0.00387 -0.00688
Sc1 -0.00071 -0.00071 -0.00026
Sc2 0.00536 0.00925 0.00917
Sc3 0.01599 -0.00632 0.01280
Sc4 -0.00339 -0.00009 0.00065
Sc5 0.00060 0.00462 -0.01370
Ce1 -0.00031 0.00221 0.02258
Ce2 0.00025 0.00541 -0.01685
Ce3 -0.00363 -0.00878 -0.00930

O11 moved by 0.00276 0.00315 -0.01440; energy -48499.677446
O1 0.00110 -0.00074 -0.00582
O2 0.00945 0.01272 -0.00208
O3 0.00256 -0.00215 -0.00003
O4 0.00081 0.00250 0.00494
O5 -0.01903 0.01817 -0.02059
O6 -0.00023 0.00146 -0.00658
O7 0.01874 0.01474 -0.01866
O8 0.00198 -0.00038 0.00980
O9 0.00070 -0.00379 0.00670
O10 -0.00016 0.01085 0.00574
O11 0.02237 0.01294 0.40983
O12 0.00792 -0.01868 -0.01175
O13 -0.00070 -0.00022 0.00434
O14 0.00004 0.00041 -0.00237
O15 -0.01479 -0.00522 -0.02501
O16 -0.00075 0.00104 -0.00798
O17 0.00039 -0.00133 -0.00198
O18 -0.00142 0.00163 0.00666
O19 -0.00066 -0.00142 -0.00120
O20 -0.00199 -0.00175 -0.00539
O21 -0.00061 -0.00061 -0.00540
O22 0.00139 0.00054 -0.00609
O23 0.00233 -0.00324 -0.00844
O24 -0.00049 -0.01644 -0.03469
Al1 -0.00243 -0.00042 -0.01104
Al2 -0.00129 -0.00179 0.00984
Al3 0.04490 -0.00510 -0.18447
Al4 -0.05072 -0.01650 -0.11178
Al5 -0.00028 -0.00001 0.00738
Al6 0.00213 -0.00423 -0.00162
Al7 -0.00358 0.01056 0.00535
Al8 -0.00349 0.00337 0.00678
Sc1 -0.00053 0.00095 0.00260
Sc2 -0.00326 -0.00975 -0.01140
Sc3 -0.01735 0.00661 -0.01539
Sc4 0.00305 0.00083 -0.00204
Sc5 -0.00053 -0.00430 0.01619
Ce1 0.00240 -0.00461 -0.02525
Ce2 -0.00017 -0.00580 0.02111
Ce3 0.00222 0.00910 0.00978

O12 moved by 0.01500 0.00001 0.00000; energy -48499.678783
O1 -0.00070 -0.00050 -0.00065
O2 0.00077 -0.00074 -0.00059
O3 -0.00010 0.00047 -0.00041
O4 0.00214 -0.00170 0.00370
O5 -0.00097 0.00100 -0.00311
O6 0.00234 -0.00180 0.00120
O7 -0.00254 0.00929 0.00053
O8 0.00996 0.00577 0.00500
O9 -0.00033 -0.00064 0.00145
O10 -0.00467 0.00164 0.00109
O11 -0.00224 -0.00746 -0.00937
O12 -0.21169 0.11869 0.10679
O13 0.01473 0.00919 -0.00634
O14 -0.00092 0.00089 0.00091
O15 0.02925 -0.02673 0.00737
O16 0.00234 0.00035 -0.00091
O17 0.00589 -0.02008 -0.00407
O18 0.00319 0.00112 0.00100
O19 -0.00044 0.00094 -0.00343
O20 0.00289 0.00369 0.00332
O21 0.03097 0.00578 -0.02027
O22 -0.00234 0.00015 -0.00114
O23 -0.00595 -0.00115 -0.00528
O24 0.00093 -0.00003 -0.00342
Al1 -0.01036 0.00391 -0.00180
Al2 0.00139 0.00006 0.00073
Al3 0.04763 -0.04198 -0.00945
Al4 0.00363 -0.00076 0.00231
Al5 -0.00208 -0.00034 0.00066
Al6 0.00042 -0.00426 -0.00062
Al7 -0.00029 0.00126 0.00357
Al8 0.09335 -0.04406 -0.06305
Sc1 -0.00058 0.00097 -0.00177
Sc2 0.00181 0.00317 -0.00924
Sc3 -0.00364 -0.00200 -0.00244
Sc4 -0.02098 -0.00801 0.00093
Sc5 -0.00064 -0.00321 0.00827
Ce1 0.01410 -0.00295 -0.00164
Ce2 0.00424 0.00308 0.00710
Ce3 -0.00046 -0.00304 -0.00693

O12 moved by -0.01500 -0.00001 0.00000; energy -48499.678764
O1 0.00065 -0.00032 -0.00131
O2 -0.00148 0.00004 0.00125
O3 -0.00005 -0.00076 -0.00026
O4 -0.00160 0.00160 -0.00272
O5 0.00118 0.00080 0.00158
O6 -0.00188 0.00127 -0.00282
O7 0.00253 -0.00824 0.00036
O8 -0.01011 -0.00533 -0.00344
O9 0.00109 0.00038 -0.00135
O10 0.00349 -0.00051 0.00002
O11 0.00122 0.00822 0.01121
O12 0.21514 -0.12273 -0.11148
O13 -0.01435 -0.00876 0.00761
O14 0.00135 -0.00134 -0.00049
O15 -0.02826 0.02605 -0.00737
O16 -0.00334 -0.00034 -0.00022
O17 -0.00654 0.01896 0.00363
O18 -0.00253 -0.00087 0.00182
O19 -0.00011 -0.00078 0.00205
O20 -0.00253 -0.00390 -0.00513
O21 -0.03176 -0.00545 0.02033
O22 0.00178 0.00050 0.00036
O23 0.00676 0.00109 0.00360
O24 -0.00018 0.00079 0.00117
Al1 0.00992 -0.00487 -0.00119
Al2 -0.00109 -0.00060 0.00175
Al3 -0.04832 0.04081 0.00649
Al4 -0.00280 -0.00110 -0.00186
Al5 0.00087 0.00088 0.00170
Al6 -0.00077 0.00421 -0.00188
Al7 0.00124 0.00078 -0.00010
Al8 -0.09607 0.04757 0.06871
Sc1 -0.00068 -0.00071 0.00418
Sc2 0.00025 -0.00383 0.00683
Sc3 0.00215 0.00236 0.00006
Sc4 0.02057 0.00891 -0.00238
Sc5 0.00058 0.00358 -0.00579
Ce1 -0.01231 0.00099 -0.00049
Ce2 -0.00407 -0.00340 -0.00276
Ce3 0.00012 0.00404 0.00836

O12 moved by -0.00055 0.01499 0.00000; energy -48499.678070
O1 -0.00017 0.00050 -0.00077
O2 0.00207 -0.00368 -0.00027
O3 0.00063 0.00211 0.00164
O4 -0.00114 0.00235 -0.00221
O5 -0.00020 -0.00330 -0.00105
O6 0.00006 -0.00204 -0.00134
O7 0.00974 0.03740 -0.00016
O8 0.00256 -0.00283 0.00501
O9 0.00064 0.00292 0.00123
O10 -0.00094 0.00909 -0.00171
O11 -0.00814 0.00982 0.02071
O12 0.12702 -0.29963 -0.08976
O13 0.00799 -0.00141 -0.00297
O14 0.00140 0.00461 0.00210
O15 -0.03041 0.01403 -0.00869
O16 -0.00105 0.00338 -0.00308
O17 -0.01537 0.02710 0.00462
O18 0.00023 0.00550 0.00229
O19 -0.00169 0.00034 -0.00242
O20 -0.00011 0.00128 0.00057
O21 0.00390 -0.00939 -0.00420
O22 0.00071 0.00127 -0.00371
O23 -0.00083 0.00289 0.01732
O24 0.00007 0.00330 0.00274
Al1 0.00051 0.00716 0.00052
Al2 0.00119 0.00043 0.00361
Al3 -0.03820 0.13622 0.01669
Al4 -0.00440 -0.00240 -0.00781
Al5 -0.00070 -0.00361 0.00021
Al6 -0.00345 -0.00898 -0.00031
Al7 0.00111 -0.00091 -0.00316
Al8 -0.05130 0.06791 0.05298
Sc1 0.00012 -0.00125 0.00140
Sc2 0.00155 -0.02001 0.00099
Sc3 0.00243 -0.00385 -0.00556
Sc4 -0.00071 -0.00220 -0.00017
Sc5 -0.00098 0.00257 0.00452
Ce1 0.00078 0.01886 -0.00394
Ce2 -0.00079 -0.01482 0.00283
Ce3 -0.00408 0.01927 0.00132

O12 moved by 0.00055 -0.01499 0.00000; energy -48499.678005
O1 0.00013 -0.00132 -0.00119
O2 -0.00277 0.00300 0.00094
O3 -0.00075 -0.00240 -0.00233
O4 0.00161 -0.00252 0.00321
O5 0.00035 0.00516 -0.00055
O6 0.00043 0.00158 -0.00039
O7 -0.01007 -0.03717 0.00107
O8 -0.00259 0.00344 -0.00332
O9 0.00008 -0.00319 -0.00118
O10 -0.00018 -0.00786 0.00276
O11 0.00739 -0.00914 -0.01913
O12 -0.13040 0.31437 0.09273
O13 -0.00783 0.00153 0.00443
O14 -0.00090 -0.00510 -0.00163
O15 0.03158 -0.01426 0.00867
O16 0.00002 -0.00332 0.00197
O17 0.01437 -0.02820 -0.00496
O18 0.00040 -0.00524 0.00054
O19 0.00109 -0.00018 0.00101
O20 0.00042 -0.00165 -0.00254
O21 -0.00406 0.00994 0.00364
O22 -0.00128 -0.00059 0.00296
O23 0.00166 -0.00302 -0.01879
O24 0.00067 -0.00255 -0.00503
Al1 -0.00099 -0.00813 -0.00366
Al2 -0.00095 -0.00102 -0.00112
Al3 0.04365 -0.15164 -0.02273
Al4 0.00529 0.00056 0.00837
Al5 -0.00053 0.00419 0.00213
Al6 0.00294 0.00899 -0.00219
Al7 -0.00017 0.00297 0.00667
Al8 0.05000 -0.06799 -0.05057
Sc1 -0.00138 0.00153 0.00112
Sc2 0.00062 0.01950 -0.00327
Sc3 -0.00399 0.00418 0.00318
Sc4 0.00042 0.00279 -0.00139
Sc5 0.00102 -0.00233 -0.00188
Ce1 0.00118 -0.02102 0.00156
Ce2 0.00093 0.01452 0.00140
Ce3 0.00260 -0.01840 -0.00048

O12 moved by -0.00276 -0.00315 0.01440; energy -48499.678822
O1 0.00045 0.00023 0.00258
O2 -0.00770 0.00199 0.00648
O3 0.00054 0.00030 0.00407
O4 0.00470 -0.00602 0.00240
O5 0.00347 0.00405 0.01101
O6 0.00044 -0.00151 0.00557
O7 -0.00052 -0.00981 -0.00839
O8 0.00278 0.00469 -0.00377
O9 0.00161 0.00157 0.00114
O10 0.00146 -0.00709 -0.00367
O11 -0.00818 0.01867 0.01372
O12 0.12158 -0.04649 -0.20353
O13 -0.01091 -0.00492 -0.00472
O14 0.00114 0.00089 -0.00314
O15 0.01033 -0.00730 -0.00979
O16 -0.00109 -0.00081 0.00129
O17 -0.00238 0.00507 -0.00903
O18 -0.00110 -0.00191 -0.00234
O19 0.00159 -0.00692 0.01396
O20 0.00132 0.00234 0.00564
O21 -0.02289 -0.00536 0.00929
O22 -0.00107 -0.00333 0.00703
O23 -0.00269 0.01736 0.02723
O24 -0.00153 0.00316 0.00693
Al1 0.00044 -0.00201 -0.00066
Al2 -0.00113 0.00075 -0.00760
Al3 -0.00872 0.00005 0.04008
Al4 -0.00318 -0.00505 -0.00793
Al5 -0.00029 -0.00116 -0.00038
Al6 0.00197 0.00467 0.00543
Al7 0.00489 0.00254 -0.01250
Al8 -0.07149 0.03741 0.10132
Sc1 -0.00293 0.00213 -0.00756
Sc2 -0.00278 0.00453 0.00837
Sc3 0.00291 -0.00380 -0.00437
Sc4 0.00212 0.00739 0.01161
Sc5 0.00225 0.00436 -0.01533
Ce1 -0.00816 -0.00210 0.01035
Ce2 0.00056 -0.00219 0.00059
Ce3 -0.00777 -0.00641 0.00859

O12 moved by 0.00276 0.00315 -0.01440; energy -48499.678797
O1 -0.00049 -0.00107 -0.00461
O2 0.00725 -0.00278 -0.00585
O3 -0.00064 -0.00055 -0.00473
O4 -0.00431 0.00598 -0.00135
O5 -0.00341 -0.00247 -0.01273
O6 0.00003 0.00110 -0.00736
O7 0.00046 0.01100 0.00922
O8 -0.00280 -0.00417 0.00560
O9 -0.00089 -0.00185 -0.00101
O10 -0.00266 0.00834 0.00485
O11 0.00741 -0.01827 -0.01202
O12 -0.11615 0.03864 0.20387
O13 0.01118 0.00510 0.00633
O14 -0.00065 -0.00136 0.00358
O15 -0.00986 0.00745 0.00953
O16 0.00008 0.00083 -0.00254
O17 0.00181 -0.00658 0.00849
O18 0.00176 0.00218 0.00524
O19 -0.00226 0.00718 -0.01564
O20 -0.00101 -0.00260 -0.00761
O21 0.02221 0.00581 -0.00978
O22 0.00053 0.00392 -0.00778
O23 0.00350 -0.01700 -0.02846
O24 0.00227 -0.00237 -0.00926
Al1 -0.00093 0.00107 -0.00260
Al2 0.00134 -0.00131 0.01018
Al3 0.00817 0.00059 -0.04290
Al4 0.00404 0.00327 0.00839
Al5 -0.00092 0.00172 0.00282
Al6 -0.00242 -0.00468 -0.00798
Al7 -0.00398 -0.00055 0.01598
Al8 0.06706 -0.03331 -0.09724
Sc1 0.00173 -0.00191 0.01007
Sc2 0.00494 -0.00521 -0.01099
Sc3 -0.00448 0.00413 0.00188
Sc4 -0.00246 -0.00671 -0.01311
Sc5 -0.00218 -0.00403 0.01808
Ce1 0.01057 0.00136 -0.01503
Ce2 -0.00046 0.00182 0.00399
Ce3 0.00663 0.00728 -0.00753

O13 moved by 0.01500 0.00001 0.00000; energy -48499.678820
O1 0.00056 -0.00065 -0.00276
O2 -0.00762 -0.00109 -0.00323
O3 -0.00193 -0.00081 -0.00128
O4 0.03090 0.00633 -0.02007
O5 0.00281 0.00487 0.00392
O6 -0.00002 0.00042 -0.00379
O7 0.00297 0.00167 0.00013
O8 0.00366 -0.01626 -0.00442
O9 0.00330 -0.00017 -0.00059
O10 0.02883 -0.02466 0.00719
O11 -0.00197 0.00150 0.00153
O12 0.01451 0.00787 -0.00586
O13 -0.20770 0.11608 0.10608
O14 -0.00218 -0.00801 -0.01052
O15 -0.00305 0.00083 0.00032
O16 -0.00130 -0.00056 0.00069
O17 0.01440 0.00645 0.00545
O18 -0.00270 0.00653 0.00143
O19 0.00200 -0.00146 0.00115
O20 -0.00087 0.00010 -0.00340
O21 0.00166 -0.00189 0.00326
O22 -0.00051 0.00085 -0.00060
O23 0.00172 -0.00058 -0.00123
O24 -0.00019 0.00046 -0.00049
Al1 0.08867 -0.04521 -0.06710
Al2 -0.00042 -0.00006 0.00286
Al3 0.00048 -0.00431 -0.00084
Al4 -0.00132 -0.00183 -0.00022
Al5 0.00198 0.00032 0.00338
Al6 0.04760 -0.04125 -0.00859
Al7 0.00201 0.00122 0.00115
Al8 -0.00933 0.00520 -0.00036
Sc1 -0.00157 -0.00323 0.00843
Sc2 -0.01907 -0.00995 0.00098
Sc3 0.00255 0.00423 0.00412
Sc4 0.00016 0.00369 -0.00755
Sc5 -0.00006 0.00133 -0.00165
Ce1 0.00172 -0.00437 -0.00890
Ce2 -0.00327 -0.00176 0.00118
Ce3 0.01262 -0.00185 0.00019

O13 moved by -0.01500 -0.00001 0.00000; energy -48499.678831
O1 -0.00062 -0.00017 0.00077
O2 0.00701 0.00050 0.00414
O3 0.00181 0.00052 0.00063
O4 -0.03006 -0.00635 0.02061
O5 -0.00269 -0.00331 -0.00566
O6 0.00044 -0.00089 0.00204
O7 -0.00310 -0.00076 0.00077
O8 -0.00377 0.01663 0.00604
O9 -0.00260 -0.00011 0.00068
O10 -0.03027 0.02623 -0.00632
O11 0.00111 -0.00081 0.00021
O12 -0.01451 -0.00899 0.00794
O13 0.20512 -0.11312 -0.09839
O14 0.00280 0.00750 0.01086
O15 0.00382 -0.00095 -0.00049
O16 0.00027 0.00057 -0.00187
O17 -0.01491 -0.00763 -0.00576
O18 0.00325 -0.00645 0.00144
O19 -0.00256 0.00161 -0.00266
O20 0.00115 -0.00041 0.00141
O21 -0.00214 0.00229 -0.00362
O22 -0.00001 -0.00019 -0.00012
O23 -0.00086 0.00063 -0.00025
O24 0.00095 0.00029 -0.00180
Al1 -0.08570 0.04051 0.05857
Al2 0.00068 -0.00050 -0.00039
Al3 -0.00089 0.00419 -0.00195
Al4 0.00216 0.00002 0.00072
Al5 -0.00314 0.00028 -0.00093
Al6 -0.04763 0.04219 0.00626
Al7 -0.00110 0.00080 0.00232
Al8 0.01046 -0.00569 0.00011
Sc1 0.00038 0.00344 -0.00586
Sc2 0.02123 0.00920 -0.00341
Sc3 -0.00408 -0.00385 -0.00655
Sc4 -0.00046 -0.00289 0.00607
Sc5 0.00007 -0.00103 0.00430
Ce1 -0.00102 0.00263 0.00638
Ce2 0.00332 0.00140 0.00314
Ce3 -0.01387 0.00265 0.00064

O13 moved by -0.00055 0.01499 0.00000; energy -48499.678018
O1 -0.00042 0.00254 0.00248
O2 -0.00165 0.00075 0.01840
O3 0.00100 0.00101 -0.00342
O4 0.00397 -0.00973 -0.00320
O5 -0.00023 0.00249 0.00051
O6 -0.00130 -0.00003 -0.00271
O7 -0.00012 0.00600 0.00153
O8 -0.01131 0.02753 0.00886
O9 -0.00018 0.00364 -0.00178
O10 -0.03183 0.01432 -0.00775
O11 0.00123 0.00556 0.00272
O12 0.00852 -0.00193 -0.00246
O13 0.12427 -0.31252 -0.09374
O14 -0.00786 0.01097 0.02362
O15 0.00052 0.00834 -0.00230
O16 -0.00009 0.00340 0.00047
O17 0.00391 -0.00540 0.00455
O18 0.00786 0.03426 -0.00203
O19 -0.00055 -0.00174 -0.00131
O20 -0.00011 -0.00452 -0.00088
O21 -0.00220 0.00266 -0.00352
O22 0.00051 0.00239 0.00130
O23 0.00245 -0.00324 -0.00084
O24 -0.00001 0.00111 -0.00053
Al1 -0.04555 0.06616 0.04735
Al2 0.00110 -0.00257 -0.00319
Al3 -0.00398 -0.00899 -0.00081
Al4 0.00044 -0.00464 -0.00072
Al5 -0.00555 -0.00140 -0.00696
Al6 -0.04522 0.15527 0.01712
Al7 0.00134 0.00199 0.00402
Al8 0.00144 0.00792 0.00159
Sc1 -0.00150 0.00252 0.00436
Sc2 0.00079 -0.00347 -0.00056
Sc3 -0.00236 -0.01569 0.00049
Sc4 0.00114 -0.01765 0.00020
Sc5 0.00056 -0.00124 0.00173
Ce1 -0.00198 0.01777 0.00070
Ce2 0.00363 -0.00427 -0.00265
Ce3 -0.00067 0.02040 -0.00063

O13 moved by 0.00055 -0.01499 0.00000; energy -48499.678096
O1 0.00038 -0.00333 -0.00443
O2 0.00088 -0.00126 -0.01771
O3 -0.00112 -0.00134 0.00272
O4 -0.00371 0.00951 0.00442
O5 0.00039 -0.00052 -0.00197
O6 0.00179 -0.00048 0.00099
O7 -0.00001 -0.00511 -0.00063
O8 0.01152 -0.02723 -0.00738
O9 0.00095 -0.00395 0.00183
O10 0.03029 -0.01298 0.00878
O11 -0.00213 -0.00478 -0.00093
O12 -0.00833 0.00102 0.00444
O13 -0.12036 0.29672 0.09453
O14 0.00818 -0.01137 -0.02294
O15 0.00020 -0.00856 0.00218
O16 -0.00092 -0.00337 -0.00156
O17 -0.00462 0.00397 -0.00506
O18 -0.00706 -0.03342 0.00480
O19 -0.00008 0.00193 -0.00009
O20 0.00043 0.00413 -0.00102
O21 0.00182 -0.00218 0.00313
O22 -0.00107 -0.00173 -0.00202
O23 -0.00160 0.00325 -0.00065
O24 0.00074 -0.00035 -0.00174
Al1 0.04746 -0.06761 -0.05300
Al2 -0.00085 0.00200 0.00560
Al3 0.00375 0.00882 -0.00195
Al4 0.00046 0.00276 0.00127
Al5 0.00430 0.00195 0.00926
Al6 0.03897 -0.13950 -0.01672
Al7 -0.00039 0.00007 -0.00058
Al8 -0.00028 -0.00842 -0.00170
Sc1 0.00022 -0.00218 -0.00195
Sc2 0.00126 0.00304 -0.00179
Sc3 0.00083 0.01600 -0.00272
Sc4 -0.00157 0.01832 -0.00181
Sc5 -0.00052 0.00157 0.00080
Ce1 0.00407 -0.02006 -0.00308
Ce2 -0.00344 0.00395 0.00693
Ce3 -0.00079 -0.01932 0.00176

O13 moved by -0.00276 -0.00315 0.01440; energy -48499.678806
O1 -0.00200 0.00249 0.00680
O2 -0.00374 0.01760 0.03196
O3 -0.00071 -0.00327 0.00538
O4 -0.02264 -0.00656 0.01133
O5 0.00121 0.00345 0.00619
O6 0.00211 -0.00712 0.01441
O7 -0.00120 -0.00240 -0.00340
O8 -0.00215 0.00572 -0.00688
O9 -0.00045 -0.00060 0.00167
O10 0.00850 -0.00571 -0.00956
O11 0.00075 0.00156 -0.00236
O12 -0.01120 -0.00559 -0.00466
O13 0.10973 -0.04135 -0.20601
O14 -0.00729 0.01984 0.01525
O15 0.00186 -0.00775 -0.00401
O16 0.00089 0.00186 0.00080
O17 0.00405 0.00469 -0.00614
O18 -0.00034 -0.01076 -0.00600
O19 -0.00016 -0.00139 0.00561
O20 0.00364 0.00310 0.01036
O21 0.00506 -0.00565 0.00203
O22 0.00045 0.00047 0.00483
O23 -0.00609 0.00234 0.00472
O24 0.00069 0.00086 0.00268
Al1 -0.06254 0.03095 0.09594
Al2 0.00512 0.00104 -0.01339
Al3 0.00198 0.00487 0.00543
Al4 0.00081 -0.00263 -0.00126
Al5 -0.00372 -0.00371 -0.00713
Al6 -0.00809 -0.00254 0.03950
Al7 -0.00053 0.00247 -0.00675
Al8 0.00121 -0.00225 0.00070
Sc1 0.00110 0.00477 -0.01550
Sc2 0.00409 0.00657 0.01104
Sc3 -0.00011 -0.00114 -0.00329
Sc4 -0.00401 0.00583 0.01001
Sc5 -0.00245 0.00209 -0.00781
Ce1 -0.00623 -0.00775 0.00749
Ce2 0.00375 -0.00405 -0.00146
Ce3 -0.01127 -0.00039 0.01148

O13 moved by 0.00276 0.00315 -0.01440; energy -48499.678780
O1 0.00196 -0.00334 -0.00876
O2 0.00307 -0.01869 -0.03164
O3 0.00059 0.00305 -0.00600
O4 0.02343 0.00642 -0.01026
O5 -0.00103 -0.00164 -0.00768
O6 -0.00154 0.00652 -0.01586
O7 0.00106 0.00326 0.00422
O8 0.00202 -0.00503 0.00864
O9 0.00119 0.00034 -0.00150
O10 -0.00936 0.00664 0.01079
O11 -0.00161 -0.00082 0.00417
O12 0.01127 0.00463 0.00646
O13 -0.11471 0.04854 0.20933
O14 0.00768 -0.01999 -0.01474
O15 -0.00106 0.00749 0.00376
O16 -0.00189 -0.00183 -0.00198
O17 -0.00480 -0.00600 0.00547
O18 0.00096 0.01078 0.00891
O19 -0.00042 0.00153 -0.00696
O20 -0.00324 -0.00323 -0.01212
O21 -0.00534 0.00602 -0.00246
O22 -0.00103 0.00014 -0.00558
O23 0.00672 -0.00223 -0.00618
O24 0.00004 -0.00008 -0.00491
Al1 0.06747 -0.03652 -0.10340
Al2 -0.00484 -0.00156 0.01584
Al3 -0.00228 -0.00501 -0.00810
Al4 0.00007 0.00079 0.00169
Al5 0.00251 0.00421 0.00953
Al6 0.00789 0.00167 -0.04192
Al7 0.00150 -0.00045 0.01009
Al8 -0.00003 0.00170 -0.00069
Sc1 -0.00238 -0.00453 0.01778
Sc2 -0.00199 -0.00710 -0.01344
Sc3 -0.00146 0.00147 0.00070
Sc4 0.00361 -0.00500 -0.01130
Sc5 0.00243 -0.00172 0.01032
Ce1 0.00787 0.00560 -0.00992
Ce2 -0.00357 0.00372 0.00588
Ce3 0.00928 0.00022 -0.00818

O14 moved by 0.01500 0.00001 0.00000; energy -48499.679188
O1 -0.00585 -0.00152 -0.00585
O2 -0.00090 -0.00106 -0.00168
O3 -0.00327 -0.00020 -0.00139
O4 0.00229 0.00006 0.00227
O5 0.00087 0.00069 0.00022
O6 -0.00065 -0.00218 -0.00035
O7 0.00551 -0.00272 0.00410
O8 0.00080 0.00084 0.00036
O9 0.00287 0.00029 0.00092
O10 0.00299 0.00320 0.01596
O11 -0.00129 -0.00023 0.00083
O12 -0.00100 0.00064 0.00193
O13 -0.00248 -0.00796 -0.00922
O14 -0.15815 -0.01706 -0.04589
O15 -0.00396 -0.00251 -0.00048
O16 0.02704 0.01393 0.01190
O17 0.01200 0.00135 0.00313
O18 0.00568 0.00790 -0.01421
O19 0.00281 0.00108 -0.00024
O20 0.00679 -0.01429 0.02454
O21 0.00199 0.00136 0.00012
O22 0.00084 -0.00515 -0.00339
O23 0.00527 0.01016 -0.00778
O24 0.00204 0.00263 -0.00747
Al1 -0.00283 0.00053 0.00079
Al2 0.00272 0.00113 0.00283
Al3 0.00221 0.00334 -0.00276
Al4 -0.00250 0.00001 0.00056
Al5 0.06750 0.01179 0.05474
Al6 0.03635 -0.00171 -0.02104
Al7 0.00071 -0.00028 0.00625
Al8 -0.00562 -0.00392 -0.00244
Sc1 -0.00070 0.00379 -0.00562
Sc2 -0.01071 0.00037 -0.00371
Sc3 0.00119 -0.00208 0.00377
Sc4 -0.00494 -0.00801 0.00121
Sc5 -0.00475 -0.00304 -0.00157
Ce1 0.00236 -0.00382 -0.00224
Ce2 0.00409 0.00540 -0.00004
Ce3 0.01270 0.00722 0.00092

O14 moved by -0.01500 -0.00001 0.00000; energy -48499.679175
O1 0.00588 0.00072 0.00387
O2 0.00024 0.00036 0.00240
O3 0.00318 -0.00008 0.00075
O4 -0.00182 -0.00020 -0.00124
O5 -0.00071 0.00109 -0.00176
O6 0.00112 0.00175 -0.00139
O7 -0.00573 0.00371 -0.00326
O8 -0.00089 -0.00028 0.00133
O9 -0.00216 -0.00057 -0.00081
O10 -0.00401 -0.00205 -0.01488
O11 0.00043 0.00099 0.00100
O12 0.00126 -0.00158 0.00001
O13 0.00248 0.00824 0.01082
O14 0.15969 0.01482 0.04015
O15 0.00473 0.00233 0.00036
O16 -0.02808 -0.01357 -0.01281
O17 -0.01272 -0.00267 -0.00371
O18 -0.00514 -0.00764 0.01698
O19 -0.00343 -0.00092 -0.00116
O20 -0.00660 0.01389 -0.02630
O21 -0.00246 -0.00091 -0.00056
O22 -0.00127 0.00602 0.00277
O23 -0.00442 -0.01030 0.00647
O24 -0.00131 -0.00200 0.00545
Al1 0.00244 -0.00155 -0.00396
Al2 -0.00255 -0.00164 -0.00038
Al3 -0.00263 -0.00354 0.00000
Al4 0.00342 -0.00188 -0.00013
Al5 -0.06726 -0.00994 -0.04803
Al6 -0.03739 0.00178 0.01902
Al7 0.00018 0.00236 -0.00284
Al8 0.00677 0.00355 0.00233
Sc1 -0.00054 -0.00355 0.00811
Sc2 0.01281 -0.00096 0.00147
Sc3 -0.00276 0.00242 -0.00623
Sc4 0.00473 0.00869 -0.00264
Sc5 0.00485 0.00331 0.00411
Ce1 -0.00052 0.00184 0.00004
Ce2 -0.00576 -0.00546 0.00469
Ce3 -0.01404 -0.00657 -0.00002

O14 moved by -0.00055 0.01499 0.00000; energy -48499.679565
O1 -0.00049 0.00012 0.01452
O2 -0.00093 0.00285 0.00407
O3 0.00080 -0.00262 -0.00234
O4 -0.00130 -0.00068 0.00011
O5 0.00057 0.00253 0.00121
O6 -0.00085 0.00565 -0.00486
O7 -0.00175 0.00177 -0.00284
O8 -0.00011 0.00411 -0.00005
O9 0.00140 -0.00177 -0.00161
O10 0.00096 -0.00633 0.00074
O11 -0.00089 0.00146 0.00036
O12 0.00122 0.00439 0.00336
O13 -0.00755 0.01126 0.02256
O14 -0.00986 -0.10765 -0.04356
O15 0.00297 0.02909 0.00030
O16 0.01357 0.00896 0.00773
O17 -0.00171 -0.00582 -0.00070
O18 0.00655 -0.00086 -0.00903
O19 -0.00044 0.00210 -0.00118
O20 -0.01128 0.00067 -0.02190
O21 -0.00304 0.00599 0.00067
O22 -0.00055 0.00495 0.00133
O23 0.01014 0.00275 -0.00846
O24 -0.00033 -0.00282 0.00093
Al1 0.00454 -0.00524 -0.00636
Al2 -0.00020 -0.00781 -0.00170
Al3 0.00358 -0.00734 0.00221
Al4 0.00099 -0.00034 -0.00016
Al5 0.01060 0.04112 0.02263
Al6 -0.00352 0.03326 0.01076
Al7 0.00003 0.00373 0.00637
Al8 -0.00296 -0.00208 -0.00217
Sc1 -0.00128 -0.00097 0.00766
Sc2 -0.00046 0.00560 0.00013
Sc3 -0.00062 0.00110 -0.00119
Sc4 -0.00708 -0.01050 0.00414
Sc5 0.00114 -0.00897 -0.00238
Ce1 -0.00173 -0.00318 -0.00521
Ce2 -0.00096 0.01333 0.00481
Ce3 0.00085 -0.01184 -0.00089

O14 moved by 0.00055 -0.01499 0.00000; energy -48499.679562
O1 0.00047 -0.00105 -0.01644
O2 0.00025 -0.00357 -0.00341
O3 -0.00092 0.00236 0.00170
O4 0.00180 0.00059 0.00093
O5 -0.00042 -0.00078 -0.00278
O6 0.00134 -0.00609 0.00333
O7 0.00158 -0.00094 0.00372
O8 0.00004 -0.00360 0.00170
O9 -0.00066 0.00148 0.00173
O10 -0.00201 0.00753 0.00052
O11 0.00002 -0.00075 0.00141
O12 -0.00111 -0.00529 -0.00148
O13 0.00779 -0.01117 -0.02134
O14 0.01024 0.10925 0.04242
O15 -0.00216 -0.02898 -0.00058
O16 -0.01445 -0.00903 -0.00883
O17 0.00103 0.00455 0.00015
O18 -0.00592 0.00097 0.01193
O19 -0.00016 -0.00196 -0.00021
O20 0.01172 -0.00059 0.02009
O21 0.00271 -0.00561 -0.00105
O22 -0.00005 -0.00437 -0.00210
O23 -0.00955 -0.00268 0.00709
O24 0.00108 0.00362 -0.00317
Al1 -0.00498 0.00424 0.00325
Al2 0.00046 0.00731 0.00415
Al3 -0.00385 0.00723 -0.00491
Al4 -0.00012 -0.00149 0.00066
Al5 -0.01176 -0.04108 -0.02001
Al6 0.00285 -0.03309 -0.01221
Al7 0.00090 -0.00169 -0.00301
Al8 0.00411 0.00154 0.00208
Sc1 0.00004 0.00120 -0.00524
Sc2 0.00253 -0.00620 -0.00253
Sc3 -0.00093 -0.00072 -0.00124
Sc4 0.00662 0.01138 -0.00556
Sc5 -0.00115 0.00935 0.00492
Ce1 0.00362 0.00122 0.00308
Ce2 0.00097 -0.01363 -0.00036
Ce3 -0.00192 0.01055 0.00161

O14 moved by -0.00276 -0.00315 0.01440; energy -48499.677495
O1 -0.00208 0.01338 0.02597
O2 -0.00244 0.00329 0.00847
O3 -0.00138 0.00041 0.00637
O4 0.00052 0.00029 0.00608
O5 0.00191 0.00254 0.00428
O6 0.00031 0.00074 -0.00012
O7 0.00059 -0.00053 -0.00527
O8 -0.00117 0.00049 0.00261
O9 -0.00049 -0.00100 0.00739
O10 0.01679 0.00576 0.02492
O11 0.00057 -0.00048 0.00366
O12 0.00080 0.00012 -0.00252
O13 -0.00808 0.02120 0.01584
O14 -0.01213 -0.01729 -0.40339
O15 0.00001 -0.01075 -0.00561
O16 -0.00268 0.00594 -0.00829
O17 -0.00339 0.00012 -0.00981
O18 -0.01590 -0.01555 0.02458
O19 0.00058 -0.00169 0.00553
O20 0.02134 -0.01963 0.02371
O21 -0.00054 -0.00181 -0.00483
O22 -0.00191 0.00401 0.00054
O23 -0.00959 -0.01033 0.00101
O24 -0.00071 0.00014 0.00502
Al1 0.00450 -0.00417 -0.00905
Al2 0.00307 -0.00916 -0.00261
Al3 -0.00279 0.00383 -0.00065
Al4 0.00046 -0.00089 -0.00662
Al5 0.04008 0.01517 0.10794
Al6 -0.03008 0.00462 0.17115
Al7 0.00073 0.00307 -0.00671
Al8 0.00201 -0.00048 0.00965
Sc1 0.00061 0.00542 -0.01537
Sc2 -0.00258 -0.00024 0.00060
Sc3 -0.00137 0.00604 -0.02077
Sc4 0.00564 0.01006 0.01061
Sc5 0.00040 -0.00106 -0.00105
Ce1 -0.00219 -0.00997 -0.01151
Ce2 0.00187 -0.00385 0.02306
Ce3 -0.00125 0.00224 0.02522

O14 moved by 0.00276 0.00315 -0.01440; energy -48499.677413
O1 0.00209 -0.01393 -0.02761
O2 0.00178 -0.00398 -0.00781
O3 0.00126 -0.00071 -0.00707
O4 -0.00003 -0.00044 -0.00508
O5 -0.00174 -0.00076 -0.00593
O6 0.00018 -0.00124 -0.00165
O7 -0.00071 0.00143 0.00620
O8 0.00111 0.00007 -0.00089
O9 0.00126 0.00072 -0.00733
O10 -0.01820 -0.00471 -0.02413
O11 -0.00146 0.00124 -0.00186
O12 -0.00054 -0.00107 0.00450
O13 0.00830 -0.02121 -0.01446
O14 0.00520 0.01675 0.41827
O15 0.00071 0.01058 0.00553
O16 0.00138 -0.00610 0.00697
O17 0.00272 -0.00151 0.00935
O18 0.01688 0.01601 -0.02211
O19 -0.00117 0.00182 -0.00700
O20 -0.02058 0.01909 -0.02556
O21 0.00008 0.00224 0.00440
O22 0.00128 -0.00340 -0.00136
O23 0.01029 0.01021 -0.00258
O24 0.00143 0.00067 -0.00736
Al1 -0.00496 0.00319 0.00591
Al2 -0.00280 0.00854 0.00517
Al3 0.00245 -0.00404 -0.00217
Al4 0.00040 -0.00096 0.00716
Al5 -0.03697 -0.01241 -0.10055
Al6 0.03284 -0.00650 -0.19285
Al7 0.00024 -0.00101 0.01016
Al8 -0.00088 -0.00001 -0.00976
Sc1 -0.00187 -0.00514 0.01790
Sc2 0.00468 -0.00033 -0.00309
Sc3 -0.00016 -0.00573 0.01841
Sc4 -0.00598 -0.00940 -0.01228
Sc5 -0.00038 0.00144 0.00373
Ce1 0.00407 0.00813 0.00945
Ce2 -0.00202 0.00377 -0.01836
Ce3 -0.00013 -0.00133 -0.02427

O15 moved by 0.01500 0.00001 0.00000; energy -48499.677539
O1 -0.00194 0.00049 -0.00207
O2 -0.00388 0.00058 -0.00162
O3 -0.00075 -0.00144 -0.00198
O4 0.00209 0.00076 0.00105
O5 0.00296 0.00069 0.00199
O6 -0.00202 0.00010 0.00025
O7 0.05452 0.00327 0.00561
O8 0.00484 0.00848 -0.01934
O9 0.00330 -0.00052 -0.00049
O10 -0.00052 0.00040 0.00080
O11 0.00166 0.00161 0.01761
O12 0.02886 -0.03021 0.01029
O13 -0.00337 0.00009 0.00164
O14 -0.00409 0.00221 -0.00049
O15 -0.37792 0.03584 -0.10523
O16 0.01011 -0.01006 0.01314
O17 0.00290 -0.00176 -0.00143
O18 0.00094 -0.01275 -0.00901
O19 0.00083 -0.00020 0.00089
O20 -0.00113 -0.00138 -0.00212
O21 0.01972 0.02044 0.01131
O22 0.00976 0.00111 -0.00922
O23 0.00148 -0.00036 -0.00259
O24 0.00062 0.00127 0.00000
Al1 0.00176 -0.00809 0.00092
Al2 0.00399 -0.00042 0.00622
Al3 0.15523 -0.01233 0.08865
Al4 -0.00477 -0.00214 -0.00350
Al5 0.00540 0.00500 -0.00001
Al6 0.00732 0.00173 -0.00397
Al7 0.00116 0.00068 0.00236
Al8 -0.01427 -0.00103 0.01028
Sc1 -0.00140 0.00049 0.00113
Sc2 -0.00562 -0.00022 -0.00325
Sc3 0.00461 0.00259 0.00670
Sc4 0.09093 -0.00402 -0.01323
Sc5 -0.00776 0.00006 -0.00844
Ce1 0.00073 0.00305 -0.00830
Ce2 -0.01002 -0.00847 0.00751
Ce3 0.02379 0.00443 0.00794

O15 moved by -0.01500 -0.00001 0.00000; energy -48499.677513
O1 0.00190 -0.00129 0.00003
O2 0.00318 -0.00125 0.00227
O3 0.00064 0.00113 0.00126
O4 -0.00162 -0.00088 -0.00006
O5 -0.00280 0.00102 -0.00352
O6 0.00241 -0.00055 -0.00213
O7 -0.05436 -0.00272 -0.00494
O8 -0.00503 -0.00772 0.02060
O9 -0.00254 0.00023 0.00053
O10 -0.00057 0.00070 0.00028
O11 -0.00228 -0.00085 -0.01557
O12 -0.02873 0.02977 -0.00866
O13 0.00348 -0.00002 -0.00004
O14 0.00461 -0.00265 0.00094
O15 0.38153 -0.03492 0.11826
O16 -0.01107 0.00988 -0.01398
O17 -0.00356 0.00043 0.00097
O18 -0.00055 0.01277 0.01170
O19 -0.00145 0.00035 -0.00231
O20 0.00132 0.00102 0.00008
O21 -0.01979 -0.01940 -0.01134
O22 -0.01024 -0.00043 0.00859
O23 -0.00054 0.00038 0.00111
O24 0.00010 -0.00051 -0.00227
Al1 -0.00207 0.00698 -0.00407
Al2 -0.00385 -0.00018 -0.00362
Al3 -0.16897 0.01260 -0.10230
Al4 0.00555 0.00029 0.00396
Al5 -0.00644 -0.00438 0.00246
Al6 -0.00769 -0.00171 0.00134
Al7 -0.00021 0.00134 0.00112
Al8 0.01527 0.00044 -0.01042
Sc1 0.00017 -0.00020 0.00146
Sc2 0.00768 -0.00019 0.00100
Sc3 -0.00605 -0.00219 -0.00900
Sc4 -0.08131 0.00288 0.00968
Sc5 0.00785 0.00021 0.01084
Ce1 0.00109 -0.00484 0.00615
Ce2 0.00991 0.00825 -0.00327
Ce3 -0.02494 -0.00380 -0.00712

O15 moved by -0.00055 0.01499 0.00000; energy -48499.679519
O1 -0.00017 0.00026 -0.00384
O2 -0.00019 -0.00212 0.00000
O3 -0.00053 0.00184 0.00260
O4 0.00072 0.00213 0.00166
O5 0.00038 -0.00100 -0.00055
O6 0.00190 -0.00446 0.00619
O7 0.00870 0.00289 0.00413
O8 0.00223 -0.00749 0.00149
O9 -0.00055 0.00041 0.00332
O10 -0.00051 0.00624 0.00324
O11 0.00179 -0.00685 0.00490
O12 -0.02770 0.01404 -0.00925
O13 0.00098 0.00844 -0.00515
O14 -0.00197 0.02863 -0.00473
O15 0.04923 -0.11265 -0.01051
O16 -0.00933 0.00281 -0.00980
O17 -0.00071 0.00665 -0.00169
O18 -0.00984 0.01070 0.01399
O19 0.00002 -0.00047 0.00014
O20 0.00612 0.01182 0.00936
O21 0.01079 -0.00660 0.00118
O22 0.00031 -0.00450 -0.00207
O23 -0.00550 0.00467 0.00297
O24 0.00088 0.00223 -0.00075
Al1 -0.00291 0.00098 0.00234
Al2 0.00144 0.00462 0.00291
Al3 -0.01615 0.03887 -0.01096
Al4 -0.00031 -0.00124 -0.00177
Al5 0.00326 -0.01172 0.01065
Al6 0.00098 -0.02033 -0.00650
Al7 0.00048 -0.00039 -0.00251
Al8 0.00518 -0.00628 -0.00314
Sc1 -0.00011 -0.00064 -0.00562
Sc2 0.00336 -0.00955 -0.00428
Sc3 -0.00018 0.00277 -0.00758
Sc4 -0.00995 0.02609 0.00414
Sc5 -0.00159 0.00799 0.00163
Ce1 0.00189 -0.00312 0.00490
Ce2 -0.00551 -0.01017 0.01055
Ce3 -0.00689 0.02448 -0.00157

O15 moved by 0.00055 -0.01499 0.00000; energy -48499.679536
O1 0.00011 -0.00106 0.00192
O2 -0.00048 0.00134 0.00067
O3 0.00040 -0.00210 -0.00322
O4 -0.00017 -0.00226 -0.00063
O5 -0.00019 0.00285 -0.00096
O6 -0.00140 0.00393 -0.00781
O7 -0.00898 -0.00181 -0.00317
O8 -0.00238 0.00792 0.00034
O9 0.00131 -0.00063 -0.00317
O10 -0.00069 -0.00502 -0.00211
O11 -0.00253 0.00763 -0.00275
O12 0.02740 -0.01493 0.01101
O13 -0.00085 -0.00824 0.00646
O14 0.00240 -0.02926 0.00531
O15 -0.04969 0.10949 0.00792
O16 0.00829 -0.00269 0.00864
O17 0.00005 -0.00796 0.00108
O18 0.01068 -0.01043 -0.01131
O19 -0.00058 0.00062 -0.00156
O20 -0.00555 -0.01176 -0.01089
O21 -0.01100 0.00682 -0.00160
O22 -0.00087 0.00509 0.00119
O23 0.00609 -0.00460 -0.00439
O24 -0.00011 -0.00141 -0.00138
Al1 0.00239 -0.00181 -0.00542
Al2 -0.00115 -0.00518 -0.00035
Al3 0.01709 -0.03933 0.00907
Al4 0.00114 -0.00069 0.00213
Al5 -0.00454 0.01207 -0.00832
Al6 -0.00144 0.02032 0.00417
Al7 0.00045 0.00245 0.00580
Al8 -0.00403 0.00591 0.00311
Sc1 -0.00112 0.00099 0.00793
Sc2 -0.00126 0.00880 0.00186
Sc3 -0.00132 -0.00255 0.00505
Sc4 0.00969 -0.02509 -0.00553
Sc5 0.00155 -0.00757 0.00092
Ce1 -0.00005 0.00109 -0.00706
Ce2 0.00595 0.00976 -0.00620
Ce3 0.00539 -0.02069 0.00329

O15 moved by -0.00276 -0.00315 0.01440; energy -48499.679460
O1 -0.00008 -0.00327 0.00559
O2 -0.00057 -0.00188 0.00611
O3 -0.00044 0.00227 0.00308
O4 0.00009 -0.00128 0.00277
O5 0.00114 -0.00199 0.00664
O6 0.00360 0.00602 0.01064
O7 -0.01165 0.00343 -0.00652
O8 -0.00968 -0.00252 0.01178
O9 0.00062 0.00287 0.00359
O10 -0.00035 0.00210 -0.00036
O11 0.01330 0.00155 0.02472
O12 0.00752 -0.00586 -0.00870
O13 0.00094 -0.00377 -0.00249
O14 0.00115 -0.00639 -0.00420
O15 -0.04325 0.00381 -0.13418
O16 0.00866 -0.00237 -0.00105
O17 -0.00069 -0.00127 -0.00409
O18 -0.00532 0.00928 0.00435
O19 0.00031 0.00101 0.00225
O20 0.00144 0.00024 0.00254
O21 0.00298 -0.00063 -0.00761
O22 -0.01127 -0.00042 0.00875
O23 -0.00158 0.00049 -0.00057
O24 -0.00013 0.00098 0.00400
Al1 -0.00012 0.00666 -0.00586
Al2 0.00202 0.00086 -0.01414
Al3 0.06981 -0.00889 0.08129
Al4 -0.00329 -0.00250 -0.00903
Al5 -0.00426 0.00656 -0.00346
Al6 -0.00302 -0.00327 0.00754
Al7 0.00041 -0.00040 -0.00111
Al8 0.00088 0.00063 0.00492
Sc1 -0.00061 -0.00391 -0.00657
Sc2 0.00297 -0.00317 0.00065
Sc3 0.00177 -0.00453 -0.01460
Sc4 -0.02899 -0.00074 0.02657
Sc5 0.00027 -0.00168 -0.00362
Ce1 -0.00048 0.00421 -0.00624
Ce2 0.00738 0.00919 0.00275
Ce3 -0.00143 -0.00145 0.01390

O15 moved by 0.00276 0.00315 -0.01440; energy -48499.679468
O1 0.00004 0.00238 -0.00749
O2 -0.00011 0.00119 -0.00542
O3 0.00032 -0.00256 -0.00375
O4 0.00040 0.00117 -0.00171
O5 -0.00099 0.00375 -0.00823
O6 -0.00305 -0.00637 -0.01217
O7 0.01158 -0.00244 0.00740
O8 0.00983 0.00310 -0.01020
O9 0.00012 -0.00317 -0.00349
O10 -0.00082 -0.00095 0.00148
O11 -0.01446 -0.00088 -0.02332
O12 -0.00718 0.00480 0.01078
O13 -0.00077 0.00401 0.00394
O14 -0.00066 0.00582 0.00452
O15 0.04611 -0.00319 0.13392
O16 -0.00956 0.00238 -0.00015
O17 0.00002 -0.00007 0.00360
O18 0.00602 -0.00911 -0.00144
O19 -0.00090 -0.00085 -0.00368
O20 -0.00118 -0.00064 -0.00455
O21 -0.00346 0.00105 0.00712
O22 0.01052 0.00110 -0.00937
O23 0.00242 -0.00048 -0.00096
O24 0.00086 -0.00023 -0.00632
Al1 -0.00034 -0.00769 0.00272
Al2 -0.00173 -0.00144 0.01645
Al3 -0.07284 0.00847 -0.08413
Al4 0.00416 0.00068 0.00954
Al5 0.00298 -0.00587 0.00585
Al6 0.00260 0.00320 -0.01007
Al7 0.00054 0.00242 0.00459
Al8 0.00025 -0.00108 -0.00501
Sc1 -0.00065 0.00410 0.00905
Sc2 -0.00087 0.00254 -0.00311
Sc3 -0.00333 0.00494 0.01219
Sc4 0.02916 0.00121 -0.02764
Sc5 -0.00024 0.00197 0.00626
Ce1 0.00239 -0.00612 0.00406
Ce2 -0.00724 -0.00947 0.00171
Ce3 0.00011 0.00229 -0.01298

O16 moved by 0.01500 0.00001 0.00000; energy -48499.678520
O1 0.02421 0.00448 -0.01610
O2 0.00190 -0.00190 0.00100
O3 0.00201 0.00059 0.00000
O4 -0.00072 -0.00052 -0.00087
O5 -0.00377 -0.00010 0.00333
O6 0.00172 -0.00496 -0.00407
O7 0.00887 0.00535 -0.01759
O8 -0.00044 -0.00137 0.00337
O9 -0.00158 -0.00016 -0.00137
O10 0.00198 0.00002 0.00180
O11 0.00178 0.00121 0.00178
O12 0.00294 -0.00089 0.00081
O13 -0.00070 0.00047 0.00210
O14 0.02781 0.01464 0.00655
O15 0.01099 -0.00842 0.00951
O16 -0.24602 -0.11506 0.03325
O17 -0.00224 -0.00640 -0.00577
O18 -0.00175 0.00085 0.00351
O19 0.00014 0.00389 0.00233
O20 -0.00273 0.00732 -0.00386
O21 -0.00614 0.00261 -0.00235
O22 0.01887 0.01146 0.00958
O23 0.00294 -0.00306 -0.00129
O24 0.00183 -0.00177 0.00501
Al1 0.00072 0.00055 -0.00162
Al2 -0.01276 0.00801 0.00069
Al3 -0.00960 -0.00406 -0.00252
Al4 0.00277 -0.00068 -0.00148
Al5 0.11420 0.08019 -0.03178
Al6 -0.00036 -0.00149 -0.00853
Al7 -0.00187 0.00148 0.00052
Al8 -0.00003 0.00145 0.00069
Sc1 0.00137 -0.00069 0.00528
Sc2 0.00296 0.00190 0.00486
Sc3 -0.00183 -0.00191 0.00174
Sc4 0.02205 0.00214 -0.00459
Sc5 0.02462 0.00687 0.00461
Ce1 -0.00031 -0.00102 -0.00313
Ce2 0.01812 -0.00127 0.00412
Ce3 -0.00195 0.00023 0.00049

O16 moved by -0.01500 -0.00001 0.00000; energy -48499.678520
O1 -0.02438 -0.00543 0.01452
O2 -0.00255 0.00120 -0.00028
O3 -0.00210 -0.00089 -0.00065
O4 0.00122 0.00037 0.00187
O5 0.00388 0.00190 -0.00510
O6 -0.00116 0.00455 0.00240
O7 -0.00899 -0.00436 0.01813
O8 0.00037 0.00182 -0.00150
O9 0.00230 -0.00011 0.00146
O10 -0.00314 0.00112 -0.00072
O11 -0.00266 -0.00044 0.00002
O12 -0.00276 -0.00003 0.00113
O13 0.00085 -0.00032 -0.00067
O14 -0.02729 -0.01541 -0.00635
O15 -0.01020 0.00846 -0.00982
O16 0.24816 0.12457 -0.03761
O17 0.00146 0.00498 0.00514
O18 0.00243 -0.00057 -0.00060
O19 -0.00078 -0.00388 -0.00385
O20 0.00316 -0.00744 0.00193
O21 0.00565 -0.00239 0.00200
O22 -0.01919 -0.01041 -0.01007
O23 -0.00216 0.00299 -0.00020
O24 -0.00114 0.00248 -0.00709
Al1 -0.00121 -0.00148 -0.00150
Al2 0.01296 -0.00866 0.00170
Al3 0.00925 0.00387 -0.00022
Al4 -0.00183 -0.00126 0.00197
Al5 -0.12166 -0.08779 0.03739
Al6 -0.00012 0.00147 0.00611
Al7 0.00285 0.00065 0.00282
Al8 0.00126 -0.00183 -0.00077
Sc1 -0.00265 0.00096 -0.00278
Sc2 -0.00079 -0.00250 -0.00721
Sc3 0.00025 0.00224 -0.00427
Sc4 -0.02234 -0.00140 0.00296
Sc5 -0.02460 -0.00645 -0.00189
Ce1 0.00222 -0.00092 0.00106
Ce2 -0.01499 -0.00025 0.00034
Ce3 0.00046 0.00056 0.00022

O16 moved by -0.00055 0.01499 0.00000; energy -48499.678503
O1 0.00437 -0.00869 -0.00722
O2 -0.00034 -0.00088 0.00100
O3 0.00053 0.00169 -0.00143
O4 -0.00025 0.00265 0.00125
O5 0.00023 -0.00868 0.00822
O6 -0.00670 0.00960 0.00371
O7 0.00378 -0.00748 -0.00089
O8 0.00002 0.00473 -0.00848
O9 0.00043 -0.00141 -0.00114
O10 -0.00031 0.00114 0.00402
O11 -0.00017 -0.00132 -0.00049
O12 0.00040 0.00292 0.00089
O13 -0.00043 0.00344 0.00325
O14 0.01292 0.00880 0.01095
O15 -0.01000 0.00251 -0.00431
O16 -0.10834 -0.25337 0.02454
O17 -0.00459 0.01039 0.00796
O18 -0.00039 -0.00529 0.00294
O19 0.00282 0.01712 0.00935
O20 0.01126 0.03098 -0.01311
O21 0.00250 0.03089 -0.00963
O22 0.01710 -0.00756 0.00054
O23 0.00145 0.00586 -0.00166
O24 -0.00119 0.00307 -0.00796
Al1 0.00075 -0.00488 -0.00251
Al2 -0.00074 0.00735 -0.00201
Al3 0.00187 0.00092 0.00037
Al4 -0.00089 0.00528 0.00501
Al5 0.07585 0.10710 -0.02594
Al6 0.00008 -0.00015 -0.01203
Al7 -0.00231 -0.00686 0.00444
Al8 -0.00499 -0.01331 0.00185
Sc1 0.00192 -0.01182 0.00846
Sc2 0.00210 0.00334 -0.00715
Sc3 0.00019 0.00408 0.00355
Sc4 -0.00077 0.02464 0.00023
Sc5 0.00459 0.04255 0.00912
Ce1 -0.00002 -0.00311 -0.00643
Ce2 -0.00521 0.02247 0.00423
Ce3 0.00253 -0.01875 -0.00350

O16 moved by 0.00055 -0.01499 0.00000; energy -48499.678502
O1 -0.00419 0.00792 0.00503
O2 -0.00036 0.00016 -0.00033
O3 -0.00064 -0.00192 0.00079
O4 0.00069 -0.00278 -0.00016
O5 -0.00014 0.01014 -0.00981
O6 0.00703 -0.01002 -0.00536
O7 -0.00405 0.00832 0.00194
O8 -0.00012 -0.00421 0.01021
O9 0.00029 0.00116 0.00127
O10 -0.00081 -0.00004 -0.00296
O11 -0.00071 0.00200 0.00227
O12 -0.00013 -0.00385 0.00101
O13 0.00060 -0.00326 -0.00177
O14 -0.01254 -0.00913 -0.01049
O15 0.01073 -0.00274 0.00416
O16 0.11284 0.25383 -0.02990
O17 0.00405 -0.01171 -0.00860
O18 0.00104 0.00553 -0.00004
O19 -0.00337 -0.01682 -0.01059
O20 -0.01115 -0.03156 0.01136
O21 -0.00284 -0.02976 0.00889
O22 -0.01750 0.00803 -0.00129
O23 -0.00060 -0.00576 0.00018
O24 0.00199 -0.00229 0.00569
Al1 -0.00114 0.00393 -0.00061
Al2 0.00095 -0.00774 0.00449
Al3 -0.00222 -0.00102 -0.00319
Al4 0.00174 -0.00713 -0.00452
Al5 -0.08412 -0.11116 0.03100
Al6 -0.00051 0.00014 0.00951
Al7 0.00320 0.00883 -0.00097
Al8 0.00601 0.01281 -0.00192
Sc1 -0.00310 0.01205 -0.00609
Sc2 0.00002 -0.00404 0.00470
Sc3 -0.00173 -0.00379 -0.00594
Sc4 0.00035 -0.02334 -0.00291
Sc5 -0.00356 -0.03894 -0.00388
Ce1 0.00193 0.00151 0.00425
Ce2 0.00589 -0.02286 0.00017
Ce3 -0.00377 0.01952 0.00441

O16 moved by -0.00276 -0.00315 0.01440; energy -48499.678874
O1 -0.02214 -0.00383 0.00923
O2 0.00087 -0.00024 0.00524
O3 0.00015 0.00073 0.00328
O4 -0.00058 0.00034 0.00546
O5 0.00542 0.00840 0.02407
O6 -0.00306 0.00434 -0.00208
O7 -0.02039 0.00017 0.01642
O8 -0.00073 -0.00958 0.02277
O9 -0.00115 -0.00074 0.00632
O10 -0.00157 0.00399 0.00375
O11 0.00049 -0.00136 0.00828
O12 -0.00084 -0.00350 0.00236
O13 0.00155 0.00034 0.00182
O14 0.00414 0.00349 -0.00669
O15 0.01343 -0.00733 -0.00075
O16 0.10613 0.10390 -0.16411
O17 -0.00307 0.00301 -0.00075
O18 0.00359 0.00419 0.01233
O19 0.00177 0.00512 0.00479
O20 -0.00637 -0.01887 -0.00178
O21 -0.00173 -0.01626 -0.00808
O22 0.00226 0.00055 -0.00738
O23 0.00013 -0.00002 -0.00485
O24 0.00350 -0.00310 0.00067
Al1 -0.00174 0.00466 -0.00661
Al2 0.00516 -0.00757 -0.00089
Al3 0.00167 0.00494 -0.00632
Al4 -0.00210 0.00497 -0.01190
Al5 -0.07520 -0.07291 0.06040
Al6 -0.00401 -0.00458 -0.00169
Al7 -0.00250 0.00264 0.00401
Al8 0.00414 0.00172 0.00340
Sc1 0.00160 0.00119 -0.00736
Sc2 0.00399 -0.00764 -0.01169
Sc3 -0.00223 -0.00100 -0.01793
Sc4 -0.00517 -0.00211 0.01141
Sc5 -0.00175 0.00091 0.03039
Ce1 -0.00130 -0.00465 -0.01192
Ce2 -0.00141 -0.00181 0.02483
Ce3 -0.00091 0.00748 0.01159

O16 moved by 0.00276 0.00315 -0.01440; energy -48499.678873
O1 0.02179 0.00299 -0.01122
O2 -0.00157 -0.00044 -0.00464
O3 -0.00026 -0.00106 -0.00401
O4 0.00108 -0.00043 -0.00445
O5 -0.00517 -0.00642 -0.02535
O6 0.00356 -0.00486 0.00033
O7 0.02079 0.00071 -0.01581
O8 0.00070 0.01032 -0.02154
O9 0.00191 0.00042 -0.00627
O10 0.00043 -0.00286 -0.00262
O11 -0.00136 0.00211 -0.00652
O12 0.00103 0.00264 -0.00038
O13 -0.00142 -0.00013 -0.00030
O14 -0.00365 -0.00377 0.00734
O15 -0.01289 0.00728 0.00075
O16 -0.10302 -0.10338 0.16699
O17 0.00242 -0.00426 0.00041
O18 -0.00302 -0.00409 -0.00964
O19 -0.00241 -0.00507 -0.00630
O20 0.00669 0.01861 -0.00025
O21 0.00132 0.01691 0.00787
O22 -0.00294 0.00003 0.00659
O23 0.00068 0.00011 0.00340
O24 -0.00271 0.00380 -0.00293
Al1 0.00132 -0.00576 0.00351
Al2 -0.00489 0.00701 0.00350
Al3 -0.00201 -0.00516 0.00356
Al4 0.00294 -0.00678 0.01242
Al5 0.06997 0.06970 -0.05809
Al6 0.00365 0.00466 -0.00102
Al7 0.00346 -0.00058 -0.00055
Al8 -0.00303 -0.00228 -0.00355
Sc1 -0.00287 -0.00089 0.00993
Sc2 -0.00191 0.00720 0.00929
Sc3 0.00073 0.00142 0.01569
Sc4 0.00439 0.00498 -0.01643
Sc5 0.00198 0.00019 -0.02771
Ce1 0.00317 0.00261 0.00979
Ce2 0.00158 0.00141 -0.02085
Ce3 -0.00043 -0.00688 -0.01095

O17 moved by 0.01500 0.00001 0.00000; energy -48499.679624
O1 0.00229 -0.00061 0.00019
O2 0.00050 0.00028 0.00254
O3 0.00269 0.00056 0.00160
O4 -0.00369 -0.00020 0.00473
O5 -0.00068 0.00160 -0.00119
O6 0.00142 0.00064 -0.00111
O7 -0.00497 0.00299 -0.00215
O8 -0.00077 0.00115 0.00199
O9 -0.00042 0.00017 -0.00102
O10 0.00717 0.00399 -0.01069
O11 0.00065 0.00036 0.00036
O12 0.00631 -0.01517 -0.00323
O13 0.01463 0.00482 0.00909
O14 0.01260 -0.00112 -0.00076
O15 0.00362 -0.00028 0.00013
O16 -0.00232 -0.00433 -0.00475
O17 -0.09941 0.05606 -0.03803
O18 0.00472 -0.00723 0.00848
O19 -0.00313 -0.00104 -0.00023
O20 0.00505 0.00140 -0.00866
O21 -0.00302 0.01202 -0.00524
O22 -0.00125 0.00641 0.00219
O23 0.00783 -0.01036 0.02010
O24 -0.00112 -0.00014 0.00219
Al1 0.00032 -0.00505 -0.00913
Al2 -0.00240 -0.00042 -0.00068
Al3 -0.00311 0.00247 -0.00061
Al4 0.00239 -0.00186 -0.00007
Al5 -0.00768 0.00445 0.00534
Al6 -0.01839 0.00431 -0.00414
Al7 0.00189 0.00067 -0.00396
Al8 0.05529 -0.06307 0.02652
Sc1 -0.00066 -0.00061 0.00278
Sc2 0.02312 0.00803 -0.00994
Sc3 -0.00218 0.00033 -0.00540
Sc4 0.00072 0.00184 -0.00157
Sc5 0.00419 0.00021 0.00481
Ce1 -0.00123 0.00086 0.00249
Ce2 0.01844 0.00103 0.01243
Ce3 -0.01938 -0.00517 0.00462

O17 moved by -0.01500 -0.00001 0.00000; energy -48499.679628
O1 -0.00235 -0.00021 -0.00217
O2 -0.00118 -0.00098 -0.00188
O3 -0.00280 -0.00083 -0.00226
O4 0.00421 0.00013 -0.00356
O5 0.00082 0.00011 -0.00038
O6 -0.00093 -0.00108 -0.00058
O7 0.00480 -0.00216 0.00297
O8 0.00070 -0.00061 -0.00031
O9 0.00119 -0.00052 0.00124
O10 -0.00836 -0.00278 0.01159
O11 -0.00153 0.00035 0.00142
O12 -0.00614 0.01410 0.00514
O13 -0.01469 -0.00479 -0.00784
O14 -0.01214 0.00072 0.00128
O15 -0.00284 0.00021 -0.00027
O16 0.00136 0.00445 0.00360
O17 0.09996 -0.05645 0.03622
O18 -0.00405 0.00757 -0.00574
O19 0.00251 0.00116 -0.00119
O20 -0.00473 -0.00166 0.00693
O21 0.00270 -0.01153 0.00482
O22 0.00071 -0.00571 -0.00293
O23 -0.00711 0.01024 -0.02131
O24 0.00185 0.00091 -0.00448
Al1 -0.00084 0.00406 0.00605
Al2 0.00264 -0.00015 0.00315
Al3 0.00280 -0.00264 -0.00218
Al4 -0.00150 0.00004 0.00056
Al5 0.00649 -0.00395 -0.00310
Al6 0.01809 -0.00438 0.00183
Al7 -0.00094 0.00135 0.00742
Al8 -0.05509 0.06178 -0.02635
Sc1 -0.00059 0.00089 -0.00040
Sc2 -0.02127 -0.00888 0.00795
Sc3 0.00061 0.00002 0.00300
Sc4 -0.00111 -0.00115 0.00007
Sc5 -0.00416 0.00007 -0.00222
Ce1 0.00319 -0.00268 -0.00461
Ce2 -0.01829 -0.00103 -0.00748
Ce3 0.01807 0.00598 -0.00401

O17 moved by -0.00055 0.01499 0.00000; energy -48499.677841
O1 0.00303 0.00076 0.00190
O2 -0.00053 0.00102 0.00198
O3 -0.00036 -0.00263 -0.00399
O4 -0.00058 -0.01022 0.00567
O5 0.00080 0.00429 -0.00107
O6 0.00085 0.00199 -0.00344
O7 0.00712 0.03043 -0.00230
O8 0.00079 0.00583 0.00371
O9 -0.00224 0.00620 -0.01094
O10 0.01152 -0.00816 -0.00302
O11 -0.00016 0.00445 0.00256
O12 -0.01948 0.02692 0.00931
O13 0.00660 -0.00446 0.00639
O14 0.00174 -0.00534 0.00035
O15 -0.00084 0.00724 0.00068
O16 -0.00616 0.01103 0.00471
O17 0.05585 -0.33271 0.12198
O18 -0.00779 0.00680 -0.00289
O19 0.00021 0.00002 -0.00273
O20 0.00136 -0.00508 -0.00547
O21 0.00801 0.03317 -0.01161
O22 -0.00132 0.01138 0.00248
O23 -0.01309 -0.00108 -0.02275
O24 0.00036 -0.00393 0.00151
Al1 -0.00288 -0.00318 -0.01119
Al2 -0.00128 -0.00412 -0.00012
Al3 -0.00456 -0.01758 -0.00299
Al4 -0.00162 -0.00462 0.00028
Al5 0.00080 0.00561 -0.00091
Al6 -0.00036 0.00846 -0.00220
Al7 -0.00171 0.00492 0.01132
Al8 -0.05265 0.18207 -0.05502
Sc1 -0.00030 0.00411 0.00620
Sc2 0.00521 0.05198 -0.03877
Sc3 0.00172 -0.00313 -0.00023
Sc4 0.00506 -0.02039 -0.00755
Sc5 0.00254 -0.01034 0.00753
Ce1 0.00298 0.00244 -0.01006
Ce2 0.00690 0.02616 0.00497
Ce3 -0.00550 -0.00035 0.00573

O17 moved by 0.00055 -0.01499 0.00000; energy -48499.677783
O1 -0.00303 -0.00161 -0.00386
O2 -0.00013 -0.00171 -0.00131
O3 0.00023 0.00231 0.00331
O4 0.00108 0.01012 -0.00453
O5 -0.00063 -0.00247 -0.00048
O6 -0.00039 -0.00244 0.00177
O7 -0.00705 -0.02895 0.00303
O8 -0.00089 -0.00530 -0.00209
O9 0.00297 -0.00645 0.01102
O10 -0.01274 0.00922 0.00430
O11 -0.00069 -0.00371 -0.00079
O12 0.02001 -0.02803 -0.00739
O13 -0.00642 0.00475 -0.00490
O14 -0.00125 0.00484 0.00004
O15 0.00162 -0.00735 -0.00081
O16 0.00505 -0.01099 -0.00578
O17 -0.06464 0.34663 -0.12842
O18 0.00836 -0.00659 0.00566
O19 -0.00079 0.00019 0.00131
O20 -0.00099 0.00486 0.00351
O21 -0.00853 -0.03315 0.01145
O22 0.00074 -0.01080 -0.00330
O23 0.01385 0.00128 0.02116
O24 0.00036 0.00470 -0.00378
Al1 0.00246 0.00210 0.00814
Al2 0.00154 0.00353 0.00262
Al3 0.00416 0.01743 0.00027
Al4 0.00249 0.00280 0.00024
Al5 -0.00206 -0.00497 0.00336
Al6 -0.00007 -0.00839 -0.00036
Al7 0.00264 -0.00285 -0.00787
Al8 0.06064 -0.19983 0.06243
Sc1 -0.00093 -0.00384 -0.00374
Sc2 -0.00285 -0.05148 0.03357
Sc3 -0.00324 0.00352 -0.00215
Sc4 -0.00529 0.02119 0.00611
Sc5 -0.00255 0.01067 -0.00506
Ce1 -0.00112 -0.00459 0.00793
Ce2 -0.00606 -0.02561 0.00047
Ce3 0.00419 0.00095 -0.00505

O17 moved by -0.00276 -0.00315 0.01440; energy -48499.678570
O1 0.00225 0.00055 0.00508
O2 0.00019 0.00123 0.00510
O3 0.00194 0.00124 0.00798
O4 0.00496 0.00975 0.02606
O5 -0.00028 0.00008 0.00635
O6 0.00083 -0.00002 0.00392
O7 -0.00451 -0.01621 -0.01359
O8 0.00085 0.00069 -0.00169
O9 0.00399 -0.01090 0.02119
O10 -0.02654 0.00200 0.00954
O11 -0.00094 -0.00151 0.00212
O12 -0.00079 0.00127 -0.00840
O13 0.00135 0.00492 -0.00570
O14 0.00082 0.00070 -0.00863
O15 -0.00115 -0.00282 -0.00461
O16 -0.00423 0.00630 -0.00080
O17 -0.03098 0.17739 -0.21608
O18 0.00913 -0.00866 0.00061
O19 -0.00263 -0.00069 0.00800
O20 -0.00896 -0.00406 0.01459
O21 -0.00432 -0.02154 -0.00103
O22 -0.00066 0.00658 0.00416
O23 0.02587 -0.01514 0.02407
O24 -0.00170 0.00096 0.00849
Al1 -0.00807 -0.00847 -0.00197
Al2 -0.00198 -0.00082 -0.00496
Al3 0.00391 0.00488 0.00170
Al4 0.00618 0.00231 -0.00729
Al5 0.00488 -0.00436 -0.00167
Al6 0.00497 -0.00239 0.01264
Al7 0.00214 0.00101 -0.01579
Al8 0.02380 -0.08312 0.06393
Sc1 -0.00143 0.00268 -0.02136
Sc2 -0.00905 -0.04203 0.07257
Sc3 -0.00583 0.00342 -0.00983
Sc4 -0.00287 0.00972 0.01514
Sc5 0.00260 0.00165 -0.00948
Ce1 0.00719 -0.01170 -0.01039
Ce2 0.00481 -0.01246 0.02092
Ce3 0.00427 0.00754 0.00911

O17 moved by 0.00276 0.00315 -0.01440; energy -48499.678531
O1 -0.00234 -0.00137 -0.00713
O2 -0.00089 -0.00194 -0.00445
O3 -0.00210 -0.00153 -0.00869
O4 -0.00460 -0.01023 -0.02542
O5 0.00045 0.00172 -0.00798
O6 -0.00037 -0.00046 -0.00569
O7 0.00446 0.01734 0.01475
O8 -0.00092 -0.00010 0.00344
O9 -0.00333 0.01087 -0.02152
O10 0.02599 -0.00098 -0.00849
O11 0.00007 0.00231 -0.00028
O12 0.00072 -0.00176 0.01049
O13 -0.00106 -0.00479 0.00734
O14 -0.00037 -0.00121 0.00909
O15 0.00188 0.00281 0.00450
O16 0.00323 -0.00632 -0.00042
O17 0.02740 -0.18122 0.22301
O18 -0.00865 0.00896 0.00234
O19 0.00206 0.00081 -0.00949
O20 0.00918 0.00383 -0.01649
O21 0.00398 0.02201 0.00050
O22 0.00006 -0.00601 -0.00495
O23 -0.02464 0.01496 -0.02556
O24 0.00248 -0.00014 -0.01087
Al1 0.00769 0.00750 -0.00135
Al2 0.00226 0.00027 0.00749
Al3 -0.00425 -0.00526 -0.00454
Al4 -0.00542 -0.00424 0.00784
Al5 -0.00609 0.00488 0.00417
Al6 -0.00551 0.00254 -0.01537
Al7 -0.00120 0.00103 0.01932
Al8 -0.02101 0.07865 -0.06386
Sc1 0.00021 -0.00236 0.02404
Sc2 0.01159 0.04713 -0.08235
Sc3 0.00439 -0.00318 0.00746
Sc4 0.00255 -0.00909 -0.01679
Sc5 -0.00261 -0.00132 0.01219
Ce1 -0.00537 0.00996 0.00813
Ce2 -0.00428 0.01282 -0.01611
Ce3 -0.00559 -0.00692 -0.00827

O18 moved by 0.01500 0.00001 0.00000; energy -48499.678546
O1 0.00003 -0.00130 -0.00074
O2 -0.00163 -0.00029 0.00047
O3 -0.00370 0.00160 0.00632
O4 0.00149 -0.00660 -0.00355
O5 0.00155 0.00154 0.00059
O6 -0.00067 -0.00044 -0.00194
O7 0.02086 0.00992 0.00986
O8 -0.00544 0.00860 -0.00262
O9 0.01394 0.00571 -0.02153
O10 0.05087 0.01164 0.00086
O11 0.00817 -0.00432 0.00324
O12 0.00297 -0.00033 0.00002
O13 -0.00282 0.00743 0.00115
O14 0.00574 0.00618 -0.01432
O15 0.00121 -0.01011 -0.00796
O16 -0.00254 -0.00073 0.00222
O17 0.00405 -0.00864 0.00830
O18 -0.24352 -0.11386 0.04746
O19 0.00060 0.00020 -0.00011
O20 -0.00224 0.00009 -0.00352
O21 0.00044 0.00373 0.00266
O22 0.00072 0.00075 0.00041
O23 0.00301 0.00000 0.00061
O24 0.00241 0.00028 -0.00044
Al1 0.00512 -0.00062 -0.00276
Al2 -0.00041 0.00028 0.00129
Al3 -0.01230 -0.00086 0.00344
Al4 -0.00671 -0.00512 -0.00216
Al5 0.00497 0.00185 0.00550
Al6 0.10874 0.07819 -0.03776
Al7 -0.00176 0.00098 -0.00005
Al8 -0.00227 0.00226 -0.00122
Sc1 0.00271 0.00256 0.00670
Sc2 0.00482 0.00309 0.00351
Sc3 0.02298 0.00362 -0.00430
Sc4 0.02624 0.00466 0.00372
Sc5 0.00028 -0.00015 -0.00043
Ce1 -0.00263 -0.00193 -0.00307
Ce2 -0.00674 0.00118 -0.00248
Ce3 0.00148 -0.00105 0.00265

O18 moved by -0.01500 -0.00001 0.00000; energy -48499.678530
O1 -0.00011 0.00050 -0.00117
O2 0.00092 -0.00040 0.00021
O3 0.00366 -0.00178 -0.00684
O4 -0.00117 0.00631 0.00453
O5 -0.00150 0.00000 -0.00218
O6 0.00115 0.00009 0.00019
O7 -0.02052 -0.00864 -0.00875
O8 0.00518 -0.00829 0.00435
O9 -0.01314 -0.00586 0.02117
O10 -0.05190 -0.01096 -0.00003
O11 -0.00907 0.00507 -0.00159
O12 -0.00274 -0.00046 0.00191
O13 0.00310 -0.00720 0.00040
O14 -0.00507 -0.00673 0.01490
O15 -0.00030 0.01021 0.00795
O16 0.00162 0.00085 -0.00351
O17 -0.00472 0.00717 -0.00845
O18 0.24558 0.12350 -0.04792
O19 -0.00124 -0.00022 -0.00132
O20 0.00257 -0.00023 0.00167
O21 -0.00083 -0.00342 -0.00319
O22 -0.00121 -0.00001 -0.00107
O23 -0.00218 -0.00005 -0.00204
O24 -0.00166 0.00048 -0.00198
Al1 -0.00542 -0.00030 -0.00044
Al2 0.00062 -0.00085 0.00112
Al3 0.01182 0.00050 -0.00634
Al4 0.00753 0.00329 0.00271
Al5 -0.00614 -0.00131 -0.00312
Al6 -0.11485 -0.08582 0.03871
Al7 0.00266 0.00101 0.00359
Al8 0.00338 -0.00264 0.00101
Sc1 -0.00386 -0.00227 -0.00417
Sc2 0.00092 -0.00517 -0.00599
Sc3 -0.02446 -0.00333 0.00174
Sc4 -0.02658 -0.00385 -0.00502
Sc5 -0.00020 0.00038 0.00308
Ce1 0.00454 0.00067 0.00099
Ce2 0.00648 -0.00169 0.00690
Ce3 -0.00287 0.00142 -0.00201

O18 moved by -0.00055 0.01499 0.00000; energy -48499.678437
O1 0.00038 0.00024 -0.00753
O2 -0.00279 0.00486 0.00195
O3 -0.00012 -0.00704 0.00604
O4 -0.00410 0.00982 0.00613
O5 0.00087 0.00325 -0.00026
O6 -0.00007 0.00143 0.00021
O7 0.00817 -0.00736 0.00108
O8 0.00729 0.04123 -0.00907
O9 0.00786 -0.00903 -0.00271
O10 0.00238 0.00308 0.00410
O11 -0.00625 0.00313 -0.00130
O12 0.00101 0.00505 0.00023
O13 0.00657 0.03356 -0.00169
O14 0.00783 -0.00104 -0.01433
O15 -0.01251 0.01048 0.00964
O16 0.00036 -0.00533 0.00256
O17 -0.00782 0.00613 -0.00966
O18 -0.10659 -0.26219 0.02582
O19 -0.00024 0.00042 0.00168
O20 -0.00076 0.00007 -0.00208
O21 0.00328 0.01634 0.00860
O22 -0.00070 -0.00025 0.00019
O23 0.00099 0.00193 -0.00196
O24 0.00053 -0.00097 -0.00288
Al1 0.00788 -0.02151 -0.00617
Al2 0.00058 -0.00217 0.00005
Al3 0.00439 -0.00217 -0.00065
Al4 -0.00020 0.00001 0.00309
Al5 0.00140 0.00530 0.00788
Al6 0.07363 0.10260 -0.03191
Al7 -0.00044 0.00196 0.00127
Al8 -0.00225 -0.01009 0.00282
Sc1 0.00082 0.00276 -0.00321
Sc2 0.00459 0.02154 -0.00343
Sc3 -0.00120 0.03249 0.00266
Sc4 0.00698 0.03913 0.01148
Sc5 -0.00051 -0.00015 -0.00270
Ce1 -0.00157 -0.01228 -0.00760
Ce2 -0.00126 0.00704 0.00673
Ce3 0.00162 -0.01226 0.00491

O18 moved by 0.00055 -0.01499 0.00000; energy -48499.678433
O1 -0.00044 -0.00101 0.00550
O2 0.00202 -0.00550 -0.00133
O3 0.00001 0.00683 -0.00661
O4 0.00463 -0.00990 -0.00510
O5 -0.00078 -0.00174 -0.00130
O6 0.00056 -0.00176 -0.00192
O7 -0.00824 0.00819 -0.00035
O8 -0.00712 -0.03973 0.01045
O9 -0.00727 0.00862 0.00297
O10 -0.00340 -0.00191 -0.00310
O11 0.00536 -0.00254 0.00299
O12 -0.00079 -0.00583 0.00168
O13 -0.00665 -0.03394 0.00332
O14 -0.00725 0.00067 0.01472
O15 0.01306 -0.01046 -0.00960
O16 -0.00124 0.00536 -0.00379
O17 0.00728 -0.00738 0.00929
O18 0.11244 0.26288 -0.02724
O19 -0.00039 -0.00041 -0.00307
O20 0.00110 -0.00018 0.00026
O21 -0.00361 -0.01568 -0.00893
O22 0.00020 0.00097 -0.00086
O23 -0.00016 -0.00195 0.00051
O24 0.00018 0.00172 0.00048
Al1 -0.00821 0.02045 0.00312
Al2 -0.00036 0.00159 0.00238
Al3 -0.00480 0.00206 -0.00219
Al4 0.00103 -0.00174 -0.00259
Al5 -0.00255 -0.00470 -0.00546
Al6 -0.08081 -0.10698 0.03241
Al7 0.00138 0.00001 0.00224
Al8 0.00328 0.00955 -0.00299
Sc1 -0.00203 -0.00255 0.00566
Sc2 -0.00190 -0.02217 0.00103
Sc3 -0.00045 -0.03125 -0.00645
Sc4 -0.00624 -0.03585 -0.01030
Sc5 0.00057 0.00041 0.00526
Ce1 0.00356 0.01083 0.00548
Ce2 0.00100 -0.00753 -0.00214
Ce3 -0.00293 0.01253 -0.00439

O18 moved by -0.00276 -0.00315 0.01440; energy -48499.678784
O1 -0.00174 -0.00298 0.01343
O2 0.00103 -0.00247 0.00008
O3 0.00409 0.01210 0.02175
O4 -0.00201 0.00222 -0.00182
O5 -0.00091 -0.00300 0.00287
O6 -0.00043 0.00127 0.00423
O7 0.00453 0.00169 -0.00523
O8 -0.00378 -0.01996 -0.01259
O9 -0.02789 -0.00206 0.01852
O10 -0.00660 0.00006 -0.00687
O11 0.00341 -0.00331 -0.00441
O12 -0.00103 -0.00075 -0.00240
O13 -0.00073 -0.01156 -0.00700
O14 -0.01746 -0.01206 0.02437
O15 -0.00705 0.01154 0.00299
O16 0.00180 0.00285 0.00987
O17 0.00725 -0.00443 -0.00030
O18 0.11805 0.10550 -0.17569
O19 -0.00004 0.00282 0.00193
O20 0.00109 -0.00187 0.00919
O21 0.00219 0.00682 0.00652
O22 0.00110 0.00113 0.00284
O23 0.00046 -0.00071 0.00636
O24 0.00070 -0.00129 0.00523
Al1 -0.00501 0.00416 0.00386
Al2 -0.00092 0.00150 -0.00278
Al3 0.00386 -0.00204 0.00829
Al4 0.00572 0.00593 -0.00192
Al5 -0.00100 -0.00029 -0.01656
Al6 -0.07245 -0.07327 0.06211
Al7 -0.00654 -0.00098 -0.00646
Al8 -0.00140 0.00114 -0.00056
Sc1 0.00670 -0.00833 -0.01006
Sc2 -0.00303 -0.00527 0.02501
Sc3 -0.00298 -0.00321 0.01526
Sc4 -0.00183 -0.00034 0.02818
Sc5 -0.00022 -0.00210 -0.00816
Ce1 0.00249 0.00115 0.00438
Ce2 0.00097 -0.00191 -0.00805
Ce3 -0.00037 0.00227 -0.00644

O18 moved by 0.00276 0.00315 -0.01440; energy -48499.678732
O1 0.00170 0.00227 -0.01561
O2 -0.00180 0.00190 0.00065
O3 -0.00432 -0.01272 -0.02282
O4 0.00242 -0.00225 0.00304
O5 0.00100 0.00460 -0.00438
O6 0.00093 -0.00161 -0.00600
O7 -0.00472 -0.00082 0.00588
O8 0.00369 0.02071 0.01454
O9 0.02939 0.00177 -0.01879
O10 0.00551 0.00111 0.00788
O11 -0.00430 0.00395 0.00623
O12 0.00124 -0.00003 0.00430
O13 0.00094 0.01191 0.00846
O14 0.01767 0.01131 -0.02362
O15 0.00779 -0.01150 -0.00312
O16 -0.00262 -0.00270 -0.01105
O17 -0.00788 0.00316 -0.00023
O18 -0.11323 -0.10463 0.18234
O19 -0.00061 -0.00288 -0.00329
O20 -0.00073 0.00169 -0.01109
O21 -0.00258 -0.00642 -0.00698
O22 -0.00161 -0.00040 -0.00354
O23 0.00032 0.00065 -0.00791
O24 0.00001 0.00206 -0.00770
Al1 0.00468 -0.00532 -0.00710
Al2 0.00117 -0.00216 0.00521
Al3 -0.00427 0.00190 -0.01121
Al4 -0.00495 -0.00782 0.00237
Al5 -0.00022 0.00090 0.01896
Al6 0.06767 0.06921 -0.06423
Al7 0.00761 0.00300 0.01004
Al8 0.00251 -0.00166 0.00046
Sc1 -0.00803 0.00877 0.01249
Sc2 0.00532 0.00470 -0.02747
Sc3 0.00088 0.00607 -0.02141
Sc4 0.00185 0.00208 -0.02939
Sc5 0.00027 0.00230 0.01078
Ce1 -0.00052 -0.00266 -0.00666
Ce2 -0.00116 0.00140 0.01277
Ce3 -0.00101 -0.00188 0.00719

O19 moved by 0.01500 0.00001 0.00000; energy -48499.678529
O1 0.00299 -0.00044 -0.00205
O2 0.00711 -0.00382 0.00227
O3 0.04390 0.00901 0.00081
O4 0.01004 0.00534 -0.01799
O5 -0.00470 0.00754 -0.00535
O6 0.02184 0.01105 0.00917
O7 -0.00115 0.00004 -0.00062
O8 0.00159 0.00083 0.00219
O9 0.00276 -0.00629 -0.00372
O10 -0.00331 0.00205 0.00426
O11 -0.00107 -0.00042 0.00092
O12 -0.00005 -0.00186 0.00261
O13 0.00231 -0.00005 0.00130
O14 0.00335 -0.00025 0.00172
O15 0.00152 0.00030 0.00085
O16 -0.00001 0.00325 0.00243
O17 -0.00315 -0.00025 -0.00313
O18 0.00124 0.00024 0.00195
O19 -0.24590 -0.12213 0.03508
O20 0.00640 -0.01066 0.01057
O21 -0.00253 -0.00061 0.00303
O22 0.00111 -0.00925 -0.00729
O23 0.00902 0.00919 -0.02039
O24 -0.00302 0.00841 -0.00071
Al1 -0.00668 -0.00490 -0.00305
Al2 -0.01174 -0.00178 0.00541
Al3 -0.00086 0.00101 -0.00157
Al4 0.00616 -0.00144 -0.00037
Al5 -0.00362 0.00389 -0.00019
Al6 -0.00192 -0.00007 -0.00270
Al7 0.12146 0.08797 -0.03032
Al8 0.00773 0.00154 0.00510
Sc1 0.00341 0.00916 0.00691
Sc2 0.00435 0.00247 0.00458
Sc3 -0.00529 -0.00178 -0.00375
Sc4 0.00017 0.00022 -0.00265
Sc5 0.02693 0.00340 0.00493
Ce1 0.01673 -0.00012 0.00058
Ce2 0.00242 -0.00233 0.00478
Ce3 -0.00952 0.00152 -0.00562

O19 moved by -0.01500 -0.00001 0.00000; energy -48499.678547
O1 -0.00306 -0.00036 0.00004
O2 -0.00769 0.00297 -0.00153
O3 -0.04421 -0.00892 -0.00132
O4 -0.00954 -0.00558 0.01938
O5 0.00495 -0.00575 0.00369
O6 -0.02176 -0.01184 -0.01125
O7 0.00107 0.00090 0.00147
O8 -0.00166 -0.00029 -0.00044
O9 -0.00192 0.00618 0.00392
O10 0.00210 -0.00106 -0.00330
O11 0.00019 0.00114 0.00080
O12 0.00026 0.00107 -0.00084
O13 -0.00219 0.00014 0.00016
O14 -0.00286 -0.00020 -0.00129
O15 -0.00077 -0.00037 -0.00099
O16 -0.00090 -0.00300 -0.00350
O17 0.00249 -0.00106 0.00268
O18 -0.00060 0.00000 0.00096
O19 0.24347 0.11220 -0.03405
O20 -0.00604 0.01067 -0.01275
O21 0.00221 0.00106 -0.00335
O22 -0.00182 0.00986 0.00651
O23 -0.00836 -0.00911 0.01876
O24 0.00362 -0.00779 -0.00164
Al1 0.00628 0.00396 -0.00014
Al2 0.01207 0.00136 -0.00289
Al3 0.00054 -0.00123 -0.00120
Al4 -0.00541 -0.00049 0.00092
Al5 0.00238 -0.00345 0.00262
Al6 0.00157 0.00007 0.00023
Al7 -0.11374 -0.07754 0.03112
Al8 -0.00664 -0.00195 -0.00529
Sc1 -0.00864 -0.00747 -0.00408
Sc2 -0.00235 -0.00308 -0.00702
Sc3 0.00379 0.00199 0.00124
Sc4 -0.00054 0.00051 0.00107
Sc5 -0.02691 -0.00321 -0.00252
Ce1 -0.01513 -0.00133 -0.00228
Ce2 -0.00239 0.00191 -0.00033
Ce3 0.00818 -0.00092 0.00644

O19 moved by -0.00055 0.01499 0.00000; energy -48499.678497
O1 0.00128 0.00562 -0.00227
O2 -0.00551 0.00168 -0.00112
O3 0.00430 0.00409 0.00441
O4 0.00475 -0.00813 -0.00018
O5 0.00303 0.03076 -0.00990
O6 0.00965 -0.00759 -0.00016
O7 -0.00051 0.00226 0.00166
O8 0.00056 0.00340 0.00193
O9 -0.00387 0.00861 0.00477
O10 0.00013 -0.00437 0.00593
O11 -0.00231 0.00664 0.00349
O12 0.00098 -0.00006 -0.00614
O13 -0.00153 -0.00184 -0.00152
O14 0.00112 0.00180 -0.00101
O15 0.00008 -0.00055 0.00071
O16 0.00334 0.01695 0.00902
O17 -0.00132 -0.00081 -0.00116
O18 0.00052 0.00056 0.00448
O19 -0.11122 -0.25462 0.02656
O20 -0.00970 0.00678 -0.01191
O21 0.00100 -0.00500 0.00413
O22 -0.01353 0.01277 0.00874
O23 0.00898 -0.00191 -0.01557
O24 0.00812 0.03755 -0.00614
Al1 0.00053 0.00045 0.00098
Al2 0.00470 -0.00410 0.00273
Al3 0.00016 -0.00223 -0.00252
Al4 0.00847 -0.02200 -0.00531
Al5 -0.00353 -0.01035 0.00447
Al6 -0.00158 0.00176 -0.00204
Al7 0.08340 0.11176 -0.02195
Al8 0.00273 0.00547 0.00619
Sc1 0.00147 0.02202 0.00031
Sc2 0.00268 0.00170 -0.00589
Sc3 -0.00247 -0.01098 -0.00794
Sc4 -0.00079 -0.00027 -0.00579
Sc5 0.00514 0.03361 0.00966
Ce1 0.00053 0.02394 -0.00466
Ce2 0.00206 -0.01395 0.00822
Ce3 -0.00182 0.00858 0.00479

O19 moved by 0.00055 -0.01499 0.00000; energy -48499.678496
O1 -0.00132 -0.00646 0.00030
O2 0.00482 -0.00234 0.00181
O3 -0.00442 -0.00453 -0.00513
O4 -0.00415 0.00810 0.00110
O5 -0.00303 -0.02955 0.00860
O6 -0.00918 0.00730 -0.00152
O7 0.00039 -0.00135 -0.00083
O8 -0.00064 -0.00284 -0.00025
O9 0.00450 -0.00891 -0.00463
O10 -0.00129 0.00555 -0.00482
O11 0.00147 -0.00586 -0.00161
O12 -0.00081 -0.00086 0.00816
O13 0.00167 0.00204 0.00299
O14 -0.00065 -0.00231 0.00145
O15 0.00070 0.00049 -0.00085
O16 -0.00436 -0.01713 -0.01034
O17 0.00067 -0.00054 0.00066
O18 0.00013 -0.00034 -0.00164
O19 0.10481 0.25420 -0.02399
O20 0.00992 -0.00708 0.01000
O21 -0.00139 0.00555 -0.00453
O22 0.01322 -0.01214 -0.00959
O23 -0.00826 0.00175 0.01427
O24 -0.00711 -0.03624 0.00372
Al1 -0.00103 -0.00151 -0.00409
Al2 -0.00449 0.00346 -0.00030
Al3 -0.00049 0.00206 -0.00025
Al4 -0.00762 0.02022 0.00571
Al5 0.00238 0.01099 -0.00209
Al6 0.00117 -0.00174 -0.00043
Al7 -0.07530 -0.10519 0.02324
Al8 -0.00165 -0.00598 -0.00642
Sc1 -0.00329 -0.02173 0.00219
Sc2 -0.00058 -0.00219 0.00354
Sc3 0.00095 0.01142 0.00554
Sc4 0.00045 0.00097 0.00435
Sc5 -0.00615 -0.03628 -0.00969
Ce1 0.00157 -0.02674 0.00321
Ce2 -0.00208 0.01368 -0.00370
Ce3 0.00049 -0.00795 -0.00413

O19 moved by -0.00276 -0.00315 0.01440; energy -48499.678920
O1 -0.00099 -0.00105 -0.00440
O2 0.00458 -0.00362 -0.00609
O3 -0.00475 0.00093 -0.00640
O4 -0.01940 -0.00193 0.01480
O5 -0.00257 -0.00963 -0.01474
O6 0.00357 0.00033 -0.00718
O7 -0.00098 0.00168 0.00522
O8 -0.00051 -0.00245 0.00393
O9 -0.00190 0.00268 -0.00148
O10 0.00082 0.00803 0.01352
O11 0.00061 -0.00456 0.00014
O12 -0.00272 -0.00195 0.01604
O13 0.00185 -0.00004 0.00762
O14 -0.00006 -0.00112 0.00647
O15 0.00175 0.00083 0.00304
O16 0.00164 0.00557 0.00505
O17 0.00087 -0.00261 0.00897
O18 0.00069 0.00231 0.00390
O19 0.10075 0.10115 -0.16008
O20 0.00870 -0.00402 -0.00184
O21 0.00226 0.00330 0.01037
O22 -0.00704 0.00980 0.00129
O23 -0.02004 -0.01300 0.02458
O24 -0.00032 -0.01002 -0.00932
Al1 0.00262 0.00536 -0.00350
Al2 0.00365 -0.00127 0.01018
Al3 -0.00065 0.00125 -0.00657
Al4 -0.00274 0.00158 0.00690
Al5 -0.00212 0.00185 0.00142
Al6 -0.00473 -0.00215 -0.00850
Al7 -0.06463 -0.06239 0.05582
Al8 0.00001 -0.00098 -0.01779
Sc1 -0.00433 -0.00535 0.02728
Sc2 0.00661 -0.00679 -0.01205
Sc3 0.00053 0.00101 0.00270
Sc4 -0.00055 -0.00193 -0.00990
Sc5 -0.00231 -0.00070 0.02878
Ce1 0.00104 -0.01076 0.02471
Ce2 0.00010 0.00276 -0.00366
Ce3 0.00074 -0.00210 -0.00920

O19 moved by 0.00276 0.00315 -0.01440; energy -48499.678950
O1 0.00094 0.00022 0.00241
O2 -0.00508 0.00284 0.00663
O3 0.00460 -0.00136 0.00565
O4 0.01946 0.00182 -0.01355
O5 0.00268 0.01124 0.01296
O6 -0.00295 -0.00067 0.00555
O7 0.00087 -0.00075 -0.00437
O8 0.00042 0.00292 -0.00227
O9 0.00264 -0.00301 0.00148
O10 -0.00197 -0.00675 -0.01229
O11 -0.00145 0.00509 0.00155
O12 0.00287 0.00108 -0.01403
O13 -0.00164 0.00019 -0.00610
O14 0.00060 0.00065 -0.00595
O15 -0.00099 -0.00092 -0.00315
O16 -0.00255 -0.00544 -0.00619
O17 -0.00155 0.00134 -0.00938
O18 -0.00004 -0.00205 -0.00108
O19 -0.10475 -0.10162 0.15568
O20 -0.00838 0.00377 0.00008
O21 -0.00271 -0.00292 -0.01087
O22 0.00652 -0.00912 -0.00195
O23 0.02132 0.01329 -0.02640
O24 0.00101 0.01060 0.00707
Al1 -0.00306 -0.00629 0.00041
Al2 -0.00341 0.00065 -0.00763
Al3 0.00033 -0.00138 0.00375
Al4 0.00358 -0.00331 -0.00628
Al5 0.00089 -0.00125 0.00091
Al6 0.00428 0.00209 0.00600
Al7 0.06888 0.06738 -0.05189
Al8 0.00112 0.00048 0.01764
Sc1 0.00282 0.00570 -0.02477
Sc2 -0.00446 0.00612 0.00969
Sc3 -0.00207 -0.00051 -0.00497
Sc4 0.00022 0.00271 0.00839
Sc5 0.00208 0.00021 -0.02639
Ce1 0.00127 0.00740 -0.02413
Ce2 -0.00012 -0.00320 0.00802
Ce3 -0.00217 0.00276 0.00979

O20 moved by 0.01500 0.00001 0.00000; energy -48499.679608
O1 0.00595 -0.01469 -0.00564
O2 0.00098 -0.00070 -0.00033
O3 0.00768 0.00044 -0.01022
O4 -0.00018 0.00045 -0.00108
O5 -0.00093 0.00194 0.00042
O6 -0.00445 0.00367 -0.00390
O7 0.00096 0.00132 0.00004
O8 -0.00074 0.00062 0.00026
O9 -0.00399 0.00006 0.00341
O10 0.00236 0.00102 0.00240
O11 0.00007 0.00097 0.00336
O12 0.00287 -0.00057 0.00269
O13 -0.00090 -0.00017 0.00401
O14 0.00698 -0.01150 0.02069
O15 -0.00081 0.00570 0.00227
O16 -0.00341 0.01114 -0.00553
O17 0.00455 0.00075 -0.00848
O18 -0.00208 -0.00090 0.00168
O19 0.00590 -0.00963 0.00735
O20 -0.10241 0.05841 -0.03644
O21 -0.00234 -0.00416 -0.00465
O22 0.00283 0.00025 -0.00028
O23 0.01347 -0.00064 -0.00127
O24 0.01554 0.00570 0.00725
Al1 0.00137 -0.00120 -0.00196
Al2 -0.00311 0.00200 0.00172
Al3 -0.00258 -0.00030 -0.00350
Al4 0.00158 -0.00523 -0.00736
Al5 0.05400 -0.06359 0.02448
Al6 0.00116 -0.00030 -0.00683
Al7 -0.01701 0.00424 0.00006
Al8 -0.00768 0.00442 0.00425
Sc1 0.01940 0.01003 -0.01021
Sc2 0.00092 -0.00129 0.00089
Sc3 -0.00154 0.00219 0.00170
Sc4 0.00406 0.00035 0.00288
Sc5 0.00132 0.00206 0.00114
Ce1 -0.00096 -0.00054 -0.00496
Ce2 -0.01794 -0.00560 0.00703
Ce3 0.01914 0.00327 0.01267

O20 moved by -0.01500 -0.00001 0.00000; energy -48499.679611
O1 -0.00596 0.01406 0.00371
O2 -0.00167 0.00002 0.00100
O3 -0.00776 -0.00077 0.00970
O4 0.00061 -0.00049 0.00199
O5 0.00104 -0.00028 -0.00199
O6 0.00500 -0.00408 0.00224
O7 -0.00106 -0.00039 0.00077
O8 0.00065 -0.00007 0.00142
O9 0.00470 -0.00039 -0.00343
O10 -0.00352 0.00006 -0.00136
O11 -0.00094 -0.00027 -0.00159
O12 -0.00262 -0.00028 -0.00074
O13 0.00108 0.00036 -0.00257
O14 -0.00640 0.01111 -0.02053
O15 0.00161 -0.00579 -0.00242
O16 0.00241 -0.01110 0.00437
O17 -0.00522 -0.00201 0.00789
O18 0.00274 0.00114 0.00116
O19 -0.00653 0.00957 -0.00863
O20 0.10129 -0.05945 0.03591
O21 0.00195 0.00457 0.00422
O22 -0.00332 0.00047 -0.00040
O23 -0.01267 0.00057 -0.00026
O24 -0.01459 -0.00479 -0.00936
Al1 -0.00182 0.00018 -0.00115
Al2 0.00331 -0.00256 0.00076
Al3 0.00220 0.00013 0.00071
Al4 -0.00064 0.00341 0.00783
Al5 -0.05420 0.06486 -0.02233
Al6 -0.00158 0.00032 0.00436
Al7 0.01790 -0.00218 0.00327
Al8 0.00879 -0.00484 -0.00423
Sc1 -0.02033 -0.00950 0.01224
Sc2 0.00119 0.00072 -0.00320
Sc3 -0.00008 -0.00183 -0.00412
Sc4 -0.00439 0.00040 -0.00438
Sc5 -0.00123 -0.00174 0.00147
Ce1 0.00292 -0.00113 0.00283
Ce2 0.01779 0.00494 -0.00258
Ce3 -0.02063 -0.00299 -0.01255

O20 moved by -0.00055 0.01499 0.00000; energy -48499.677652
O1 -0.01963 0.02696 0.00819
O2 -0.00009 0.00434 0.00205
O3 0.00870 -0.00972 -0.00316
O4 -0.00168 0.00682 -0.01218
O5 0.00115 0.00708 0.00198
O6 0.00730 0.03120 -0.00409
O7 0.00070 0.00263 -0.00209
O8 0.00046 0.00319 0.00061
O9 -0.00064 -0.00854 0.00586
O10 -0.00122 -0.00124 -0.00289
O11 -0.00037 0.00193 0.00304
O12 0.00364 0.00133 0.00464
O13 0.00027 -0.00437 0.00317
O14 -0.01404 0.00038 -0.02310
O15 -0.00061 0.01142 0.00292
O16 0.00696 0.03137 -0.01170
O17 0.00101 -0.00565 -0.00488
O18 0.00050 0.00027 -0.00036
O19 -0.01111 0.00701 -0.00560
O20 0.06742 -0.36351 0.11995
O21 -0.00564 0.01114 0.00504
O22 -0.00119 0.00750 0.00025
O23 0.00230 -0.00552 -0.00114
O24 0.00759 -0.00357 0.00515
Al1 -0.00267 -0.00446 -0.00192
Al2 -0.00425 -0.01841 0.00087
Al3 -0.00145 -0.00421 -0.00291
Al4 -0.00196 -0.00390 -0.00953
Al5 -0.06201 0.20985 -0.05606
Al6 -0.00216 0.00364 0.00843
Al7 0.00053 0.01087 0.00101
Al8 0.00171 0.00512 -0.00184
Sc1 0.00571 0.05083 -0.03616
Sc2 0.00179 0.00406 0.00347
Sc3 0.00066 0.00408 -0.00861
Sc4 0.00236 -0.00971 0.00533
Sc5 0.00507 -0.02029 -0.00468
Ce1 0.00269 -0.00416 -0.00122
Ce2 -0.00488 -0.00154 0.00756
Ce3 0.00712 0.02578 0.00460

O20 moved by 0.00055 -0.01499 0.00000; energy -48499.677741
O1 0.01926 -0.02763 -0.01006
O2 -0.00058 -0.00506 -0.00133
O3 -0.00875 0.00948 0.00235
O4 0.00222 -0.00698 0.01317
O5 -0.00092 -0.00518 -0.00351
O6 -0.00705 -0.03237 0.00260
O7 -0.00085 -0.00176 0.00299
O8 -0.00052 -0.00266 0.00106
O9 0.00138 0.00823 -0.00585
O10 0.00004 0.00247 0.00407
O11 -0.00050 -0.00117 -0.00120
O12 -0.00348 -0.00227 -0.00268
O13 -0.00012 0.00457 -0.00174
O14 0.01447 -0.00098 0.02360
O15 0.00138 -0.01150 -0.00305
O16 -0.00794 -0.03098 0.01035
O17 -0.00174 0.00426 0.00440
O18 0.00015 -0.00004 0.00318
O19 0.01064 -0.00673 0.00423
O20 -0.05872 0.34649 -0.11643
O21 0.00529 -0.01073 -0.00553
O22 0.00059 -0.00688 -0.00105
O23 -0.00152 0.00562 -0.00029
O24 -0.00687 0.00421 -0.00737
Al1 0.00217 0.00347 -0.00123
Al2 0.00459 0.01786 0.00163
Al3 0.00115 0.00409 0.00019
Al4 0.00280 0.00213 0.00996
Al5 0.05378 -0.19070 0.05148
Al6 0.00172 -0.00370 -0.01101
Al7 0.00039 -0.00887 0.00241
Al8 -0.00049 -0.00567 0.00165
Sc1 -0.00725 -0.05142 0.04134
Sc2 0.00034 -0.00465 -0.00585
Sc3 -0.00220 -0.00363 0.00620
Sc4 -0.00269 0.01043 -0.00672
Sc5 -0.00519 0.02057 0.00720
Ce1 -0.00086 0.00193 -0.00094
Ce2 0.00510 0.00140 -0.00326
Ce3 -0.00921 -0.02569 -0.00497

O20 moved by -0.00276 -0.00315 0.01440; energy -48499.678496
O1 -0.00149 0.00292 -0.00996
O2 -0.00137 -0.00236 0.00138
O3 -0.02224 0.00472 0.00958
O4 0.00330 -0.01237 0.02640
O5 0.00123 0.00184 -0.00363
O6 -0.00480 -0.01795 -0.01608
O7 0.00046 0.00116 0.00510
O8 -0.00051 0.00053 0.00801
O9 0.00317 0.01055 0.02252
O10 0.00161 0.00133 0.00877
O11 0.00023 0.00139 0.00498
O12 0.00291 0.00087 0.00770
O13 -0.00212 0.00101 0.01045
O14 0.02613 -0.01735 0.02630
O15 -0.00017 0.00597 0.00434
O16 -0.00431 -0.02050 -0.00114
O17 -0.00898 -0.00446 0.01541
O18 -0.00178 -0.00092 0.01118
O19 0.01210 -0.00968 -0.00229
O20 -0.02687 0.17680 -0.22788
O21 -0.00431 0.00723 -0.00004
O22 -0.00180 -0.00243 -0.00491
O23 0.00135 0.00084 -0.00974
O24 0.00129 0.00492 -0.00879
Al1 0.00651 0.00327 -0.00825
Al2 0.00442 0.00410 0.00376
Al3 -0.00227 -0.00076 -0.00762
Al4 -0.00737 -0.00796 0.00016
Al5 0.01875 -0.07530 0.05982
Al6 0.00201 0.00035 -0.01903
Al7 0.00467 -0.00178 0.01511
Al8 0.00634 -0.00465 -0.00269
Sc1 -0.01503 -0.04933 0.08739
Sc2 -0.00135 0.00081 -0.02263
Sc3 0.00493 -0.01100 -0.01093
Sc4 0.00244 0.00112 -0.01221
Sc5 -0.00256 0.00921 0.01705
Ce1 -0.00339 0.00219 -0.01005
Ce2 0.00480 0.00691 0.01091
Ce3 0.00408 -0.01125 0.02157

O20 moved by 0.00276 0.00315 -0.01440; energy -48499.678569
O1 0.00170 -0.00416 0.00782
O2 0.00070 0.00157 -0.00077
O3 0.02161 -0.00483 -0.01017
O4 -0.00275 0.01197 -0.02483
O5 -0.00107 -0.00012 0.00198
O6 0.00520 0.01726 0.01408
O7 -0.00058 -0.00022 -0.00414
O8 0.00042 -0.00001 -0.00626
O9 -0.00236 -0.01049 -0.02209
O10 -0.00273 -0.00020 -0.00763
O11 -0.00109 -0.00065 -0.00319
O12 -0.00266 -0.00180 -0.00569
O13 0.00223 -0.00087 -0.00889
O14 -0.02615 0.01714 -0.02587
O15 0.00093 -0.00604 -0.00448
O16 0.00323 0.02050 0.00011
O17 0.00844 0.00315 -0.01588
O18 0.00241 0.00118 -0.00827
O19 -0.01248 0.00977 0.00073
O20 0.03005 -0.17369 0.21768
O21 0.00387 -0.00675 -0.00033
O22 0.00128 0.00302 0.00415
O23 -0.00046 -0.00075 0.00827
O24 -0.00070 -0.00414 0.00634
Al1 -0.00684 -0.00415 0.00508
Al2 -0.00416 -0.00443 -0.00123
Al3 0.00193 0.00057 0.00480
Al4 0.00816 0.00611 0.00054
Al5 -0.02129 0.07923 -0.05727
Al6 -0.00243 -0.00034 0.01643
Al7 -0.00364 0.00367 -0.01142
Al8 -0.00521 0.00421 0.00244
Sc1 0.01309 0.04374 -0.07695
Sc2 0.00342 -0.00148 0.02002
Sc3 -0.00639 0.01116 0.00861
Sc4 -0.00277 -0.00041 0.01058
Sc5 0.00255 -0.00880 -0.01433
Ce1 0.00518 -0.00400 0.00789
Ce2 -0.00471 -0.00721 -0.00673
Ce3 -0.00590 0.01128 -0.02111

O21 moved by 0.01500 0.00001 0.00000; energy -48499.678391
O1 0.00243 -0.00095 -0.00116
O2 0.00223 0.00039 0.00082
O3 0.00183 -0.00022 0.00089
O4 -0.00141 -0.00017 -0.00106
O5 -0.00045 -0.00147 0.00208
O6 0.00810 0.00419 -0.01729
O7 0.00084 -0.00432 -0.00272
O8 -0.00286 -0.00050 0.00449
O9 -0.00068 -0.00055 -0.00100
O10 0.00155 0.00104 0.00093
O11 0.00171 -0.00115 0.00142
O12 0.03159 0.00472 -0.01561
O13 0.00200 -0.00184 0.00602
O14 0.00247 -0.00297 -0.00029
O15 0.02003 0.01121 0.00945
O16 -0.00636 0.00261 -0.00279
O17 -0.00325 0.00746 -0.00332
O18 0.00098 0.00371 0.00484
O19 -0.00268 0.00116 0.00163
O20 -0.00194 -0.00571 -0.00679
O21 -0.26477 -0.13112 0.03418
O22 0.00963 -0.00742 0.00771
O23 0.02600 0.01195 0.00402
O24 -0.00049 0.00051 -0.00007
Al1 0.00200 -0.00008 -0.00334
Al2 -0.00852 -0.00429 0.00035
Al3 -0.01248 0.00888 -0.00198
Al4 0.00132 0.00022 0.00014
Al5 -0.00123 0.00203 0.00215
Al6 -0.00208 0.00008 -0.00245
Al7 0.00023 -0.00048 -0.00438
Al8 0.13130 0.09518 -0.03161
Sc1 0.00149 0.00191 0.00697
Sc2 0.00279 -0.00108 0.00294
Sc3 -0.00161 0.00014 -0.00323
Sc4 0.02447 0.00800 0.00348
Sc5 0.02090 0.00333 -0.00258
Ce1 -0.00096 -0.00291 0.00199
Ce2 -0.00105 0.00011 0.00226
Ce3 0.01697 -0.00162 0.00292

O21 moved by -0.01500 -0.00001 0.00000; energy -48499.678417
O1 -0.00246 0.00014 -0.00079
O2 -0.00290 -0.00112 -0.00014
O3 -0.00195 -0.00004 -0.00151
O4 0.00190 0.00004 0.00211
O5 0.00062 0.00334 -0.00385
O6 -0.00762 -0.00472 0.01591
O7 -0.00106 0.00518 0.00357
O8 0.00283 0.00104 -0.00265
O9 0.00141 0.00030 0.00113
O10 -0.00274 0.00011 0.00016
O11 -0.00259 0.00187 0.00032
O12 -0.03116 -0.00550 0.01710
O13 -0.00181 0.00205 -0.00471
O14 -0.00197 0.00261 0.00075
O15 -0.01952 -0.01171 -0.00985
O16 0.00545 -0.00233 0.00157
O17 0.00246 -0.00893 0.00287
O18 -0.00028 -0.00332 -0.00189
O19 0.00204 -0.00107 -0.00312
O20 0.00238 0.00559 0.00505
O21 0.26035 0.12122 -0.03167
O22 -0.01021 0.00795 -0.00831
O23 -0.02530 -0.01168 -0.00529
O24 0.00121 0.00027 -0.00219
Al1 -0.00251 -0.00082 0.00020
Al2 0.00879 0.00376 0.00211
Al3 0.01221 -0.00897 -0.00072
Al4 -0.00041 -0.00211 0.00036
Al5 -0.00007 -0.00158 0.00021
Al6 0.00161 -0.00016 0.00005
Al7 0.00076 0.00252 0.00773
Al8 -0.12301 -0.08670 0.02868
Sc1 -0.00278 -0.00164 -0.00458
Sc2 -0.00064 0.00049 -0.00538
Sc3 0.00004 0.00017 0.00075
Sc4 -0.02479 -0.00731 -0.00509
Sc5 -0.02097 -0.00302 0.00528
Ce1 0.00289 0.00104 -0.00401
Ce2 0.00127 -0.00053 0.00214
Ce3 -0.02142 0.00355 -0.00229

O21 moved by -0.00055 0.01499 0.00000; energy -48499.678434
O1 0.00029 0.00282 -0.00112
O2 0.00014 -0.00203 -0.00088
O3 0.00010 0.00147 0.00352
O4 0.00014 -0.00095 -0.00079
O5 0.00012 0.00651 -0.01026
O6 0.00399 -0.00796 -0.00199
O7 -0.00738 0.01017 0.00509
O8 0.00010 -0.00687 0.00850
O9 -0.00041 0.00284 0.00075
O10 0.00071 0.00281 -0.00042
O11 -0.00022 -0.00029 0.00166
O12 0.00442 -0.01014 -0.00513
O13 -0.00209 0.00247 -0.00540
O14 0.00128 0.00569 -0.00038
O15 0.01944 -0.00649 0.00119
O16 0.00216 0.03001 -0.01049
O17 0.01165 0.03280 -0.01331
O18 0.00382 0.01602 0.01231
O19 -0.00105 -0.00529 0.00110
O20 -0.00419 0.01078 0.00807
O21 -0.11943 -0.26325 0.01932
O22 -0.00925 0.00309 -0.00379
O23 0.01009 0.00778 0.00929
O24 -0.00041 0.00362 0.00113
Al1 -0.00089 0.00540 0.00374
Al2 0.00187 0.00062 0.00309
Al3 -0.00161 0.00734 -0.00461
Al4 0.00163 -0.00522 -0.00049
Al5 -0.00593 -0.01278 0.00327
Al6 -0.00280 -0.00791 0.00144
Al7 0.00081 0.00028 -0.00820
Al8 0.09096 0.11416 -0.02583
Sc1 0.00068 0.00351 -0.00488
Sc2 0.00322 -0.01294 0.00627
Sc3 -0.00152 -0.00199 -0.00694
Sc4 0.00364 0.04428 0.00791
Sc5 -0.00076 0.02255 0.00280
Ce1 0.00161 0.00297 0.00424
Ce2 0.00304 -0.01896 -0.00167
Ce3 -0.00793 0.02306 0.00191

O21 moved by 0.00055 -0.01499 0.00000; energy -48499.678428
O1 -0.00036 -0.00362 -0.00084
O2 -0.00082 0.00134 0.00153
O3 -0.00023 -0.00178 -0.00422
O4 0.00035 0.00079 0.00179
O5 0.00004 -0.00472 0.00862
O6 -0.00339 0.00758 0.00016
O7 0.00742 -0.00931 -0.00428
O8 -0.00015 0.00757 -0.00684
O9 0.00116 -0.00311 -0.00069
O10 -0.00184 -0.00172 0.00149
O11 -0.00067 0.00106 0.00012
O12 -0.00453 0.00917 0.00727
O13 0.00221 -0.00236 0.00690
O14 -0.00083 -0.00620 0.00083
O15 -0.01894 0.00653 -0.00134
O16 -0.00324 -0.03066 0.00964
O17 -0.01206 -0.03377 0.01262
O18 -0.00325 -0.01602 -0.00965
O19 0.00045 0.00541 -0.00258
O20 0.00442 -0.01105 -0.00987
O21 0.11322 0.26340 -0.01569
O22 0.00867 -0.00234 0.00304
O23 -0.00919 -0.00786 -0.01082
O24 0.00116 -0.00286 -0.00342
Al1 0.00047 -0.00638 -0.00687
Al2 -0.00163 -0.00125 -0.00060
Al3 0.00132 -0.00768 0.00183
Al4 -0.00078 0.00335 0.00099
Al5 0.00482 0.01338 -0.00092
Al6 0.00242 0.00801 -0.00394
Al7 0.00015 0.00180 0.01170
Al8 -0.08238 -0.10999 0.02352
Sc1 -0.00193 -0.00315 0.00739
Sc2 -0.00117 0.01240 -0.00856
Sc3 -0.00001 0.00229 0.00460
Sc4 -0.00501 -0.04707 -0.01233
Sc5 0.00086 -0.02279 0.00094
Ce1 0.00027 -0.00480 -0.00640
Ce2 -0.00305 0.01864 0.00603
Ce3 0.00609 -0.02224 -0.00111

O21 moved by -0.00276 -0.00315 0.01440; energy -48499.678941
O1 -0.00085 -0.00282 0.00026
O2 -0.00009 -0.00183 0.00751
O3 -0.00030 0.00349 0.00362
O4 -0.00072 -0.00061 0.00687
O5 -0.00079 -0.01220 0.02259
O6 -0.01866 -0.00003 0.01392
O7 -0.00339 0.00501 -0.00078
O8 0.00391 0.00683 0.02060
O9 -0.00122 -0.00005 0.00496
O10 -0.00102 0.00126 0.00326
O11 0.00098 0.00026 0.00612
O12 -0.02616 -0.00390 0.01027
O13 0.00345 -0.00307 0.00317
O14 -0.00009 -0.00014 -0.00395
O15 0.00352 0.00076 -0.00708
O16 -0.00201 -0.01586 -0.00848
O17 -0.00709 -0.02046 -0.00100
O18 0.00227 0.00464 0.00768
O19 0.00341 0.00533 0.01067
O20 -0.00279 0.00344 -0.00140
O21 0.10436 0.09779 -0.15798
O22 0.01149 -0.00700 -0.00159
O23 0.00423 0.00358 -0.00708
O24 0.00165 0.00033 -0.00073
Al1 -0.00274 0.00428 -0.01390
Al2 0.00176 0.00462 -0.00335
Al3 0.00396 -0.00704 -0.00430
Al4 -0.00136 0.00480 -0.00544
Al5 0.00276 0.00194 0.00458
Al6 -0.00272 0.00117 0.00137
Al7 -0.00390 -0.00322 0.00117
Al8 -0.06963 -0.06783 0.05483
Sc1 0.00303 -0.00667 -0.00914
Sc2 0.00303 0.00070 -0.00980
Sc3 -0.00219 -0.00436 -0.01197
Sc4 -0.00154 0.00355 0.02698
Sc5 -0.00180 -0.00129 0.01834
Ce1 -0.00101 -0.00188 -0.01796
Ce2 -0.00023 0.00647 0.01366
Ce3 -0.00145 -0.00002 0.02352

O21 moved by 0.00276 0.00315 -0.01440; energy -48499.678966
O1 0.00080 0.00195 -0.00226
O2 -0.00059 0.00112 -0.00680
O3 0.00018 -0.00377 -0.00431
O4 0.00120 0.00053 -0.00579
O5 0.00090 0.01367 -0.02369
O6 0.01868 -0.00040 -0.01536
O7 0.00326 -0.00405 0.00171
O8 -0.00406 -0.00645 -0.01910
O9 0.00195 -0.00027 -0.00483
O10 -0.00015 -0.00010 -0.00212
O11 -0.00183 0.00045 -0.00426
O12 0.02670 0.00301 -0.00824
O13 -0.00334 0.00331 -0.00170
O14 0.00056 -0.00039 0.00438
O15 -0.00263 -0.00078 0.00700
O16 0.00101 0.01573 0.00714
O17 0.00644 0.01915 0.00066
O18 -0.00159 -0.00430 -0.00474
O19 -0.00392 -0.00502 -0.01194
O20 0.00312 -0.00374 -0.00064
O21 -0.10833 -0.09714 0.15287
O22 -0.01185 0.00761 0.00073
O23 -0.00344 -0.00373 0.00542
O24 -0.00088 0.00040 -0.00161
Al1 0.00233 -0.00530 0.01078
Al2 -0.00150 -0.00512 0.00584
Al3 -0.00430 0.00685 0.00142
Al4 0.00217 -0.00652 0.00591
Al5 -0.00395 -0.00130 -0.00217
Al6 0.00229 -0.00120 -0.00387
Al7 0.00477 0.00519 0.00247
Al8 0.07402 0.07034 -0.05437
Sc1 -0.00424 0.00680 0.01162
Sc2 -0.00090 -0.00130 0.00730
Sc3 0.00067 0.00478 0.00953
Sc4 0.00098 -0.00360 -0.02861
Sc5 0.00236 -0.00044 -0.01222
Ce1 0.00284 -0.00004 0.01567
Ce2 0.00030 -0.00672 -0.00923
Ce3 0.00002 0.00078 -0.02254

O22 moved by 0.01500 0.00001 0.00000; energy -48499.677771
O1 0.02425 -0.02585 0.00999
O2 0.00051 0.00192 0.01774
O3 -0.00095 -0.00096 0.00001
O4 0.00256 0.00011 0.00050
O5 0.00733 0.01114 -0.02263
O6 0.05238 0.00620 0.00497
O7 -0.00199 0.00095 0.00224
O8 0.00262 -0.00001 0.00315
O9 0.00279 0.00089 0.00082
O10 -0.00102 -0.00008 -0.00041
O11 -0.00338 0.00105 -0.00124
O12 -0.00197 0.00046 -0.00003
O13 -0.00017 0.00087 0.00162
O14 0.00127 -0.00044 -0.00129
O15 0.01036 0.00092 -0.00933
O16 0.01832 0.01776 0.00951
O17 -0.00125 -0.00176 -0.00099
O18 0.00129 -0.00032 0.00295
O19 0.00129 -0.01314 -0.01033
O20 0.00321 -0.00084 -0.00214
O21 0.00971 -0.00828 0.01182
O22 -0.34738 0.03021 -0.11498
O23 -0.00359 0.00190 -0.00119
O24 -0.00317 0.00052 -0.00023
Al1 -0.00488 -0.00142 -0.00541
Al2 0.15673 -0.01624 0.09171
Al3 0.00378 -0.00009 0.00359
Al4 0.00239 -0.00901 0.00332
Al5 -0.01478 -0.00053 0.01114
Al6 0.00023 -0.00010 -0.00087
Al7 0.00762 0.00315 0.00001
Al8 0.00582 0.00456 -0.00203
Sc1 -0.00724 -0.00096 -0.00123
Sc2 0.00033 -0.00035 -0.00184
Sc3 -0.00120 0.00375 -0.00837
Sc4 -0.00828 0.00026 -0.00984
Sc5 0.06485 -0.00296 -0.00217
Ce1 0.00814 0.00073 0.00601
Ce2 0.02303 0.00419 0.00938
Ce3 -0.00951 -0.00823 0.00609

O22 moved by -0.01500 -0.00001 0.00000; energy -48499.677795
O1 -0.02428 0.02469 -0.01166
O2 -0.00144 -0.00268 -0.01734
O3 0.00078 0.00070 -0.00068
O4 -0.00210 -0.00023 0.00061
O5 -0.00710 -0.00967 0.02154
O6 -0.05207 -0.00626 -0.00647
O7 0.00197 -0.00003 -0.00119
O8 -0.00272 0.00056 -0.00150
O9 -0.00204 -0.00119 -0.00067
O10 -0.00015 0.00124 0.00154
O11 0.00253 -0.00035 0.00305
O12 0.00216 -0.00137 0.00205
O13 0.00033 -0.00070 -0.00016
O14 -0.00092 -0.00004 0.00174
O15 -0.00965 -0.00100 0.00910
O16 -0.01963 -0.01827 -0.01102
O17 0.00072 0.00056 0.00067
O18 -0.00063 0.00053 -0.00010
O19 -0.00165 0.01350 0.00905
O20 -0.00289 0.00063 0.00023
O21 -0.01014 0.00894 -0.01253
O22 0.34360 -0.03043 0.10215
O23 0.00435 -0.00188 -0.00030
O24 0.00397 0.00034 -0.00221
Al1 0.00450 0.00043 0.00232
Al2 -0.14378 0.01484 -0.07903
Al3 -0.00401 -0.00005 -0.00650
Al4 -0.00167 0.00730 -0.00280
Al5 0.01368 0.00121 -0.00876
Al6 -0.00064 0.00013 -0.00163
Al7 -0.00672 -0.00115 0.00359
Al8 -0.00487 -0.00510 0.00184
Sc1 0.00603 0.00108 0.00356
Sc2 0.00176 -0.00025 -0.00068
Sc3 -0.00027 -0.00341 0.00595
Sc4 0.00788 0.00051 0.00852
Sc5 -0.07366 0.00520 0.00625
Ce1 -0.00638 -0.00263 -0.00822
Ce2 -0.02317 -0.00444 -0.00504
Ce3 0.00832 0.00873 -0.00525

O22 moved by -0.00055 0.01499 0.00000; energy -48499.679461
O1 -0.02320 0.01130 -0.01171
O2 0.00257 -0.00751 0.00595
O3 -0.00075 0.00557 0.00176
O4 -0.00027 0.00079 0.00394
O5 0.00254 -0.00820 0.00095
O6 0.00990 0.00277 0.00318
O7 0.00184 -0.00450 0.00758
O8 0.00053 -0.00161 0.00143
O9 0.00063 0.00184 0.00065
O10 -0.00131 0.00222 0.00305
O11 -0.00045 -0.00166 0.00030
O12 0.00001 0.00042 -0.00261
O13 0.00060 0.00211 0.00140
O14 -0.00526 0.00423 0.00400
O15 0.00075 -0.00483 -0.00138
O16 0.00962 -0.00792 -0.00021
O17 0.00567 0.01047 0.00978
O18 0.00066 -0.00046 0.00212
O19 -0.01001 0.01266 0.01035
O20 -0.00010 0.00710 -0.00217
O21 -0.00827 0.00292 -0.00918
O22 0.04336 -0.11988 -0.00902
O23 -0.00207 0.02756 -0.00551
O24 0.00275 0.00944 -0.00900
Al1 -0.00120 -0.00104 -0.00368
Al2 -0.02009 0.04182 -0.01042
Al3 0.00114 0.00512 0.00001
Al4 -0.00268 0.00151 0.00424
Al5 0.00456 -0.00508 -0.00168
Al6 -0.00003 -0.00125 -0.00524
Al7 0.00076 -0.01844 -0.00248
Al8 0.00446 -0.01350 0.00939
Sc1 0.00270 -0.00980 -0.00260
Sc2 0.00122 -0.00113 -0.00765
Sc3 -0.00045 -0.00183 0.00389
Sc4 -0.00165 0.00800 -0.00003
Sc5 -0.00677 0.02707 0.00388
Ce1 0.00180 0.00071 -0.00753
Ce2 -0.00714 0.03313 0.00571
Ce3 -0.00635 -0.01012 0.00852

O22 moved by 0.00055 -0.01499 0.00000; energy -48499.679435
O1 0.02350 -0.01218 0.00989
O2 -0.00337 0.00674 -0.00563
O3 0.00067 -0.00588 -0.00239
O4 0.00075 -0.00098 -0.00298
O5 -0.00227 0.01013 -0.00268
O6 -0.00935 -0.00344 -0.00490
O7 -0.00199 0.00549 -0.00679
O8 -0.00062 0.00219 0.00020
O9 0.00010 -0.00209 -0.00057
O10 0.00016 -0.00108 -0.00196
O11 -0.00042 0.00245 0.00149
O12 0.00021 -0.00139 0.00452
O13 -0.00048 -0.00199 -0.00001
O14 0.00598 -0.00468 -0.00362
O15 -0.00006 0.00473 0.00132
O16 -0.01085 0.00815 -0.00096
O17 -0.00656 -0.01213 -0.01070
O18 -0.00001 0.00074 0.00071
O19 0.00922 -0.01250 -0.01164
O20 0.00043 -0.00738 0.00032
O21 0.00780 -0.00259 0.00881
O22 -0.04265 0.12398 0.01074
O23 0.00287 -0.02735 0.00389
O24 -0.00206 -0.00866 0.00692
Al1 0.00082 0.00012 0.00070
Al2 0.01938 -0.04205 0.01221
Al3 -0.00151 -0.00530 -0.00282
Al4 0.00360 -0.00352 -0.00377
Al5 -0.00582 0.00555 0.00398
Al6 -0.00040 0.00126 0.00283
Al7 0.00021 0.02054 0.00571
Al8 -0.00329 0.01321 -0.00944
Sc1 -0.00392 0.01020 0.00509
Sc2 0.00088 0.00047 0.00539
Sc3 -0.00110 0.00208 -0.00631
Sc4 0.00135 -0.00732 -0.00146
Sc5 0.00647 -0.02693 -0.00136
Ce1 0.00001 -0.00257 0.00552
Ce2 0.00746 -0.03705 -0.00241
Ce3 0.00489 0.01102 -0.00782

O22 moved by -0.00276 -0.00315 0.01440; energy -48499.679482
O1 0.00783 -0.00632 -0.00999
O2 0.01320 0.00249 0.02613
O3 0.00017 0.00120 -0.00062
O4 0.00111 0.00323 0.00388
O5 -0.01142 -0.00276 0.00981
O6 -0.00949 0.00206 -0.00835
O7 0.00357 0.00625 0.01192
O8 0.00111 -0.00267 0.00799
O9 0.00003 -0.00167 0.00223
O10 -0.00132 0.00285 0.00339
O11 -0.00056 -0.00133 0.00662
O12 -0.00020 -0.00402 0.00844
O13 -0.00021 0.00110 0.00593
O14 -0.00176 0.00041 0.00044
O15 -0.01008 -0.00109 0.00894
O16 0.00316 -0.00052 -0.00752
O17 0.00110 -0.00004 0.00346
O18 0.00078 0.00083 0.00445
O19 -0.00521 0.00859 0.00102
O20 -0.00033 -0.00087 -0.00484
O21 0.00724 -0.00168 -0.00098
O22 -0.04827 0.00647 -0.13125
O23 0.00097 -0.00457 -0.00484
O24 0.00131 -0.00405 -0.00490
Al1 -0.00402 -0.00207 -0.01071
Al2 0.06549 -0.01010 0.08061
Al3 0.00193 0.00091 -0.01646
Al4 0.00030 0.00655 -0.00449
Al5 -0.00051 0.00099 0.00709
Al6 0.00001 -0.00167 -0.00396
Al7 -0.00262 -0.00169 0.00944
Al8 -0.00318 0.00601 -0.00392
Sc1 0.00133 -0.00241 0.00301
Sc2 0.00080 -0.00421 -0.00869
Sc3 -0.00161 0.00413 -0.00581
Sc4 -0.00005 -0.00116 -0.00573
Sc5 -0.02151 -0.00148 0.02763
Ce1 0.00508 -0.00581 -0.01651
Ce2 -0.00062 -0.00107 0.01595
Ce3 0.00650 0.00916 0.00120

O22 moved by 0.00276 0.00315 -0.01440; energy -48499.679492
O1 -0.00789 0.00550 0.00790
O2 -0.01354 -0.00313 -0.02507
O3 -0.00030 -0.00149 -0.00007
O4 -0.00060 -0.00334 -0.00289
O5 0.01134 0.00451 -0.01131
O6 0.00990 -0.00265 0.00665
O7 -0.00379 -0.00559 -0.01124
O8 -0.00117 0.00318 -0.00631
O9 0.00071 0.00137 -0.00216
O10 0.00015 -0.00168 -0.00226
O11 -0.00032 0.00207 -0.00484
O12 0.00040 0.00315 -0.00657
O13 0.00036 -0.00090 -0.00447
O14 0.00224 -0.00083 0.00002
O15 0.01108 0.00099 -0.00921
O16 -0.00415 0.00056 0.00641
O17 -0.00180 -0.00142 -0.00398
O18 -0.00013 -0.00059 -0.00161
O19 0.00460 -0.00836 -0.00253
O20 0.00065 0.00061 0.00296
O21 -0.00772 0.00214 0.00063
O22 0.04541 -0.00655 0.13013
O23 -0.00023 0.00468 0.00329
O24 -0.00055 0.00490 0.00256
Al1 0.00355 0.00108 0.00760
Al2 -0.06263 0.00968 -0.07789
Al3 -0.00229 -0.00106 0.01390
Al4 0.00057 -0.00833 0.00502
Al5 -0.00070 -0.00049 -0.00474
Al6 -0.00043 0.00166 0.00142
Al7 0.00356 0.00381 -0.00605
Al8 0.00438 -0.00657 0.00376
Sc1 -0.00257 0.00272 -0.00048
Sc2 0.00131 0.00363 0.00630
Sc3 0.00007 -0.00375 0.00348
Sc4 -0.00032 0.00194 0.00420
Sc5 0.02117 0.00198 -0.02537
Ce1 -0.00318 0.00375 0.01437
Ce2 0.00087 0.00126 -0.01098
Ce3 -0.00795 -0.00846 -0.00057

O23 moved by 0.01500 0.00001 0.00000; energy -48499.679115
O1 -0.00116 0.00108 0.00011
O2 -0.00143 -0.00084 0.00052
O3 0.00140 0.00380 0.01277
O4 0.00260 0.00058 0.00167
O5 0.00122 0.00109 -0.00129
O6 0.00651 -0.00439 0.00368
O7 -0.00073 -0.00163 0.00112
O8 0.00075 0.00059 0.00171
O9 0.00285 -0.00028 0.00149
O10 -0.00410 0.00056 -0.00040
O11 -0.00086 -0.00019 -0.00136
O12 -0.00628 -0.00197 -0.00379
O13 0.00137 0.00222 -0.00536
O14 0.00503 0.00985 -0.00711
O15 0.00126 -0.00574 -0.00328
O16 0.00207 0.00112 -0.00010
O17 0.00722 -0.01380 0.02454
O18 0.00296 0.00081 0.00210
O19 0.00847 0.00903 -0.01860
O20 0.01330 0.00246 0.00309
O21 0.02548 0.01064 0.01086
O22 -0.00424 -0.00225 -0.00110
O23 -0.16833 -0.01413 -0.03108
O24 -0.00085 -0.00884 -0.01222
Al1 -0.00292 -0.00016 -0.00121
Al2 0.00320 0.00287 -0.00004
Al3 0.00251 0.00109 0.00047
Al4 -0.00270 0.00018 0.00288
Al5 -0.00672 -0.00419 -0.00099
Al6 0.00000 -0.00104 0.00352
Al7 0.03907 -0.00195 -0.02079
Al8 0.07049 0.01170 0.05231
Sc1 -0.01236 0.00162 -0.00320
Sc2 0.00119 0.00369 -0.00775
Sc3 -0.00043 -0.00321 -0.00293
Sc4 -0.00506 -0.00226 -0.00312
Sc5 -0.00552 -0.00820 0.00210
Ce1 0.00378 -0.00299 0.00324
Ce2 0.01291 0.00755 0.00234
Ce3 0.00806 0.00552 -0.00478

O23 moved by -0.01500 -0.00001 0.00000; energy -48499.679108
O1 0.00107 -0.00189 -0.00207
O2 0.00075 0.00012 0.00013
O3 -0.00165 -0.00410 -0.01345
O4 -0.00207 -0.00070 -0.00065
O5 -0.00102 0.00069 -0.00030
O6 -0.00596 0.00381 -0.00526
O7 0.00061 0.00251 -0.00018
O8 -0.00082 -0.00007 -0.00007
O9 -0.00210 0.00001 -0.00140
O10 0.00290 0.00061 0.00151
O11 -0.00002 0.00094 0.00313
O12 0.00642 0.00107 0.00583
O13 -0.00122 -0.00195 0.00664
O14 -0.00460 -0.01015 0.00743
O15 -0.00056 0.00543 0.00304
O16 -0.00303 -0.00109 -0.00102
O17 -0.00778 0.01262 -0.02520
O18 -0.00230 -0.00058 0.00071
O19 -0.00893 -0.00889 0.01729
O20 -0.01287 -0.00266 -0.00486
O21 -0.02582 -0.01049 -0.01142
O22 0.00367 0.00294 0.00032
O23 0.16805 0.01625 0.03598
O24 0.00178 0.00952 0.00984
Al1 0.00242 -0.00081 -0.00186
Al2 -0.00285 -0.00339 0.00255
Al3 -0.00275 -0.00128 -0.00318
Al4 0.00351 -0.00199 -0.00233
Al5 0.00550 0.00462 0.00335
Al6 -0.00041 0.00099 -0.00600
Al7 -0.03749 0.00392 0.02392
Al8 -0.07112 -0.01368 -0.05710
Sc1 0.01110 -0.00136 0.00549
Sc2 0.00093 -0.00428 0.00535
Sc3 -0.00107 0.00361 0.00059
Sc4 0.00463 0.00307 0.00168
Sc5 0.00540 0.00858 0.00039
Ce1 -0.00189 0.00099 -0.00533
Ce2 -0.01280 -0.00777 0.00183
Ce3 -0.00758 -0.00517 0.00468

O23 moved by -0.00055 0.01499 0.00000; energy -48499.679517
O1 0.00153 0.00408 0.00118
O2 -0.00091 0.00095 -0.00010
O3 0.00250 -0.00611 0.00126
O4 0.00094 -0.00154 -0.00144
O5 -0.00013 0.00544 -0.00161
O6 -0.00231 0.00188 -0.00416
O7 -0.00100 0.00619 -0.00387
O8 0.00032 0.00187 0.00238
O9 -0.00122 -0.00055 -0.00010
O10 0.00044 -0.00127 -0.00127
O11 -0.00099 0.00357 0.00493
O12 -0.00080 0.00259 0.01941
O13 -0.00059 -0.00326 0.00247
O14 0.01038 0.00247 -0.00761
O15 -0.00001 0.00489 0.00151
O16 -0.00364 0.00571 -0.00001
O17 -0.01092 -0.00185 -0.01912
O18 0.00025 0.00202 0.00111
O19 0.00853 -0.00169 -0.01233
O20 -0.00091 -0.00580 -0.00157
O21 0.01062 0.00815 0.00722
O22 0.00174 0.02792 0.00131
O23 -0.00844 -0.11492 -0.05627
O24 -0.00941 0.01181 0.02194
Al1 0.00045 0.00008 -0.00189
Al2 0.00283 -0.00784 0.00424
Al3 -0.00028 -0.00812 -0.00412
Al4 0.00522 -0.00542 -0.00501
Al5 -0.00420 -0.00112 -0.00092
Al6 -0.00064 0.00233 0.00344
Al7 -0.00411 0.03581 0.01669
Al8 0.01418 0.04269 0.02373
Sc1 -0.00295 0.00653 0.00307
Sc2 0.00049 -0.00138 0.00458
Sc3 -0.00260 -0.00178 -0.00450
Sc4 0.00101 -0.00852 -0.00400
Sc5 -0.00567 -0.01158 0.00570
Ce1 0.00111 -0.00026 -0.00165
Ce2 0.00082 -0.00792 0.00132
Ce3 -0.00158 0.01397 0.00410

O23 moved by 0.00055 -0.01499 0.00000; energy -48499.679527
O1 -0.00153 -0.00488 -0.00309
O2 0.00023 -0.00162 0.00080
O3 -0.00268 0.00573 -0.00206
O4 -0.00046 0.00143 0.00246
O5 0.00027 -0.00368 0.00007
O6 0.00283 -0.00226 0.00246
O7 0.00085 -0.00523 0.00459
O8 -0.00040 -0.00132 -0.00071
O9 0.00194 0.00024 0.00020
O10 -0.00159 0.00237 0.00233
O11 0.00012 -0.00283 -0.00313
O12 0.00098 -0.00336 -0.01755
O13 0.00073 0.00341 -0.00101
O14 -0.00971 -0.00296 0.00795
O15 0.00080 -0.00490 -0.00164
O16 0.00256 -0.00562 -0.00116
O17 0.01020 0.00030 0.01862
O18 0.00039 -0.00178 0.00170
O19 -0.00909 0.00197 0.01084
O20 0.00124 0.00551 -0.00029
O21 -0.01113 -0.00760 -0.00768
O22 -0.00230 -0.02736 -0.00187
O23 0.00938 0.11281 0.05635
O24 0.01002 -0.01102 -0.02390
Al1 -0.00089 -0.00109 -0.00124
Al2 -0.00265 0.00723 -0.00183
Al3 -0.00008 0.00788 0.00137
Al4 -0.00435 0.00359 0.00550
Al5 0.00296 0.00175 0.00327
Al6 0.00022 -0.00230 -0.00586
Al7 0.00529 -0.03401 -0.01407
Al8 -0.01319 -0.04264 -0.02417
Sc1 0.00172 -0.00625 -0.00060
Sc2 0.00163 0.00085 -0.00694
Sc3 0.00107 0.00220 0.00209
Sc4 -0.00132 0.00920 0.00254
Sc5 0.00582 0.01176 -0.00320
Ce1 0.00080 -0.00160 -0.00048
Ce2 -0.00106 0.00940 0.00283
Ce3 0.00042 -0.01334 -0.00349

O23 moved by -0.00276 -0.00315 0.01440; energy -48499.677472
O1 0.00102 0.00090 -0.00447
O2 0.00015 -0.00114 0.00309
O3 0.01359 0.00840 0.02261
O4 -0.00042 -0.00085 0.00795
O5 -0.00079 0.00190 0.00084
O6 0.00100 -0.00132 -0.00659
O7 0.00025 0.00180 0.00147
O8 0.00156 0.00230 0.00600
O9 0.00097 0.00043 0.00488
O10 -0.00222 0.00062 0.00633
O11 -0.00193 0.00322 0.00863
O12 -0.00279 0.01622 0.02863
O13 -0.00050 0.00027 0.00686
O14 -0.00958 -0.01037 0.00206
O15 -0.00148 0.00349 0.00082
O16 -0.00085 -0.00229 -0.00520
O17 0.02018 -0.01825 0.02311
O18 0.00111 -0.00156 0.00852
O19 -0.02284 -0.01640 0.02396
O20 -0.00262 0.00014 -0.01080
O21 -0.00282 0.00645 -0.00709
O22 -0.00033 -0.00949 -0.00580
O23 0.00623 -0.02866 -0.40968
O24 -0.00885 0.02113 0.01247
Al1 -0.00004 -0.00107 -0.00759
Al2 -0.00173 0.00281 0.00168
Al3 0.00297 -0.00855 -0.00564
Al4 0.00467 -0.00449 -0.00726
Al5 0.00083 0.00028 0.01094
Al6 0.00027 0.00224 -0.00955
Al7 -0.03506 0.01105 0.18237
Al8 0.03938 0.01403 0.10252
Sc1 -0.00106 -0.00019 0.00215
Sc2 0.00196 0.00480 -0.01665
Sc3 -0.00442 -0.00981 -0.01211
Sc4 -0.00001 -0.00123 -0.00366
Sc5 0.00484 0.01031 0.01336
Ce1 0.00015 0.00399 -0.01959
Ce2 -0.00097 0.00121 0.02650
Ce3 0.00018 -0.00234 0.02390

O23 moved by 0.00276 0.00315 -0.01440; energy -48499.677570
O1 -0.00107 -0.00175 0.00245
O2 -0.00080 0.00041 -0.00244
O3 -0.01354 -0.00856 -0.02298
O4 0.00091 0.00072 -0.00690
O5 0.00095 -0.00011 -0.00245
O6 -0.00053 0.00083 0.00485
O7 -0.00038 -0.00093 -0.00054
O8 -0.00163 -0.00176 -0.00428
O9 -0.00021 -0.00069 -0.00478
O10 0.00105 0.00055 -0.00518
O11 0.00107 -0.00249 -0.00683
O12 0.00294 -0.01750 -0.02703
O13 0.00066 -0.00012 -0.00538
O14 0.01021 0.01007 -0.00158
O15 0.00228 -0.00358 -0.00096
O16 -0.00015 0.00231 0.00403
O17 -0.02127 0.01703 -0.02370
O18 -0.00045 0.00182 -0.00564
O19 0.02181 0.01634 -0.02500
O20 0.00295 -0.00039 0.00885
O21 0.00264 -0.00586 0.00683
O22 -0.00024 0.01012 0.00489
O23 0.00219 0.02839 0.39419
O24 0.00953 -0.02014 -0.01477
Al1 -0.00042 0.00010 0.00445
Al2 0.00200 -0.00335 0.00088
Al3 -0.00331 0.00843 0.00283
Al4 -0.00382 0.00265 0.00779
Al5 -0.00204 0.00030 -0.00858
Al6 -0.00071 -0.00226 0.00703
Al7 0.03264 -0.00655 -0.16080
Al8 -0.04248 -0.01673 -0.10717
Sc1 -0.00018 0.00043 0.00038
Sc2 0.00015 -0.00541 0.01421
Sc3 0.00286 0.01009 0.00967
Sc4 -0.00035 0.00191 0.00208
Sc5 -0.00486 -0.00995 -0.01061
Ce1 0.00169 -0.00594 0.01744
Ce2 0.00113 -0.00136 -0.02194
Ce3 -0.00115 0.00291 -0.02330

O24 moved by 0.01500 0.00001 0.00000; energy -48499.678823
O1 0.01863 0.00879 -0.00798
O2 -0.00132 0.00034 0.00195
O3 0.03550 -0.02750 0.01187
O4 0.00264 -0.00042 0.00024
O5 0.00544 -0.01953 -0.00533
O6 0.00299 0.00114 -0.00086
O7 -0.00088 0.00200 -0.00320
O8 0.00161 0.00125 0.00176
O9 0.02734 0.00414 -0.01610
O10 -0.00200 0.00029 -0.00030
O11 -0.00671 0.00069 0.00046
O12 0.00066 -0.00069 -0.00096
O13 -0.00050 -0.00031 0.00092
O14 0.00196 -0.00093 -0.00069
O15 0.00063 0.00048 -0.00042
O16 0.00113 -0.00146 0.00251
O17 -0.00179 -0.00066 -0.00262
O18 0.00234 0.00034 0.00226
O19 -0.00359 0.00761 -0.00039
O20 0.01515 0.00758 0.00461
O21 -0.00103 -0.00057 0.00077
O22 -0.00382 0.00267 0.00049
O23 -0.00098 -0.00978 -0.01265
O24 -0.20648 0.15564 0.13248
Al1 -0.00176 0.00003 -0.00225
Al2 0.00027 -0.00615 0.00107
Al3 -0.00123 -0.00005 -0.00001
Al4 0.09945 -0.05315 -0.08375
Al5 -0.01167 0.00588 0.00081
Al6 0.00066 0.00016 -0.00157
Al7 0.05318 -0.06286 -0.00744
Al8 0.00392 0.00044 0.00258
Sc1 -0.01927 -0.00785 0.00490
Sc2 0.00080 -0.00311 0.00470
Sc3 -0.02639 -0.00604 -0.02256
Sc4 0.00017 0.00056 -0.00188
Sc5 0.00130 0.00356 -0.00661
Ce1 0.00518 0.00226 0.00367
Ce2 0.01334 -0.00386 -0.00006
Ce3 -0.00483 -0.00096 -0.00040

O24 moved by -0.01500 -0.00001 0.00000; energy -48499.678794
O1 -0.01837 -0.00931 0.00581
O2 0.00055 -0.00100 -0.00127
O3 -0.03522 0.02660 -0.01229
O4 -0.00219 0.00029 0.00087
O5 -0.00532 0.02130 0.00385
O6 -0.00250 -0.00150 -0.00089
O7 0.00086 -0.00106 0.00402
O8 -0.00172 -0.00066 -0.00004
O9 -0.02694 -0.00451 0.01660
O10 0.00090 0.00074 0.00126
O11 0.00586 -0.00016 0.00103
O12 -0.00044 -0.00010 0.00287
O13 0.00067 0.00041 0.00063
O14 -0.00146 0.00044 0.00118
O15 0.00011 -0.00047 0.00034
O16 -0.00196 0.00159 -0.00379
O17 0.00116 -0.00063 0.00225
O18 -0.00173 -0.00015 0.00066
O19 0.00306 -0.00749 -0.00101
O20 -0.01497 -0.00788 -0.00664
O21 0.00069 0.00105 -0.00119
O22 0.00330 -0.00198 -0.00119
O23 0.00163 0.00974 0.01120
O24 0.21072 -0.15684 -0.14097
Al1 0.00142 -0.00106 -0.00090
Al2 0.00004 0.00552 0.00135
Al3 0.00081 -0.00015 -0.00281
Al4 -0.10174 0.05513 0.09036
Al5 0.01051 -0.00530 0.00170
Al6 -0.00103 -0.00009 -0.00082
Al7 -0.05279 0.06329 0.01079
Al8 -0.00288 -0.00094 -0.00277
Sc1 0.01798 0.00833 -0.00240
Sc2 0.00123 0.00258 -0.00719
Sc3 0.02494 0.00633 0.01996
Sc4 -0.00049 0.00017 0.00035
Sc5 -0.00130 -0.00337 0.00919
Ce1 -0.00322 -0.00365 -0.00579
Ce2 -0.01367 0.00342 0.00465
Ce3 0.00352 0.00133 0.00105

O24 moved by -0.00055 0.01499 0.00000; energy -48499.677711
O1 0.00908 -0.00248 -0.00443
O2 0.00072 0.00442 0.00215
O3 -0.03080 0.01068 -0.01058
O4 -0.00013 0.00349 -0.00156
O5 -0.01554 0.03174 0.00691
O6 0.00044 0.00561 -0.00015
O7 -0.00181 0.00093 -0.00222
O8 -0.00055 -0.00058 0.00068
O9 0.00220 -0.00868 -0.00289
O10 0.00023 0.00148 -0.00231
O11 -0.00135 0.00155 0.01826
O12 -0.00033 0.00244 0.00447
O13 0.00018 0.00084 0.00139
O14 0.00251 -0.00333 -0.00026
O15 0.00128 0.00176 0.00113
O16 -0.00270 0.00267 -0.00415
O17 -0.00087 -0.00495 -0.00066
O18 0.00015 -0.00121 -0.00071
O19 0.00784 0.03669 -0.00178
O20 0.00488 -0.00406 0.00378
O21 -0.00006 0.00349 0.00044
O22 -0.00006 0.00932 -0.00309
O23 -0.00865 0.01139 0.02169
O24 0.16156 -0.34659 -0.10385
Al1 -0.00072 -0.00350 -0.00329
Al2 -0.00418 -0.00871 0.00203
Al3 0.00041 -0.00171 -0.00487
Al4 -0.06035 0.07131 0.06919
Al5 0.00057 0.00851 0.00337
Al6 0.00025 0.00033 0.00123
Al7 -0.05790 0.18446 0.01666
Al8 -0.00398 -0.00212 -0.00804
Sc1 -0.00305 -0.00428 0.00157
Sc2 0.00062 0.00160 0.00239
Sc3 -0.00538 0.01771 0.00025
Sc4 0.00045 -0.00094 0.00082
Sc5 0.00084 -0.01984 0.00376
Ce1 0.00001 -0.01551 -0.00143
Ce2 0.00148 0.01985 -0.00195
Ce3 0.00272 -0.00380 -0.00396

O24 moved by 0.00055 -0.01499 0.00000; energy -48499.677603
O1 -0.00912 0.00151 0.00247
O2 -0.00138 -0.00513 -0.00145
O3 0.03097 -0.01092 0.01006
O4 0.00060 -0.00358 0.00262
O5 0.01532 -0.02965 -0.00826
O6 0.00001 -0.00606 -0.00155
O7 0.00172 -0.00009 0.00305
O8 0.00048 0.00107 0.00098
O9 -0.00122 0.00847 0.00285
O10 -0.00140 -0.00028 0.00345
O11 0.00049 -0.00100 -0.01655
O12 0.00053 -0.00339 -0.00255
O13 -0.00003 -0.00067 0.00009
O14 -0.00195 0.00289 0.00070
O15 -0.00050 -0.00185 -0.00129
O16 0.00168 -0.00267 0.00291
O17 0.00014 0.00354 0.00009
O18 0.00051 0.00147 0.00352
O19 -0.00859 -0.03718 0.00039
O20 -0.00451 0.00392 -0.00563
O21 -0.00036 -0.00305 -0.00087
O22 -0.00047 -0.00865 0.00214
O23 0.00957 -0.01149 -0.02354
O24 -0.16662 0.36652 0.10134
Al1 0.00027 0.00254 0.00015
Al2 0.00433 0.00815 0.00047
Al3 -0.00075 0.00156 0.00220
Al4 0.05882 -0.07314 -0.06593
Al5 -0.00179 -0.00796 -0.00104
Al6 -0.00067 -0.00036 -0.00370
Al7 0.06665 -0.20082 -0.01576
Al8 0.00512 0.00165 0.00795
Sc1 0.00190 0.00442 0.00085
Sc2 0.00148 -0.00228 -0.00474
Sc3 0.00398 -0.01732 -0.00255
Sc4 -0.00081 0.00171 -0.00227
Sc5 -0.00076 0.02021 -0.00107
Ce1 0.00184 0.01358 -0.00086
Ce2 -0.00135 -0.02013 0.00674
Ce3 -0.00411 0.00447 0.00465

O24 moved by -0.00276 -0.00315 0.01440; energy -48499.678565
O1 -0.01099 -0.00457 -0.00685
O2 0.00113 -0.00011 -0.00302
O3 0.01543 -0.00998 -0.00957
O4 -0.00037 -0.00069 0.00261
O5 -0.00244 0.00785 -0.00991
O6 -0.00135 -0.00286 -0.00487
O7 0.00216 -0.00691 0.01655
O8 0.00106 0.00206 0.00564
O9 -0.02290 -0.00296 0.00990
O10 -0.00156 -0.00218 0.00763
O11 -0.00421 0.01949 0.03401
O12 -0.00212 0.00265 0.00909
O13 0.00078 0.00059 0.00458
O14 -0.00672 0.00227 0.00588
O15 0.00126 -0.00019 0.00519
O16 0.00538 -0.00656 0.00114
O17 0.00325 0.00284 0.01113
O18 0.00071 -0.00123 0.00796
O19 -0.00094 -0.01369 -0.00970
O20 0.00432 0.00549 -0.00758
O21 0.00093 0.00193 0.00062
O22 0.00134 -0.00948 -0.00509
O23 -0.00799 0.02097 0.01312
O24 0.14073 -0.05307 -0.23482
Al1 -0.00013 -0.00175 -0.00313
Al2 0.00289 0.00465 0.00811
Al3 0.00503 0.00207 -0.01687
Al4 -0.08813 0.04996 0.12863
Al5 -0.00013 -0.00176 0.00295
Al6 -0.00155 0.00154 -0.01033
Al7 -0.00716 -0.00373 0.04183
Al8 -0.00246 -0.00466 -0.00777
Sc1 0.00234 0.00728 0.01318
Sc2 0.00312 0.00346 -0.01722
Sc3 -0.01433 -0.00795 -0.00231
Sc4 -0.00314 0.00194 -0.00951
Sc5 -0.00431 0.00604 0.01298
Ce1 0.00111 -0.00388 -0.00374
Ce2 -0.01327 -0.00132 0.02246
Ce3 0.00326 -0.00354 -0.00290

O24 moved by 0.00276 0.00315 -0.01440; energy -48499.678611
O1 0.01099 0.00375 0.00510
O2 -0.00181 -0.00061 0.00368
O3 -0.01588 0.00993 0.00869
O4 0.00086 0.00055 -0.00167
O5 0.00272 -0.00631 0.00825
O6 0.00185 0.00242 0.00324
O7 -0.00242 0.00798 -0.01591
O8 -0.00115 -0.00152 -0.00404
O9 0.02338 0.00271 -0.00986
O10 0.00041 0.00327 -0.00654
O11 0.00335 -0.01837 -0.03193
O12 0.00232 -0.00354 -0.00715
O13 -0.00063 -0.00044 -0.00317
O14 0.00734 -0.00280 -0.00546
O15 -0.00046 0.00013 -0.00534
O16 -0.00658 0.00668 -0.00223
O17 -0.00400 -0.00427 -0.01175
O18 -0.00007 0.00149 -0.00520
O19 0.00039 0.01414 0.00821
O20 -0.00390 -0.00573 0.00588
O21 -0.00135 -0.00148 -0.00098
O22 -0.00191 0.01035 0.00449
O23 0.00889 -0.02128 -0.01462
O24 -0.13341 0.04504 0.22997
Al1 -0.00034 0.00076 0.00008
Al2 -0.00269 -0.00519 -0.00571
Al3 -0.00541 -0.00229 0.01417
Al4 0.08209 -0.04601 -0.12211
Al5 -0.00112 0.00238 -0.00074
Al6 0.00109 -0.00153 0.00791
Al7 0.00773 0.00708 -0.03862
Al8 0.00360 0.00425 0.00763
Sc1 -0.00357 -0.00708 -0.01071
Sc2 -0.00095 -0.00401 0.01502
Sc3 0.01298 0.00841 0.00027
Sc4 0.00284 -0.00124 0.00807
Sc5 0.00440 -0.00579 -0.01067
Ce1 0.00079 0.00191 0.00180
Ce2 0.01433 0.00200 -0.02157
Ce3 -0.00466 0.00424 0.00352

Al1 moved by 0.01500 0.00001 0.00000; energy -48499.677223
O1 0.00354 -0.00528 -0.00498
O2 0.08866 0.01716 0.08495
O3 0.00523 0.00445 0.00002
O4 0.12067 0.08578 -0.02876
O5 -0.00888 0.00149 0.00355
O6 0.00777 0.00281 0.00090
O7 -0.00295 -0.00321 -0.00250
O8 0.04626 -0.04339 0.01605
O9 -0.00048 -0.00467 0.00172
O10 -0.01537 0.00494 -0.00098
O11 -0.00649 -0.00431 0.00105
O12 -0.01011 -0.00013 -0.00025
O13 0.08546 -0.04136 -0.05719
O14 -0.00239 0.00441 0.00568
O15 0.00224 -0.00268 -0.00018
O16 0.00055 0.00100 -0.00175
O17 0.00027 -0.00331 -0.00888
O18 0.00557 0.00831 -0.00080
O19 -0.00676 0.00066 0.00114
O20 0.00176 -0.00257 0.00578
O21 0.00212 -0.00036 -0.00257
O22 -0.00496 -0.00082 -0.00544
O23 -0.00217 0.00054 -0.00092
O24 -0.00124 -0.00015 -0.00150
Al1 -0.41947 -0.02813 -0.00761
Al2 -0.00755 0.00090 0.01894
Al3 0.00662 0.00145 -0.00468
Al4 0.00835 -0.00181 0.00185
Al5 -0.00480 0.00081 -0.00043
Al6 0.00889 -0.02480 -0.00522
Al7 0.00239 -0.00027 0.00212
Al8 0.00503 -0.00172 0.00922
Sc1 -0.00566 0.01165 -0.02317
Sc2 0.00964 0.02276 0.01473
Sc3 -0.01280 0.00371 -0.00910
Sc4 -0.00560 -0.00368 0.00856
Sc5 0.00294 0.00080 -0.00287
Ce1 0.10005 -0.00827 0.00505
Ce2 0.00413 0.00176 0.00555
Ce3 -0.00044 0.00553 -0.01705

Al1 moved by -0.01500 -0.00001 0.00000; energy -48499.677225
O1 -0.00357 0.00450 0.00299
O2 -0.09211 -0.01915 -0.09009
O3 -0.00541 -0.00477 -0.00071
O4 -0.11360 -0.07773 0.02717
O5 0.00897 0.00053 -0.00484
O6 -0.00721 -0.00328 -0.00264
O7 0.00291 0.00418 0.00332
O8 -0.04719 0.04396 -0.01441
O9 0.00128 0.00445 -0.00165
O10 0.01427 -0.00375 0.00214
O11 0.00566 0.00520 0.00083
O12 0.01021 -0.00080 0.00206
O13 -0.08885 0.04513 0.06367
O14 0.00287 -0.00489 -0.00517
O15 -0.00157 0.00261 0.00001
O16 -0.00145 -0.00094 0.00064
O17 -0.00090 0.00196 0.00842
O18 -0.00494 -0.00811 0.00366
O19 0.00619 -0.00049 -0.00255
O20 -0.00142 0.00230 -0.00768
O21 -0.00244 0.00083 0.00216
O22 0.00439 0.00151 0.00470
O23 0.00304 -0.00057 -0.00057
O24 0.00193 0.00095 -0.00082
Al1 0.42021 0.01607 0.00806
Al2 0.00775 -0.00145 -0.01640
Al3 -0.00694 -0.00176 0.00201
Al4 -0.00752 -0.00016 -0.00136
Al5 0.00356 -0.00026 0.00276
Al6 -0.00925 0.02483 0.00285
Al7 -0.00140 0.00226 0.00136
Al8 -0.00399 0.00124 -0.00925
Sc1 0.00433 -0.01143 0.02573
Sc2 -0.00764 -0.02326 -0.01720
Sc3 0.01139 -0.00318 0.00681
Sc4 0.00525 0.00449 -0.01022
Sc5 -0.00287 -0.00041 0.00530
Ce1 -0.09874 0.00630 -0.00784
Ce2 -0.00420 -0.00222 -0.00119
Ce3 -0.00095 -0.00470 0.01797

Al1 moved by -0.00055 0.01499 0.00000; energy -48499.676969
O1 -0.00044 -0.00218 -0.00528
O2 0.01014 0.03845 0.02823
O3 0.00259 -0.01503 0.00047
O4 0.08173 0.10784 -0.02754
O5 0.00490 0.00698 -0.00339
O6 0.00140 0.00471 0.00047
O7 0.00319 -0.00995 0.00057
O8 -0.05061 0.17985 -0.03988
O9 0.00423 -0.01425 -0.00184
O10 -0.00090 -0.00566 -0.00008
O11 -0.00594 -0.00148 -0.00072
O12 0.00484 0.00734 0.00197
O13 -0.04705 0.06719 0.04529
O14 0.00138 -0.00508 -0.00460
O15 -0.00720 0.00122 0.00618
O16 0.00050 -0.00438 0.00412
O17 -0.00491 -0.00333 -0.00974
O18 -0.00003 -0.02122 0.00179
O19 -0.00448 0.00087 0.00459
O20 -0.00058 -0.00395 0.00169
O21 0.00009 0.00614 0.00622
O22 -0.00103 -0.00024 -0.00214
O23 0.00080 0.00059 -0.00113
O24 0.00098 -0.00261 -0.00298
Al1 -0.01232 -0.45178 -0.00850
Al2 -0.00055 -0.00344 0.00875
Al3 0.00173 0.00005 -0.00592
Al4 -0.00199 0.00420 0.00655
Al5 -0.00047 0.00598 0.00410
Al6 -0.00985 0.02533 0.01079
Al7 -0.00021 0.00279 0.00044
Al8 -0.00031 -0.01000 0.00091
Sc1 0.00346 0.01850 -0.02260
Sc2 0.01169 0.03691 0.01257
Sc3 0.00865 0.05489 0.02508
Sc4 0.00023 0.02499 -0.03528
Sc5 0.00108 -0.00471 -0.00095
Ce1 0.00441 -0.03020 -0.01065
Ce2 0.00008 0.00666 0.00575
Ce3 0.00082 -0.01201 0.00668

Al1 moved by 0.00055 -0.01499 0.00000; energy -48499.676911
O1 0.00041 0.00132 0.00329
O2 -0.01002 -0.03862 -0.02636
O3 -0.00268 0.01467 -0.00099
O4 -0.07444 -0.10326 0.02655
O5 -0.00483 -0.00538 0.00187
O6 -0.00086 -0.00512 -0.00223
O7 -0.00327 0.01089 0.00023
O8 0.05610 -0.19840 0.04726
O9 -0.00352 0.01400 0.00194
O10 -0.00021 0.00683 0.00113
O11 0.00515 0.00214 0.00250
O12 -0.00464 -0.00825 -0.00007
O13 0.04506 -0.06654 -0.04147
O14 -0.00086 0.00462 0.00508
O15 0.00798 -0.00129 -0.00639
O16 -0.00143 0.00444 -0.00533
O17 0.00422 0.00204 0.00924
O18 0.00065 0.02134 0.00099
O19 0.00391 -0.00077 -0.00606
O20 0.00090 0.00371 -0.00354
O21 -0.00043 -0.00570 -0.00668
O22 0.00048 0.00090 0.00136
O23 0.00004 -0.00060 -0.00034
O24 -0.00023 0.00338 0.00064
Al1 0.00042 0.46480 -0.00196
Al2 0.00082 0.00293 -0.00619
Al3 -0.00212 -0.00023 0.00317
Al4 0.00285 -0.00603 -0.00610
Al5 -0.00074 -0.00543 -0.00177
Al6 0.00919 -0.02533 -0.01296
Al7 0.00108 -0.00082 0.00299
Al8 0.00138 0.00951 -0.00112
Sc1 -0.00449 -0.01826 0.02493
Sc2 -0.00930 -0.03735 -0.01494
Sc3 -0.01020 -0.05503 -0.02765
Sc4 -0.00048 -0.02438 0.03395
Sc5 -0.00105 0.00501 0.00353
Ce1 -0.00245 0.02851 0.00864
Ce2 -0.00013 -0.00703 -0.00121
Ce3 -0.00224 0.01277 -0.00593

Al1 moved by -0.00276 -0.00315 0.01440; energy -48499.677541
O1 0.00200 -0.00733 -0.00938
O2 0.05348 0.01446 0.12453
O3 -0.00239 0.01202 0.00063
O4 -0.06362 -0.05889 0.05382
O5 0.00437 -0.00215 -0.00321
O6 0.00385 0.00533 -0.01679
O7 -0.00111 0.00593 0.00155
O8 0.01923 -0.07251 0.05798
O9 -0.00122 0.00599 0.00428
O10 0.01241 -0.00113 0.00741
O11 0.00065 -0.00133 0.00983
O12 0.00076 -0.00015 0.00238
O13 -0.07004 0.04250 0.10355
O14 0.00279 -0.00462 -0.00778
O15 0.00402 0.00408 -0.00435
O16 -0.00095 -0.00014 -0.00660
O17 -0.00680 -0.00918 -0.00035
O18 -0.00172 -0.00149 0.00607
O19 0.00040 0.00218 -0.00391
O20 -0.00038 0.00082 -0.00961
O21 -0.00243 0.00418 -0.01272
O22 -0.00294 -0.00155 -0.00940
O23 0.00113 -0.00053 -0.00664
O24 -0.00011 -0.00057 -0.00281
Al1 0.07777 0.09474 -0.35612
Al2 0.00473 0.00694 0.03981
Al3 -0.00373 -0.00511 -0.00377
Al4 0.00108 0.00437 -0.00550
Al5 -0.00132 0.00188 0.00916
Al6 -0.01025 0.02157 -0.00023
Al7 0.00183 -0.00239 0.00720
Al8 0.00890 0.00247 0.01097
Sc1 -0.00835 -0.02486 0.02116
Sc2 0.00115 -0.01115 -0.02121
Sc3 -0.00588 -0.00255 -0.02461
Sc4 0.00344 -0.01842 0.01590
Sc5 -0.00170 -0.00170 0.01651
Ce1 -0.01154 -0.00354 -0.03339
Ce2 0.00058 0.00433 0.01132
Ce3 -0.00805 -0.00252 0.03432

Al1 moved by 0.00276 0.00315 -0.01440; energy -48499.677578
O1 -0.00202 0.00655 0.00737
O2 -0.05974 -0.01717 -0.12915
O3 0.00229 -0.01243 -0.00135
O4 0.06695 0.06167 -0.05246
O5 -0.00441 0.00403 0.00166
O6 -0.00339 -0.00582 0.01521
O7 0.00105 -0.00500 -0.00068
O8 -0.01858 0.07096 -0.05684
O9 0.00199 -0.00628 -0.00425
O10 -0.01347 0.00242 -0.00627
O11 -0.00151 0.00206 -0.00799
O12 -0.00058 -0.00080 -0.00030
O13 0.06477 -0.03797 -0.09768
O14 -0.00224 0.00416 0.00834
O15 -0.00322 -0.00404 0.00425
O16 0.00000 0.00023 0.00542
O17 0.00606 0.00769 -0.00007
O18 0.00235 0.00171 -0.00317
O19 -0.00108 -0.00206 0.00245
O20 0.00071 -0.00107 0.00772
O21 0.00199 -0.00364 0.01221
O22 0.00238 0.00223 0.00858
O23 -0.00033 0.00051 0.00513
O24 0.00083 0.00137 0.00041
Al1 -0.07094 -0.09879 0.35431
Al2 -0.00485 -0.00774 -0.03767
Al3 0.00328 0.00491 0.00090
Al4 -0.00022 -0.00624 0.00609
Al5 0.00010 -0.00133 -0.00683
Al6 0.00978 -0.02159 -0.00225
Al7 -0.00089 0.00441 -0.00370
Al8 -0.00761 -0.00291 -0.01109
Sc1 0.00731 0.02553 -0.01868
Sc2 0.00088 0.01048 0.01862
Sc3 0.00439 0.00312 0.02241
Sc4 -0.00366 0.01888 -0.01757
Sc5 0.00188 0.00194 -0.01390
Ce1 0.01392 0.00139 0.03095
Ce2 -0.00060 -0.00466 -0.00669
Ce3 0.00644 0.00327 -0.03344

Al2 moved by 0.01500 0.00001 0.00000; energy -48499.677342
O1 0.04745 -0.04551 -0.00723
O2 0.04134 -0.00738 -0.05062
O3 0.00599 0.00087 -0.00212
O4 0.00033 0.00050 -0.00430
O5 -0.01849 0.00002 0.00018
O6 0.11330 0.08027 -0.02995
O7 -0.00216 -0.00091 -0.00437
O8 0.00244 -0.00245 0.00225
O9 -0.00173 -0.00290 -0.00380
O10 -0.00034 0.00080 0.00082
O11 -0.00146 -0.00045 0.00193
O12 0.00132 0.00071 0.00016
O13 -0.00050 0.00102 0.00609
O14 0.00293 -0.00051 0.00375
O15 0.00430 0.00148 0.00300
O16 -0.01327 -0.00123 0.00190
O17 -0.00283 -0.00211 -0.00319
O18 -0.00019 0.00056 0.00035
O19 -0.01220 0.00414 0.00161
O20 -0.00300 -0.00456 0.00195
O21 -0.00882 0.00168 0.00013
O22 0.14376 -0.01343 0.08726
O23 0.00343 0.00281 -0.00144
O24 0.00045 -0.00383 0.00077
Al1 -0.00791 -0.00149 0.00171
Al2 -0.40319 -0.04082 -0.00487
Al3 -0.00380 -0.00051 0.00143
Al4 0.00833 0.00046 -0.00127
Al5 0.00902 -0.01132 -0.01064
Al6 -0.00066 -0.00053 -0.00236
Al7 -0.00196 -0.00644 -0.00089
Al8 0.00355 -0.00264 0.00299
Sc1 0.00768 0.02181 0.01715
Sc2 0.00260 0.00096 0.00312
Sc3 -0.00804 0.00099 0.00677
Sc4 0.00446 0.00074 -0.00244
Sc5 0.08092 -0.00597 -0.00870
Ce1 0.01348 -0.00352 -0.01077
Ce2 0.00256 0.03211 0.02068
Ce3 -0.00909 0.00657 -0.01701

Al2 moved by -0.01500 -0.00001 0.00000; energy -48499.677307
O1 -0.04809 0.04410 0.00512
O2 -0.04128 0.00672 0.05073
O3 -0.00613 -0.00113 0.00144
O4 0.00013 -0.00064 0.00537
O5 0.01837 0.00157 -0.00187
O6 -0.10671 -0.07297 0.02559
O7 0.00212 0.00186 0.00514
O8 -0.00250 0.00298 -0.00054
O9 0.00252 0.00266 0.00390
O10 -0.00077 0.00021 0.00014
O11 0.00054 0.00109 -0.00028
O12 -0.00111 -0.00150 0.00173
O13 0.00066 -0.00089 -0.00450
O14 -0.00237 -0.00001 -0.00330
O15 -0.00353 -0.00147 -0.00309
O16 0.01234 0.00136 -0.00304
O17 0.00219 0.00083 0.00278
O18 0.00084 -0.00035 0.00252
O19 0.01163 -0.00424 -0.00300
O20 0.00340 0.00444 -0.00380
O21 0.00846 -0.00121 -0.00056
O22 -0.15678 0.01501 -0.09791
O23 -0.00266 -0.00286 -0.00001
O24 0.00022 0.00470 -0.00317
Al1 0.00739 0.00046 -0.00490
Al2 0.40964 0.03210 0.02117
Al3 0.00340 0.00031 -0.00426
Al4 -0.00753 -0.00250 0.00190
Al5 -0.01038 0.01174 0.01299
Al6 0.00027 0.00058 0.00001
Al7 0.00306 0.00846 0.00443
Al8 -0.00249 0.00213 -0.00314
Sc1 -0.00905 -0.02147 -0.01478
Sc2 -0.00053 -0.00151 -0.00550
Sc3 0.00647 -0.00051 -0.00935
Sc4 -0.00477 0.00003 0.00091
Sc5 -0.08066 0.00654 0.01077
Ce1 -0.01138 0.00227 0.00891
Ce2 -0.00263 -0.03266 -0.01627
Ce3 0.00774 -0.00627 0.01776

Al2 moved by -0.00055 0.01499 0.00000; energy -48499.677417
O1 -0.04427 0.15441 0.01394
O2 -0.00841 0.03302 0.02828
O3 0.00152 -0.01811 -0.00495
O4 -0.00147 -0.00143 -0.00483
O5 0.00429 0.01075 -0.00128
O6 0.07534 0.10427 -0.02735
O7 0.00012 0.00203 -0.00123
O8 -0.00162 0.00423 0.00115
O9 0.00169 -0.00786 0.00133
O10 -0.00090 -0.00087 -0.00123
O11 -0.00023 0.00274 0.00293
O12 0.00037 0.00032 0.00229
O13 0.00031 -0.00226 0.00151
O14 0.00166 -0.00772 -0.01043
O15 0.00013 0.00490 0.00209
O16 0.00830 0.00791 -0.00503
O17 -0.00038 -0.00455 -0.00158
O18 0.00090 -0.00177 0.00306
O19 -0.00140 -0.00394 -0.00291
O20 0.00260 -0.01794 -0.00007
O21 -0.00389 0.00098 0.00425
O22 -0.02052 0.04189 -0.00758
O23 0.00339 -0.00755 0.00144
O24 -0.00541 -0.00801 0.00076
Al1 0.00127 -0.00367 0.00543
Al2 -0.02873 -0.39273 -0.01120
Al3 -0.00063 -0.00223 -0.00298
Al4 0.00136 -0.00153 -0.00574
Al5 -0.02756 0.02441 0.02652
Al6 -0.00021 0.00210 0.00318
Al7 -0.00581 0.02246 0.00272
Al8 -0.00024 0.00205 -0.00255
Sc1 0.01067 0.03638 0.01362
Sc2 0.00085 0.00342 0.00063
Sc3 -0.00024 0.02117 -0.03263
Sc4 0.00047 -0.00487 -0.00087
Sc5 0.01091 -0.01926 -0.00098
Ce1 -0.00241 -0.00418 0.00371
Ce2 0.02613 0.01193 0.02904
Ce3 0.00208 0.01907 -0.02246

Al2 moved by 0.00055 -0.01499 0.00000; energy -48499.677351
O1 0.05034 -0.17237 -0.01802
O2 0.00812 -0.03444 -0.02928
O3 -0.00169 0.01764 0.00415
O4 0.00190 0.00138 0.00592
O5 -0.00423 -0.00925 -0.00027
O6 -0.06821 -0.10005 0.02353
O7 -0.00021 -0.00111 0.00204
O8 0.00153 -0.00376 0.00056
O9 -0.00096 0.00756 -0.00124
O10 -0.00021 0.00194 0.00224
O11 -0.00064 -0.00212 -0.00121
O12 -0.00016 -0.00112 -0.00034
O13 -0.00015 0.00244 0.00007
O14 -0.00118 0.00725 0.01098
O15 0.00066 -0.00490 -0.00222
O16 -0.00926 -0.00789 0.00387
O17 -0.00024 0.00331 0.00123
O18 -0.00027 0.00198 -0.00023
O19 0.00085 0.00404 0.00154
O20 -0.00223 0.01773 -0.00180
O21 0.00354 -0.00048 -0.00472
O22 0.02165 -0.04171 0.00788
O23 -0.00249 0.00748 -0.00277
O24 0.00625 0.00879 -0.00313
Al1 -0.00166 0.00255 -0.00869
Al2 0.01376 0.40658 0.01890
Al3 0.00024 0.00204 0.00016
Al4 -0.00058 -0.00018 0.00630
Al5 0.02656 -0.02410 -0.02424
Al6 -0.00020 -0.00207 -0.00561
Al7 0.00658 -0.02036 0.00084
Al8 0.00129 -0.00261 0.00234
Sc1 -0.01159 -0.03600 -0.01118
Sc2 0.00126 -0.00398 -0.00303
Sc3 -0.00122 -0.02085 0.03057
Sc4 -0.00080 0.00565 -0.00062
Sc5 -0.01087 0.01948 0.00358
Ce1 0.00446 0.00258 -0.00592
Ce2 -0.02659 -0.01244 -0.02510
Ce3 -0.00329 -0.01862 0.02297

Al2 moved by -0.00276 -0.00315 0.01440; energy -48499.677001
O1 -0.00500 -0.01371 0.04114
O2 -0.04848 0.01920 0.23515
O3 -0.00328 -0.00135 0.00584
O4 -0.00618 -0.01090 -0.00065
O5 0.00143 -0.00191 0.01322
O6 -0.06400 -0.05687 0.05447
O7 -0.00071 -0.00043 -0.00595
O8 -0.00604 0.01012 -0.01626
O9 -0.00005 0.00449 0.00354
O10 -0.00006 -0.00340 -0.00262
O11 0.00441 0.00540 -0.00633
O12 -0.00068 0.00142 -0.00763
O13 0.00168 -0.00376 -0.01559
O14 0.00102 -0.00137 -0.00241
O15 0.00436 0.00043 -0.01494
O16 -0.00038 -0.00450 -0.00317
O17 -0.00168 -0.00094 -0.00627
O18 0.00037 -0.00068 -0.00291
O19 0.00622 0.00171 0.00936
O20 0.00074 0.00420 0.00082
O21 0.00138 0.00154 -0.00562
O22 0.05594 -0.01365 0.07669
O23 -0.00204 0.00390 -0.00028
O24 0.00144 0.00372 0.00510
Al1 0.01791 0.00823 0.04021
Al2 0.07293 0.07151 -0.44365
Al3 0.00356 -0.00122 0.01165
Al4 -0.00457 -0.00575 -0.00257
Al5 -0.00095 0.01037 -0.00085
Al6 -0.00096 0.00442 0.00539
Al7 0.00038 -0.00110 -0.00669
Al8 0.00065 -0.00237 0.00612
Sc1 0.00144 -0.00964 -0.02131
Sc2 0.00062 0.00375 0.00585
Sc3 0.00618 -0.03080 0.00597
Sc4 -0.00645 -0.00021 0.01571
Sc5 -0.00666 0.00192 -0.01359
Ce1 -0.02691 0.00973 0.01137
Ce2 0.00758 0.02163 0.00667
Ce3 -0.00514 -0.02313 0.02502

Al2 moved by 0.00276 0.00315 -0.01440; energy -48499.677069
O1 0.00445 0.01438 -0.04287
O2 0.04257 -0.01619 -0.21318
O3 0.00314 0.00111 -0.00644
O4 0.00661 0.01071 0.00165
O5 -0.00124 0.00345 -0.01473
O6 0.06740 0.05936 -0.05583
O7 0.00062 0.00137 0.00676
O8 0.00591 -0.00954 0.01788
O9 0.00080 -0.00474 -0.00338
O10 -0.00112 0.00442 0.00362
O11 -0.00522 -0.00473 0.00806
O12 0.00095 -0.00227 0.00950
O13 -0.00146 0.00388 0.01714
O14 -0.00052 0.00091 0.00280
O15 -0.00369 -0.00054 0.01509
O16 -0.00067 0.00458 0.00188
O17 0.00098 -0.00043 0.00575
O18 0.00026 0.00094 0.00580
O19 -0.00676 -0.00165 -0.01075
O20 -0.00041 -0.00447 -0.00278
O21 -0.00182 -0.00110 0.00514
O22 -0.05894 0.01419 -0.07762
O23 0.00283 -0.00391 -0.00130
O24 -0.00071 -0.00290 -0.00739
Al1 -0.01834 -0.00903 -0.04293
Al2 -0.06736 -0.08018 0.42336
Al3 -0.00406 0.00104 -0.01452
Al4 0.00533 0.00388 0.00298
Al5 -0.00026 -0.00987 0.00342
Al6 0.00054 -0.00445 -0.00784
Al7 0.00062 0.00304 0.01015
Al8 0.00044 0.00194 -0.00621
Sc1 -0.00274 0.00975 0.02364
Sc2 0.00148 -0.00438 -0.00826
Sc3 -0.00762 0.03072 -0.00838
Sc4 0.00631 0.00090 -0.01719
Sc5 0.00675 -0.00162 0.01628
Ce1 0.02858 -0.01097 -0.01307
Ce2 -0.00756 -0.02191 -0.00183
Ce3 0.00398 0.02429 -0.02440

Al3 moved by 0.01500 0.00001 0.00000; energy -48499.677077
O1 0.00104 0.00045 -0.00195
O2 -0.00033 -0.00101 0.00096
O3 -0.00005 0.00004 0.00016
O4 -0.00173 -0.00350 -0.00354
O5 0.00197 -0.00124 0.00124
O6 -0.00135 -0.00170 -0.00550
O7 0.12155 0.07977 -0.02887
O8 -0.01572 -0.00074 0.00248
O9 -0.00031 0.00030 -0.00435
O10 0.00800 0.00118 -0.00108
O11 0.04403 -0.00339 -0.04060
O12 0.04830 -0.03915 -0.00704
O13 0.00078 -0.00382 0.00224
O14 0.00270 0.00358 -0.00120
O15 0.16906 -0.01090 0.10843
O16 -0.00991 0.00173 -0.00010
O17 -0.00330 -0.00514 0.00247
O18 -0.01178 0.00433 0.00424
O19 -0.00100 0.00037 -0.00131
O20 -0.00222 -0.00146 -0.00387
O21 -0.01251 -0.00169 0.00128
O22 0.00361 0.00181 0.00292
O23 0.00301 0.00001 0.00306
O24 -0.00065 0.00091 0.00418
Al1 0.00656 0.00177 -0.00350
Al2 -0.00348 -0.00086 0.00437
Al3 -0.44015 -0.05231 -0.03827
Al4 -0.00656 -0.00289 0.00305
Al5 0.00219 -0.00182 0.00454
Al6 -0.00150 -0.01051 -0.00428
Al7 0.00024 0.00071 0.00034
Al8 0.01041 -0.00966 -0.01096
Sc1 0.00052 0.00130 0.00534
Sc2 0.00948 0.02384 0.01600
Sc3 0.00777 -0.00092 -0.00794
Sc4 0.08533 -0.00773 -0.00941
Sc5 0.00469 0.00047 -0.00059
Ce1 -0.00972 0.00092 0.00626
Ce2 -0.00797 0.00701 -0.01588
Ce3 -0.00095 0.02992 0.01669

Al3 moved by -0.01500 -0.00001 0.00000; energy -48499.677107
O1 -0.00108 -0.00126 -0.00001
O2 -0.00025 0.00025 -0.00025
O3 -0.00005 -0.00030 -0.00080
O4 0.00224 0.00338 0.00456
O5 -0.00190 0.00299 -0.00280
O6 0.00184 0.00130 0.00381
O7 -0.12964 -0.08735 0.03282
O8 0.01576 0.00124 -0.00067
O9 0.00100 -0.00054 0.00448
O10 -0.00913 -0.00006 0.00217
O11 -0.04552 0.00406 0.04275
O12 -0.04766 0.03888 0.00906
O13 -0.00057 0.00390 -0.00077
O14 -0.00220 -0.00401 0.00163
O15 -0.15519 0.01030 -0.09793
O16 0.00896 -0.00168 -0.00104
O17 0.00260 0.00384 -0.00292
O18 0.01234 -0.00400 -0.00140
O19 0.00043 -0.00024 -0.00016
O20 0.00256 0.00119 0.00193
O21 0.01214 0.00209 -0.00179
O22 -0.00417 -0.00113 -0.00362
O23 -0.00214 0.00002 -0.00448
O24 0.00138 -0.00017 -0.00654
Al1 -0.00701 -0.00256 0.00028
Al2 0.00371 0.00028 -0.00193
Al3 0.43486 0.06084 0.02051
Al4 0.00759 0.00104 -0.00250
Al5 -0.00339 0.00241 -0.00216
Al6 0.00097 0.01045 0.00181
Al7 0.00069 0.00133 0.00311
Al8 -0.00916 0.00931 0.01083
Sc1 -0.00176 -0.00105 -0.00291
Sc2 -0.00727 -0.02448 -0.01828
Sc3 -0.00939 0.00113 0.00529
Sc4 -0.08582 0.00819 0.00841
Sc5 -0.00466 -0.00019 0.00318
Ce1 0.01149 -0.00294 -0.00810
Ce2 0.00797 -0.00736 0.02013
Ce3 -0.00055 -0.02912 -0.01570

Al3 moved by -0.00055 0.01499 0.00000; energy -48499.677516
O1 0.00005 0.00032 0.00050
O2 -0.00212 0.00209 0.00237
O3 -0.00019 -0.00164 -0.00262
O4 0.00037 -0.00769 0.00002
O5 -0.00002 0.00466 0.00036
O6 0.00018 0.00126 -0.00244
O7 0.07500 0.09624 -0.02495
O8 0.00302 0.00894 0.00057
O9 -0.00150 -0.00026 -0.00502
O10 0.00099 -0.02035 -0.00666
O11 -0.00617 0.03391 0.01597
O12 -0.04603 0.15127 0.02578
O13 -0.00425 -0.00885 0.00301
O14 0.00355 -0.00752 0.00341
O15 -0.01892 0.03929 -0.00734
O16 -0.00409 0.00078 0.00411
O17 0.00232 -0.01788 0.00164
O18 0.00004 -0.00225 -0.00134
O19 0.00084 -0.00209 0.00047
O20 0.00003 -0.00423 -0.00249
O21 0.00924 0.00818 -0.00410
O22 -0.00043 0.00551 0.00171
O23 0.00155 -0.00798 -0.01124
O24 0.00045 -0.00130 0.00053
Al1 0.00118 -0.00046 -0.00639
Al2 -0.00017 -0.00242 -0.00064
Al3 -0.03309 -0.38485 0.00570
Al4 0.00075 -0.00441 0.00644
Al5 -0.00158 0.00247 -0.00195
Al6 -0.01068 0.02236 -0.00124
Al7 0.00039 0.00302 0.00652
Al8 -0.02499 0.02351 0.02295
Sc1 -0.00104 0.00343 0.00377
Sc2 0.01585 0.03332 0.01024
Sc3 -0.00111 -0.00436 0.00310
Sc4 0.01001 -0.01890 -0.00417
Sc5 0.00041 -0.00485 0.00092
Ce1 0.00080 0.03011 -0.04213
Ce2 0.00373 0.01774 -0.02157
Ce3 0.02564 0.01384 0.02622

Al3 moved by 0.00055 -0.01499 0.00000; energy -48499.677591
O1 -0.00011 -0.00114 -0.00252
O2 0.00134 -0.00267 -0.00165
O3 0.00006 0.00133 0.00194
O4 0.00007 0.00758 0.00110
O5 0.00012 -0.00291 -0.00193
O6 0.00027 -0.00162 0.00078
O7 -0.08138 -0.09865 0.02763
O8 -0.00309 -0.00832 0.00106
O9 0.00223 -0.00011 0.00512
O10 -0.00199 0.02178 0.00788
O11 0.00489 -0.03281 -0.01262
O12 0.04055 -0.13642 -0.02044
O13 0.00430 0.00895 -0.00144
O14 -0.00306 0.00708 -0.00304
O15 0.01787 -0.03874 0.00617
O16 0.00315 -0.00075 -0.00527
O17 -0.00301 0.01663 -0.00212
O18 0.00051 0.00235 0.00416
O19 -0.00149 0.00215 -0.00179
O20 0.00028 0.00404 0.00062
O21 -0.00956 -0.00764 0.00372
O22 -0.00013 -0.00482 -0.00234
O23 -0.00080 0.00798 0.00972
O24 0.00027 0.00201 -0.00297
Al1 -0.00152 -0.00069 0.00321
Al2 0.00039 0.00184 0.00302
Al3 0.04728 0.37059 -0.01451
Al4 0.00014 0.00271 -0.00576
Al5 0.00044 -0.00181 0.00439
Al6 0.01056 -0.02245 -0.00116
Al7 0.00059 -0.00099 -0.00303
Al8 0.02596 -0.02376 -0.02298
Sc1 -0.00022 -0.00314 -0.00132
Sc2 -0.01420 -0.03388 -0.01257
Sc3 -0.00051 0.00482 -0.00547
Sc4 -0.01031 0.01968 0.00267
Sc5 -0.00034 0.00506 0.00163
Ce1 0.00116 -0.03165 0.03923
Ce2 -0.00402 -0.01813 0.02633
Ce3 -0.02665 -0.01348 -0.02543

Al3 moved by -0.00276 -0.00315 0.01440; energy -48499.677208
O1 -0.00064 0.00079 -0.00799
O2 0.00457 0.00418 -0.00686
O3 0.00068 -0.00326 -0.00346
O4 -0.00041 0.00482 0.00386
O5 -0.00566 0.00940 -0.01821
O6 -0.00072 -0.00119 -0.00717
O7 -0.07444 -0.05978 0.05569
O8 0.00285 -0.00117 0.01256
O9 -0.00612 -0.00881 -0.00148
O10 -0.00511 -0.00002 0.00935
O11 -0.04027 0.00357 0.18435
O12 -0.00747 -0.00512 0.04156
O13 0.00138 0.00322 0.00694
O14 -0.00225 0.00394 0.00110
O15 0.06595 -0.01228 0.08052
O16 0.00099 0.00124 -0.00640
O17 0.00043 0.00231 0.00181
O18 0.00737 0.00071 0.01227
O19 -0.00057 -0.00067 -0.00628
O20 -0.00138 -0.00047 -0.00695
O21 -0.00036 -0.00418 -0.00328
O22 0.00390 0.00054 -0.01545
O23 0.00142 -0.00089 -0.00369
O24 0.00188 -0.00274 -0.01858
Al1 -0.00498 -0.00541 -0.00411
Al2 0.00369 -0.00114 0.01437
Al3 0.06187 0.10139 -0.40068
Al4 0.01958 0.00739 0.04155
Al5 -0.00010 -0.00186 0.00758
Al6 -0.00042 -0.00189 -0.01110
Al7 -0.00071 0.00508 0.00848
Al8 -0.00005 0.00858 -0.00012
Sc1 -0.00085 0.00381 0.00843
Sc2 0.00383 -0.01008 -0.02332
Sc3 -0.02240 0.00855 0.00633
Sc4 -0.00737 0.00161 -0.01581
Sc5 -0.00626 -0.00040 0.01792
Ce1 0.00813 -0.04451 0.01296
Ce2 -0.00604 -0.02551 0.02851
Ce3 0.00608 0.02023 0.00482

Al3 moved by 0.00276 0.00315 -0.01440; energy -48499.677143
O1 0.00058 -0.00155 0.00603
O2 -0.00531 -0.00490 0.00749
O3 -0.00080 0.00297 0.00276
O4 0.00091 -0.00496 -0.00287
O5 0.00581 -0.00768 0.01672
O6 0.00118 0.00067 0.00549
O7 0.07112 0.05792 -0.05531
O8 -0.00300 0.00172 -0.01097
O9 0.00694 0.00858 0.00155
O10 0.00399 0.00110 -0.00835
O11 0.04432 -0.00470 -0.20239
O12 0.00817 0.00293 -0.04005
O13 -0.00122 -0.00306 -0.00552
O14 0.00270 -0.00442 -0.00060
O15 -0.06266 0.01243 -0.08064
O16 -0.00186 -0.00115 0.00533
O17 -0.00114 -0.00361 -0.00219
O18 -0.00676 -0.00049 -0.00949
O19 0.00000 0.00074 0.00484
O20 0.00168 0.00020 0.00511
O21 0.00003 0.00463 0.00299
O22 -0.00429 0.00020 0.01441
O23 -0.00062 0.00089 0.00224
O24 -0.00118 0.00353 0.01614
Al1 0.00461 0.00445 0.00106
Al2 -0.00330 0.00056 -0.01180
Al3 -0.06680 -0.09611 0.41961
Al4 -0.01868 -0.00938 -0.04147
Al5 -0.00108 0.00240 -0.00525
Al6 -0.00007 0.00201 0.00861
Al7 0.00169 -0.00304 -0.00502
Al8 0.00120 -0.00902 -0.00021
Sc1 -0.00041 -0.00352 -0.00595
Sc2 -0.00166 0.00970 0.02109
Sc3 0.02089 -0.00824 -0.00874
Sc4 0.00696 -0.00088 0.01420
Sc5 0.00610 0.00076 -0.01538
Ce1 -0.00636 0.04328 -0.01519
Ce2 0.00577 0.02457 -0.02393
Ce3 -0.00743 -0.01954 -0.00435

Al4 moved by 0.01500 0.00001 0.00000; energy -48499.677361
O1 -0.01140 0.00097 -0.00383
O2 -0.00672 -0.00506 -0.00013
O3 -0.01681 0.00175 -0.00316
O4 -0.00006 -0.00479 0.00245
O5 0.05302 -0.05163 0.02056
O6 -0.00264 -0.00363 -0.00366
O7 0.00746 0.00289 0.00249
O8 -0.00916 0.00345 0.00746
O9 0.11196 0.06474 -0.02576
O10 0.00488 0.00452 -0.00126
O11 0.08595 0.01657 0.07415
O12 0.00331 -0.00520 -0.00317
O13 -0.00167 0.00000 0.00075
O14 -0.00273 0.00022 -0.00020
O15 -0.00475 -0.00095 -0.00511
O16 0.00177 -0.00123 -0.00304
O17 0.00161 -0.00265 0.00572
O18 -0.00679 -0.00073 0.00543
O19 0.00547 0.00837 -0.00109
O20 0.00126 -0.00243 -0.00931
O21 0.00065 0.00147 -0.00163
O22 0.00179 -0.00275 -0.00077
O23 -0.00269 0.00468 0.00408
O24 0.10260 -0.05735 -0.08554
Al1 0.00771 -0.00257 0.00021
Al2 0.00806 0.00107 -0.00217
Al3 -0.00721 -0.00004 0.01717
Al4 -0.40192 0.01196 0.02476
Al5 0.00356 -0.00049 0.01184
Al6 0.00321 -0.00090 -0.00062
Al7 0.01192 -0.02463 -0.00351
Al8 -0.00376 -0.00018 -0.00152
Sc1 0.00539 0.02352 0.01680
Sc2 -0.00669 0.01165 -0.02392
Sc3 0.07498 -0.00509 0.00016
Sc4 0.00262 0.00108 -0.00599
Sc5 -0.00538 -0.00541 0.01125
Ce1 -0.01380 0.01050 -0.00678
Ce2 0.00121 0.00613 -0.01682
Ce3 0.00384 0.00216 0.00371

Al4 moved by -0.01500 -0.00001 0.00000; energy -48499.677342
O1 0.01141 -0.00178 0.00204
O2 0.00589 0.00425 0.00076
O3 0.01665 -0.00199 0.00249
O4 0.00048 0.00469 -0.00132
O5 -0.05207 0.05399 -0.02220
O6 0.00307 0.00319 0.00198
O7 -0.00764 -0.00194 -0.00157
O8 0.00917 -0.00296 -0.00596
O9 -0.11916 -0.07277 0.02874
O10 -0.00591 -0.00325 0.00242
O11 -0.08406 -0.01449 -0.06702
O12 -0.00315 0.00424 0.00518
O13 0.00179 0.00024 0.00077
O14 0.00314 -0.00067 0.00070
O15 0.00556 0.00087 0.00504
O16 -0.00281 0.00125 0.00189
O17 -0.00226 0.00142 -0.00617
O18 0.00743 0.00100 -0.00257
O19 -0.00611 -0.00819 -0.00031
O20 -0.00095 0.00227 0.00746
O21 -0.00107 -0.00100 0.00116
O22 -0.00222 0.00343 0.00013
O23 0.00356 -0.00470 -0.00554
O24 -0.09861 0.05444 0.07749
Al1 -0.00813 0.00169 -0.00327
Al2 -0.00782 -0.00147 0.00453
Al3 0.00690 -0.00014 -0.02003
Al4 0.40380 -0.00348 -0.02636
Al5 -0.00468 0.00103 -0.00961
Al6 -0.00368 0.00095 -0.00186
Al7 -0.01106 0.02656 0.00684
Al8 0.00492 -0.00031 0.00142
Sc1 -0.00654 -0.02330 -0.01427
Sc2 0.00887 -0.01217 0.02147
Sc3 -0.07643 0.00506 -0.00230
Sc4 -0.00298 -0.00039 0.00459
Sc5 0.00546 0.00566 -0.00852
Ce1 0.01570 -0.01301 0.00403
Ce2 -0.00121 -0.00671 0.02076
Ce3 -0.00523 -0.00152 -0.00298

Al4 moved by -0.00055 0.01499 0.00000; energy -48499.676860
O1 0.00556 0.00861 -0.00079
O2 -0.00539 -0.00291 -0.00086
O3 0.00112 -0.00745 -0.00144
O4 0.00215 -0.01251 -0.00043
O5 -0.06531 0.19804 -0.05775
O6 0.00358 -0.01068 -0.00053
O7 0.00080 0.00550 0.00159
O8 0.00408 0.00802 -0.00079
O9 0.05829 0.08514 -0.02072
O10 0.00359 -0.01195 0.00491
O11 0.00855 0.04115 0.02454
O12 0.00010 -0.00162 -0.00359
O13 -0.00081 -0.00365 -0.00201
O14 0.00128 0.00035 0.00062
O15 -0.00064 -0.00022 -0.00176
O16 -0.00028 0.00631 0.00707
O17 -0.00133 -0.00426 0.00197
O18 -0.00364 0.00084 0.00781
O19 -0.00095 -0.02138 -0.00281
O20 -0.00417 -0.00311 -0.00941
O21 0.00097 -0.00404 0.00503
O22 -0.00849 0.00270 0.00641
O23 0.00160 -0.00468 -0.00537
O24 -0.05640 0.07266 0.05542
Al1 -0.00132 0.00465 0.00487
Al2 0.00132 -0.00097 -0.00354
Al3 -0.00189 -0.00375 0.00541
Al4 0.02834 -0.46936 -0.01490
Al5 -0.00217 -0.01002 0.00144
Al6 -0.00244 0.00261 -0.00318
Al7 -0.01128 0.02717 0.01591
Al8 0.00081 0.00566 0.00260
Sc1 0.00917 0.03542 0.01348
Sc2 0.00618 0.01547 -0.02186
Sc3 0.01009 -0.02532 -0.01102
Sc4 0.00105 -0.00439 -0.00408
Sc5 0.00200 0.02840 -0.03478
Ce1 0.01494 0.06045 0.03020
Ce2 0.00168 -0.01404 0.00889
Ce3 -0.00072 0.00714 0.00349

Al4 moved by 0.00055 -0.01499 0.00000; energy -48499.676968
O1 -0.00560 -0.00934 -0.00120
O2 0.00459 0.00224 0.00153
O3 -0.00128 0.00707 0.00075
O4 -0.00164 0.01239 0.00150
O5 0.05902 -0.17879 0.04892
O6 -0.00311 0.01033 -0.00119
O7 -0.00089 -0.00458 -0.00076
O8 -0.00413 -0.00740 0.00245
O9 -0.06269 -0.08813 0.02229
O10 -0.00474 0.01309 -0.00411
O11 -0.00991 -0.04094 -0.02358
O12 0.00009 0.00088 0.00547
O13 0.00093 0.00380 0.00350
O14 -0.00075 -0.00087 -0.00017
O15 0.00142 0.00024 0.00173
O16 -0.00063 -0.00620 -0.00824
O17 0.00068 0.00297 -0.00244
O18 0.00425 -0.00066 -0.00490
O19 0.00035 0.02150 0.00151
O20 0.00454 0.00292 0.00761
O21 -0.00133 0.00453 -0.00545
O22 0.00796 -0.00197 -0.00702
O23 -0.00079 0.00460 0.00387
O24 0.05924 -0.07187 -0.06039
Al1 0.00093 -0.00569 -0.00796
Al2 -0.00105 0.00036 0.00593
Al3 0.00149 0.00351 -0.00838
Al4 -0.01741 0.45205 0.02450
Al5 0.00102 0.01062 0.00102
Al6 0.00215 -0.00251 0.00084
Al7 0.01256 -0.02514 -0.01269
Al8 0.00027 -0.00614 -0.00271
Sc1 -0.01078 -0.03526 -0.01108
Sc2 -0.00434 -0.01597 0.01963
Sc3 -0.01162 0.02569 0.00855
Sc4 -0.00137 0.00511 0.00258
Sc5 -0.00204 -0.02804 0.03718
Ce1 -0.01287 -0.06112 -0.03188
Ce2 -0.00183 0.01349 -0.00431
Ce3 -0.00064 -0.00678 -0.00286

Al4 moved by -0.00276 -0.00315 0.01440; energy -48499.677398
O1 0.00184 -0.00016 -0.00025
O2 0.00018 -0.00137 0.00964
O3 0.01459 -0.00081 0.00920
O4 0.00038 0.00530 0.00477
O5 0.02628 -0.08036 0.06371
O6 -0.00145 0.00579 0.00005
O7 0.00340 0.00558 -0.01574
O8 0.00297 -0.00485 -0.00203
O9 -0.06199 -0.05135 0.05123
O10 -0.00386 0.01181 -0.00280
O11 0.04847 0.01353 0.11202
O12 0.00144 -0.00684 -0.00679
O13 0.00016 -0.00018 -0.00040
O14 0.00093 -0.00081 -0.00662
O15 -0.00198 -0.00168 -0.00901
O16 -0.00260 0.00344 -0.01318
O17 -0.00077 0.00059 -0.00943
O18 0.00018 0.00276 -0.00265
O19 -0.00187 -0.00245 0.00510
O20 -0.00637 -0.00842 -0.00119
O21 -0.00067 0.00019 -0.00689
O22 0.00400 0.00439 -0.00495
O23 0.00322 -0.00491 -0.00883
O24 -0.08710 0.05510 0.12223
Al1 0.00008 0.00496 -0.00744
Al2 -0.00314 -0.00622 -0.00146
Al3 0.00435 0.00672 0.03700
Al4 0.09393 0.07743 -0.37807
Al5 0.00860 0.00338 0.01358
Al6 0.00277 -0.00394 0.00595
Al7 -0.01145 0.02315 0.00064
Al8 -0.00004 0.00113 0.00812
Sc1 0.00171 -0.01040 -0.01970
Sc2 -0.00826 -0.02417 0.01843
Sc3 -0.01667 -0.00131 -0.02472
Sc4 -0.00180 -0.00057 0.01583
Sc5 0.00253 -0.01948 0.02134
Ce1 -0.00382 0.00449 -0.02548
Ce2 -0.00804 -0.00373 0.03911
Ce3 -0.00011 0.00426 0.00967

Al4 moved by 0.00276 0.00315 -0.01440; energy -48499.677375
O1 -0.00190 -0.00060 -0.00181
O2 -0.00091 0.00071 -0.00898
O3 -0.01476 0.00051 -0.00990
O4 0.00003 -0.00540 -0.00362
O5 -0.02752 0.08516 -0.06524
O6 0.00190 -0.00615 -0.00184
O7 -0.00343 -0.00458 0.01638
O8 -0.00295 0.00537 0.00378
O9 0.05970 0.04864 -0.05125
O10 0.00270 -0.01063 0.00377
O11 -0.04482 -0.01099 -0.10592
O12 -0.00126 0.00603 0.00873
O13 0.00001 0.00031 0.00197
O14 -0.00038 0.00032 0.00712
O15 0.00276 0.00168 0.00901
O16 0.00178 -0.00342 0.01201
O17 0.00012 -0.00184 0.00902
O18 0.00047 -0.00255 0.00559
O19 0.00125 0.00245 -0.00653
O20 0.00679 0.00840 -0.00070
O21 0.00031 0.00027 0.00645
O22 -0.00452 -0.00374 0.00426
O23 -0.00240 0.00484 0.00726
O24 0.09456 -0.05972 -0.13060
Al1 -0.00042 -0.00597 0.00425
Al2 0.00345 0.00566 0.00392
Al3 -0.00441 -0.00669 -0.03961
Al4 -0.10023 -0.07642 0.38024
Al5 -0.00995 -0.00284 -0.01125
Al6 -0.00311 0.00400 -0.00833
Al7 0.01247 -0.02113 0.00294
Al8 0.00114 -0.00163 -0.00825
Sc1 -0.00290 0.01084 0.02235
Sc2 0.01010 0.02325 -0.02081
Sc3 0.01509 0.00161 0.02215
Sc4 0.00137 0.00135 -0.01736
Sc5 -0.00257 0.01992 -0.01857
Ce1 0.00572 -0.00620 0.02311
Ce2 0.00802 0.00310 -0.03471
Ce3 -0.00127 -0.00393 -0.00905

Al5 moved by 0.01500 0.00001 0.00000; energy -48499.677344
O1 0.08739 -0.03744 -0.06175
O2 -0.00389 0.00496 0.00492
O3 0.00114 -0.00379 -0.00013
O4 0.00132 0.00139 -0.00117
O5 0.00027 -0.00226 -0.01000
O6 0.00615 0.00763 -0.00171
O7 -0.00558 0.00061 0.00261
O8 0.00155 -0.00112 0.00701
O9 0.00392 -0.00172 -0.00197
O10 -0.00541 -0.00036 -0.00399
O11 -0.00236 0.00051 0.00019
O12 -0.00134 -0.00062 0.00094
O13 0.00267 -0.00470 -0.00312
O14 0.06688 0.01287 0.05423
O15 0.00623 0.00393 -0.00185
O16 0.12063 0.08845 -0.03683
O17 -0.00743 0.00051 0.00445
O18 0.00588 0.00228 0.00256
O19 -0.00328 -0.00305 -0.00352
O20 0.05382 -0.05630 0.01809
O21 -0.00075 -0.00517 0.00193
O22 -0.01451 0.00493 -0.00203
O23 -0.00560 -0.00377 -0.00126
O24 -0.01076 0.00122 -0.00277
Al1 -0.00438 -0.00052 -0.00311
Al2 0.00986 -0.02697 -0.00303
Al3 0.00261 -0.00100 -0.00058
Al4 0.00449 -0.00234 0.01047
Al5 -0.40311 -0.02057 0.03000
Al6 -0.00449 0.00017 0.01583
Al7 0.00812 0.00222 -0.00103
Al8 0.00747 -0.00114 0.00136
Sc1 -0.00648 -0.00532 0.01224
Sc2 0.00317 0.00046 -0.00554
Sc3 -0.00073 0.00669 -0.01808
Sc4 -0.00772 0.01028 -0.02418
Sc5 0.00883 0.02299 0.01614
Ce1 0.00576 0.00126 0.00219
Ce2 0.09366 -0.00699 0.00765
Ce3 -0.01397 0.01176 -0.00515

Al5 moved by -0.01500 -0.00001 0.00000; energy -48499.677361
O1 -0.09100 0.03969 0.06518
O2 0.00313 -0.00558 -0.00421
O3 -0.00136 0.00355 -0.00058
O4 -0.00085 -0.00151 0.00230
O5 -0.00014 0.00384 0.00840
O6 -0.00567 -0.00811 -0.00002
O7 0.00553 0.00027 -0.00177
O8 -0.00164 0.00166 -0.00533
O9 -0.00314 0.00145 0.00210
O10 0.00423 0.00145 0.00497
O11 0.00149 0.00015 0.00153
O12 0.00154 -0.00025 0.00097
O13 -0.00248 0.00488 0.00457
O14 -0.06794 -0.01447 -0.05773
O15 -0.00555 -0.00405 0.00171
O16 -0.11522 -0.08044 0.03243
O17 0.00673 -0.00176 -0.00474
O18 -0.00521 -0.00207 0.00028
O19 0.00272 0.00313 0.00210
O20 -0.05438 0.05542 -0.01981
O21 0.00041 0.00568 -0.00240
O22 0.01399 -0.00436 0.00126
O23 0.00646 0.00388 -0.00020
O24 0.01142 -0.00038 0.00020
Al1 0.00396 -0.00048 -0.00003
Al2 -0.00955 0.02645 0.00563
Al3 -0.00295 0.00081 -0.00225
Al4 -0.00375 0.00055 -0.00980
Al5 0.40220 0.01109 -0.02598
Al6 0.00405 -0.00014 -0.01817
Al7 -0.00713 -0.00036 0.00463
Al8 -0.00639 0.00055 -0.00155
Sc1 0.00520 0.00569 -0.00993
Sc2 -0.00107 -0.00099 0.00303
Sc3 -0.00074 -0.00628 0.01565
Sc4 0.00734 -0.00961 0.02278
Sc5 -0.00892 -0.02268 -0.01364
Ce1 -0.00379 -0.00289 -0.00435
Ce2 -0.09421 0.00698 -0.00341
Ce3 0.01272 -0.01080 0.00618

Al5 moved by -0.00055 0.01499 0.00000; energy -48499.676835
O1 -0.04175 0.05938 0.03729
O2 0.00087 -0.00511 -0.00387
O3 -0.00711 0.00371 0.00627
O4 0.00114 -0.00510 0.00571
O5 -0.00476 -0.00212 -0.01088
O6 -0.00001 -0.02185 -0.00322
O7 -0.00388 0.00162 0.00618
O8 -0.00053 -0.00211 0.00386
O9 -0.00024 0.00648 0.00637
O10 -0.00182 -0.00003 -0.00193
O11 -0.00030 0.00137 0.00146
O12 -0.00047 -0.00432 -0.00149
O13 -0.00004 -0.00146 -0.00360
O14 0.00882 0.04094 0.02397
O15 0.00490 -0.01172 0.00502
O16 0.08242 0.11141 -0.03420
O17 0.00409 0.00461 -0.00325
O18 0.00170 0.00510 0.00216
O19 0.00348 -0.01043 -0.00058
O20 -0.06281 0.19069 -0.04781
O21 0.00170 -0.01254 -0.00111
O22 -0.00063 -0.00519 -0.00094
O23 -0.00377 -0.00151 -0.00196
O24 0.00634 0.00879 -0.00034
Al1 0.00049 0.00522 0.00151
Al2 -0.01193 0.02452 0.01505
Al3 -0.00247 0.00198 -0.00366
Al4 -0.00050 -0.01122 0.00068
Al5 -0.00766 -0.47011 0.01254
Al6 -0.00185 -0.00226 0.00603
Al7 0.00136 0.00108 -0.00238
Al8 -0.00088 0.00607 0.00536
Sc1 0.00124 0.02937 -0.03552
Sc2 0.00183 -0.00572 -0.00390
Sc3 0.00068 -0.01359 0.00440
Sc4 0.00396 0.01516 -0.02469
Sc5 0.01128 0.03670 0.01501
Ce1 0.00075 0.00646 0.00302
Ce2 0.00427 -0.02989 -0.00497
Ce3 0.01214 0.05557 0.02839

Al5 moved by 0.00055 -0.01499 0.00000; energy -48499.676750
O1 0.04033 -0.06033 -0.03759
O2 -0.00159 0.00449 0.00456
O3 0.00701 -0.00401 -0.00701
O4 -0.00067 0.00497 -0.00464
O5 0.00486 0.00387 0.00928
O6 0.00051 0.02137 0.00135
O7 0.00379 -0.00068 -0.00536
O8 0.00043 0.00266 -0.00214
O9 0.00099 -0.00679 -0.00627
O10 0.00066 0.00114 0.00296
O11 -0.00056 -0.00066 0.00037
O12 0.00067 0.00346 0.00347
O13 0.00015 0.00155 0.00509
O14 -0.00797 -0.04106 -0.02294
O15 -0.00407 0.01173 -0.00485
O16 -0.07663 -0.10684 0.03055
O17 -0.00481 -0.00608 0.00275
O18 -0.00105 -0.00483 0.00067
O19 -0.00407 0.01048 -0.00083
O20 0.06996 -0.20955 0.05282
O21 -0.00205 0.01306 0.00069
O22 0.00008 0.00589 0.00014
O23 0.00462 0.00145 0.00045
O24 -0.00561 -0.00806 -0.00195
Al1 -0.00091 -0.00622 -0.00465
Al2 0.01186 -0.02510 -0.01230
Al3 0.00199 -0.00222 0.00077
Al4 0.00131 0.00934 -0.00028
Al5 -0.00627 0.48553 -0.01665
Al6 0.00147 0.00231 -0.00834
Al7 -0.00045 0.00099 0.00586
Al8 0.00197 -0.00648 -0.00551
Sc1 -0.00239 -0.02914 0.03815
Sc2 0.00027 0.00513 0.00150
Sc3 -0.00220 0.01399 -0.00693
Sc4 -0.00404 -0.01449 0.02310
Sc5 -0.01093 -0.03626 -0.01243
Ce1 0.00118 -0.00822 -0.00525
Ce2 -0.00402 0.02961 0.00960
Ce3 -0.01380 -0.05602 -0.02820

Al5 moved by -0.00276 -0.00315 0.01440; energy -48499.677576
O1 -0.07591 0.03697 0.11086
O2 0.00275 -0.00530 -0.00718
O3 0.00405 0.00396 -0.00624
O4 -0.00037 0.00013 -0.00580
O5 -0.00669 -0.00845 -0.00055
O6 -0.00155 -0.00165 0.00524
O7 0.00098 0.00158 -0.00347
O8 -0.00003 0.00065 -0.00872
O9 -0.00160 0.00374 -0.01257
O10 -0.00358 -0.00122 -0.00869
O11 -0.00091 0.00020 -0.00546
O12 0.00002 -0.00054 -0.00043
O13 0.00168 -0.00633 -0.00728
O14 0.03289 0.00973 0.10054
O15 -0.00287 0.01063 -0.00367
O16 -0.07106 -0.06584 0.05936
O17 0.00409 -0.00391 -0.00305
O18 0.00309 0.00519 -0.01444
O19 -0.00187 0.00592 0.00052
O20 0.02673 -0.08345 0.05753
O21 0.00049 0.00602 0.00351
O22 0.01211 -0.00174 0.00732
O23 0.00041 -0.00107 0.00850
O24 0.00080 0.00058 0.00109
Al1 -0.00107 0.00106 0.00637
Al2 -0.01062 0.02358 0.00007
Al3 0.00293 -0.00329 0.00527
Al4 0.01020 0.00213 0.01274
Al5 0.10651 0.11678 -0.34360
Al6 0.00215 0.00498 0.03434
Al7 -0.00328 -0.00493 -0.00120
Al8 0.00065 0.00362 -0.00552
Sc1 0.00246 -0.02132 0.02008
Sc2 0.00068 -0.00210 0.01381
Sc3 -0.00707 -0.00274 0.03162
Sc4 -0.00910 -0.02153 0.02197
Sc5 -0.00038 -0.01151 -0.02107
Ce1 0.00151 0.00351 0.00833
Ce2 -0.01395 -0.00026 -0.02826
Ce3 -0.00523 0.00622 -0.02186

Al5 moved by 0.00276 0.00315 -0.01440; energy -48499.677541
O1 0.06965 -0.03348 -0.10739
O2 -0.00349 0.00470 0.00794
O3 -0.00413 -0.00416 0.00556
O4 0.00079 -0.00023 0.00691
O5 0.00671 0.00988 -0.00098
O6 0.00200 0.00128 -0.00693
O7 -0.00107 -0.00064 0.00422
O8 -0.00007 -0.00015 0.01040
O9 0.00229 -0.00394 0.01259
O10 0.00243 0.00226 0.00961
O11 0.00004 0.00043 0.00718
O12 0.00019 -0.00026 0.00232
O13 -0.00147 0.00645 0.00880
O14 -0.03660 -0.01231 -0.10520
O15 0.00368 -0.01075 0.00361
O16 0.07382 0.06943 -0.06066
O17 -0.00486 0.00269 0.00257
O18 -0.00246 -0.00501 0.01737
O19 0.00127 -0.00592 -0.00185
O20 -0.02531 0.08071 -0.05979
O21 -0.00086 -0.00555 -0.00397
O22 -0.01258 0.00248 -0.00800
O23 0.00038 0.00106 -0.00996
O24 -0.00008 0.00015 -0.00339
Al1 0.00070 -0.00207 -0.00954
Al2 0.01083 -0.02421 0.00232
Al3 -0.00338 0.00310 -0.00812
Al4 -0.00919 -0.00390 -0.01220
Al5 -0.10204 -0.11936 0.34629
Al6 -0.00283 -0.00511 -0.03694
Al7 0.00416 0.00690 0.00467
Al8 0.00044 -0.00415 0.00544
Sc1 -0.00358 0.02138 -0.01781
Sc2 0.00151 0.00149 -0.01621
Sc3 0.00536 0.00322 -0.03392
Sc4 0.00900 0.02263 -0.02351
Sc5 0.00036 0.01165 0.02349
Ce1 0.00045 -0.00489 -0.01044
Ce2 0.01403 -0.00020 0.03288
Ce3 0.00396 -0.00561 0.02264

Al6 moved by 0.01500 0.00001 0.00000; energy -48499.677157
O1 -0.00044 -0.00034 0.00343
O2 0.00275 0.00003 0.00372
O3 0.00387 0.00268 0.00494
O4 -0.01224 -0.00222 0.00184
O5 -0.00255 -0.00087 -0.00393
O6 -0.00058 0.00021 -0.00134
O7 -0.01230 0.00532 0.00324
O8 -0.00335 -0.00544 0.00265
O9 -0.01021 0.00199 0.00070
O10 0.16481 -0.00878 0.09219
O11 0.00293 0.00365 -0.00017
O12 0.00066 -0.00356 0.00271
O13 0.04743 -0.04041 -0.00718
O14 0.03731 -0.00207 -0.02632
O15 0.00788 0.00142 -0.00124
O16 -0.00053 0.00032 -0.00454
O17 -0.01866 -0.00134 0.00152
O18 0.11497 0.08529 -0.03402
O19 -0.00208 -0.00143 -0.00604
O20 0.00157 -0.00205 0.00122
O21 -0.00207 -0.00245 -0.00371
O22 0.00020 0.00058 0.00005
O23 0.00052 -0.00038 -0.00028
O24 0.00121 0.00085 -0.00227
Al1 0.00879 -0.00975 -0.01224
Al2 -0.00034 -0.00032 0.00035
Al3 -0.00137 -0.01071 -0.00416
Al4 0.00387 -0.00308 0.00350
Al5 -0.00494 -0.00152 0.00254
Al6 -0.42697 -0.06336 -0.02181
Al7 -0.00446 0.00028 0.00499
Al8 0.00667 0.00076 -0.00175
Sc1 0.00528 -0.00030 -0.00055
Sc2 0.08675 -0.00570 -0.01106
Sc3 -0.00450 0.00947 -0.02318
Sc4 0.00851 0.02193 0.01586
Sc5 0.00134 0.00129 0.00524
Ce1 0.00083 0.03059 0.01666
Ce2 0.00968 -0.00213 -0.00795
Ce3 -0.01018 0.00152 0.00641

Al6 moved by -0.01500 -0.00001 0.00000; energy -48499.677116
O1 0.00038 -0.00042 -0.00538
O2 -0.00353 -0.00073 -0.00310
O3 -0.00396 -0.00297 -0.00564
O4 0.01265 0.00217 -0.00066
O5 0.00266 0.00260 0.00244
O6 0.00103 -0.00065 -0.00030
O7 0.01230 -0.00447 -0.00238
O8 0.00330 0.00600 -0.00098
O9 0.01097 -0.00228 -0.00061
O10 -0.18113 0.01030 -0.10172
O11 -0.00382 -0.00300 0.00197
O12 -0.00053 0.00278 -0.00073
O13 -0.04781 0.03996 0.00862
O14 -0.03640 0.00156 0.02572
O15 -0.00713 -0.00146 0.00111
O16 -0.00035 -0.00028 0.00334
O17 0.01780 0.00018 -0.00209
O18 -0.10862 -0.07761 0.03357
O19 0.00144 0.00150 0.00463
O20 -0.00118 0.00181 -0.00308
O21 0.00167 0.00293 0.00334
O22 -0.00072 0.00012 -0.00074
O23 0.00017 0.00045 -0.00123
O24 -0.00049 -0.00011 -0.00007
Al1 -0.00936 0.00861 0.00911
Al2 0.00060 -0.00027 0.00212
Al3 0.00112 0.01062 0.00137
Al4 -0.00302 0.00124 -0.00300
Al5 0.00360 0.00211 -0.00020
Al6 0.43605 0.05579 0.03513
Al7 0.00543 0.00173 -0.00147
Al8 -0.00552 -0.00149 0.00173
Sc1 -0.00653 0.00060 0.00300
Sc2 -0.08433 0.00542 0.00814
Sc3 0.00297 -0.00914 0.02088
Sc4 -0.00898 -0.02111 -0.01746
Sc5 -0.00129 -0.00098 -0.00264
Ce1 0.00132 -0.03253 -0.01915
Ce2 -0.00968 0.00174 0.01250
Ce3 0.00893 -0.00075 -0.00606

Al6 moved by -0.00055 0.01499 0.00000; energy -48499.677511
O1 0.00031 -0.00224 0.00024
O2 0.00103 -0.00766 -0.01078
O3 -0.00010 0.00596 0.00450
O4 0.00931 0.00797 -0.00419
O5 -0.00015 -0.00383 -0.00237
O6 0.00153 -0.00190 0.00034
O7 -0.00098 -0.00170 -0.00168
O8 0.00146 -0.01741 0.00101
O9 -0.00475 0.00038 0.00486
O10 -0.01778 0.03801 -0.00416
O11 0.00375 -0.00836 0.00436
O12 -0.00409 -0.00940 0.00288
O13 -0.04066 0.13932 0.02110
O14 -0.00266 0.03269 0.01304
O15 0.00180 -0.02050 -0.00757
O16 -0.00190 -0.00013 -0.00562
O17 0.00464 0.00787 -0.00010
O18 0.08143 0.10709 -0.03362
O19 -0.00027 0.00181 -0.00239
O20 -0.00021 0.00352 0.00010
O21 0.00005 -0.00761 -0.00060
O22 -0.00037 -0.00090 -0.00243
O23 -0.00057 0.00222 0.00184
O24 0.00045 0.00076 0.00051
Al1 -0.02528 0.02414 0.02182
Al2 -0.00042 0.00176 0.00622
Al3 -0.01078 0.02240 -0.00055
Al4 -0.00068 0.00165 -0.00366
Al5 -0.00032 -0.00199 0.00585
Al6 -0.05110 -0.38143 0.01488
Al7 -0.00083 -0.00153 -0.00064
Al8 0.00169 0.00065 -0.00503
Sc1 0.00090 -0.00597 0.00087
Sc2 0.01066 -0.02127 -0.00210
Sc3 0.00408 0.01905 -0.02596
Sc4 0.01583 0.03369 0.01267
Sc5 -0.00007 0.00310 0.00354
Ce1 0.02825 0.01498 0.02575
Ce2 -0.00236 -0.00462 0.00676
Ce3 -0.00081 0.02940 -0.03969

Al6 moved by 0.00055 -0.01499 0.00000; energy -48499.677441
O1 -0.00036 0.00149 -0.00219
O2 -0.00165 0.00696 0.01149
O3 -0.00001 -0.00623 -0.00522
O4 -0.00887 -0.00817 0.00521
O5 0.00031 0.00552 0.00083
O6 -0.00102 0.00146 -0.00215
O7 0.00099 0.00276 0.00251
O8 -0.00153 0.01791 0.00071
O9 0.00554 -0.00063 -0.00483
O10 0.01852 -0.03743 0.00621
O11 -0.00452 0.00896 -0.00248
O12 0.00440 0.00858 -0.00102
O13 0.04654 -0.15537 -0.02266
O14 0.00351 -0.03360 -0.01416
O15 -0.00111 0.02013 0.00727
O16 0.00098 0.00028 0.00440
O17 -0.00535 -0.00931 -0.00030
O18 -0.07413 -0.10250 0.03369
O19 -0.00029 -0.00176 0.00091
O20 0.00054 -0.00385 -0.00195
O21 -0.00041 0.00808 0.00014
O22 -0.00014 0.00162 0.00169
O23 0.00141 -0.00231 -0.00337
O24 0.00027 0.00005 -0.00287
Al1 0.02500 -0.02539 -0.02504
Al2 0.00066 -0.00237 -0.00375
Al3 0.01012 -0.02244 -0.00226
Al4 0.00143 -0.00358 0.00408
Al5 -0.00094 0.00245 -0.00363
Al6 0.03578 0.39492 -0.01087
Al7 0.00182 0.00354 0.00417
Al8 -0.00064 -0.00100 0.00492
Sc1 -0.00218 0.00632 0.00163
Sc2 -0.00860 0.02066 -0.00029
Sc3 -0.00542 -0.01875 0.02346
Sc4 -0.01570 -0.03287 -0.01420
Sc5 0.00011 -0.00282 -0.00095
Ce1 -0.02680 -0.01655 -0.02798
Ce2 0.00235 0.00409 -0.00223
Ce3 -0.00057 -0.02887 0.04109

Al6 moved by -0.00276 -0.00315 0.01440; energy -48499.677238
O1 0.00139 -0.00314 -0.01641
O2 0.00080 -0.00224 -0.00274
O3 0.00423 0.00036 -0.01622
O4 0.00091 -0.00409 -0.00233
O5 -0.00131 0.00077 -0.00722
O6 -0.00004 -0.00087 -0.00652
O7 0.00565 0.00281 0.01053
O8 0.00134 0.00574 0.00293
O9 0.00355 0.00095 -0.00555
O10 0.05608 -0.00962 0.06962
O11 -0.00378 0.00520 0.00123
O12 0.00151 0.00296 0.00729
O13 -0.00728 -0.00639 0.04071
O14 -0.02717 0.00435 0.19269
O15 -0.00392 -0.00141 0.00885
O16 -0.00718 -0.01064 -0.00271
O17 -0.00071 -0.00319 0.01278
O18 -0.07210 -0.06774 0.06398
O19 -0.00137 -0.00083 -0.00704
O20 -0.00543 0.00846 -0.01843
O21 -0.00114 0.00493 0.00353
O22 0.00012 -0.00323 -0.00339
O23 0.00520 0.00427 -0.00770
O24 -0.00016 0.00251 -0.00991
Al1 -0.00058 0.00733 -0.00160
Al2 -0.00083 0.00346 0.00768
Al3 -0.00064 -0.00293 -0.01148
Al4 0.00060 -0.00294 0.00731
Al5 0.01643 0.00865 0.04053
Al6 0.06499 0.10098 -0.40306
Al7 0.00519 0.00005 0.01575
Al8 -0.00372 -0.00441 -0.00295
Sc1 -0.00751 0.00003 0.01833
Sc2 -0.00874 0.00287 -0.01537
Sc3 -0.00772 -0.02294 0.02360
Sc4 0.00334 -0.00827 -0.02660
Sc5 -0.00012 0.00395 0.00884
Ce1 0.00818 0.01789 0.00308
Ce2 -0.02425 0.00958 0.01363
Ce3 0.00624 -0.04323 0.01432

Al6 moved by 0.00276 0.00315 -0.01440; energy -48499.677370
O1 -0.00143 0.00239 0.01454
O2 -0.00149 0.00158 0.00336
O3 -0.00449 -0.00074 0.01584
O4 -0.00051 0.00399 0.00327
O5 0.00145 0.00094 0.00559
O6 0.00049 0.00045 0.00484
O7 -0.00575 -0.00185 -0.00959
O8 -0.00141 -0.00522 -0.00133
O9 -0.00285 -0.00126 0.00556
O10 -0.05864 0.01051 -0.06796
O11 0.00293 -0.00450 0.00049
O12 -0.00129 -0.00383 -0.00528
O13 0.00698 0.00794 -0.03882
O14 0.02441 -0.00313 -0.17268
O15 0.00467 0.00134 -0.00894
O16 0.00618 0.01063 0.00160
O17 0.00011 0.00194 -0.01307
O18 0.07679 0.07197 -0.06130
O19 0.00077 0.00100 0.00561
O20 0.00572 -0.00875 0.01647
O21 0.00070 -0.00445 -0.00387
O22 -0.00060 0.00397 0.00274
O23 -0.00433 -0.00422 0.00630
O24 0.00093 -0.00183 0.00765
Al1 0.00013 -0.00837 -0.00136
Al2 0.00106 -0.00403 -0.00519
Al3 0.00034 0.00265 0.00872
Al4 0.00023 0.00114 -0.00676
Al5 -0.01769 -0.00795 -0.03777
Al6 -0.06446 -0.10744 0.37905
Al7 -0.00440 0.00195 -0.01238
Al8 0.00481 0.00388 0.00275
Sc1 0.00646 0.00016 -0.01583
Sc2 0.01092 -0.00343 0.01307
Sc3 0.00640 0.02374 -0.02593
Sc4 -0.00376 0.00882 0.02490
Sc5 0.00017 -0.00365 -0.00625
Ce1 -0.00624 -0.01967 -0.00496
Ce2 0.02414 -0.01007 -0.00956
Ce3 -0.00743 0.04340 -0.01349

Al7 moved by 0.01500 0.00001 0.00000; energy -48499.677267
O1 0.00078 -0.00584 0.00138
O2 0.00307 0.00316 -0.00084
O3 0.15570 0.00046 0.09092
O4 -0.00837 0.00135 0.00147
O5 -0.00337 -0.00325 0.00191
O6 -0.01132 0.00362 0.00091
O7 -0.00134 0.00097 -0.00060
O8 -0.00306 -0.00404 -0.00420
O9 -0.01479 -0.00076 0.00167
O10 0.00251 0.00214 0.00458
O11 0.00159 0.00042 0.00553
O12 -0.00069 0.00020 0.00554
O13 0.00164 0.00096 0.00025
O14 0.00045 -0.00064 0.00053
O15 0.00108 0.00009 0.00007
O16 -0.00287 -0.00284 -0.00469
O17 0.00109 -0.00265 0.00136
O18 -0.00189 -0.00088 -0.00657
O19 0.11392 0.07974 -0.02809
O20 -0.01719 -0.00058 0.00000
O21 -0.00047 0.00056 -0.00470
O22 0.00696 0.00092 -0.00199
O23 0.03844 -0.00326 -0.02879
O24 0.05368 -0.05926 -0.01169
Al1 0.00171 -0.00109 0.00009
Al2 -0.00245 -0.00658 -0.00075
Al3 -0.00042 -0.00019 -0.00274
Al4 0.01200 -0.01233 -0.01247
Al5 0.00703 0.00157 -0.00103
Al6 -0.00516 -0.00148 0.00249
Al7 -0.41561 -0.03960 -0.02693
Al8 -0.00457 -0.00210 0.00212
Sc1 0.07816 -0.00880 -0.00761
Sc2 0.00734 -0.00100 -0.00244
Sc3 0.00564 0.03182 0.01907
Sc4 0.00121 0.00162 0.00481
Sc5 0.00816 0.02169 0.01803
Ce1 -0.00681 0.00712 -0.01860
Ce2 -0.01098 0.00095 0.01099
Ce3 0.00925 -0.00219 -0.00899

Al7 moved by -0.01500 -0.00001 0.00000; energy -48499.677282
O1 -0.00078 0.00497 -0.00337
O2 -0.00375 -0.00380 0.00149
O3 -0.14346 0.00042 -0.08194
O4 0.00878 -0.00145 -0.00039
O5 0.00341 0.00483 -0.00347
O6 0.01171 -0.00387 -0.00263
O7 0.00125 -0.00001 0.00142
O8 0.00296 0.00457 0.00588
O9 0.01562 0.00046 -0.00164
O10 -0.00364 -0.00109 -0.00357
O11 -0.00246 0.00025 -0.00374
O12 0.00090 -0.00103 -0.00366
O13 -0.00146 -0.00085 0.00130
O14 0.00012 0.00014 0.00004
O15 -0.00030 -0.00006 -0.00012
O16 0.00191 0.00288 0.00352
O17 -0.00179 0.00140 -0.00180
O18 0.00252 0.00110 0.00944
O19 -0.12130 -0.08785 0.02937
O20 0.01771 0.00038 -0.00172
O21 0.00005 -0.00008 0.00430
O22 -0.00744 -0.00021 0.00133
O23 -0.03813 0.00329 0.02819
O24 -0.05228 0.06115 0.00953
Al1 -0.00207 0.00006 -0.00322
Al2 0.00257 0.00597 0.00319
Al3 0.00001 0.00001 -0.00013
Al4 -0.01101 0.01066 0.01301
Al5 -0.00822 -0.00078 0.00330
Al6 0.00475 0.00154 -0.00492
Al7 0.41071 0.04772 0.01641
Al8 0.00582 0.00162 -0.00221
Sc1 -0.07957 0.00883 0.01059
Sc2 -0.00524 0.00042 0.00008
Sc3 -0.00725 -0.03146 -0.02137
Sc4 -0.00151 -0.00089 -0.00633
Sc5 -0.00799 -0.02147 -0.01537
Ce1 0.00877 -0.00856 0.01635
Ce2 0.01087 -0.00168 -0.00645
Ce3 -0.01073 0.00244 0.00931

Al7 moved by -0.00055 0.01499 0.00000; energy -48499.677126
O1 -0.00599 -0.00941 0.00083
O2 0.00345 -0.00927 0.00350
O3 -0.00653 0.03980 0.00454
O4 -0.00369 0.00097 0.00480
O5 0.00235 -0.01694 0.00016
O6 0.00011 -0.00354 -0.00316
O7 0.00138 -0.00149 0.00224
O8 0.00064 -0.00295 0.00143
O9 0.01004 0.00541 -0.00425
O10 -0.00076 0.00551 0.00325
O11 0.00091 -0.00819 -0.01085
O12 0.00038 -0.00242 0.00201
O13 0.00023 0.00101 0.00251
O14 -0.00108 0.00245 0.00269
O15 0.00003 -0.00148 -0.00191
O16 0.00007 -0.00768 -0.00038
O17 -0.00073 0.00338 0.00049
O18 0.00040 0.00114 -0.00012
O19 0.07450 0.10627 -0.02598
O20 0.00403 0.00991 -0.00102
O21 -0.00168 -0.00063 -0.00487
O22 0.00167 -0.01894 -0.00687
O23 -0.00410 0.03515 0.01719
O24 -0.06868 0.20231 0.02428
Al1 -0.00149 0.00131 -0.00498
Al2 -0.00711 0.02102 0.00233
Al3 -0.00048 0.00192 0.00325
Al4 -0.02571 0.02485 0.02438
Al5 0.00044 0.00028 -0.00462
Al6 -0.00074 -0.00248 -0.00306
Al7 -0.01898 -0.43777 0.00076
Al8 0.00147 -0.00221 0.00644
Sc1 0.01267 -0.02193 -0.00155
Sc2 0.00189 -0.00573 -0.00200
Sc3 0.01810 0.00683 0.01589
Sc4 -0.00042 0.00394 0.00053
Sc5 0.01226 0.03367 0.01366
Ce1 0.00459 0.01880 -0.02398
Ce2 0.00021 0.03065 -0.04288
Ce3 -0.00361 -0.00353 0.00532

Al7 moved by 0.00055 -0.01499 0.00000; energy -48499.677177
O1 0.00581 0.00856 -0.00281
O2 -0.00421 0.00865 -0.00299
O3 0.00463 -0.03995 -0.00623
O4 0.00413 -0.00113 -0.00371
O5 -0.00227 0.01861 -0.00175
O6 0.00024 0.00305 0.00142
O7 -0.00147 0.00239 -0.00134
O8 -0.00075 0.00352 0.00024
O9 -0.00920 -0.00564 0.00434
O10 -0.00040 -0.00447 -0.00219
O11 -0.00176 0.00882 0.01251
O12 -0.00017 0.00154 -0.00018
O13 -0.00006 -0.00093 -0.00102
O14 0.00160 -0.00283 -0.00218
O15 0.00071 0.00144 0.00184
O16 -0.00104 0.00774 -0.00080
O17 0.00004 -0.00468 -0.00103
O18 0.00026 -0.00088 0.00302
O19 -0.08210 -0.11067 0.02660
O20 -0.00364 -0.00997 -0.00088
O21 0.00130 0.00100 0.00447
O22 -0.00219 0.01981 0.00622
O23 0.00456 -0.03469 -0.01731
O24 0.06171 -0.18271 -0.02410
Al1 0.00120 -0.00225 0.00195
Al2 0.00760 -0.02171 0.00012
Al3 0.00012 -0.00208 -0.00606
Al4 0.02633 -0.02642 -0.02380
Al5 -0.00159 0.00015 0.00696
Al6 0.00032 0.00253 0.00059
Al7 0.03726 0.42417 -0.00226
Al8 -0.00034 0.00187 -0.00644
Sc1 -0.01387 0.02229 0.00402
Sc2 0.00020 0.00508 -0.00043
Sc3 -0.01943 -0.00666 -0.01811
Sc4 0.00007 -0.00319 -0.00204
Sc5 -0.01261 -0.03343 -0.01103
Ce1 -0.00294 -0.02030 0.02215
Ce2 -0.00020 -0.03075 0.04691
Ce3 0.00218 0.00410 -0.00467

Al7 moved by -0.00276 -0.00315 0.01440; energy -48499.677482
O1 0.00165 0.00242 0.00541
O2 -0.00346 0.00493 0.00143
O3 0.05180 -0.00541 0.06847
O4 0.00182 0.00126 -0.00448
O5 0.00079 0.00462 0.00170
O6 0.00664 0.00130 0.00838
O7 -0.00021 -0.00056 -0.00533
O8 -0.00168 -0.00124 -0.00561
O9 -0.00073 -0.00398 -0.00206
O10 0.00430 0.00113 -0.01483
O11 0.00054 -0.00118 -0.00155
O12 0.00190 -0.00475 -0.01508
O13 -0.00086 0.00186 -0.00750
O14 0.00491 0.00402 -0.00687
O15 0.00097 -0.00354 -0.00321
O16 -0.00133 0.00471 0.00272
O17 -0.00603 0.00770 -0.01746
O18 -0.00103 -0.00047 -0.00539
O19 -0.07021 -0.06297 0.05327
O20 0.00114 -0.00262 0.01176
O21 -0.00561 -0.00942 -0.00219
O22 -0.00383 0.00012 0.00761
O23 -0.02611 0.00622 0.16223
O24 -0.00457 -0.01397 0.03751
Al1 0.00009 -0.00198 0.00411
Al2 -0.00043 -0.00271 -0.00734
Al3 -0.00139 0.00408 0.00538
Al4 -0.00128 0.00949 -0.00159
Al5 -0.00498 -0.00404 -0.00150
Al6 0.00402 -0.00139 0.01267
Al7 0.06363 0.10356 -0.36480
Al8 0.01836 0.00921 0.03802
Sc1 -0.00937 0.00182 -0.01408
Sc2 -0.00572 -0.00107 0.01463
Sc3 0.00585 0.01806 0.00576
Sc4 -0.00027 0.00411 0.00734
Sc5 0.00316 -0.00880 -0.02092
Ce1 -0.00420 -0.02523 0.02265
Ce2 0.00766 -0.04589 0.01885
Ce3 -0.02587 0.01056 0.01188

Al7 moved by 0.00276 0.00315 -0.01440; energy -48499.677349
O1 -0.00165 -0.00337 -0.00746
O2 0.00275 -0.00562 -0.00073
O3 -0.05011 0.00552 -0.06922
O4 -0.00127 -0.00135 0.00559
O5 -0.00065 -0.00279 -0.00317
O6 -0.00626 -0.00175 -0.01011
O7 0.00010 0.00133 0.00616
O8 0.00162 0.00180 0.00733
O9 0.00156 0.00370 0.00227
O10 -0.00530 0.00010 0.01565
O11 -0.00140 0.00188 0.00343
O12 -0.00176 0.00389 0.01697
O13 0.00094 -0.00172 0.00905
O14 -0.00437 -0.00442 0.00735
O15 -0.00013 0.00359 0.00316
O16 0.00026 -0.00472 -0.00400
O17 0.00531 -0.00925 0.01682
O18 0.00165 0.00066 0.00827
O19 0.06668 0.06027 -0.05523
O20 -0.00085 0.00256 -0.01366
O21 0.00526 0.00991 0.00187
O22 0.00319 0.00031 -0.00867
O23 0.03001 -0.00840 -0.18239
O24 0.00603 0.01305 -0.04014
Al1 -0.00048 0.00096 -0.00725
Al2 0.00067 0.00217 0.00983
Al3 0.00106 -0.00419 -0.00814
Al4 0.00213 -0.01130 0.00190
Al5 0.00383 0.00458 0.00397
Al6 -0.00428 0.00140 -0.01503
Al7 -0.06544 -0.09525 0.38864
Al8 -0.01721 -0.00976 -0.03848
Sc1 0.00807 -0.00152 0.01643
Sc2 0.00759 0.00048 -0.01705
Sc3 -0.00738 -0.01780 -0.00842
Sc4 -0.00009 -0.00330 -0.00881
Sc5 -0.00313 0.00928 0.02364
Ce1 0.00584 0.02277 -0.02476
Ce2 -0.00743 0.04665 -0.01387
Ce3 0.02468 -0.01040 -0.01175

Al8 moved by 0.01500 0.00001 0.00000; energy -48499.677193
O1 -0.00170 -0.00045 -0.00085
O2 -0.00343 0.00019 0.00014
O3 -0.00424 -0.00189 -0.00503
O4 0.00218 -0.00130 -0.00225
O5 0.00195 -0.00123 0.00558
O6 -0.00562 -0.00015 0.00120
O7 0.00652 0.00882 -0.00040
O8 -0.00006 -0.00194 -0.00677
O9 0.00119 0.00113 -0.00154
O10 0.00251 -0.00226 -0.00005
O11 -0.00346 0.00483 0.00547
O12 0.09677 -0.04954 -0.06603
O13 -0.00980 0.00054 -0.00033
O14 -0.00595 -0.00406 -0.00028
O15 -0.01440 0.00416 -0.00165
O16 -0.00115 -0.00554 0.00183
O17 0.05525 -0.05477 0.02159
O18 -0.00251 -0.00277 -0.00178
O19 0.00684 0.00253 0.00064
O20 -0.00806 0.00075 0.00359
O21 0.12332 0.08735 -0.02934
O22 0.00509 0.00440 -0.00238
O23 0.07217 0.01699 0.06117
O24 0.00375 -0.00405 -0.00462
Al1 0.00434 -0.00121 0.00769
Al2 0.00314 -0.00093 0.00179
Al3 0.00960 -0.02521 -0.00569
Al4 -0.00390 -0.00079 -0.00114
Al5 0.00633 -0.00080 0.00239
Al6 0.00587 0.00147 -0.00428
Al7 -0.00470 0.00171 0.01939
Al8 -0.42463 -0.01765 0.01469
Sc1 0.00137 0.00092 -0.00256
Sc2 -0.00417 -0.00682 0.00967
Sc3 0.00323 0.00226 0.00232
Sc4 0.00857 0.02371 0.01574
Sc5 -0.00741 0.01197 -0.02304
Ce1 0.00159 0.00472 -0.01860
Ce2 -0.01364 0.01108 -0.00373
Ce3 0.09731 -0.00624 0.00747

Al8 moved by -0.01500 -0.00001 0.00000; energy -48499.677175
O1 0.00170 -0.00036 -0.00111
O2 0.00266 -0.00085 0.00056
O3 0.00418 0.00163 0.00439
O4 -0.00180 0.00118 0.00329
O5 -0.00185 0.00295 -0.00713
O6 0.00606 -0.00032 -0.00291
O7 -0.00662 -0.00787 0.00125
O8 -0.00005 0.00253 0.00848
O9 -0.00047 -0.00140 0.00158
O10 -0.00352 0.00337 0.00115
O11 0.00263 -0.00416 -0.00375
O12 -0.09256 0.04479 0.06254
O13 0.01003 -0.00036 0.00197
O14 0.00637 0.00343 0.00065
O15 0.01515 -0.00424 0.00146
O16 0.00019 0.00553 -0.00295
O17 -0.05512 0.05419 -0.02229
O18 0.00312 0.00297 0.00464
O19 -0.00755 -0.00242 -0.00203
O20 0.00840 -0.00123 -0.00573
O21 -0.13104 -0.09563 0.03168
O22 -0.00552 -0.00367 0.00168
O23 -0.06941 -0.01565 -0.05835
O24 -0.00305 0.00480 0.00232
Al1 -0.00467 0.00018 -0.01092
Al2 -0.00292 0.00037 0.00068
Al3 -0.01001 0.02502 0.00278
Al4 0.00479 -0.00102 0.00169
Al5 -0.00753 0.00153 0.00002
Al6 -0.00632 -0.00131 0.00170
Al7 0.00570 0.00029 -0.01596
Al8 0.42572 0.02839 -0.01615
Sc1 -0.00263 -0.00074 0.00519
Sc2 0.00629 0.00618 -0.01193
Sc3 -0.00480 -0.00193 -0.00473
Sc4 -0.00880 -0.02302 -0.01719
Sc5 0.00752 -0.01161 0.02555
Ce1 0.00041 -0.00668 0.01626
Ce2 0.01340 -0.01179 0.00785
Ce3 -0.09805 0.00688 -0.00625

Al8 moved by -0.00055 0.01499 0.00000; energy -48499.676745
O1 -0.00036 -0.00423 -0.00288
O2 0.00062 0.00059 0.00109
O3 -0.00120 -0.00131 -0.00282
O4 0.00070 0.00578 0.00818
O5 -0.00080 -0.00304 0.00246
O6 -0.00324 0.00134 0.00486
O7 -0.00055 -0.02054 -0.00182
O8 -0.00363 -0.00302 -0.00785
O9 0.00164 -0.00501 0.00412
O10 -0.00932 0.00172 0.00701
O11 0.00077 -0.00435 -0.00385
O12 -0.04807 0.06736 0.04461
O13 0.00588 0.00847 0.00160
O14 -0.00330 -0.00204 -0.00114
O15 0.00017 -0.00640 -0.00060
O16 0.00123 -0.01279 -0.00111
O17 -0.06829 0.19876 -0.05984
O18 0.00287 -0.00948 0.00134
O19 0.00118 0.00574 0.00008
O20 0.00512 0.00541 -0.00364
O21 0.08238 0.11002 -0.02739
O22 0.00433 -0.01294 0.00423
O23 0.01035 0.04236 0.02473
O24 0.00095 -0.00129 -0.00595
Al1 -0.00182 -0.01027 -0.00149
Al2 -0.00230 0.00199 -0.00095
Al3 -0.00989 0.02412 0.01105
Al4 0.00065 0.00496 0.00303
Al5 -0.00172 0.00654 0.00641
Al6 0.00073 0.00081 -0.00504
Al7 -0.00119 -0.00112 0.01008
Al8 -0.00046 -0.48619 0.01008
Sc1 0.00035 -0.00477 -0.00143
Sc2 0.00321 0.02852 -0.03533
Sc3 -0.00114 0.00789 0.00224
Sc4 0.01061 0.03596 0.01425
Sc5 0.00536 0.01650 -0.02420
Ce1 0.00286 -0.01392 0.00442
Ce2 0.01239 0.05829 0.03043
Ce3 0.00297 -0.03042 -0.00897

Al8 moved by 0.00055 -0.01499 0.00000; energy -48499.676820
O1 0.00028 0.00343 0.00086
O2 -0.00130 -0.00132 -0.00046
O3 0.00110 0.00105 0.00219
O4 -0.00023 -0.00589 -0.00712
O5 0.00095 0.00476 -0.00408
O6 0.00370 -0.00181 -0.00654
O7 0.00046 0.02155 0.00279
O8 0.00357 0.00354 0.00956
O9 -0.00090 0.00476 -0.00403
O10 0.00816 -0.00059 -0.00586
O11 -0.00164 0.00501 0.00559
O12 0.05046 -0.06862 -0.04504
O13 -0.00571 -0.00826 -0.00014
O14 0.00373 0.00160 0.00159
O15 0.00055 0.00625 0.00048
O16 -0.00216 0.01281 -0.00006
O17 0.06093 -0.18265 0.05196
O18 -0.00224 0.00974 0.00151
O19 -0.00180 -0.00566 -0.00149
O20 -0.00475 -0.00556 0.00174
O21 -0.08987 -0.11410 0.02895
O22 -0.00495 0.01367 -0.00518
O23 -0.00978 -0.04271 -0.02662
O24 -0.00022 0.00212 0.00362
Al1 0.00143 0.00929 -0.00155
Al2 0.00267 -0.00252 0.00350
Al3 0.00981 -0.02426 -0.01409
Al4 0.00021 -0.00680 -0.00250
Al5 0.00049 -0.00601 -0.00400
Al6 -0.00110 -0.00081 0.00253
Al7 0.00214 0.00311 -0.00673
Al8 0.01368 0.47263 -0.00212
Sc1 -0.00160 0.00504 0.00390
Sc2 -0.00121 -0.02900 0.03276
Sc3 -0.00040 -0.00757 -0.00464
Sc4 -0.01127 -0.03534 -0.01577
Sc5 -0.00559 -0.01613 0.02694
Ce1 -0.00101 0.01206 -0.00640
Ce2 -0.01213 -0.05787 -0.02560
Ce3 -0.00444 0.03106 0.00958

Al8 moved by -0.00276 -0.00315 0.01440; energy -48499.677603
O1 -0.00034 -0.00105 -0.00236
O2 0.00063 -0.00103 -0.00630
O3 -0.00253 -0.00285 -0.00916
O4 -0.00176 0.00348 -0.01181
O5 -0.00047 0.00169 -0.01015
O6 0.00090 0.00122 -0.00418
O7 -0.00231 -0.00110 0.00602
O8 -0.00485 -0.00651 -0.00007
O9 -0.00007 0.00006 -0.00588
O10 0.00383 0.00438 -0.00406
O11 0.00190 -0.00370 -0.00644
O12 -0.06825 0.03965 0.09926
O13 0.00055 -0.00014 0.00169
O14 -0.00010 -0.00130 0.00935
O15 0.01316 -0.00231 0.00658
O16 0.00008 0.00564 0.00308
O17 0.02730 -0.08394 0.06400
O18 -0.00077 0.00543 0.00192
O19 0.00299 0.00462 -0.01659
O20 0.00486 -0.00318 -0.00342
O21 -0.07304 -0.06697 0.05494
O22 -0.00412 0.01143 -0.00324
O23 0.03945 0.01395 0.10506
O24 0.00215 -0.00595 -0.00844
Al1 0.00807 0.00295 0.00964
Al2 0.00304 -0.00288 0.00781
Al3 -0.01046 0.02135 -0.00046
Al4 -0.00021 0.00032 0.00840
Al5 -0.00030 0.00449 -0.00421
Al6 -0.00319 -0.00524 -0.00403
Al7 0.00406 0.00768 0.03671
Al8 0.09575 0.11181 -0.34153
Sc1 -0.00284 -0.00164 0.01684
Sc2 0.00325 -0.02022 0.01869
Sc3 0.00002 0.00491 0.00770
Sc4 0.00023 -0.01071 -0.02045
Sc5 -0.01041 -0.02514 0.02331
Ce1 -0.00680 -0.00306 0.03351
Ce2 -0.00459 0.00504 -0.02119
Ce3 -0.01477 -0.00120 -0.03052

Al8 moved by 0.00276 0.00315 -0.01440; energy -48499.677604
O1 0.00029 0.00028 0.00040
O2 -0.00135 0.00037 0.00697
O3 0.00244 0.00257 0.00854
O4 0.00225 -0.00369 0.01294
O5 0.00058 -0.00002 0.00860
O6 -0.00039 -0.00160 0.00253
O7 0.00226 0.00204 -0.00525
O8 0.00479 0.00714 0.00171
O9 0.00081 -0.00036 0.00595
O10 -0.00496 -0.00340 0.00507
O11 -0.00276 0.00434 0.00809
O12 0.07391 -0.04471 -0.10155
O13 -0.00038 0.00029 -0.00026
O14 0.00063 0.00080 -0.00889
O15 -0.01243 0.00223 -0.00669
O16 -0.00099 -0.00555 -0.00422
O17 -0.02938 0.08599 -0.06437
O18 0.00138 -0.00522 0.00087
O19 -0.00360 -0.00455 0.01505
O20 -0.00438 0.00293 0.00161
O21 0.06971 0.06467 -0.05580
O22 0.00354 -0.01057 0.00254
O23 -0.03441 -0.01180 -0.10188
O24 -0.00146 0.00670 0.00610
Al1 -0.00861 -0.00401 -0.01280
Al2 -0.00275 0.00230 -0.00538
Al3 0.01013 -0.02150 -0.00234
Al4 0.00106 -0.00215 -0.00787
Al5 -0.00089 -0.00389 0.00652
Al6 0.00286 0.00531 0.00168
Al7 -0.00278 -0.00546 -0.03303
Al8 -0.09994 -0.11055 0.34135
Sc1 0.00147 0.00198 -0.01439
Sc2 -0.00128 0.01986 -0.02088
Sc3 -0.00157 -0.00458 -0.01011
Sc4 -0.00048 0.01159 0.01913
Sc5 0.01021 0.02496 -0.02066
Ce1 0.00896 0.00135 -0.03581
Ce2 0.00442 -0.00578 0.02549
Ce3 0.01313 0.00168 0.03105

Sc1 moved by 0.01500 0.00001 0.00000; energy -48499.678892
O1 0.00073 0.00182 -0.00517
O2 -0.00680 -0.00641 0.00290
O3 0.05469 -0.00431 -0.00735
O4 0.02019 -0.00110 0.00218
O5 0.00163 0.00614 -0.00227
O6 0.02686 0.00979 0.00585
O7 0.00077 -0.00014 0.00040
O8 0.00403 0.00470 0.00608
O9 0.02653 0.00259 0.00292
O10 -0.00694 -0.00155 -0.00289
O11 -0.00382 0.00171 0.00037
O12 0.00022 0.00031 -0.00135
O13 -0.00090 -0.00076 0.00208
O14 0.00014 -0.00092 0.00124
O15 -0.00045 0.00030 -0.00017
O16 0.00161 0.00268 0.00266
O17 -0.00033 -0.00036 -0.00097
O18 0.00357 0.00164 0.01002
O19 0.00790 0.00188 -0.00289
O20 0.01983 0.00684 -0.01007
O21 0.00201 0.00161 0.00422
O22 -0.00692 0.00342 0.00108
O23 -0.01120 -0.00280 -0.00391
O24 -0.01828 -0.00294 -0.00238
Al1 -0.00507 0.00333 -0.00985
Al2 0.00861 0.01117 0.00742
Al3 0.00094 -0.00048 -0.00151
Al4 0.00624 0.00936 0.00609
Al5 -0.00640 0.00175 0.00361
Al6 0.00572 0.00178 -0.00687
Al7 0.07934 0.01728 0.01117
Al8 0.00249 0.00081 -0.00177
Sc1 -0.19610 0.02250 -0.00283
Sc2 -0.00853 0.00179 0.01074
Sc3 -0.00942 -0.04061 -0.02615
Sc4 -0.00210 -0.00138 -0.00598
Sc5 -0.00594 -0.03334 -0.02353
Ce1 0.01741 -0.01534 0.02030
Ce2 0.00310 -0.00108 0.00166
Ce3 -0.00537 -0.00168 0.01494

Sc1 moved by -0.01500 -0.00001 0.00000; energy -48499.678891
O1 -0.00093 -0.00261 0.00325
O2 0.00599 0.00589 -0.00223
O3 -0.06276 0.00640 0.00838
O4 -0.01988 0.00119 -0.00144
O5 -0.00146 -0.00452 0.00070
O6 -0.02616 -0.01019 -0.00758
O7 -0.00080 0.00111 0.00040
O8 -0.00420 -0.00421 -0.00444
O9 -0.02611 -0.00310 -0.00297
O10 0.00588 0.00255 0.00372
O11 0.00298 -0.00107 0.00130
O12 -0.00002 -0.00108 0.00323
O13 0.00101 0.00088 -0.00060
O14 0.00031 0.00048 -0.00087
O15 0.00121 -0.00032 0.00005
O16 -0.00241 -0.00248 -0.00388
O17 -0.00026 -0.00094 0.00060
O18 -0.00299 -0.00146 -0.00725
O19 -0.00418 -0.00327 0.00114
O20 -0.01990 -0.00725 0.00863
O21 -0.00228 -0.00115 -0.00463
O22 0.00637 -0.00270 -0.00174
O23 0.01199 0.00276 0.00273
O24 0.01897 0.00338 0.00003
Al1 0.00491 -0.00429 0.00674
Al2 -0.00814 -0.01175 -0.00514
Al3 -0.00134 0.00027 -0.00133
Al4 -0.00568 -0.01108 -0.00546
Al5 0.00530 -0.00150 -0.00111
Al6 -0.00610 -0.00173 0.00463
Al7 -0.07837 -0.01502 -0.00804
Al8 -0.00151 -0.00130 0.00151
Sc1 0.19901 -0.02275 0.00403
Sc2 0.01041 -0.00240 -0.01343
Sc3 0.00821 0.04144 0.02402
Sc4 0.00178 0.00213 0.00453
Sc5 0.00566 0.03320 0.02583
Ce1 -0.01546 0.01365 -0.02208
Ce2 -0.00336 0.00065 0.00276
Ce3 0.00432 0.00213 -0.01402

Sc1 moved by -0.00055 0.01499 0.00000; energy -48499.678556
O1 0.00416 -0.02052 0.00180
O2 -0.00884 -0.01099 0.00677
O3 -0.00840 0.02813 0.00492
O4 0.00177 0.02421 0.00274
O5 0.00163 -0.02004 0.00467
O6 0.00388 0.03819 0.00735
O7 -0.00040 0.00064 -0.00237
O8 0.00018 -0.01315 -0.00191
O9 0.00518 0.03624 0.00852
O10 0.00066 0.00827 0.00137
O11 -0.00335 -0.00849 -0.00252
O12 0.00102 -0.00186 0.00299
O13 -0.00315 0.00238 0.00534
O14 0.00389 -0.00119 0.00609
O15 0.00073 -0.00109 -0.00448
O16 -0.00132 -0.01200 -0.00239
O17 -0.00107 0.00334 0.00319
O18 0.00263 0.00282 -0.00672
O19 0.00785 0.02197 0.00003
O20 0.00927 0.05133 -0.03736
O21 0.00144 0.00352 -0.00630
O22 -0.00099 -0.00976 -0.00540
O23 0.00237 0.00657 0.00072
O24 -0.00713 -0.00410 0.00376
Al1 0.01149 0.01816 -0.02101
Al2 0.02126 0.03615 0.00304
Al3 0.00094 0.00325 0.00338
Al4 0.02373 0.03502 0.00146
Al5 -0.00589 0.02927 -0.01596
Al6 -0.00089 -0.00620 -0.00253
Al7 -0.01115 -0.02209 -0.00338
Al8 0.00134 -0.00516 -0.00279
Sc1 0.02928 -0.24163 -0.00631
Sc2 0.00252 -0.03401 0.01276
Sc3 -0.03345 0.03713 0.02012
Sc4 -0.00153 0.00590 0.00552
Sc5 -0.03265 0.03308 0.02391
Ce1 -0.01459 0.00795 -0.01542
Ce2 0.00070 0.00909 -0.00154
Ce3 -0.00308 -0.03036 0.00794

Sc1 moved by 0.00055 -0.01499 0.00000; energy -48499.678554
O1 -0.00416 0.01975 -0.00370
O2 0.00831 0.01037 -0.00623
O3 0.00797 -0.02821 -0.00551
O4 -0.00123 -0.02502 -0.00057
O5 -0.00165 0.02166 -0.00627
O6 -0.00434 -0.04221 -0.01191
O7 0.00034 0.00033 0.00319
O8 -0.00028 0.01371 0.00355
O9 -0.00375 -0.03289 -0.00588
O10 -0.00180 -0.00723 -0.00035
O11 0.00248 0.00916 0.00419
O12 -0.00079 0.00101 -0.00109
O13 0.00334 -0.00226 -0.00385
O14 -0.00340 0.00073 -0.00565
O15 0.00002 0.00100 0.00432
O16 0.00042 0.01213 0.00122
O17 0.00043 -0.00459 -0.00361
O18 -0.00195 -0.00255 0.00958
O19 -0.00834 -0.02221 -0.00150
O20 -0.00871 -0.05056 0.03264
O21 -0.00185 -0.00312 0.00591
O22 0.00050 0.01048 0.00477
O23 -0.00156 -0.00656 -0.00227
O24 0.00767 0.00498 -0.00611
Al1 -0.01190 -0.01917 0.01817
Al2 -0.02134 -0.03699 -0.00077
Al3 -0.00133 -0.00344 -0.00618
Al4 -0.02260 -0.03663 -0.00079
Al5 0.00473 -0.02874 0.01807
Al6 0.00047 0.00625 0.00007
Al7 0.01222 0.02395 0.00702
Al8 -0.00022 0.00470 0.00267
Sc1 -0.03048 0.24140 0.01077
Sc2 -0.00048 0.03326 -0.01540
Sc3 0.03132 -0.03663 -0.02218
Sc4 0.00119 -0.00519 -0.00703
Sc5 0.03324 -0.03304 -0.02178
Ce1 0.01666 -0.00929 0.01345
Ce2 -0.00091 -0.00966 0.00595
Ce3 0.00179 0.03124 -0.00693

Sc1 moved by -0.00276 -0.00315 0.01440; energy -48499.678249
O1 -0.00797 0.00533 0.00951
O2 0.00362 0.00802 0.01213
O3 -0.01415 -0.00026 0.02675
O4 -0.00705 -0.00729 0.01838
O5 -0.00076 -0.00100 0.01336
O6 -0.00085 0.00133 0.02877
O7 -0.00177 -0.00482 -0.00998
O8 0.00248 0.00578 -0.00791
O9 -0.00247 -0.00446 0.02543
O10 -0.00911 -0.00043 -0.00590
O11 -0.00110 -0.00090 -0.00072
O12 -0.00302 -0.00019 -0.00835
O13 0.00779 0.00302 -0.01506
O14 -0.00704 0.00603 -0.01772
O15 0.00033 -0.00619 -0.00830
O16 0.00322 0.00917 -0.00723
O17 0.00134 0.00330 -0.02216
O18 0.00445 -0.00487 -0.00966
O19 0.00209 -0.00581 0.02638
O20 -0.01582 -0.04669 0.07580
O21 0.00464 -0.00636 -0.01034
O22 -0.00113 -0.00193 0.00091
O23 -0.00198 0.00075 -0.00006
O24 0.00894 0.00246 0.01066
Al1 -0.02526 -0.02910 0.01449
Al2 0.00945 0.00245 -0.01724
Al3 0.00331 0.00187 0.00608
Al4 0.00928 0.00190 -0.01655
Al5 0.01224 -0.04082 0.01753
Al6 -0.00292 0.00058 0.01683
Al7 -0.02087 -0.00034 -0.01646
Al8 -0.00369 -0.00213 0.01513
Sc1 0.02728 0.03651 -0.28206
Sc2 0.01687 0.02463 0.06390
Sc3 -0.01366 0.01956 -0.00711
Sc4 -0.00327 0.00471 0.01988
Sc5 -0.01564 0.02008 -0.00598
Ce1 0.02215 -0.01354 -0.00624
Ce2 -0.00209 -0.00388 0.01021
Ce3 0.02220 0.02352 0.06292

Sc1 moved by 0.00276 0.00315 -0.01440; energy -48499.678181
O1 0.00797 -0.00626 -0.01155
O2 -0.00425 -0.00864 -0.01131
O3 0.01373 0.00028 -0.02758
O4 0.00781 0.00475 -0.01332
O5 0.00089 0.00271 -0.01485
O6 0.00120 -0.00221 -0.03094
O7 0.00167 0.00570 0.01076
O8 -0.00256 -0.00515 0.00966
O9 0.00327 0.00445 -0.02520
O10 0.00790 0.00152 0.00702
O11 0.00026 0.00162 0.00255
O12 0.00320 -0.00062 0.01033
O13 -0.00759 -0.00288 0.01657
O14 0.00761 -0.00656 0.01827
O15 0.00047 0.00626 0.00824
O16 -0.00416 -0.00918 0.00599
O17 -0.00205 -0.00460 0.02164
O18 -0.00377 0.00499 0.01256
O19 -0.00277 0.00588 -0.02786
O20 0.01710 0.05251 -0.08637
O21 -0.00501 0.00693 0.00993
O22 0.00059 0.00253 -0.00167
O23 0.00277 -0.00074 -0.00158
O24 -0.00833 -0.00161 -0.01315
Al1 0.02464 0.02759 -0.01740
Al2 -0.00906 -0.00278 0.01960
Al3 -0.00368 -0.00205 -0.00897
Al4 -0.00854 -0.00386 0.01705
Al5 -0.01356 0.04199 -0.01538
Al6 0.00247 -0.00051 -0.01926
Al7 0.02195 0.00221 0.02019
Al8 0.00486 0.00160 -0.01525
Sc1 -0.02926 -0.03983 0.28979
Sc2 -0.01438 -0.02470 -0.06537
Sc3 0.01218 -0.01939 0.00435
Sc4 0.00296 -0.00395 -0.02137
Sc5 0.01556 -0.01969 0.00887
Ce1 -0.02007 0.01175 0.00379
Ce2 0.00204 0.00352 -0.00563
Ce3 -0.02401 -0.02365 -0.06314

Sc2 moved by 0.01500 0.00001 0.00000; energy -48499.678557
O1 -0.00022 0.00042 -0.00356
O2 -0.00582 -0.00009 0.00012
O3 -0.00786 -0.00310 -0.00480
O4 0.02306 0.00480 0.00513
O5 0.00435 0.00381 0.00340
O6 0.00059 -0.00112 -0.00172
O7 0.02779 0.01011 0.00684
O8 0.00122 0.00639 0.00044
O9 0.02333 -0.00058 0.00008
O10 0.09865 -0.00763 -0.01247
O11 -0.00598 -0.00526 0.00308
O12 0.00096 0.00006 -0.00283
O13 -0.02006 -0.00077 -0.00018
O14 -0.01145 -0.00216 -0.00637
O15 -0.00624 0.00205 0.00111
O16 0.00136 0.00116 0.00303
O17 0.02207 0.00426 -0.00585
O18 0.00027 0.00409 -0.00178
O19 0.00307 0.00179 0.00612
O20 0.00000 0.00065 -0.00330
O21 0.00150 0.00243 0.00266
O22 -0.00100 0.00048 -0.00075
O23 0.00057 -0.00060 0.00013
O24 0.00017 -0.00004 0.00080
Al1 0.00860 0.01033 0.00253
Al2 0.00168 -0.00042 0.00103
Al3 0.00808 0.01530 0.00648
Al4 -0.00746 0.00406 -0.00976
Al5 0.00157 0.00114 0.00140
Al6 0.08534 0.01265 0.00798
Al7 0.00676 0.00208 -0.00381
Al8 -0.00472 0.00195 0.00165
Sc1 -0.01000 0.00127 0.01610
Sc2 -0.24470 0.02401 -0.00503
Sc3 0.01247 -0.01611 0.02501
Sc4 -0.00534 -0.03142 -0.02605
Sc5 -0.00207 -0.00126 -0.00245
Ce1 0.00213 -0.04168 -0.02280
Ce2 -0.00537 -0.00218 0.01733
Ce3 0.00270 -0.00088 0.00107

Sc2 moved by -0.01500 -0.00001 0.00000; energy -48499.678566
O1 0.00017 -0.00119 0.00161
O2 0.00502 -0.00059 0.00060
O3 0.00770 0.00284 0.00426
O4 -0.02232 -0.00477 -0.00400
O5 -0.00419 -0.00211 -0.00489
O6 -0.00013 0.00072 -0.00003
O7 -0.02796 -0.00924 -0.00614
O8 -0.00142 -0.00596 0.00126
O9 -0.02254 0.00019 0.00028
O10 -0.08833 0.00657 0.01168
O11 0.00517 0.00581 -0.00132
O12 -0.00063 -0.00092 0.00471
O13 0.02023 0.00124 0.00169
O14 0.01194 0.00168 0.00658
O15 0.00706 -0.00210 -0.00123
O16 -0.00235 -0.00107 -0.00421
O17 -0.02229 -0.00529 0.00514
O18 -0.00365 -0.00252 0.00473
O19 -0.00365 -0.00173 -0.00744
O20 0.00028 -0.00081 0.00139
O21 -0.00193 -0.00207 -0.00308
O22 0.00052 0.00029 0.00014
O23 0.00034 0.00054 -0.00144
O24 0.00059 0.00075 -0.00306
Al1 -0.00869 -0.01135 -0.00578
Al2 -0.00146 -0.00013 0.00137
Al3 -0.00868 -0.01541 -0.00916
Al4 0.00811 -0.00591 0.01021
Al5 -0.00267 -0.00057 0.00107
Al6 -0.08574 -0.01286 -0.00995
Al7 -0.00581 -0.00008 0.00719
Al8 0.00575 -0.00213 -0.00192
Sc1 0.00894 -0.00098 -0.01332
Sc2 0.23861 -0.02411 0.00437
Sc3 -0.01394 0.01678 -0.02783
Sc4 0.00534 0.03252 0.02485
Sc5 0.00214 0.00153 0.00500
Ce1 -0.00042 0.03958 0.02031
Ce2 0.00494 0.00152 -0.01337
Ce3 -0.00404 0.00129 -0.00030

Sc2 moved by -0.00055 0.01499 0.00000; energy -48499.678427
O1 0.00119 -0.00205 0.00091
O2 -0.00273 -0.00908 -0.00388
O3 0.00128 0.00967 0.00255
O4 0.00572 0.04370 0.01311
O5 -0.00031 -0.01008 -0.00239
O6 0.00000 -0.00076 -0.00425
O7 0.00526 0.04530 0.01570
O8 0.00169 -0.02014 0.00512
O9 0.00307 0.01994 0.00592
O10 -0.01060 0.02803 0.00423
O11 -0.00796 -0.00990 0.00697
O12 0.00359 -0.02001 0.00246
O13 -0.00859 -0.00367 0.00524
O14 0.00139 0.00580 0.00199
O15 0.00063 -0.00922 -0.00506
O16 0.00160 0.00379 -0.00725
O17 0.00713 0.05044 -0.03197
O18 0.00429 0.02209 0.00197
O19 0.00234 0.00189 -0.00670
O20 -0.00083 0.00425 0.00112
O21 -0.00101 -0.01258 -0.00222
O22 -0.00034 -0.00054 -0.00475
O23 0.00435 -0.00098 0.00502
O24 -0.00247 0.00230 0.00251
Al1 0.02236 0.03699 -0.00035
Al2 0.00129 0.00346 0.00652
Al3 0.02383 0.03396 0.00022
Al4 0.01262 0.01506 -0.01837
Al5 0.00004 -0.00520 -0.00174
Al6 -0.00898 -0.02156 -0.00401
Al7 -0.00046 -0.00446 -0.00017
Al8 -0.00580 0.02829 -0.01589
Sc1 0.00186 -0.03337 0.01958
Sc2 0.03431 -0.25778 -0.03113
Sc3 -0.02045 0.00936 -0.01644
Sc4 -0.03630 0.03523 0.02405
Sc5 -0.00151 0.00589 0.00705
Ce1 -0.03046 0.03660 0.01704
Ce2 -0.00162 -0.03015 0.00978
Ce3 0.00059 0.00945 -0.00248

Sc2 moved by 0.00055 -0.01499 0.00000; energy -48499.678434
O1 -0.00122 0.00120 -0.00287
O2 0.00213 0.00836 0.00460
O3 -0.00135 -0.00994 -0.00323
O4 -0.00633 -0.04786 -0.01521
O5 0.00045 0.01160 0.00077
O6 0.00046 0.00034 0.00251
O7 -0.00440 -0.04090 -0.01193
O8 -0.00167 0.02062 -0.00337
O9 -0.00250 -0.01952 -0.00669
O10 0.00948 -0.02714 -0.00324
O11 0.00690 0.01051 -0.00515
O12 -0.00341 0.01916 -0.00066
O13 0.00900 0.00358 -0.00381
O14 -0.00083 -0.00622 -0.00142
O15 0.00016 0.00919 0.00492
O16 -0.00262 -0.00369 0.00601
O17 -0.00807 -0.05316 0.03438
O18 -0.00385 -0.02168 0.00090
O19 -0.00295 -0.00195 0.00526
O20 0.00117 -0.00445 -0.00296
O21 0.00064 0.01297 0.00176
O22 -0.00027 0.00114 0.00389
O23 -0.00356 0.00095 -0.00656
O24 0.00324 -0.00145 -0.00480
Al1 -0.02300 -0.03817 -0.00295
Al2 -0.00102 -0.00405 -0.00403
Al3 -0.02379 -0.03388 -0.00290
Al4 -0.01172 -0.01690 0.01859
Al5 -0.00126 0.00567 0.00410
Al6 0.00837 0.02169 0.00142
Al7 0.00140 0.00651 0.00364
Al8 0.00686 -0.02863 0.01600
Sc1 -0.00305 0.03382 -0.01684
Sc2 -0.03156 0.25812 0.02671
Sc3 0.01876 -0.00919 0.01385
Sc4 0.03534 -0.03416 -0.02502
Sc5 0.00150 -0.00560 -0.00444
Ce1 0.03273 -0.03788 -0.01905
Ce2 0.00181 0.02977 -0.00533
Ce3 -0.00193 -0.00885 0.00316

Sc2 moved by -0.00276 -0.00315 0.01440; energy -48499.678327
O1 -0.00299 0.00086 -0.01024
O2 -0.00151 -0.00231 -0.00236
O3 -0.00806 -0.00154 -0.00631
O4 -0.00133 0.00054 0.02864
O5 0.00262 0.00735 -0.00996
O6 -0.00141 -0.00450 -0.01053
O7 -0.00061 0.00620 0.03048
O8 -0.00139 0.00019 0.01410
O9 -0.01087 0.00204 0.00724
O10 -0.02421 -0.00118 0.02783
O11 0.00266 0.00666 0.01017
O12 -0.00849 0.00544 0.01003
O13 0.00798 0.00163 0.01285
O14 -0.00023 0.00003 0.00283
O15 -0.00043 -0.00143 0.00165
O16 0.00455 -0.00648 -0.01047
O17 -0.01510 -0.05044 0.08001
O18 0.00376 -0.00713 0.02865
O19 0.00399 -0.00506 -0.01147
O20 0.00239 0.00344 -0.02082
O21 0.00367 0.00981 -0.00652
O22 -0.00065 -0.00578 -0.00832
O23 -0.00676 0.00563 -0.01757
O24 0.00667 0.00365 -0.01653
Al1 0.00878 0.00335 -0.01661
Al2 0.00370 0.00085 0.00842
Al3 0.00955 0.00128 -0.01978
Al4 -0.02233 -0.02573 0.01688
Al5 -0.00529 -0.00146 0.01539
Al6 -0.02410 0.00098 -0.01871
Al7 -0.00170 0.00112 0.01869
Al8 0.01334 -0.03924 0.01776
Sc1 0.01209 0.02069 0.06406
Sc2 0.03619 0.02356 -0.27177
Sc3 0.02699 -0.01276 -0.00866
Sc4 -0.01731 0.01963 -0.00985
Sc5 -0.00293 0.00400 0.02032
Ce1 -0.01075 0.01786 -0.00920
Ce2 0.02207 0.02133 0.06248
Ce3 -0.00254 -0.00311 0.00719

Sc2 moved by 0.00276 0.00315 -0.01440; energy -48499.678398
O1 0.00292 -0.00165 0.00820
O2 0.00076 0.00163 0.00297
O3 0.00803 0.00127 0.00556
O4 0.00164 -0.00101 -0.02761
O5 -0.00256 -0.00586 0.00834
O6 0.00192 0.00420 0.00883
O7 0.00071 -0.00476 -0.02934
O8 0.00127 0.00032 -0.01247
O9 0.01130 -0.00043 -0.01022
O10 0.02332 0.00190 -0.02647
O11 -0.00359 -0.00607 -0.00857
O12 0.00865 -0.00609 -0.00805
O13 -0.00768 -0.00161 -0.01120
O14 0.00082 -0.00056 -0.00217
O15 0.00119 0.00153 -0.00166
O16 -0.00539 0.00648 0.00923
O17 0.01374 0.04337 -0.07234
O18 -0.00291 0.00729 -0.02574
O19 -0.00468 0.00514 0.01007
O20 -0.00199 -0.00357 0.01903
O21 -0.00401 -0.00925 0.00615
O22 0.00013 0.00646 0.00763
O23 0.00753 -0.00561 0.01606
O24 -0.00601 -0.00291 0.01412
Al1 -0.00905 -0.00427 0.01346
Al2 -0.00348 -0.00145 -0.00594
Al3 -0.01011 -0.00173 0.01694
Al4 0.02336 0.02435 -0.01654
Al5 0.00401 0.00208 -0.01301
Al6 0.02353 -0.00081 0.01608
Al7 0.00274 0.00085 -0.01511
Al8 -0.01211 0.03816 -0.01768
Sc1 -0.01373 -0.02086 -0.06247
Sc2 -0.03359 -0.01987 0.26367
Sc3 -0.02872 0.01317 0.00649
Sc4 0.01713 -0.01898 0.00801
Sc5 0.00299 -0.00377 -0.01772
Ce1 0.01264 -0.01906 0.00736
Ce2 -0.02185 -0.02143 -0.05721
Ce3 0.00116 0.00339 -0.00667

Sc3 moved by 0.01500 0.00001 0.00000; energy -48499.679562
O1 0.01396 -0.00220 -0.00041
O2 0.00778 0.00739 0.00148
O3 0.02703 -0.00515 -0.00281
O4 0.00052 0.00390 0.00084
O5 -0.01407 -0.00567 -0.00041
O6 0.00328 0.00254 0.00046
O7 -0.00711 -0.00132 -0.00187
O8 0.02275 0.00923 0.00859
O9 0.02258 0.00178 -0.00010
O10 -0.00971 -0.00196 0.00297
O11 -0.03529 0.01230 0.01414
O12 -0.00276 0.00267 0.00492
O13 0.00337 -0.00141 0.00180
O14 0.00219 -0.00004 0.00004
O15 0.00565 0.00073 0.00377
O16 -0.00146 0.00097 -0.00210
O17 -0.00169 0.00184 -0.00527
O18 0.02410 0.00064 0.00403
O19 -0.00490 -0.00190 -0.00061
O20 -0.00051 0.00130 0.00514
O21 -0.00100 -0.00054 -0.00201
O22 -0.00075 0.00068 -0.00121
O23 0.00072 -0.00182 -0.00485
O24 -0.02535 -0.00519 -0.02132
Al1 -0.01231 0.00841 -0.00729
Al2 -0.00711 -0.00013 0.00711
Al3 0.00835 -0.00005 -0.02215
Al4 0.07618 0.01285 0.00107
Al5 -0.00067 0.00176 -0.00497
Al6 -0.00380 0.00471 -0.00827
Al7 0.00710 0.01985 0.01405
Al8 0.00455 -0.00047 0.00149
Sc1 -0.00961 -0.03278 -0.02116
Sc2 0.01417 -0.01958 0.02636
Sc3 -0.10810 0.00174 -0.01984
Sc4 -0.00657 -0.00281 0.01564
Sc5 0.00244 0.00154 -0.00015
Ce1 0.01111 -0.00898 0.00069
Ce2 -0.00058 -0.00386 0.01243
Ce3 -0.00444 -0.00097 -0.00019

Sc3 moved by -0.01500 -0.00001 0.00000; energy -48499.679606
O1 -0.01404 0.00148 -0.00180
O2 -0.00874 -0.00785 -0.00080
O3 -0.02722 0.00523 0.00213
O4 -0.00001 -0.00391 0.00024
O5 0.01406 0.00688 -0.00098
O6 -0.00272 -0.00283 -0.00218
O7 0.00716 0.00229 0.00256
O8 -0.02284 -0.00815 -0.00645
O9 -0.01663 -0.00380 0.00005
O10 0.00860 0.00309 -0.00209
O11 0.03385 -0.01174 -0.01255
O12 0.00299 -0.00349 -0.00306
O13 -0.00327 0.00152 -0.00022
O14 -0.00168 -0.00050 0.00047
O15 -0.00500 -0.00069 -0.00388
O16 0.00065 -0.00087 0.00093
O17 0.00108 -0.00309 0.00482
O18 -0.02335 -0.00038 -0.00125
O19 0.00421 0.00188 -0.00077
O20 0.00095 -0.00141 -0.00691
O21 0.00067 0.00104 0.00165
O22 0.00017 0.00005 0.00053
O23 0.00003 0.00181 0.00336
O24 0.02598 0.00609 0.01936
Al1 0.01188 -0.00962 0.00412
Al2 0.00739 -0.00063 -0.00455
Al3 -0.00882 -0.00009 0.01962
Al4 -0.07524 -0.01440 -0.00086
Al5 -0.00068 -0.00111 0.00735
Al6 0.00368 -0.00456 0.00588
Al7 -0.00580 -0.01818 -0.01055
Al8 -0.00350 -0.00003 -0.00163
Sc1 0.00803 0.03265 0.02338
Sc2 -0.01225 0.01870 -0.02835
Sc3 0.10220 -0.00013 0.01728
Sc4 0.00609 0.00347 -0.01745
Sc5 -0.00238 -0.00122 0.00256
Ce1 -0.00902 0.00778 -0.00281
Ce2 0.00044 0.00341 -0.00794
Ce3 0.00309 0.00132 0.00080

Sc3 moved by -0.00055 0.01499 0.00000; energy -48499.679148
O1 -0.00305 0.01332 0.01784
O2 0.01463 -0.04046 0.00734
O3 0.00374 0.03104 0.00316
O4 0.00065 -0.02077 0.00520
O5 -0.00450 0.00008 0.00522
O6 -0.00132 -0.01308 -0.00241
O7 0.00122 0.00948 0.00037
O8 0.00146 0.02159 -0.00916
O9 0.00374 0.03039 0.00500
O10 -0.00547 -0.00731 0.00447
O11 0.01592 0.01157 -0.00088
O12 -0.00197 -0.00460 -0.00460
O13 0.00399 -0.01556 -0.00334
O14 -0.00204 0.00055 0.00612
O15 0.00257 0.00277 -0.00403
O16 -0.00249 0.00389 -0.00136
O17 -0.00011 -0.00410 0.00269
O18 0.00299 0.03161 0.00486
O19 -0.00203 -0.01122 -0.00270
O20 0.00218 0.00378 -0.01140
O21 -0.00014 -0.00186 -0.00535
O22 0.00332 -0.00146 0.00412
O23 -0.00300 -0.00208 -0.01203
O24 -0.00492 0.01779 -0.00646
Al1 0.00380 0.05454 0.00864
Al2 0.00115 0.02071 -0.02659
Al3 -0.00153 -0.00475 0.00681
Al4 -0.00741 -0.02722 -0.00786
Al5 0.00586 -0.01329 -0.00335
Al6 0.00921 0.01914 -0.01909
Al7 0.03165 0.00824 0.02759
Al8 0.00248 0.00757 0.00691
Sc1 -0.04095 0.03662 0.02197
Sc2 -0.01583 0.00919 -0.01691
Sc3 0.00338 -0.16284 -0.03458
Sc4 -0.00271 -0.03453 0.01997
Sc5 -0.00107 0.00867 0.00095
Ce1 -0.00725 0.02398 0.00070
Ce2 -0.00329 -0.01018 0.00109
Ce3 -0.00280 0.00876 0.01108

Sc3 moved by 0.00055 -0.01499 0.00000; energy -48499.679121
O1 0.00292 -0.01371 -0.02003
O2 -0.01509 0.03946 -0.00647
O3 -0.00454 -0.03631 -0.00633
O4 -0.00034 0.02061 -0.00418
O5 0.00452 0.00157 -0.00676
O6 0.00176 0.01275 0.00077
O7 -0.00126 -0.00852 0.00041
O8 -0.00074 -0.01895 0.01243
O9 -0.00241 -0.03117 -0.00494
O10 0.00450 0.00827 -0.00358
O11 -0.01688 -0.01063 0.00266
O12 0.00218 0.00387 0.00652
O13 -0.00381 0.01564 0.00475
O14 0.00259 -0.00110 -0.00564
O15 -0.00182 -0.00271 0.00398
O16 0.00165 -0.00376 0.00015
O17 -0.00054 0.00277 -0.00310
O18 -0.00218 -0.03234 -0.00064
O19 0.00141 0.01118 0.00136
O20 -0.00188 -0.00402 0.00960
O21 -0.00021 0.00235 0.00498
O22 -0.00382 0.00226 -0.00470
O23 0.00384 0.00202 0.01061
O24 0.00559 -0.01719 0.00385
Al1 -0.00390 -0.05498 -0.01125
Al2 -0.00086 -0.02134 0.02840
Al3 0.00114 0.00450 -0.00978
Al4 0.00823 0.02517 0.00842
Al5 -0.00711 0.01395 0.00582
Al6 -0.00963 -0.01900 0.01699
Al7 -0.03112 -0.00617 -0.02440
Al8 -0.00142 -0.00807 -0.00708
Sc1 0.04045 -0.03653 -0.01989
Sc2 0.01799 -0.00955 0.01460
Sc3 -0.00626 0.16722 0.03220
Sc4 0.00237 0.03510 -0.02164
Sc5 0.00113 -0.00849 0.00156
Ce1 0.00903 -0.02539 -0.00273
Ce2 0.00307 0.00967 0.00357
Ce3 0.00145 -0.00843 -0.01048

Sc3 moved by -0.00276 -0.00315 0.01440; energy -48499.679389
O1 -0.00048 0.01218 -0.03104
O2 -0.00528 0.01153 0.01882
O3 -0.00289 -0.00837 0.01639
O4 -0.00004 -0.00168 0.01101
O5 0.00712 0.00668 0.00768
O6 0.00274 0.00539 -0.00535
O7 -0.00591 0.00262 -0.00786
O8 0.00161 -0.00365 0.02837
O9 0.00042 -0.00522 0.03159
O10 0.00570 0.00902 0.00405
O11 0.01628 -0.00721 0.01488
O12 -0.00011 -0.00427 -0.00290
O13 0.00375 0.00532 0.00083
O14 0.00520 -0.00023 -0.01952
O15 0.00649 -0.00643 -0.01312
O16 0.00305 0.00373 -0.01541
O17 -0.00413 0.00043 -0.00907
O18 -0.00745 -0.00360 0.02105
O19 -0.00149 -0.00393 0.00163
O20 0.00266 -0.00795 -0.01063
O21 -0.00192 -0.00479 -0.01112
O22 -0.00776 0.00533 -0.00602
O23 -0.00068 -0.00247 -0.00952
O24 -0.01402 -0.00160 -0.00144
Al1 -0.00630 0.01124 -0.02215
Al2 0.00897 -0.03454 0.00797
Al3 -0.00801 0.00479 0.00792
Al4 -0.01128 -0.00748 -0.02340
Al5 -0.01803 0.00767 0.03388
Al6 -0.02272 -0.02962 0.01943
Al7 0.01212 0.01288 0.00862
Al8 0.00275 0.00159 0.00846
Sc1 -0.01457 0.01826 -0.00481
Sc2 0.02754 -0.01221 -0.00896
Sc3 0.00006 0.00251 -0.13550
Sc4 0.01342 0.01976 0.05748
Sc5 -0.00035 -0.00295 0.00866
Ce1 0.00418 -0.00059 -0.01784
Ce2 0.01042 0.00105 0.02897
Ce3 -0.00106 0.00680 0.01795

Sc3 moved by 0.00276 0.00315 -0.01440; energy -48499.679439
O1 0.00062 -0.01265 0.02783
O2 0.00454 -0.01207 -0.01834
O3 0.00279 0.00822 -0.01723
O4 0.00047 0.00161 -0.00986
O5 -0.00713 -0.00511 -0.00933
O6 -0.00225 -0.00588 0.00353
O7 0.00580 -0.00169 0.00870
O8 -0.00148 0.00464 -0.02622
O9 0.00037 0.00485 -0.03146
O10 -0.00666 -0.00790 -0.00298
O11 -0.01732 0.00793 -0.01284
O12 0.00035 0.00348 0.00487
O13 -0.00360 -0.00509 0.00076
O14 -0.00463 -0.00022 0.02003
O15 -0.00567 0.00633 0.01297
O16 -0.00399 -0.00366 0.01417
O17 0.00347 -0.00171 0.00868
O18 0.00853 0.00152 -0.01421
O19 0.00082 0.00383 -0.00308
O20 -0.00238 0.00796 0.00870
O21 0.00154 0.00520 0.01066
O22 0.00732 -0.00468 0.00532
O23 0.00149 0.00244 0.00794
O24 0.01475 0.00243 -0.00131
Al1 0.00595 -0.01243 0.01888
Al2 -0.00891 0.03453 -0.00551
Al3 0.00744 -0.00490 -0.01092
Al4 0.01215 0.00548 0.02407
Al5 0.01708 -0.00718 -0.03186
Al6 0.02207 0.02919 -0.02157
Al7 -0.01104 -0.01088 -0.00483
Al8 -0.00163 -0.00208 -0.00862
Sc1 0.01317 -0.01785 0.00764
Sc2 -0.02523 0.01162 0.00630
Sc3 -0.00260 -0.00107 0.12937
Sc4 -0.01334 -0.01861 -0.05817
Sc5 0.00043 0.00329 -0.00597
Ce1 -0.00216 -0.00089 0.01560
Ce2 -0.01076 -0.00161 -0.02442
Ce3 -0.00033 -0.00640 -0.01727

Sc4 moved by 0.01500 0.00001 0.00000; energy -48499.678555
O1 -0.00040 -0.00104 0.00059
O2 -0.00033 -0.00111 0.00071
O3 -0.00056 -0.00005 -0.00114
O4 0.00229 0.00336 0.00397
O5 -0.00025 0.00149 -0.00277
O6 0.00341 0.00138 0.00518
O7 0.01273 0.00009 -0.00186
O8 0.02031 0.00373 -0.00249
O9 0.00334 0.00077 0.00420
O10 -0.00886 0.00386 0.00198
O11 -0.01311 -0.00152 -0.00518
O12 -0.02064 -0.00196 -0.00097
O13 0.00037 0.00146 -0.00282
O14 -0.00462 -0.00721 0.00376
O15 0.08106 -0.00593 -0.01425
O16 0.02169 0.00035 -0.00142
O17 0.00063 0.00456 -0.00175
O18 0.02675 0.00770 0.00627
O19 0.00005 -0.00059 -0.00115
O20 0.00437 0.00239 0.00305
O21 0.02426 0.00540 0.00434
O22 -0.00831 -0.00148 -0.00225
O23 -0.00435 0.00100 -0.00132
O24 0.00070 0.00106 -0.00411
Al1 -0.00557 -0.00048 0.00118
Al2 0.00474 0.00051 -0.00430
Al3 0.08535 0.01332 0.01024
Al4 0.00317 0.00041 -0.00063
Al5 -0.00803 0.00407 -0.00886
Al6 0.00864 0.01609 0.00760
Al7 0.00186 0.00080 0.00190
Al8 0.00909 0.01104 0.00449
Sc1 -0.00258 -0.00128 -0.00267
Sc2 -0.00445 -0.03651 -0.02816
Sc3 -0.00697 -0.00254 0.01107
Sc4 -0.24120 0.03031 0.00036
Sc5 -0.00661 0.00085 0.01494
Ce1 0.00453 -0.00229 -0.00109
Ce2 0.01848 -0.01288 0.02371
Ce3 -0.00098 -0.03915 -0.02033

Sc4 moved by -0.01500 -0.00001 0.00000; energy -48499.678528
O1 0.00031 0.00024 -0.00264
O2 -0.00049 0.00049 -0.00014
O3 0.00043 -0.00029 0.00040
O4 -0.00178 -0.00335 -0.00288
O5 0.00042 0.00013 0.00127
O6 -0.00299 -0.00182 -0.00694
O7 -0.00793 -0.00073 0.00226
O8 -0.02068 -0.00336 0.00439
O9 -0.00249 -0.00108 -0.00408
O10 0.00768 -0.00276 -0.00092
O11 0.01223 0.00218 0.00721
O12 0.02085 0.00076 0.00286
O13 -0.00030 -0.00130 0.00439
O14 0.00508 0.00685 -0.00335
O15 -0.09116 0.00776 0.01638
O16 -0.02270 -0.00017 -0.00007
O17 -0.00119 -0.00579 0.00127
O18 -0.02606 -0.00748 -0.00335
O19 -0.00066 0.00066 -0.00022
O20 -0.00408 -0.00270 -0.00502
O21 -0.02495 -0.00503 -0.00474
O22 0.00784 0.00213 0.00140
O23 0.00524 -0.00097 -0.00021
O24 0.00004 -0.00026 0.00173
Al1 0.00527 -0.00084 -0.00420
Al2 -0.00448 -0.00110 0.00687
Al3 -0.08579 -0.01326 -0.01349
Al4 -0.00245 -0.00222 0.00103
Al5 0.00702 -0.00342 0.01128
Al6 -0.00884 -0.01613 -0.01019
Al7 -0.00086 0.00119 0.00164
Al8 -0.00830 -0.01152 -0.00450
Sc1 0.00130 0.00157 0.00518
Sc2 0.00622 0.03553 0.02546
Sc3 0.00567 0.00306 -0.01315
Sc4 0.24742 -0.02964 -0.00375
Sc5 0.00645 -0.00059 -0.01263
Ce1 -0.00262 0.00073 -0.00119
Ce2 -0.01857 0.01222 -0.01879
Ce3 -0.00008 0.04029 0.02142

Sc4 moved by -0.00055 0.01499 0.00000; energy -48499.678567
O1 -0.00274 0.00177 0.00256
O2 0.00291 -0.00223 0.00422
O3 0.00010 -0.00081 -0.00549
O4 -0.00058 -0.01064 -0.00136
O5 -0.00046 0.00508 0.00071
O6 0.00223 0.00173 -0.00682
O7 0.00058 0.02289 0.00186
O8 0.00503 0.04355 -0.01878
O9 0.00236 0.00425 -0.00539
O10 -0.00043 -0.00810 -0.00353
O11 0.00153 0.00665 0.00220
O12 -0.00764 -0.00315 0.00613
O13 0.00342 -0.01778 0.00322
O14 -0.00779 -0.01126 0.00604
O15 -0.00617 0.02560 0.00432
O16 0.00060 0.02387 0.00180
O17 0.00109 -0.02151 0.00542
O18 0.00319 0.03614 0.00780
O19 -0.00048 -0.00059 -0.00325
O20 -0.00001 -0.01044 -0.00258
O21 0.00713 0.04795 0.01638
O22 -0.00009 0.00811 -0.00018
O23 -0.00194 -0.00902 -0.00482
O24 0.00054 -0.00099 0.00028
Al1 -0.00407 0.02401 -0.01664
Al2 0.00030 -0.00557 -0.00027
Al3 -0.01116 -0.02024 -0.00630
Al4 0.00105 -0.00565 -0.00158
Al5 0.00959 0.01537 -0.01607
Al6 0.02079 0.03339 0.00107
Al7 0.00170 0.00461 0.00670
Al8 0.02372 0.03593 0.00069
Sc1 -0.00232 0.00568 0.00675
Sc2 -0.03045 0.03444 0.02080
Sc3 -0.00364 -0.03453 0.01017
Sc4 0.03832 -0.24017 -0.03906
Sc5 0.00094 -0.03062 0.01869
Ce1 0.00104 0.00700 -0.00366
Ce2 -0.01538 0.00709 -0.01136
Ce3 -0.03275 0.03819 0.01936

Sc4 moved by 0.00055 -0.01499 0.00000; energy -48499.678563
O1 0.00267 -0.00257 -0.00457
O2 -0.00367 0.00164 -0.00353
O3 -0.00022 0.00049 0.00477
O4 0.00098 0.01057 0.00251
O5 0.00055 -0.00349 -0.00226
O6 -0.00172 -0.00202 0.00509
O7 -0.00047 -0.02197 -0.00114
O8 -0.00508 -0.04245 0.01860
O9 -0.00164 -0.00461 0.00553
O10 -0.00068 0.00912 0.00456
O11 -0.00242 -0.00600 -0.00059
O12 0.00764 0.00250 -0.00418
O13 -0.00318 0.01788 -0.00160
O14 0.00856 0.01081 -0.00569
O15 0.00706 -0.02550 -0.00441
O16 -0.00131 -0.02424 -0.00211
O17 -0.00188 0.02028 -0.00587
O18 -0.00337 -0.03861 -0.00745
O19 -0.00016 0.00059 0.00189
O20 0.00036 0.01029 0.00068
O21 -0.00639 -0.04358 -0.01366
O22 -0.00045 -0.00739 -0.00047
O23 0.00276 0.00901 0.00328
O24 0.00018 0.00174 -0.00272
Al1 0.00374 -0.02506 0.01322
Al2 -0.00007 0.00497 0.00263
Al3 0.01099 0.01990 0.00358
Al4 -0.00022 0.00389 0.00213
Al5 -0.01081 -0.01473 0.01870
Al6 -0.02156 -0.03356 -0.00361
Al7 -0.00071 -0.00262 -0.00312
Al8 -0.02232 -0.03624 -0.00065
Sc1 0.00106 -0.00538 -0.00429
Sc2 0.03311 -0.03526 -0.02372
Sc3 0.00212 0.03513 -0.01244
Sc4 -0.03954 0.23939 0.03805
Sc5 -0.00092 0.03068 -0.01627
Ce1 0.00092 -0.00849 0.00143
Ce2 0.01527 -0.00738 0.01609
Ce3 0.03085 -0.03773 -0.01840

Sc4 moved by -0.00276 -0.00315 0.01440; energy -48499.678541
O1 0.00591 0.00235 -0.01644
O2 -0.00775 0.00592 -0.01548
O3 -0.00159 -0.00882 -0.01133
O4 0.00394 0.00784 -0.00533
O5 0.00161 0.00456 -0.02199
O6 0.00438 -0.00609 -0.01215
O7 0.00313 -0.00440 0.02594
O8 -0.00993 -0.02886 0.05387
O9 0.00774 -0.00804 -0.01086
O10 -0.00084 -0.00221 0.00212
O11 -0.00388 0.00129 0.00238
O12 0.00726 0.00115 0.01298
O13 -0.00715 0.00421 0.01051
O14 0.00478 0.00818 0.01121
O15 -0.02599 0.00026 0.02771
O16 -0.00831 -0.00475 0.01465
O17 -0.00160 -0.00377 0.01333
O18 -0.00134 0.00119 0.03055
O19 -0.00215 -0.00474 -0.01064
O20 0.00289 0.00746 -0.01081
O21 -0.00221 -0.00036 0.02668
O22 -0.00754 -0.00052 -0.00652
O23 -0.00047 -0.00150 -0.00374
O24 -0.00081 0.00198 -0.00961
Al1 0.01066 -0.03833 0.01221
Al2 -0.00244 0.00049 0.01866
Al3 -0.02280 -0.00210 -0.01998
Al4 -0.00529 -0.00356 0.01567
Al5 -0.02392 -0.02757 0.02011
Al6 0.00970 0.00354 -0.02313
Al7 0.00532 0.00170 0.01011
Al8 0.00980 0.00492 -0.01456
Sc1 -0.00494 0.00510 0.02175
Sc2 -0.01575 0.02207 -0.00921
Sc3 0.01674 0.02834 0.05906
Sc4 0.04051 0.00696 -0.24350
Sc5 0.01404 0.02302 0.05939
Ce1 0.00033 -0.00323 0.00544
Ce2 0.02069 -0.01318 -0.00192
Ce3 -0.01268 0.01952 -0.00713

Sc4 moved by 0.00276 0.00315 -0.01440; energy -48499.678543
O1 -0.00592 -0.00310 0.01443
O2 0.00704 -0.00662 0.01621
O3 0.00150 0.00860 0.01067
O4 -0.00355 -0.00806 0.00640
O5 -0.00159 -0.00304 0.02042
O6 -0.00387 0.00566 0.01045
O7 -0.00336 0.00541 -0.02526
O8 0.01017 0.03353 -0.05942
O9 -0.00703 0.00785 0.01098
O10 -0.00025 0.00315 -0.00120
O11 0.00306 -0.00061 -0.00081
O12 -0.00714 -0.00183 -0.01119
O13 0.00738 -0.00422 -0.00904
O14 -0.00412 -0.00861 -0.01061
O15 0.02621 0.00009 -0.02807
O16 0.00779 0.00274 -0.01190
O17 0.00095 0.00252 -0.01372
O18 0.00179 -0.00141 -0.02823
O19 0.00149 0.00468 0.00924
O20 -0.00253 -0.00753 0.00903
O21 0.00194 0.00117 -0.02680
O22 0.00697 0.00122 0.00591
O23 0.00129 0.00151 0.00233
O24 0.00153 -0.00121 0.00723
Al1 -0.01115 0.03790 -0.01558
Al2 0.00263 -0.00105 -0.01629
Al3 0.02251 0.00178 0.01737
Al4 0.00621 0.00172 -0.01518
Al5 0.02253 0.02772 -0.01750
Al6 -0.01002 -0.00325 0.02075
Al7 -0.00435 0.00029 -0.00663
Al8 -0.00883 -0.00558 0.01442
Sc1 0.00370 -0.00479 -0.01932
Sc2 0.01778 -0.02252 0.00717
Sc3 -0.01866 -0.02847 -0.06228
Sc4 -0.04072 -0.00852 0.24593
Sc5 -0.01364 -0.02231 -0.05614
Ce1 0.00167 0.00191 -0.00750
Ce2 -0.02077 0.01266 0.00627
Ce3 0.01142 -0.01940 0.00747

Sc5 moved by 0.01500 0.00001 0.00000; energy -48499.678728
O1 -0.01748 -0.00099 -0.00259
O2 -0.01272 -0.00297 -0.00564
O3 -0.00564 0.00216 0.00057
O4 0.00216 0.00111 0.00519
O5 0.02130 0.00660 -0.00700
O6 -0.00030 0.00410 -0.00217
O7 0.00357 0.00198 0.00637
O8 -0.00053 0.00101 -0.00062
O9 0.00186 0.00242 0.00284
O10 -0.00112 0.00070 -0.00001
O11 -0.00012 -0.00029 0.00141
O12 -0.00043 -0.00138 0.00287
O13 0.00010 0.00053 -0.00172
O14 -0.00453 0.00073 -0.00009
O15 -0.00746 -0.00189 -0.00165
O16 0.02422 0.00503 0.00323
O17 0.00385 0.00195 0.00384
O18 0.00055 -0.00043 0.00108
O19 0.02661 0.00658 0.00356
O20 0.00139 0.00497 -0.00222
O21 0.02081 0.00014 0.00176
O22 0.07378 -0.00480 -0.01123
O23 -0.00504 -0.00602 0.00189
O24 0.00173 0.00125 -0.00534
Al1 0.00278 0.00067 -0.00256
Al2 0.08092 0.01340 0.01300
Al3 0.00447 0.00045 -0.00690
Al4 -0.00505 0.00110 0.00220
Al5 0.00842 0.01172 0.00494
Al6 0.00111 -0.00002 -0.00112
Al7 0.00846 0.01379 0.00942
Al8 -0.00702 0.00498 -0.01113
Sc1 -0.00628 -0.03281 -0.02320
Sc2 -0.00106 -0.00190 -0.00505
Sc3 0.00166 -0.00085 -0.00132
Sc4 -0.00660 0.00105 0.01269
Sc5 -0.22044 0.02277 -0.00146
Ce1 -0.00501 -0.00272 0.01375
Ce2 -0.00144 -0.04155 -0.01875
Ce3 0.01856 -0.01259 0.02120

Sc5 moved by -0.01500 -0.00001 0.00000; energy -48499.678758
O1 0.01741 0.00043 0.00057
O2 0.01210 0.00228 0.00600
O3 0.00557 -0.00245 -0.00127
O4 -0.00179 -0.00122 -0.00418
O5 -0.02082 -0.00482 0.00510
O6 -0.00344 -0.00324 0.00085
O7 -0.00359 -0.00104 -0.00550
O8 0.00037 -0.00046 0.00226
O9 -0.00118 -0.00282 -0.00274
O10 -0.00003 0.00032 0.00103
O11 -0.00066 0.00087 0.00041
O12 0.00071 0.00058 -0.00094
O13 0.00012 -0.00045 0.00323
O14 0.00502 -0.00123 0.00058
O15 0.00816 0.00189 0.00167
O16 -0.02492 -0.00493 -0.00446
O17 -0.00447 -0.00326 -0.00428
O18 0.00007 0.00064 0.00174
O19 -0.02728 -0.00660 -0.00507
O20 -0.00115 -0.00527 0.00038
O21 -0.02108 0.00021 -0.00188
O22 -0.06469 0.00352 0.00871
O23 0.00590 0.00589 -0.00340
O24 -0.00086 -0.00048 0.00288
Al1 -0.00305 -0.00168 -0.00047
Al2 -0.08063 -0.01429 -0.01010
Al3 -0.00487 -0.00064 0.00394
Al4 0.00579 -0.00259 -0.00183
Al5 -0.00933 -0.01117 -0.00268
Al6 -0.00151 0.00006 -0.00132
Al7 -0.00770 -0.01173 -0.00578
Al8 0.00790 -0.00550 0.01096
Sc1 0.00532 0.03351 0.02597
Sc2 0.00315 0.00131 0.00263
Sc3 -0.00317 0.00117 -0.00099
Sc4 0.00646 -0.00029 -0.01392
Sc5 0.21444 -0.02206 0.00556
Ce1 0.00651 0.00130 -0.01592
Ce2 0.00114 0.04077 0.02316
Ce3 -0.01991 0.01344 -0.02088

Sc5 moved by -0.00055 0.01499 0.00000; energy -48499.678523
O1 -0.00701 -0.00442 0.00371
O2 0.00167 0.00625 0.00134
O3 -0.00048 -0.01029 -0.00514
O4 0.00211 0.00408 -0.00544
O5 0.00833 0.05323 -0.03246
O6 0.00605 0.02259 0.00039
O7 0.00213 0.00232 -0.00551
O8 -0.00122 0.00306 0.00231
O9 -0.00079 -0.01140 -0.00096
O10 -0.00068 0.00014 -0.00367
O11 0.00319 -0.00102 0.00589
O12 -0.00325 0.00196 0.00513
O13 0.00127 -0.00132 0.00275
O14 -0.00272 -0.00957 -0.00366
O15 0.00061 0.00783 -0.00022
O16 0.00474 0.03899 0.00846
O17 -0.00040 -0.01129 -0.00111
O18 0.00006 -0.00016 -0.00098
O19 0.00241 0.03643 0.00827
O20 0.00211 -0.02069 0.00443
O21 0.00213 0.02329 0.00448
O22 -0.00680 0.02727 0.00326
O23 -0.00789 -0.01179 0.00553
O24 0.00377 -0.01954 0.00139
Al1 0.00029 -0.00541 -0.00439
Al2 -0.00918 -0.02030 -0.00292
Al3 -0.00003 -0.00506 -0.00280
Al4 -0.00496 0.02705 -0.01516
Al5 0.02174 0.03710 0.00144
Al6 0.00089 0.00302 0.00358
Al7 0.02189 0.03499 0.00377
Al8 0.01261 0.01629 -0.01996
Sc1 -0.03395 0.03332 0.02364
Sc2 -0.00026 0.00549 0.00398
Sc3 0.00052 0.00889 -0.00225
Sc4 0.00084 -0.03019 0.01590
Sc5 0.03078 -0.24570 -0.01332
Ce1 -0.00152 -0.03232 0.00410
Ce2 -0.03179 0.03907 0.01995
Ce3 -0.01715 0.00782 -0.01374

Sc5 moved by 0.00055 -0.01499 0.00000; energy -48499.678510
O1 0.00713 0.00353 -0.00569
O2 -0.00237 -0.00695 -0.00056
O3 0.00036 0.01000 0.00441
O4 -0.00162 -0.00410 0.00649
O5 -0.00846 -0.05267 0.03392
O6 -0.00566 -0.02283 -0.00204
O7 -0.00226 -0.00143 0.00637
O8 0.00111 -0.00256 -0.00063
O9 0.00154 0.01107 0.00101
O10 -0.00043 0.00104 0.00478
O11 -0.00401 0.00167 -0.00410
O12 0.00343 -0.00279 -0.00317
O13 -0.00114 0.00152 -0.00121
O14 0.00314 0.00906 0.00421
O15 0.00020 -0.00786 0.00009
O16 -0.00675 -0.04267 -0.01244
O17 -0.00023 0.01005 0.00073
O18 0.00059 0.00037 0.00380
O19 -0.00220 -0.03320 -0.00710
O20 -0.00163 0.02044 -0.00626
O21 -0.00264 -0.02229 -0.00572
O22 0.00645 -0.02667 -0.00395
O23 0.00850 0.01172 -0.00682
O24 -0.00308 0.02026 -0.00374
Al1 -0.00072 0.00437 0.00123
Al2 0.00922 0.01990 0.00521
Al3 -0.00033 0.00487 0.00005
Al4 0.00579 -0.02882 0.01590
Al5 -0.02324 -0.03673 0.00077
Al6 -0.00131 -0.00299 -0.00607
Al7 -0.02060 -0.03275 -0.00013
Al8 -0.01144 -0.01683 0.01952
Sc1 0.03215 -0.03279 -0.02070
Sc2 0.00238 -0.00603 -0.00636
Sc3 -0.00204 -0.00845 -0.00008
Sc4 -0.00112 0.03110 -0.01723
Sc5 -0.03004 0.24749 0.01411
Ce1 0.00342 0.03019 -0.00666
Ce2 0.03230 -0.03972 -0.01616
Ce3 0.01566 -0.00751 0.01423

Sc5 moved by -0.00276 -0.00315 0.01440; energy -48499.678325
O1 0.00757 0.00114 0.01142
O2 -0.00355 0.00051 0.00288
O3 -0.00092 -0.00276 0.00011
O4 0.00521 -0.00734 -0.00916
O5 -0.01501 -0.04881 0.07613
O6 0.00295 -0.00571 0.02553
O7 0.00432 -0.00529 -0.01059
O8 0.00180 0.00306 -0.01843
O9 0.00524 0.00865 -0.00625
O10 -0.00027 -0.00604 -0.00800
O11 -0.00760 0.00667 -0.01514
O12 0.00754 0.00262 -0.01496
O13 -0.00309 0.00061 -0.00868
O14 -0.00091 -0.00209 -0.00253
O15 -0.00737 -0.00113 -0.00636
O16 -0.00328 -0.00326 0.02743
O17 0.00228 0.00724 -0.00967
O18 -0.00135 -0.00359 -0.00863
O19 -0.00231 0.00114 0.02744
O20 -0.00061 -0.00230 0.01265
O21 -0.00863 -0.00278 0.01117
O22 -0.01602 -0.00229 0.02716
O23 0.00391 0.00786 0.01049
O24 -0.00822 0.00650 0.00991
Al1 -0.00483 -0.00199 0.01319
Al2 -0.02288 -0.00119 -0.01757
Al3 -0.00290 0.00042 0.01614
Al4 0.01217 -0.04165 0.01755
Al5 0.00731 0.00411 -0.01616
Al6 0.00309 0.00169 0.00657
Al7 0.01044 0.00377 -0.01657
Al8 -0.02375 -0.02990 0.01803
Sc1 -0.01623 0.02062 -0.00625
Sc2 -0.00185 0.00421 0.01797
Sc3 -0.00281 -0.00183 0.00599
Sc4 0.01395 0.02372 0.05693
Sc5 0.03221 0.03631 -0.27255
Ce1 0.02519 0.02240 0.06399
Ce2 -0.01132 0.02006 -0.00700
Ce3 0.02054 -0.01336 -0.00417

Sc5 moved by 0.00276 0.00315 -0.01440; energy -48499.678318
O1 -0.00753 -0.00198 -0.01328
O2 0.00277 -0.00127 -0.00205
O3 0.00079 0.00256 -0.00072
O4 -0.00467 0.00717 0.01026
O5 0.01441 0.04491 -0.06942
O6 -0.00240 0.00534 -0.02719
O7 -0.00444 0.00635 0.01144
O8 -0.00184 -0.00251 0.02014
O9 -0.00448 -0.00883 0.00639
O10 -0.00084 0.00724 0.00915
O11 0.00675 -0.00591 0.01694
O12 -0.00751 -0.00349 0.01692
O13 0.00315 -0.00046 0.01021
O14 0.00140 0.00159 0.00302
O15 0.00823 0.00121 0.00626
O16 0.00226 0.00308 -0.02875
O17 -0.00292 -0.00858 0.00917
O18 0.00202 0.00387 0.01151
O19 0.00186 -0.00047 -0.02837
O20 0.00096 0.00221 -0.01451
O21 0.00789 0.00530 -0.01545
O22 0.01580 0.00270 -0.02766
O23 -0.00322 -0.00794 -0.01206
O24 0.00889 -0.00560 -0.01215
Al1 0.00430 0.00102 -0.01629
Al2 0.02297 0.00075 0.01974
Al3 0.00261 -0.00063 -0.01892
Al4 -0.01117 0.03920 -0.01682
Al5 -0.00843 -0.00344 0.01852
Al6 -0.00352 -0.00167 -0.00896
Al7 -0.00964 -0.00200 0.02008
Al8 0.02508 0.02992 -0.01838
Sc1 0.01512 -0.02041 0.00836
Sc2 0.00396 -0.00477 -0.02034
Sc3 0.00126 0.00209 -0.00851
Sc4 -0.01463 -0.02342 -0.05916
Sc5 -0.03160 -0.03225 0.27016
Ce1 -0.02281 -0.02418 -0.06562
Ce2 0.01123 -0.02034 0.01156
Ce3 -0.02204 0.01361 0.00481

Ce1 moved by 0.01500 0.00001 0.00000; energy -48499.678946
O1 -0.00448 0.00381 0.00406
O2 0.02019 -0.00482 -0.00296
O3 -0.00713 -0.00551 0.00204
O4 0.01170 -0.00401 0.00195
O5 0.02071 0.01112 0.01212
O6 -0.00924 -0.00239 -0.00121
O7 0.00199 0.00309 0.00163
O8 -0.01827 -0.00254 -0.00178
O9 -0.00162 0.00199 0.00048
O10 0.02425 -0.00381 0.00453
O11 0.01298 0.00267 0.00264
O12 0.01332 -0.00020 -0.00589
O13 0.00205 -0.00282 -0.00673
O14 0.00170 -0.00287 -0.00333
O15 0.00028 0.00094 -0.00137
O16 -0.00179 -0.00104 -0.00341
O17 -0.00258 0.00131 0.00625
O18 -0.00319 -0.00256 0.00168
O19 0.01538 0.00023 0.00238
O20 -0.00182 0.00160 -0.00537
O21 -0.00217 0.00081 -0.00247
O22 0.00705 0.00147 0.00561
O23 0.00324 0.00030 -0.00094
O24 0.00458 -0.00038 -0.00036
Al1 0.09948 0.00639 0.00619
Al2 0.01259 -0.00327 -0.02632
Al3 -0.01090 -0.00034 0.00385
Al4 -0.01413 0.01276 -0.00437
Al5 0.00417 0.00022 0.00259
Al6 -0.00073 0.02782 0.01226
Al7 -0.00743 0.00443 -0.00422
Al8 0.00139 0.00164 -0.00776
Sc1 0.01588 -0.01475 0.02285
Sc2 0.00257 -0.03156 -0.02000
Sc3 0.00919 -0.00780 0.00239
Sc4 0.00341 0.00050 -0.00061
Sc5 -0.00551 -0.00249 0.02474
Ce1 -0.19174 0.01510 -0.03472
Ce2 -0.00419 -0.00241 0.00053
Ce3 -0.00115 -0.00264 0.01304

Ce1 moved by -0.01500 -0.00001 0.00000; energy -48499.678927
O1 0.00438 -0.00456 -0.00595
O2 -0.01798 0.00339 0.00257
O3 0.00707 0.00512 -0.00265
O4 -0.01438 0.00501 -0.00107
O5 -0.02076 -0.00991 -0.01450
O6 0.00961 0.00192 -0.00036
O7 -0.00222 -0.00225 -0.00075
O8 0.01822 0.00346 0.00327
O9 0.00225 -0.00233 -0.00037
O10 -0.02534 0.00507 -0.00335
O11 -0.01363 -0.00207 -0.00090
O12 -0.01309 -0.00081 0.00815
O13 -0.00069 0.00317 0.00876
O14 -0.00117 0.00237 0.00381
O15 0.00061 -0.00103 0.00125
O16 0.00075 0.00106 0.00218
O17 0.00183 -0.00264 -0.00683
O18 0.00391 0.00281 0.00114
O19 -0.01601 -0.00002 -0.00385
O20 0.00210 -0.00187 0.00355
O21 0.00169 -0.00038 0.00203
O22 -0.00748 -0.00083 -0.00626
O23 -0.00241 -0.00022 -0.00052
O24 -0.00378 0.00116 -0.00196
Al1 -0.09924 -0.00765 -0.00877
Al2 -0.01221 0.00259 0.02826
Al3 0.01050 0.00049 -0.00684
Al4 0.01518 -0.01436 0.00496
Al5 -0.00533 0.00034 -0.00024
Al6 -0.00011 -0.02749 -0.01470
Al7 0.00813 -0.00247 0.00769
Al8 -0.00004 -0.00221 0.00758
Sc1 -0.01699 0.01536 -0.02080
Sc2 -0.00005 0.03144 0.01793
Sc3 -0.01081 0.00789 -0.00482
Sc4 -0.00374 0.00016 -0.00067
Sc5 0.00571 0.00285 -0.02189
Ce1 0.19161 -0.01791 0.03341
Ce2 0.00429 0.00204 0.00380
Ce3 -0.00035 0.00330 -0.01232

Ce1 moved by -0.00055 0.01499 0.00000; energy -48499.678774
O1 -0.00109 -0.00540 -0.00571
O2 0.00211 0.01475 0.00365
O3 -0.00627 -0.01033 0.00299
O4 -0.00099 0.02178 0.00397
O5 0.00412 0.02942 -0.00389
O6 0.00213 0.00828 -0.00134
O7 -0.00142 -0.01319 -0.00056
O8 -0.00307 -0.00217 0.00612
O9 -0.00038 -0.01770 0.00284
O10 0.00331 0.03098 0.00674
O11 0.00625 -0.01451 0.00216
O12 -0.00228 0.01941 0.00334
O13 -0.00311 0.01875 -0.00253
O14 -0.00276 -0.00237 -0.01032
O15 0.00428 -0.00216 0.00555
O16 -0.00058 -0.00245 -0.00485
O17 0.00152 0.00289 -0.01073
O18 -0.00107 -0.01168 0.00076
O19 -0.00023 0.02523 -0.00525
O20 0.00044 -0.00319 0.00175
O21 -0.00210 0.00398 -0.00073
O22 0.00113 0.00188 -0.00501
O23 -0.00168 0.00061 0.00417
O24 0.00341 -0.01405 -0.00664
Al1 -0.01091 -0.03034 -0.01260
Al2 -0.00308 -0.00359 0.01225
Al3 0.00204 0.03083 -0.03998
Al4 0.01231 0.05959 0.02098
Al5 0.00132 0.00766 0.00784
Al6 0.03184 0.01576 0.02793
Al7 0.00861 0.02089 -0.01730
Al8 0.00623 -0.01308 -0.00378
Sc1 -0.01585 0.00864 -0.01364
Sc2 -0.04032 0.03629 0.01869
Sc3 -0.00944 0.02512 0.00221
Sc4 -0.00185 0.00816 -0.00199
Sc5 -0.00223 -0.03138 0.01769
Ce1 0.02554 -0.21185 -0.01750
Ce2 -0.00190 0.00855 0.01301
Ce3 -0.00396 -0.01004 -0.00029

Ce1 moved by 0.00055 -0.01499 0.00000; energy -48499.678807
O1 0.00106 0.00445 0.00370
O2 -0.00234 -0.01559 -0.00326
O3 0.00598 0.01007 -0.00354
O4 0.00096 -0.02153 -0.00303
O5 -0.00485 -0.02895 0.00098
O6 -0.00162 -0.00871 -0.00038
O7 0.00132 0.01396 0.00134
O8 0.00306 0.00249 -0.00441
O9 0.00124 0.01740 -0.00264
O10 -0.00454 -0.02644 -0.00446
O11 -0.00694 0.01379 -0.00036
O12 0.00238 -0.02051 -0.00096
O13 0.00331 -0.01864 0.00407
O14 0.00310 0.00198 0.01058
O15 -0.00352 0.00191 -0.00580
O16 -0.00049 0.00241 0.00366
O17 -0.00213 -0.00410 0.01008
O18 0.00169 0.01185 0.00205
O19 -0.00065 -0.02436 0.00263
O20 -0.00013 0.00295 -0.00366
O21 0.00165 -0.00358 0.00030
O22 -0.00172 -0.00135 0.00412
O23 0.00249 -0.00049 -0.00563
O24 -0.00266 0.01484 0.00456
Al1 0.01000 0.02938 0.00938
Al2 0.00329 0.00312 -0.00947
Al3 -0.00225 -0.03095 0.03797
Al4 -0.01178 -0.06218 -0.02120
Al5 -0.00252 -0.00707 -0.00538
Al6 -0.03156 -0.01591 -0.02990
Al7 -0.00764 -0.01886 0.02035
Al8 -0.00502 0.01244 0.00356
Sc1 0.01452 -0.00858 0.01597
Sc2 0.04141 -0.03660 -0.02064
Sc3 0.00803 -0.02456 -0.00469
Sc4 0.00146 -0.00727 0.00056
Sc5 0.00229 0.03178 -0.01483
Ce1 -0.02155 0.20927 0.01600
Ce2 0.00217 -0.00871 -0.00858
Ce3 0.00255 0.01084 0.00095

Ce1 moved by -0.00276 -0.00315 0.01440; energy -48499.678874
O1 0.00053 -0.00476 -0.00624
O2 -0.01476 0.00181 0.02648
O3 0.00637 0.01082 0.00356
O4 0.00244 -0.00269 0.02293
O5 0.01054 0.00345 0.02688
O6 -0.00358 0.00321 -0.01031
O7 0.00302 0.00720 -0.00382
O8 0.00726 0.00534 0.01273
O9 0.00009 -0.00137 0.00918
O10 0.00213 -0.00430 0.01299
O11 -0.00361 0.00154 0.02369
O12 -0.00272 -0.00779 0.01491
O13 -0.00668 -0.00187 0.01071
O14 -0.00053 -0.00330 -0.00845
O15 -0.00745 0.00581 -0.00630
O16 -0.00226 -0.00446 -0.01154
O17 0.00316 -0.01041 -0.00974
O18 -0.00077 -0.00334 0.00539
O19 -0.00193 -0.00821 0.02173
O20 -0.00329 -0.00003 -0.01046
O21 0.00348 0.00455 -0.01482
O22 0.00482 -0.00619 -0.01596
O23 0.00440 -0.00060 -0.01959
O24 0.00361 0.00339 -0.00207
Al1 -0.01083 -0.00449 -0.03407
Al2 -0.01081 0.00516 0.01599
Al3 0.00852 -0.04597 0.01261
Al4 -0.00473 0.01345 -0.02230
Al5 0.00125 0.00289 0.01061
Al6 0.01049 0.01762 0.00305
Al7 -0.01642 -0.02625 0.02230
Al8 -0.01784 0.00681 0.03486
Sc1 0.01963 -0.01194 -0.00356
Sc2 -0.01139 0.01436 -0.01046
Sc3 0.00088 -0.00158 -0.01880
Sc4 -0.00047 -0.00376 0.00539
Sc5 0.01519 0.01259 0.06192
Ce1 0.00030 0.02307 -0.20191
Ce2 -0.00021 0.00819 0.02119
Ce3 0.01222 0.00204 0.03133

Ce1 moved by 0.00276 0.00315 -0.01440; energy -48499.678897
O1 -0.00061 0.00391 0.00415
O2 0.01544 -0.00297 -0.02626
O3 -0.00660 -0.01120 -0.00434
O4 -0.00199 0.00266 -0.02205
O5 -0.01106 -0.00250 -0.02921
O6 0.00408 -0.00364 0.00850
O7 -0.00313 -0.00612 0.00482
O8 -0.00726 -0.00485 -0.01088
O9 0.00061 0.00104 -0.00911
O10 -0.00342 0.00527 -0.01194
O11 0.00275 -0.00111 -0.02195
O12 0.00247 0.00593 -0.01028
O13 0.00694 0.00181 -0.00891
O14 0.00099 0.00282 0.00896
O15 0.00809 -0.00579 0.00617
O16 0.00127 0.00455 0.01039
O17 -0.00372 0.00886 0.00933
O18 0.00144 0.00364 -0.00246
O19 0.00068 0.01020 -0.02599
O20 0.00360 -0.00026 0.00847
O21 -0.00379 -0.00407 0.01439
O22 -0.00545 0.00697 0.01530
O23 -0.00361 0.00056 0.01801
O24 -0.00283 -0.00272 -0.00030
Al1 0.01016 0.00367 0.03068
Al2 0.01131 -0.00585 -0.01328
Al3 -0.00861 0.04482 -0.01541
Al4 0.00558 -0.01498 0.02298
Al5 -0.00248 -0.00233 -0.00815
Al6 -0.01102 -0.01767 -0.00587
Al7 0.01752 0.02878 -0.01898
Al8 0.01858 -0.00709 -0.03450
Sc1 -0.02103 0.01220 0.00633
Sc2 0.01369 -0.01516 0.00765
Sc3 -0.00245 0.00203 0.01644
Sc4 0.00011 0.00440 -0.00704
Sc5 -0.01567 -0.01268 -0.06002
Ce1 0.00240 -0.02344 0.20155
Ce2 0.00037 -0.00854 -0.01681
Ce3 -0.01333 -0.00119 -0.03042

Ce2 moved by 0.01500 0.00001 0.00000; energy -48499.679123
O1 -0.00445 -0.00500 -0.01237
O2 0.00124 -0.00315 -0.00309
O3 0.00033 0.00070 -0.00181
O4 -0.00092 -0.00112 -0.00192
O5 -0.00164 0.00323 0.00605
O6 -0.00378 -0.00258 -0.00112
O7 0.01503 -0.00072 0.00481
O8 -0.00182 0.00134 -0.00313
O9 -0.00202 0.00092 -0.00180
O10 0.00659 0.00167 0.00609
O11 0.00171 0.00091 0.00172
O12 0.00430 -0.00126 0.00210
O13 -0.00330 0.00353 0.00468
O14 0.00605 -0.00097 0.00265
O15 -0.00951 -0.00625 0.00439
O16 0.01409 -0.00451 0.00009
O17 0.01771 0.00588 0.00880
O18 -0.00629 -0.00120 0.00102
O19 0.00203 0.00210 0.00037
O20 -0.01752 -0.00561 -0.00080
O21 -0.00146 0.00311 -0.00002
O22 0.02263 -0.00646 0.00138
O23 0.01332 0.00151 0.00069
O24 0.01419 0.00245 -0.01200
Al1 0.00406 -0.00023 -0.00009
Al2 0.00272 0.02627 0.01563
Al3 -0.00819 0.00341 -0.00826
Al4 0.00180 0.00070 -0.00768
Al5 0.09351 0.00752 0.00676
Al6 0.00959 -0.00195 -0.02522
Al7 -0.01062 0.00134 0.00697
Al8 -0.01291 0.01189 -0.00457
Sc1 0.00261 0.00112 0.00009
Sc2 -0.00406 -0.00244 0.02027
Sc3 -0.00138 -0.00319 0.00906
Sc4 0.01834 -0.01403 0.02107
Sc5 -0.00133 -0.03166 -0.01749
Ce1 -0.00336 -0.00326 -0.00268
Ce2 -0.16736 0.02574 -0.02347
Ce3 0.01011 -0.00977 0.00284

Ce2 moved by -0.01500 -0.00001 0.00000; energy -48499.679121
O1 0.00535 0.00414 0.01082
O2 -0.00185 0.00237 0.00378
O3 -0.00033 -0.00100 0.00115
O4 0.00144 0.00101 0.00287
O5 0.00171 -0.00136 -0.00768
O6 0.00431 0.00208 -0.00059
O7 -0.01526 0.00158 -0.00398
O8 0.00173 -0.00084 0.00487
O9 0.00270 -0.00121 0.00186
O10 -0.00762 -0.00046 -0.00485
O11 -0.00253 -0.00013 0.00017
O12 -0.00404 0.00033 -0.00020
O13 0.00339 -0.00328 -0.00315
O14 -0.00351 0.00006 -0.00290
O15 0.01037 0.00599 -0.00448
O16 -0.01830 0.00579 -0.00125
O17 -0.01873 -0.00778 -0.00998
O18 0.00687 0.00143 0.00193
O19 -0.00269 -0.00200 -0.00184
O20 0.01790 0.00565 -0.00135
O21 0.00092 -0.00277 -0.00037
O22 -0.02300 0.00704 -0.00225
O23 -0.01222 -0.00155 -0.00231
O24 -0.01335 -0.00169 0.01012
Al1 -0.00451 -0.00073 -0.00303
Al2 -0.00284 -0.02651 -0.01303
Al3 0.00767 -0.00368 0.00560
Al4 -0.00068 -0.00268 0.00812
Al5 -0.09427 -0.00726 -0.00383
Al6 -0.00994 0.00187 0.02222
Al7 0.01148 0.00108 -0.00382
Al8 0.01427 -0.01217 0.00450
Sc1 -0.00385 -0.00096 0.00260
Sc2 0.00635 0.00188 -0.02246
Sc3 -0.00026 0.00350 -0.01144
Sc4 -0.01861 0.01509 -0.02302
Sc5 0.00172 0.03247 0.02038
Ce1 0.00516 0.00111 0.00050
Ce2 0.16668 -0.02686 0.02839
Ce3 -0.01159 0.01043 -0.00205

Ce2 moved by -0.00055 0.01499 0.00000; energy -48499.678708
O1 -0.00485 0.01848 -0.00558
O2 -0.00292 -0.00291 -0.01069
O3 0.00487 -0.00089 0.00610
O4 0.00014 -0.00241 -0.00350
O5 0.00170 0.00473 -0.01196
O6 -0.00184 -0.01232 -0.00324
O7 -0.00068 0.02481 -0.00179
O8 0.00026 -0.00142 0.00380
O9 -0.00172 0.00388 0.00063
O10 0.00058 0.00256 -0.00388
O11 -0.00240 0.00202 0.00673
O12 0.00321 -0.01504 -0.00367
O13 -0.00140 -0.00421 -0.00469
O14 0.00543 0.01353 0.00009
O15 -0.00766 -0.01010 0.00567
O16 -0.00213 0.02291 0.00270
O17 -0.00050 0.02429 -0.00859
O18 0.00203 0.00758 0.00153
O19 -0.00246 -0.01398 -0.00115
O20 -0.00434 -0.00167 0.00497
O21 0.00018 -0.01873 0.00266
O22 0.00305 0.03775 0.00743
O23 0.00772 -0.00931 0.00022
O24 -0.00363 0.02018 0.00172
Al1 0.00169 0.00646 0.00504
Al2 0.03280 0.01175 0.03289
Al3 0.00737 0.01793 -0.02192
Al4 0.00684 -0.01455 -0.00476
Al5 -0.01125 -0.03006 -0.00693
Al6 -0.00246 -0.00431 0.00868
Al7 0.00225 0.03202 -0.03949
Al8 0.01223 0.05758 0.02029
Sc1 -0.00166 0.00955 -0.00061
Sc2 -0.00070 -0.03042 0.01346
Sc3 -0.00437 -0.00981 -0.00305
Sc4 -0.01353 0.00766 -0.01589
Sc5 -0.04176 0.03928 0.02363
Ce1 -0.00118 0.00764 0.00915
Ce2 0.03310 -0.22140 -0.01015
Ce3 -0.01197 0.03095 0.00418

Ce2 moved by 0.00055 -0.01499 0.00000; energy -48499.678720
O1 0.00482 -0.01886 0.00403
O2 0.00219 0.00220 0.01128
O3 -0.00494 0.00050 -0.00687
O4 0.00039 0.00229 0.00451
O5 -0.00149 -0.00276 0.01033
O6 0.00231 0.01182 0.00148
O7 0.00016 -0.02330 0.00197
O8 -0.00033 0.00199 -0.00207
O9 0.00240 -0.00419 -0.00050
O10 -0.00173 -0.00143 0.00496
O11 0.00153 -0.00122 -0.00481
O12 -0.00305 0.01417 0.00578
O13 0.00154 0.00437 0.00616
O14 -0.00518 -0.01423 0.00024
O15 0.00829 0.01003 -0.00574
O16 0.00051 -0.02254 -0.00358
O17 -0.00066 -0.02647 0.00747
O18 -0.00136 -0.00732 0.00134
O19 0.00191 0.01405 -0.00042
O20 0.00466 0.00121 -0.00693
O21 -0.00047 0.01923 -0.00300
O22 -0.00325 -0.03262 -0.00629
O23 -0.00654 0.00744 -0.00115
O24 0.00432 -0.02002 -0.00313
Al1 -0.00215 -0.00744 -0.00817
Al2 -0.03199 -0.01241 -0.02990
Al3 -0.00758 -0.01820 0.01887
Al4 -0.00577 0.01247 0.00506
Al5 0.00978 0.03078 0.00934
Al6 0.00192 0.00439 -0.01114
Al7 -0.00144 -0.03001 0.04389
Al8 -0.01143 -0.05890 -0.02106
Sc1 0.00042 -0.00918 0.00314
Sc2 0.00298 0.02998 -0.01570
Sc3 0.00276 0.01017 0.00048
Sc4 0.01310 -0.00713 0.01425
Sc5 0.04097 -0.03858 -0.02061
Ce1 0.00300 -0.00967 -0.01133
Ce2 -0.03141 0.21941 0.01125
Ce3 0.01085 -0.03007 -0.00343

Ce2 moved by -0.00276 -0.00315 0.01440; energy -48499.679032
O1 -0.00936 -0.00421 0.00640
O2 -0.00092 -0.00342 -0.00769
O3 -0.00986 0.00565 -0.00840
O4 -0.00145 -0.00444 -0.01066
O5 0.00367 -0.01022 -0.01031
O6 -0.00031 -0.00309 0.00248
O7 -0.00226 -0.00585 0.01533
O8 -0.00270 0.00073 -0.00846
O9 0.00487 0.00331 -0.01455
O10 0.00487 -0.00654 -0.01531
O11 0.00319 -0.00076 -0.01898
O12 0.00339 0.00353 0.00105
O13 0.00006 -0.00430 -0.00380
O14 -0.00345 -0.00069 0.02027
O15 0.00906 0.01136 0.00111
O16 -0.00174 -0.00170 0.02203
O17 0.00513 -0.00500 0.01999
O18 -0.00325 0.00302 -0.00910
O19 0.00226 0.00857 -0.00494
O20 0.00926 0.00664 0.00873
O21 -0.00001 -0.00015 0.00982
O22 0.00119 -0.00179 0.01328
O23 -0.00329 0.00076 0.02285
O24 -0.00412 -0.00872 0.02293
Al1 0.00180 0.00157 0.00738
Al2 0.01048 0.01807 0.00522
Al3 -0.01742 -0.02784 0.02197
Al4 -0.01955 0.00762 0.03807
Al5 -0.01146 -0.00162 -0.02964
Al6 -0.01119 0.00505 0.01221
Al7 0.01129 -0.04856 0.01770
Al8 -0.00497 0.01223 -0.02226
Sc1 -0.00163 -0.00565 0.00880
Sc2 0.01657 0.01382 0.05586
Sc3 0.01012 0.00214 0.02577
Sc4 0.01932 -0.01073 -0.00438
Sc5 -0.01130 0.01430 -0.00955
Ce1 0.00061 0.00786 0.01805
Ce2 0.00140 0.02973 -0.18185
Ce3 0.00176 -0.00069 -0.01742

Ce2 moved by 0.00276 0.00315 -0.01440; energy -48499.678973
O1 0.00926 0.00344 -0.00783
O2 0.00024 0.00270 0.00849
O3 0.00959 -0.00581 0.00774
O4 0.00199 0.00438 0.01172
O5 -0.00337 0.01180 0.00880
O6 0.00084 0.00272 -0.00409
O7 0.00132 0.00845 -0.01694
O8 0.00264 -0.00020 0.01009
O9 -0.00402 -0.00357 0.01464
O10 -0.00609 0.00785 0.01657
O11 -0.00407 0.00143 0.02070
O12 -0.00319 -0.00454 0.00082
O13 0.00003 0.00449 0.00517
O14 0.00446 0.00001 -0.02027
O15 -0.00845 -0.01157 -0.00139
O16 0.00046 0.00188 -0.02325
O17 -0.00628 0.00355 -0.02087
O18 0.00393 -0.00276 0.01187
O19 -0.00286 -0.00821 0.00362
O20 -0.00882 -0.00692 -0.01050
O21 -0.00043 0.00059 -0.01029
O22 -0.00172 0.00271 -0.01393
O23 0.00420 -0.00073 -0.02411
O24 0.00407 0.00814 -0.02151
Al1 -0.00230 -0.00256 -0.01048
Al2 -0.01040 -0.01863 -0.00309
Al3 0.01729 0.02815 -0.02488
Al4 0.02005 -0.00931 -0.03702
Al5 0.00999 0.00239 0.03179
Al6 0.01101 -0.00516 -0.01461
Al7 -0.01005 0.04967 -0.01430
Al8 0.00619 -0.01244 0.02237
Sc1 0.00037 0.00578 -0.00647
Sc2 -0.01484 -0.01475 -0.05895
Sc3 -0.01151 -0.00170 -0.02812
Sc4 -0.01982 0.01146 0.00317
Sc5 0.01160 -0.01417 0.01164
Ce1 0.00129 -0.00993 -0.02023
Ce2 0.00062 -0.03017 0.18564
Ce3 -0.00320 0.00154 0.01828

Ce3 moved by 0.01500 0.00001 0.00000; energy -48499.678993
O1 0.00430 -0.00145 -0.00032
O2 0.00282 -0.00018 0.00023
O3 0.00599 0.00149 0.00441
O4 -0.00139 0.00103 -0.00171
O5 -0.00208 0.00249 -0.00513
O6 0.01588 -0.00012 0.00283
O7 -0.00445 -0.00247 0.00022
O8 -0.00099 0.00221 0.00660
O9 -0.00054 -0.00123 -0.00230
O10 -0.00143 0.00166 -0.00061
O11 0.00106 -0.00208 -0.00242
O12 -0.00077 -0.00389 -0.00757
O13 0.01328 0.00073 -0.00748
O14 0.01351 0.00172 0.00263
O15 0.02472 -0.00539 0.00261
O16 -0.00165 0.00316 -0.00038
O17 -0.01908 -0.00641 0.00020
O18 0.00251 0.00242 0.00271
O19 -0.00909 -0.00139 -0.00128
O20 0.02021 0.00894 0.01037
O21 0.02068 -0.00676 0.00140
O22 -0.00923 -0.00557 0.00410
O23 0.00718 -0.00035 0.00164
O24 -0.00380 0.00362 0.00286
Al1 -0.00001 0.00103 -0.00873
Al2 -0.00814 0.00212 -0.00460
Al3 -0.00017 0.02604 0.01135
Al4 0.00495 -0.00079 0.00175
Al5 -0.01398 0.01276 -0.00336
Al6 -0.00982 -0.00053 0.00396
Al7 0.01040 -0.00145 -0.02305
Al8 0.09796 0.00714 0.00557
Sc1 -0.00543 -0.00255 0.02370
Sc2 0.00443 0.00115 -0.00226
Sc3 -0.00452 -0.00204 -0.00280
Sc4 -0.00086 -0.03153 -0.02057
Sc5 0.01920 -0.01573 0.02392
Ce1 0.00061 -0.00425 0.01141
Ce2 0.01106 -0.01099 0.00445
Ce3 -0.18329 0.02746 -0.03437

Ce3 moved by -0.01500 -0.00001 0.00000; energy -48499.679009
O1 -0.00440 0.00061 -0.00163
O2 -0.00353 -0.00057 0.00040
O3 -0.00622 -0.00177 -0.00515
O4 0.00196 -0.00114 0.00279
O5 0.00228 -0.00067 0.00348
O6 -0.01536 -0.00042 -0.00449
O7 0.00426 0.00337 0.00069
O8 0.00099 -0.00166 -0.00486
O9 0.00130 0.00097 0.00246
O10 0.00013 -0.00051 0.00172
O11 -0.00200 0.00285 0.00419
O12 -0.00020 0.00277 0.00897
O13 -0.01321 -0.00042 0.00860
O14 -0.01323 -0.00208 -0.00215
O15 -0.02407 0.00518 -0.00286
O16 0.00075 -0.00303 -0.00078
O17 0.01838 0.00469 -0.00047
O18 -0.00176 -0.00211 0.00013
O19 0.00860 0.00157 -0.00027
O20 -0.01959 -0.00863 -0.01148
O21 -0.01764 0.00591 -0.00178
O22 0.00859 0.00634 -0.00493
O23 -0.00860 0.00093 -0.00246
O24 0.00459 -0.00291 -0.00520
Al1 -0.00067 -0.00191 0.00565
Al2 0.00863 -0.00258 0.00706
Al3 0.00024 -0.02653 -0.01416
Al4 -0.00411 -0.00106 -0.00123
Al5 0.01260 -0.01242 0.00563
Al6 0.00947 0.00024 -0.00623
Al7 -0.00955 0.00358 0.02696
Al8 -0.09744 -0.00736 -0.00619
Sc1 0.00400 0.00277 -0.02150
Sc2 -0.00232 -0.00164 -0.00035
Sc3 0.00299 0.00239 0.00041
Sc4 0.00009 0.03181 0.01877
Sc5 -0.01929 0.01571 -0.02092
Ce1 0.00141 0.00233 -0.01359
Ce2 -0.01081 0.01092 -0.00009
Ce3 0.18280 -0.02555 0.03488

Ce3 moved by -0.00055 0.01499 0.00000; energy -48499.678895
O1 0.00307 -0.01416 -0.00576
O2 -0.00231 0.00048 0.00603
O3 0.00099 0.00023 -0.00542
O4 -0.00133 0.00373 0.00067
O5 0.00020 -0.00229 0.00249
O6 0.00035 0.02394 -0.00279
O7 -0.00177 -0.01107 -0.00157
O8 0.00115 0.00182 -0.00886
O9 0.00062 -0.00272 -0.00396
O10 0.00375 -0.00143 0.00677
O11 -0.00313 -0.00168 -0.00950
O12 -0.00296 0.01762 -0.00281
O13 -0.00224 0.02052 0.00382
O14 0.00622 -0.01078 0.00009
O15 0.00294 0.02102 0.00219
O16 -0.00079 -0.01945 0.00270
O17 -0.00535 -0.00125 0.00609
O18 -0.00076 -0.01228 0.00056
O19 0.00121 0.00851 -0.00135
O20 0.00266 0.02565 -0.00698
O21 -0.00364 0.02245 0.00328
O22 -0.00830 -0.01036 0.00451
O23 0.00592 0.01418 0.00064
O24 -0.00071 -0.00389 -0.00650
Al1 0.00461 -0.01243 -0.00587
Al2 0.00698 0.01892 -0.01737
Al3 0.02930 0.01368 0.02779
Al4 0.00213 0.00625 0.00670
Al5 0.01083 0.05675 0.02191
Al6 0.00109 0.02898 -0.04072
Al7 -0.00200 -0.00292 0.01251
Al8 -0.00871 -0.03158 -0.01035
Sc1 -0.00298 -0.03153 0.01821
Sc2 -0.00011 0.00880 -0.00277
Sc3 -0.00195 0.00879 0.00778
Sc4 -0.03982 0.03726 0.01999
Sc5 -0.01386 0.00804 -0.01402
Ce1 -0.00190 -0.01144 -0.00238
Ce2 -0.01044 0.03036 0.00552
Ce3 0.03109 -0.19675 -0.01127

Ce3 moved by 0.00055 -0.01499 0.00000; energy -48499.678874
O1 -0.00308 0.01329 0.00368
O2 0.00164 -0.00131 -0.00545
O3 -0.00109 -0.00044 0.00482
O4 0.00190 -0.00380 0.00034
O5 -0.00003 0.00410 -0.00407
O6 0.00045 -0.02506 0.00226
O7 0.00160 0.01198 0.00257
O8 -0.00127 -0.00142 0.01065
O9 0.00010 0.00249 0.00410
O10 -0.00492 0.00277 -0.00555
O11 0.00236 0.00238 0.01148
O12 0.00317 -0.01855 0.00463
O13 0.00255 -0.02012 -0.00288
O14 -0.00598 0.01197 0.00026
O15 -0.00213 -0.02452 -0.00331
O16 -0.00044 0.01946 -0.00393
O17 0.00454 0.00009 -0.00665
O18 0.00138 0.01263 0.00243
O19 -0.00181 -0.00837 -0.00009
O20 -0.00150 -0.02470 0.00615
O21 0.00393 -0.02244 -0.00359
O22 0.00792 0.01093 -0.00546
O23 -0.00555 -0.01389 -0.00183
O24 0.00148 0.00477 0.00435
Al1 -0.00517 0.01166 0.00288
Al2 -0.00675 -0.01942 0.02025
Al3 -0.03025 -0.01361 -0.03103
Al4 -0.00125 -0.00815 -0.00627
Al5 -0.01174 -0.05561 -0.01887
Al6 -0.00168 -0.02920 0.03751
Al7 0.00297 0.00491 -0.00937
Al8 0.01044 0.03114 0.01028
Sc1 0.00166 0.03166 -0.01595
Sc2 0.00227 -0.00958 0.00033
Sc3 0.00041 -0.00852 -0.01025
Sc4 0.04048 -0.03683 -0.02200
Sc5 0.01393 -0.00748 0.01673
Ce1 0.00379 0.00937 0.00044
Ce2 0.01058 -0.03081 -0.00116
Ce3 -0.03486 0.19821 0.01158

Ce3 moved by -0.00276 -0.00315 0.01440; energy -48499.678998
O1 0.00277 0.00231 -0.00135
O2 0.00450 -0.00095 -0.01909
O3 0.00401 -0.00804 -0.01525
O4 0.00384 0.00413 -0.01469
O5 -0.00338 0.00105 -0.01087
O6 -0.00031 -0.00984 0.02173
O7 -0.00110 -0.00289 0.00363
O8 0.00253 -0.00896 -0.00933
O9 -0.00050 -0.00460 -0.01020
O10 -0.00863 0.00609 -0.00568
O11 -0.00168 -0.00234 -0.00712
O12 -0.00636 -0.00337 0.00969
O13 -0.00176 -0.00471 0.00953
O14 -0.00337 0.00055 0.02394
O15 0.00195 -0.00568 0.01271
O16 -0.00014 -0.00042 0.00923
O17 0.00839 0.00589 0.00899
O18 0.00255 0.00688 -0.00417
O19 -0.00473 0.00266 -0.01026
O20 0.00822 -0.00166 0.02307
O21 -0.00075 -0.00201 0.02227
O22 0.00866 0.01180 0.00143
O23 -0.00701 0.00082 0.02226
O24 0.00070 -0.00353 -0.00499
Al1 -0.01815 0.00729 0.03239
Al2 -0.01642 -0.02724 0.02311
Al3 0.00943 0.01716 0.00337
Al4 0.00248 0.00083 0.00951
Al5 -0.00626 0.01308 -0.02004
Al6 0.00729 -0.04427 0.01244
Al7 -0.00973 0.00681 0.01560
Al8 -0.00920 -0.00383 -0.03080
Sc1 0.01432 0.01468 0.06124
Sc2 0.00134 -0.00508 0.00582
Sc3 -0.00041 0.00911 0.01727
Sc4 -0.01211 0.01561 -0.00862
Sc5 0.01939 -0.01115 -0.00310
Ce1 0.01372 0.00159 0.03006
Ce2 0.00260 -0.00076 -0.01564
Ce3 -0.00662 0.02297 -0.18806

Ce3 moved by 0.00276 0.00315 -0.01440; energy -48499.678996
O1 -0.00285 -0.00303 -0.00048
O2 -0.00517 0.00030 0.01984
O3 -0.00410 0.00759 0.01450
O4 -0.00341 -0.00429 0.01576
O5 0.00354 0.00085 0.00946
O6 0.00140 0.00792 -0.02057
O7 0.00094 0.00372 -0.00280
O8 -0.00269 0.00966 0.01093
O9 0.00121 0.00428 0.01033
O10 0.00765 -0.00499 0.00682
O11 0.00086 0.00309 0.00894
O12 0.00626 0.00282 -0.00807
O13 0.00225 0.00553 -0.01038
O14 0.00390 -0.00057 -0.02312
O15 -0.00097 0.00605 -0.01244
O16 -0.00087 0.00052 -0.01032
O17 -0.00916 -0.00720 -0.00975
O18 -0.00193 -0.00680 0.00692
O19 0.00414 -0.00255 0.00894
O20 -0.00714 0.00254 -0.02407
O21 0.00052 0.00234 -0.02235
O22 -0.00912 -0.01110 -0.00211
O23 0.00660 -0.00047 -0.02335
O24 0.00011 0.00434 0.00291
Al1 0.01812 -0.00850 -0.03602
Al2 0.01651 0.02615 -0.02049
Al3 -0.00966 -0.01726 -0.00586
Al4 -0.00158 -0.00273 -0.00913
Al5 0.00508 -0.01291 0.02229
Al6 -0.00798 0.04523 -0.01482
Al7 0.01038 -0.00459 -0.01244
Al8 0.01050 0.00324 0.03100
Sc1 -0.01503 -0.01385 -0.05820
Sc2 0.00079 0.00457 -0.00806
Sc3 -0.00112 -0.00875 -0.01973
Sc4 0.01164 -0.01459 0.00759
Sc5 -0.01921 0.01149 0.00529
Ce1 -0.01219 -0.00384 -0.03250
Ce2 -0.00225 0.00038 0.01996
Ce3 0.00406 -0.02464 0.18560
```

The force constants are Φ(iα, jβ) = −ΔF(jβ)/Δu(iα), with the forces at rest taken off. In the first cell the force on O1 changes by -0.20491 eV/Å along its shift, so its spring that way is 0.20491/0.015 = 13.660 eV/Å² from this one sense. The two senses are averaged, and symmetry supplies the other atoms.

An exact Φ is symmetric, and each row sums to zero over the atoms, since moving the whole crystal costs nothing. The raw one is asymmetric by 0.0054 eV/Å² in root mean square and 0.064 at most, and its sums miss zero by up to 0.00044. Both faults were taken out. That repair, weighted by the masses and applied to a mode's eigenvector, measures the mode's noise, which is taken as no less than the root-mean-square asymmetry divided by the mode's mean mass, weighted by the squared displacements. For the lowest mode its size is 0.000563 eV/Å²/amu, which is worth 521.47 × √0.000563 = 12.4 cm⁻¹. A mode whose frequency is under its own noise can't be told from zero.

Each site's own block of Φ gives the springs that hold it when all other atoms stand still, and the frequencies at which it would rattle alone:

| Site | Atoms | Principal springs (eV/Å²) | Lone frequencies (cm⁻¹) |
| --- | --- | --- | --- |
| O1 | 1 | 5.81 10.49 29.56 | 314 422 709 |
| O2 | 1 | 4.38 13.38 35.84 | 273 477 780 |
| O3 | 1 | 5.80 10.04 26.61 | 314 413 672 |
| O4 | 1 | 8.61 10.73 25.01 | 383 427 652 |
| O5 | 1 | 5.94 9.85 28.40 | 318 409 695 |
| O6 | 1 | 8.53 10.07 24.46 | 381 414 645 |
| O7 | 1 | 8.65 11.00 25.19 | 383 432 654 |
| O8 | 1 | 5.61 9.60 27.01 | 309 404 678 |
| O9 | 1 | 8.65 10.69 24.10 | 383 426 640 |
| O10 | 1 | 5.64 9.14 29.29 | 310 394 706 |
| O11 | 1 | 5.80 10.01 31.19 | 314 412 728 |
| O12 | 1 | 6.52 11.22 30.68 | 333 437 722 |
| O13 | 1 | 6.97 11.09 30.17 | 344 434 716 |
| O14 | 1 | 6.75 10.28 30.55 | 339 418 721 |
| O15 | 1 | 5.70 9.23 28.63 | 311 396 698 |
| O16 | 1 | 8.74 10.13 25.44 | 385 415 658 |
| O17 | 1 | 5.71 8.91 28.46 | 311 389 696 |
| O18 | 1 | 8.56 11.09 25.86 | 381 434 663 |
| O19 | 1 | 8.73 9.82 25.15 | 385 409 654 |
| O20 | 1 | 5.82 9.81 28.93 | 314 408 701 |
| O21 | 1 | 8.79 10.23 26.45 | 386 417 671 |
| O22 | 1 | 5.93 9.34 26.48 | 318 399 671 |
| O23 | 1 | 6.88 11.01 30.13 | 342 433 716 |
| O24 | 1 | 4.69 12.70 35.73 | 282 465 779 |
| Al1 | 1 | 24.73 27.40 31.30 | 499 526 562 |
| Al2 | 1 | 24.50 28.46 31.37 | 497 536 562 |
| Al3 | 1 | 22.63 28.53 32.06 | 478 536 568 |
| Al4 | 1 | 24.77 27.80 31.27 | 500 529 561 |
| Al5 | 1 | 22.52 27.26 32.34 | 476 524 571 |
| Al6 | 1 | 22.57 27.71 31.87 | 477 529 567 |
| Al7 | 1 | 24.50 27.00 31.32 | 497 522 562 |
| Al8 | 1 | 23.20 27.95 32.64 | 484 531 574 |
| Sc1 | 1 | 12.50 16.65 20.10 | 275 317 349 |
| Sc2 | 1 | 14.47 17.51 20.36 | 296 325 351 |
| Sc3 | 1 | 6.35 8.70 12.89 | 196 229 279 |
| Sc4 | 1 | 13.20 16.61 19.92 | 283 317 347 |
| Sc5 | 1 | 13.59 17.01 19.38 | 287 321 342 |
| Ce1 | 1 | 10.53 14.66 16.31 | 143 169 178 |
| Ce2 | 1 | 9.47 14.21 15.37 | 136 166 173 |
| Ce3 | 1 | 9.46 14.06 15.41 | 135 165 173 |

### The modes

Dividing Φ by the square roots of the two masses gives the dynamical matrix, whose eigenvalues are the squared frequencies. Three are the crystal's rigid translations, which leaves 117 optical modes. The matrix was first split by the point group's representations, so that each mode has a label however close two frequencies lie. By symmetry the optical modes are 117A, allowed in both Raman and infrared spectra.

For the highest mode the eigenvalue is 2.8715 eV/Å²/amu, and 521.47 × √2.8715 = 883.7 cm⁻¹. These are transverse frequencies, without the field of a long polar wave. The number of atoms that take part is the inverse of the sum of the squares of their shares of the kinetic energy.

| Mode | cm⁻¹ | THz | Symmetry | Allowed in | Atoms taking part | Kinetic energy and motion |
| --- | --- | --- | --- | --- | --- | --- |
| 1 | 77.6 | 2.33 | A | Raman and infrared | 4.8 | Ce 71% |
| 2 | 91.1 | 2.73 | A | Raman and infrared | 7.6 | Ce 45%, Sc 26%, O 22% |
| 3 | 96.4 | 2.89 | A | Raman and infrared | 5.4 | Ce 72% |
| 4 | 105.1 | 3.15 | A | Raman and infrared | 7.9 | Ce 52%, O 27% |
| 5 | 111.1 | 3.33 | A | Raman and infrared | 6.1 | Sc 42%, O 35% |
| 6 | 117.5 | 3.52 | A | Raman and infrared | 8.1 | Sc 41%, O 33%, Ce 20% |
| 7 | 119.9 | 3.59 | A | Raman and infrared | 10.2 | Ce 38%, O 27%, Sc 27% |
| 8 | 125.4 | 3.76 | A | Raman and infrared | 5.8 | Ce 68%, O 16% |
| 9 | 136.1 | 4.08 | A | Raman and infrared | 4.0 | Ce 77% |
| 10 | 140.5 | 4.21 | A | Raman and infrared | 6.9 | Ce 56%, Sc 20%, O 17% |
| 11 | 145.1 | 4.35 | A | Raman and infrared | 15.9 | O 35%, Sc 30%, Al 19% |
| 12 | 154.7 | 4.64 | A | Raman and infrared | 11.9 | Sc 35%, Ce 28%, O 22% |
| 13 | 159.2 | 4.77 | A | Raman and infrared | 11.6 | Sc 40%, O 31%, Ce 18% |
| 14 | 164.8 | 4.94 | A | Raman and infrared | 13.3 | Ce 34%, O 25%, Sc 25% |
| 15 | 166.2 | 4.98 | A | Raman and infrared | 16.8 | O 39%, Ce 24%, Sc 21% |
| 16 | 170.3 | 5.11 | A | Raman and infrared | 11.4 | Sc 42%, O 35% |
| 17 | 178.9 | 5.36 | A | Raman and infrared | 16.8 | O 53%, Sc 24%, Al 16% |
| 18 | 182.0 | 5.46 | A | Raman and infrared | 18.9 | O 43%, Al 23%, Sc 19% |
| 19 | 194.7 | 5.84 | A | Raman and infrared | 24.6 | O 42%, Al 24%, Sc 23% |
| 20 | 203.5 | 6.10 | A | Raman and infrared | 20.4 | O 50%, Al 31% |
| 21 | 204.6 | 6.13 | A | Raman and infrared | 21.6 | O 52%, Al 26% |
| 22 | 220.4 | 6.61 | A | Raman and infrared | 19.9 | O 52%, Sc 30%, Al 15% |
| 23 | 223.9 | 6.71 | A | Raman and infrared | 21.1 | O 64%, Sc 19% |
| 24 | 226.8 | 6.80 | A | Raman and infrared | 18.2 | Sc 37%, O 35%, Al 27% |
| 25 | 235.2 | 7.05 | A | Raman and infrared | 21.0 | O 54%, Sc 21%, Al 20% |
| 26 | 239.6 | 7.18 | A | Raman and infrared | 21.6 | O 57%, Sc 25% |
| 27 | 243.2 | 7.29 | A | Raman and infrared | 19.9 | O 54%, Sc 28% |
| 28 | 248.8 | 7.46 | A | Raman and infrared | 22.0 | O 62%, Al 18%, Sc 16% |
| 29 | 254.0 | 7.62 | A | Raman and infrared | 23.2 | O 55%, Al 22%, Sc 21% |
| 30 | 256.5 | 7.69 | A | Raman and infrared | 22.0 | O 55%, Al 26% |
| 31 | 268.3 | 8.04 | A | Raman and infrared | 18.2 | O 48%, Sc 32% |
| 32 | 272.0 | 8.15 | A | Raman and infrared | 14.4 | O 59%, Sc 23%, Al 16% |
| 33 | 273.6 | 8.20 | A | Raman and infrared | 16.2 | O 68% |
| 34 | 277.2 | 8.31 | A | Raman and infrared | 14.7 | O 69%, Al 20% |
| 35 | 285.1 | 8.55 | A | Raman and infrared | 26.4 | O 62%, Al 19%, Sc 16% |
| 36 | 289.1 | 8.67 | A | Raman and infrared | 21.4 | O 65%, Sc 17% |
| 37 | 290.0 | 8.69 | A | Raman and infrared | 23.6 | O 60%, Sc 19%, Al 16% |
| 38 | 294.0 | 8.82 | A | Raman and infrared | 16.8 | O 65%, Sc 21% |
| 39 | 294.3 | 8.82 | A | Raman and infrared | 21.1 | O 63%, Sc 17%, Al 15% |
| 40 | 298.1 | 8.94 | A | Raman and infrared | 17.3 | O 73% |
| 41 | 300.6 | 9.01 | A | Raman and infrared | 15.8 | O 75% |
| 42 | 306.1 | 9.18 | A | Raman and infrared | 22.1 | O 71%, Sc 16% |
| 43 | 309.3 | 9.27 | A | Raman and infrared | 18.1 | O 68% |
| 44 | 313.8 | 9.41 | A | Raman and infrared | 24.1 | O 43%, Sc 33%, Al 22% |
| 45 | 318.2 | 9.54 | A | Raman and infrared | 26.7 | O 52%, Al 28%, Sc 19% |
| 46 | 321.8 | 9.65 | A | Raman and infrared | 17.6 | O 56%, Sc 23%, Al 19% |
| 47 | 326.4 | 9.79 | A | Raman and infrared | 21.6 | O 79% |
| 48 | 329.1 | 9.87 | A | Raman and infrared | 21.1 | O 73% |
| 49 | 333.7 | 10.00 | A | Raman and infrared | 19.6 | O 81% |
| 50 | 337.6 | 10.12 | A | Raman and infrared | 18.7 | O 83% |
| 51 | 342.5 | 10.27 | A | Raman and infrared | 22.2 | O 52%, Al 25%, Sc 22% |
| 52 | 344.9 | 10.34 | A | Raman and infrared | 18.7 | O 77% |
| 53 | 349.0 | 10.46 | A | Raman and infrared | 15.1 | O 75%, Sc 17% |
| 54 | 351.9 | 10.55 | A | Raman and infrared | 16.7 | O 84% |
| 55 | 357.5 | 10.72 | A | Raman and infrared | 16.4 | O 72% |
| 56 | 361.0 | 10.82 | A | Raman and infrared | 16.4 | O 69%, Sc 21% |
| 57 | 366.0 | 10.97 | A | Raman and infrared | 19.2 | O 71%, Sc 18% |
| 58 | 368.2 | 11.04 | A | Raman and infrared | 25.9 | O 74%, Al 16% |
| 59 | 370.7 | 11.11 | A | Raman and infrared | 17.2 | O 82% |
| 60 | 377.3 | 11.31 | A | Raman and infrared | 20.4 | O 74%, Al 17% |
| 61 | 382.7 | 11.47 | A | Raman and infrared | 11.4 | O 86% |
| 62 | 397.6 | 11.92 | A | Raman and infrared | 19.8 | O 60%, Al 33% |
| 63 | 400.3 | 12.00 | A | Raman and infrared | 21.8 | O 55%, Al 36% |
| 64 | 404.4 | 12.12 | A | Raman and infrared | 10.6 | O 83% |
| 65 | 410.0 | 12.29 | A | Raman and infrared | 16.3 | O 84% |
| 66 | 415.6 | 12.46 | A | Raman and infrared | 12.4 | O 82% |
| 67 | 418.8 | 12.55 | A | Raman and infrared | 22.5 | O 70%, Al 17% |
| 68 | 426.0 | 12.77 | A | Raman and infrared | 22.0 | O 72%, Al 21% |
| 69 | 426.4 | 12.78 | A | Raman and infrared | 14.9 | O 84% |
| 70 | 431.5 | 12.94 | A | Raman and infrared | 23.8 | O 55%, Al 23%, Sc 21% |
| 71 | 436.6 | 13.09 | A | Raman and infrared | 25.5 | O 65%, Al 22% |
| 72 | 439.2 | 13.17 | A | Raman and infrared | 23.2 | O 47%, Sc 30%, Al 22% |
| 73 | 452.3 | 13.56 | A | Raman and infrared | 22.0 | O 72%, Al 23% |
| 74 | 456.5 | 13.69 | A | Raman and infrared | 23.3 | O 89% |
| 75 | 472.1 | 14.15 | A | Raman and infrared | 22.3 | O 68%, Al 16%, Sc 15% |
| 76 | 474.0 | 14.21 | A | Raman and infrared | 26.3 | O 55%, Al 27%, Sc 18% |
| 77 | 485.5 | 14.56 | A | Raman and infrared | 27.1 | O 51%, Al 31%, Sc 18% |
| 78 | 493.7 | 14.80 | A | Raman and infrared | 28.7 | O 74%, Al 20% |
| 79 | 497.5 | 14.91 | A | Raman and infrared | 24.5 | O 70%, Al 20% |
| 80 | 501.1 | 15.02 | A | Raman and infrared | 26.5 | O 77%, Al 17% |
| 81 | 509.7 | 15.28 | A | Raman and infrared | 24.8 | O 73%, Al 16% |
| 82 | 521.2 | 15.62 | A | Raman and infrared | 22.5 | O 72%, Al 20% |
| 83 | 524.0 | 15.71 | A | Raman and infrared | 22.8 | O 75%, Al 17% |
| 84 | 529.8 | 15.88 | A | Raman and infrared | 15.5 | O 76%, Al 18% |
| 85 | 535.2 | 16.04 | A | Raman and infrared | 23.4 | O 64%, Al 22% |
| 86 | 550.1 | 16.49 | A | Raman and infrared | 23.4 | O 57%, Al 37% |
| 87 | 563.9 | 16.90 | A | Raman and infrared | 15.9 | Al 51%, O 44% |
| 88 | 579.1 | 17.36 | A | Raman and infrared | 13.4 | O 55%, Al 41% |
| 89 | 584.1 | 17.51 | A | Raman and infrared | 13.3 | O 54%, Al 42% |
| 90 | 594.3 | 17.82 | A | Raman and infrared | 11.6 | Al 53%, O 45% |
| 91 | 608.6 | 18.24 | A | Raman and infrared | 16.1 | O 62%, Al 34% |
| 92 | 615.5 | 18.45 | A | Raman and infrared | 10.0 | O 52%, Al 45% |
| 93 | 634.6 | 19.02 | A | Raman and infrared | 12.6 | O 54%, Al 44% |
| 94 | 695.8 | 20.86 | A | Raman and infrared | 4.4 | O 75%, Al 24%; stretches Al–O |
| 95 | 709.5 | 21.27 | A | Raman and infrared | 9.4 | O 81%, Al 18%; stretches Al–O |
| 96 | 718.2 | 21.53 | A | Raman and infrared | 11.2 | O 68%, Al 32%; stretches Al–O |
| 97 | 723.1 | 21.68 | A | Raman and infrared | 13.0 | O 69%, Al 30%; stretches Al–O |
| 98 | 730.2 | 21.89 | A | Raman and infrared | 12.2 | O 69%, Al 30%; stretches Al–O |
| 99 | 742.1 | 22.25 | A | Raman and infrared | 16.3 | O 65%, Al 35%; stretches Al–O |
| 100 | 744.3 | 22.31 | A | Raman and infrared | 16.5 | O 67%, Al 33%; stretches Al–O |
| 101 | 752.5 | 22.56 | A | Raman and infrared | 10.1 | O 67%, Al 33%; stretches Al–O |
| 102 | 755.2 | 22.64 | A | Raman and infrared | 14.1 | O 73%, Al 27%; stretches Al–O |
| 103 | 762.6 | 22.86 | A | Raman and infrared | 17.8 | O 76%, Al 24%; stretches Al–O |
| 104 | 765.9 | 22.96 | A | Raman and infrared | 12.0 | O 68%, Al 32%; stretches Al–O |
| 105 | 773.8 | 23.20 | A | Raman and infrared | 18.6 | O 72%, Al 28%; stretches Al–O |
| 106 | 784.1 | 23.51 | A | Raman and infrared | 12.2 | O 66%, Al 34%; stretches Al–O |
| 107 | 791.6 | 23.73 | A | Raman and infrared | 17.3 | O 71%, Al 28%; stretches Al–O |
| 108 | 797.6 | 23.91 | A | Raman and infrared | 10.9 | O 76%, Al 23%; stretches Al–O |
| 109 | 798.8 | 23.95 | A | Raman and infrared | 15.8 | O 75%, Al 25%; stretches Al–O |
| 110 | 811.1 | 24.31 | A | Raman and infrared | 18.0 | O 70%, Al 29%; stretches Al–O |
| 111 | 816.0 | 24.46 | A | Raman and infrared | 10.0 | O 74%, Al 25%; stretches Al–O |
| 112 | 819.5 | 24.57 | A | Raman and infrared | 12.3 | O 81%, Al 19%; stretches Al–O |
| 113 | 822.3 | 24.65 | A | Raman and infrared | 11.3 | O 80%, Al 19%; stretches Al–O |
| 114 | 827.8 | 24.82 | A | Raman and infrared | 9.2 | O 79%, Al 20%; stretches Al–O |
| 115 | 845.2 | 25.34 | A | Raman and infrared | 17.1 | O 71%, Al 27%; stretches Al–O |
| 116 | 873.9 | 26.20 | A | Raman and infrared | 3.2 | O 80%, Al 20%; stretches Al–O |
| 117 | 883.7 | 26.49 | A | Raman and infrared | 3.9 | O 77%, Al 22%; stretches Al–O |

The eigenvectors of the lowest and highest modes follow, weighted by mass and of unit length, with one partner of any degenerate set:

| Atom | 78 cm⁻¹ (A) | 91 cm⁻¹ (A) | 96 cm⁻¹ (A) | 874 cm⁻¹ (A) | 884 cm⁻¹ (A) |
| --- | --- | --- | --- | --- | --- |
| O1 | -0.032 0.035 0.026 | -0.096 -0.015 -0.046 | -0.018 0.034 -0.127 | -0.019 0.046 0.034 | 0.019 -0.011 0.011 |
| O2 | -0.066 0.101 -0.051 | 0.082 -0.069 0.025 | -0.074 -0.104 -0.009 | -0.055 -0.089 -0.453 | 0.067 0.098 0.664 |
| O3 | 0.082 -0.022 0.003 | -0.132 0.016 0.071 | -0.069 0.015 0.048 | 0.089 0.004 0.051 | 0.090 -0.004 0.068 |
| O4 | -0.002 0.011 -0.030 | 0.039 -0.002 -0.005 | -0.088 -0.020 0.000 | -0.007 -0.006 0.000 | 0.006 -0.002 0.008 |
| O5 | 0.037 -0.055 -0.035 | -0.048 0.011 0.098 | -0.072 -0.039 0.027 | 0.012 -0.066 0.005 | 0.019 -0.069 0.076 |
| O6 | 0.003 0.032 -0.030 | -0.062 0.005 -0.009 | -0.026 0.021 0.008 | -0.018 -0.041 0.010 | 0.021 0.036 0.015 |
| O7 | 0.030 -0.024 0.023 | 0.028 -0.007 -0.006 | 0.017 -0.014 -0.015 | 0.003 0.015 -0.012 | 0.009 -0.001 -0.042 |
| O8 | -0.004 0.050 -0.066 | -0.020 -0.021 0.086 | -0.045 -0.003 0.038 | 0.031 -0.093 0.027 | -0.028 0.105 -0.065 |
| O9 | 0.014 -0.003 0.013 | -0.070 -0.006 0.050 | -0.053 -0.009 0.024 | 0.013 0.031 -0.004 | -0.001 -0.006 0.017 |
| O10 | -0.018 0.012 -0.070 | 0.004 -0.004 0.010 | -0.075 -0.032 -0.001 | -0.019 0.012 -0.007 | -0.046 -0.002 -0.027 |
| O11 | -0.001 0.022 0.045 | 0.120 -0.141 -0.055 | 0.013 -0.076 -0.009 | -0.021 -0.023 -0.128 | 0.002 0.006 -0.060 |
| O12 | 0.061 -0.015 0.033 | 0.042 -0.014 -0.094 | 0.023 -0.030 0.004 | 0.029 -0.049 -0.030 | 0.037 -0.041 -0.066 |
| O13 | -0.008 0.058 -0.030 | 0.045 0.025 -0.036 | -0.066 -0.008 -0.047 | -0.013 0.024 0.025 | 0.054 -0.081 -0.094 |
| O14 | -0.070 0.043 -0.024 | -0.024 -0.028 -0.004 | 0.079 -0.020 -0.036 | 0.012 0.018 0.050 | -0.007 -0.015 -0.118 |
| O15 | 0.083 0.060 0.003 | 0.015 -0.004 0.004 | 0.014 -0.029 0.037 | -0.010 -0.008 -0.006 | -0.060 0.010 -0.058 |
| O16 | -0.044 0.018 -0.031 | -0.047 -0.029 0.035 | 0.073 -0.010 -0.008 | 0.001 0.011 0.008 | -0.003 -0.010 -0.003 |
| O17 | 0.029 -0.053 -0.002 | -0.009 -0.054 0.002 | 0.016 -0.027 0.034 | -0.003 0.032 -0.014 | -0.021 0.045 -0.070 |
| O18 | -0.001 0.026 -0.005 | -0.006 -0.002 0.055 | -0.045 0.004 0.006 | 0.028 0.045 -0.016 | -0.002 -0.024 -0.018 |
| O19 | 0.025 -0.035 -0.008 | -0.062 0.008 -0.025 | -0.043 -0.002 0.011 | -0.003 -0.016 0.000 | -0.019 -0.003 0.040 |
| O20 | 0.045 0.094 -0.018 | -0.091 -0.016 0.030 | -0.013 0.003 0.027 | -0.014 0.062 -0.014 | 0.019 -0.071 0.053 |
| O21 | 0.052 0.008 0.000 | 0.052 -0.024 0.022 | 0.041 -0.009 0.023 | -0.027 -0.045 0.009 | 0.009 0.018 -0.025 |
| O22 | -0.029 -0.028 -0.055 | -0.099 -0.030 0.078 | -0.036 0.020 0.011 | 0.013 -0.007 0.023 | 0.007 -0.009 0.006 |
| O23 | 0.061 -0.013 0.034 | 0.047 -0.037 -0.019 | 0.075 -0.003 0.014 | 0.003 -0.027 -0.063 | -0.003 -0.020 -0.046 |
| O24 | 0.077 -0.071 0.111 | -0.174 -0.030 -0.091 | -0.027 0.013 -0.036 | -0.372 0.505 0.334 | -0.239 0.294 0.231 |
| Al1 | -0.057 0.063 -0.077 | 0.107 -0.027 0.025 | -0.112 -0.044 -0.033 | 0.077 0.090 0.115 | -0.130 -0.073 -0.129 |
| Al2 | -0.045 0.067 -0.057 | -0.053 -0.024 -0.021 | -0.031 0.025 -0.019 | -0.029 0.043 0.170 | 0.033 -0.045 -0.301 |
| Al3 | 0.062 -0.028 0.082 | 0.060 -0.033 -0.062 | 0.045 -0.029 0.008 | -0.013 0.023 0.073 | 0.020 0.003 0.095 |
| Al4 | 0.042 -0.040 0.057 | -0.086 -0.037 0.014 | -0.050 -0.061 -0.007 | 0.171 -0.119 -0.163 | 0.107 -0.047 -0.155 |
| Al5 | -0.102 0.081 -0.031 | -0.092 -0.024 0.018 | 0.088 0.011 -0.031 | 0.009 -0.067 -0.033 | -0.012 0.059 0.013 |
| Al6 | -0.057 0.069 -0.043 | -0.007 -0.002 0.023 | -0.063 -0.019 -0.071 | -0.002 -0.049 -0.008 | 0.007 0.051 0.087 |
| Al7 | 0.094 -0.093 0.056 | -0.085 0.007 -0.057 | -0.051 -0.001 -0.008 | 0.044 -0.221 -0.048 | 0.016 -0.120 -0.063 |
| Al8 | 0.109 -0.035 0.041 | 0.093 -0.063 -0.040 | 0.083 -0.019 0.049 | 0.024 0.029 0.035 | -0.003 -0.019 0.082 |
| Sc1 | 0.114 0.037 -0.055 | -0.216 0.037 0.061 | -0.123 0.033 0.037 | -0.008 -0.010 0.003 | -0.007 -0.002 -0.049 |
| Sc2 | -0.007 -0.015 0.016 | 0.000 -0.041 0.015 | -0.114 -0.047 0.043 | 0.001 -0.026 0.010 | 0.004 0.006 0.033 |
| Sc3 | 0.042 -0.019 -0.092 | -0.271 0.043 0.285 | -0.205 0.025 0.111 | -0.005 -0.017 0.003 | -0.007 -0.012 -0.028 |
| Sc4 | 0.082 0.073 -0.089 | 0.049 -0.054 0.117 | 0.036 -0.034 0.065 | 0.001 0.010 -0.005 | 0.000 -0.008 0.045 |
| Sc5 | -0.020 -0.017 -0.017 | -0.147 -0.032 0.096 | -0.047 -0.037 0.045 | 0.002 0.033 -0.012 | 0.010 0.009 -0.032 |
| Ce1 | -0.202 -0.181 0.097 | 0.409 0.251 -0.239 | -0.453 -0.146 0.072 | 0.002 0.019 0.011 | 0.003 0.004 -0.013 |
| Ce2 | -0.447 -0.248 0.294 | -0.186 -0.047 0.069 | 0.523 0.174 -0.086 | 0.002 -0.017 -0.011 | 0.008 0.005 0.009 |
| Ce3 | 0.398 0.273 -0.214 | 0.293 0.071 -0.171 | 0.363 0.176 -0.114 | -0.004 0.008 -0.004 | -0.004 -0.003 0.017 |

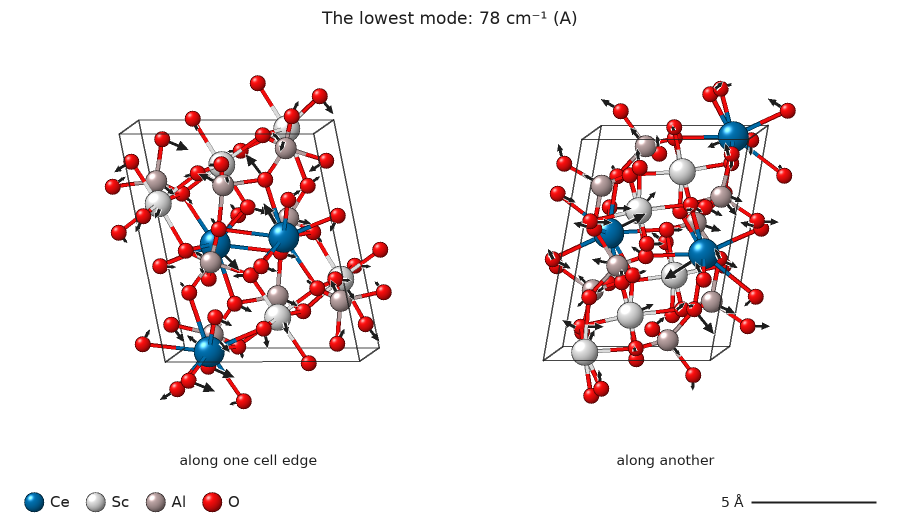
The lowest mode of polymorph F1 of Ce3Sc5Al8O24, at 78 cm⁻¹ (A). Its kinetic energy and motion: Ce 71%. The arrows give the atoms' displacements, much enlarged and seen along two edges of the cell. Those under 15% of the largest are left out.

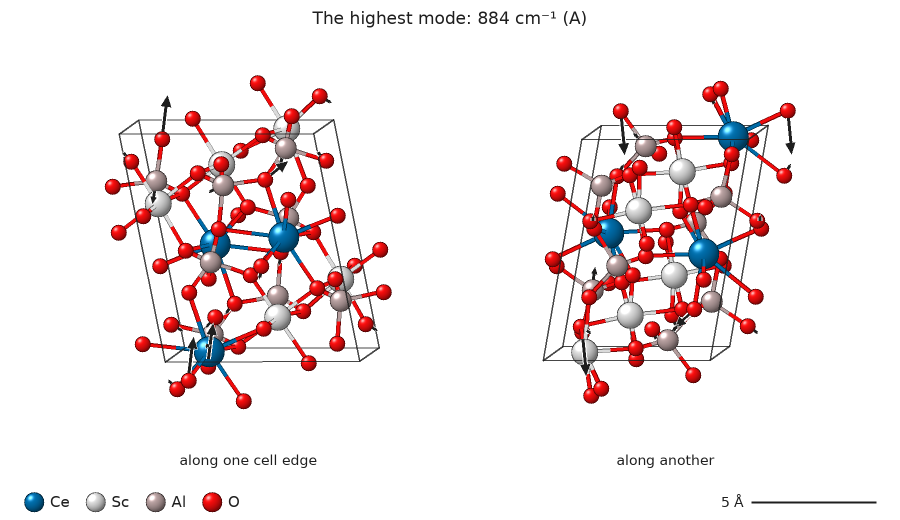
The highest mode of polymorph F1 of Ce3Sc5Al8O24, at 884 cm⁻¹ (A). Its kinetic energy and motion: O 77%, Al 22%; stretches Al–O. The arrows give the atoms' displacements, much enlarged and seen along two edges of the cell. Those under 15% of the largest are left out.

### Convergence and error bars

To test the settings, a mode was frozen in, by 0.03 Å for the atom that moves most, in both senses. The table has its normal coordinate Q in Å √amu, and the returned forces projected on it, in eV/(Å √amu). The frequency is 521.47 times the root of (F₋ − F₊)/2Q.

| Mode | k-mesh | Cutoff (eV) | Q | F₊ | F₋ | cm⁻¹ |
| --- | --- | --- | --- | --- | --- | --- |
| 166 cm⁻¹ (A) | 4×3×3 | 500 | 0.42441 | -0.042920 | 0.043099 | 166.00 |
| 166 cm⁻¹ (A) | 5×5×4 | 500 | 0.42441 | -0.042948 | 0.043090 | 166.02 |
| 166 cm⁻¹ (A) | 4×3×3 | 650 | 0.42441 | -0.042983 | 0.042998 | 165.97 |
| 884 cm⁻¹ (A) | 4×3×3 | 500 | 0.17785 | -0.506617 | 0.517804 | 884.98 |
| 884 cm⁻¹ (A) | 5×5×4 | 500 | 0.17785 | -0.506617 | 0.517798 | 884.97 |
| 884 cm⁻¹ (A) | 4×3×3 | 650 | 0.17785 | -0.506646 | 0.517896 | 885.03 |

So the mode at 166 cm⁻¹ (A) moves by 0.02 for the finer mesh, 0.04 for the higher cutoff, 0.23 for freezing the mode in place of single atoms and 1.26 for the noise in the force constants, which add in quadrature to ±1.3 cm⁻¹.

So the mode at 884 cm⁻¹ (A) moves by 0.00 for the finer mesh, 0.05 for the higher cutoff, 1.32 for freezing the mode in place of single atoms and 0.14 for the noise in the force constants, which add in quadrature to ±1.4 cm⁻¹.

The error bars are numerical, and rounded up. They leave out the functional's own error, which is usually the larger, and all effects of temperature.

### Against the learned potential

The search for structures calculated the same modes in its learned interatomic potential, which is neither PET-MAD nor PET-OMat, and returned the frequencies in the last column.

| Place | DFT (cm⁻¹) | Potential (cm⁻¹) |
| --- | --- | --- |
| 1 | 78 | 82 |
| 2 | 91 | 94 |
| 3 | 96 | 99 |
| 4 | 105 | 110 |
| 5 | 111 | 117 |
| 6 | 117 | 121 |
| 7 | 120 | 125 |
| 8 | 125 | 131 |
| 9 | 136 | 141 |
| 10 | 141 | 145 |
| 11 | 145 | 150 |
| 12 | 155 | 160 |
| 13 | 159 | 166 |
| 14 | 165 | 169 |
| 15 | 166 | 174 |
| 16 | 170 | 180 |
| 17 | 179 | 185 |
| 18 | 182 | 187 |
| 19 | 195 | 201 |
| 20 | 204 | 210 |
| 21 | 205 | 210 |
| 22 | 220 | 225 |
| 23 | 224 | 229 |
| 24 | 227 | 232 |
| 25 | 235 | 241 |
| 26 | 240 | 248 |
| 27 | 243 | 249 |
| 28 | 249 | 256 |
| 29 | 254 | 260 |
| 30 | 257 | 264 |
| 31 | 268 | 276 |
| 32 | 272 | 279 |
| 33 | 274 | 280 |
| 34 | 277 | 283 |
| 35 | 285 | 291 |
| 36 | 289 | 296 |
| 37 | 290 | 297 |
| 38 | 294 | 303 |
| 39 | 294 | 304 |
| 40 | 298 | 306 |
| 41 | 301 | 308 |
| 42 | 306 | 315 |
| 43 | 309 | 318 |
| 44 | 314 | 323 |
| 45 | 318 | 326 |
| 46 | 322 | 329 |
| 47 | 326 | 335 |
| 48 | 329 | 339 |
| 49 | 334 | 343 |
| 50 | 338 | 346 |
| 51 | 343 | 351 |
| 52 | 345 | 354 |
| 53 | 349 | 358 |
| 54 | 352 | 363 |
| 55 | 357 | 367 |
| 56 | 361 | 372 |
| 57 | 366 | 373 |
| 58 | 368 | 375 |
| 59 | 371 | 379 |
| 60 | 377 | 390 |
| 61 | 383 | 393 |
| 62 | 398 | 402 |
| 63 | 400 | 407 |
| 64 | 404 | 411 |
| 65 | 410 | 417 |
| 66 | 416 | 427 |
| 67 | 419 | 430 |
| 68 | 426 | 434 |
| 69 | 426 | 436 |
| 70 | 432 | 442 |
| 71 | 437 | 443 |
| 72 | 439 | 448 |
| 73 | 452 | 462 |
| 74 | 457 | 468 |
| 75 | 472 | 481 |
| 76 | 474 | 482 |
| 77 | 486 | 492 |
| 78 | 494 | 503 |
| 79 | 497 | 506 |
| 80 | 501 | 511 |
| 81 | 510 | 518 |
| 82 | 521 | 529 |
| 83 | 524 | 532 |
| 84 | 530 | 538 |
| 85 | 535 | 543 |
| 86 | 550 | 557 |
| 87 | 564 | 568 |
| 88 | 579 | 585 |
| 89 | 584 | 589 |
| 90 | 594 | 599 |
| 91 | 609 | 615 |
| 92 | 615 | 621 |
| 93 | 635 | 640 |
| 94 | 696 | 702 |
| 95 | 709 | 715 |
| 96 | 718 | 724 |
| 97 | 723 | 728 |
| 98 | 730 | 735 |
| 99 | 742 | 748 |
| 100 | 744 | 750 |
| 101 | 752 | 758 |
| 102 | 755 | 763 |
| 103 | 763 | 766 |
| 104 | 766 | 774 |
| 105 | 774 | 780 |
| 106 | 784 | 792 |
| 107 | 792 | 799 |
| 108 | 798 | 802 |
| 109 | 799 | 804 |
| 110 | 811 | 819 |
| 111 | 816 | 823 |
| 112 | 819 | 825 |
| 113 | 822 | 830 |
| 114 | 828 | 835 |
| 115 | 845 | 853 |
| 116 | 874 | 881 |
| 117 | 884 | 891 |

Paired in order of frequency, the learned potential's 117 optical modes differ from DFT's by 7 cm⁻¹ in root mean square, and by 12 at most. Above 100 cm⁻¹ the potential is 2.2% higher at the median. Its lowest is 82 cm⁻¹ and its highest 891. Each method is on its own relaxed cell.

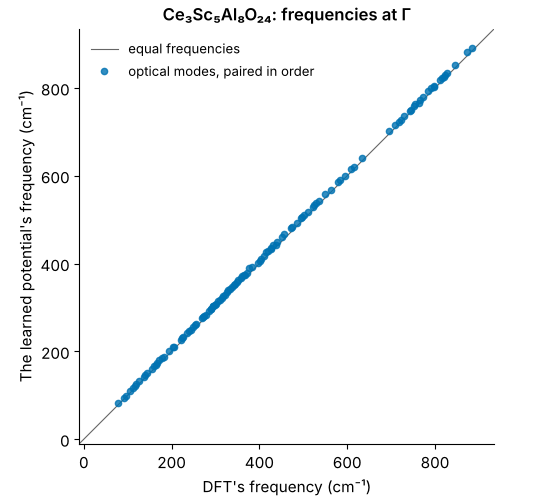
The optical frequencies at Γ of polymorph F1 of Ce3Sc5Al8O24, in the learned potential against DFT, paired in order of frequency and not by symmetry. An imaginary frequency is drawn as negative.

```
Our DFT code, r²SCAN+rVV10+U with spin, the search for a lower electronic state: 40 atoms (P1 at rest), 3×2×2 k-points, 500 eV, 60 s on one NVIDIA GB200 GPU
Our DFT code, r²SCAN+rVV10+U with spin, a relaxation of the cell and the atoms: 40 atoms (P1 at rest), 4×3×3 k-points, 500 eV, 65 s on one NVIDIA GB200 GPU
Our DFT code, r²SCAN+rVV10+U with spin, the forces and stress at rest: 40 atoms (P1 at rest), 4×3×3 k-points, 500 eV, 8 s on one NVIDIA GB200 GPU
Our DFT code, r²SCAN+rVV10+U with spin, the forces of a displaced cell: 40 atoms (P1 at rest), 4×3×3 k-points, 500 eV, 11 s (median of 240 runs) on one NVIDIA GB200 GPU
Our DFT code, r²SCAN+rVV10+U with spin, the forces of a frozen mode: 40 atoms (P1 at rest), 4×3×3 k-points, 500 eV, 20 s (median of 4 runs) on one NVIDIA GB200 GPU
Our DFT code, r²SCAN+rVV10+U with spin, the forces of a frozen mode: 40 atoms (P1 at rest), 5×5×4 k-points, 500 eV, 40 s (median of 4 runs) on one NVIDIA GB200 GPU
Our DFT code, r²SCAN+rVV10+U with spin, the forces of a frozen mode: 40 atoms (P1 at rest), 4×3×3 k-points, 650 eV, 25 s (median of 4 runs) on one NVIDIA GB200 GPU
```

### Limits

Only Γ was calculated, so these modes say nothing of distortions that enlarge the cell. They are harmonic, at 0 K.

## The vibrations under pressure: polymorph F1 of Ce3Sc5Al8O24

The state of this polymorph that was run is S1.

The modes are from r²SCAN+rVV10 with a Hubbard U of 3.66 eV on Ce, in our DFT code. The log of the vibrations tells of the spins and the U.

Pressure shortens bonds and usually raises their frequencies, and a mode that falls instead may point to a coming distortion. The elastic constants and the atoms' shifts under strain, from strained cells, gave the cell and the atoms for a small pressure of each sign. Each of those cells then had its force constants calculated as the relaxed one had, by displacements of 0.015 Å in r²SCAN+rVV10 with a Hubbard U of 3.66 eV on Ce, in our DFT code.

### The squeezed cell

Its vectors, as rows in Å, are:

```
 6.7077   0.0103  -0.0002
-0.2790   7.8359   0.0049
-1.7328  -1.9690   9.0210
```

It returned this stress in GPa, positive in tension:

```
-1.6623   0.0039   0.0049
 0.0039  -1.6480   0.0046
 0.0049   0.0046  -1.6519
```

So its pressure is +1.6541 GPa from the relaxed cell's -0.0000, at a volume -1.20% from it. The largest force left on an atom is 11.4 meV/Å. Its displaced cells returned these forces in eV/Å, with the shifts in Å:

```
at rest
O1 0.00097 0.00133 -0.00572
O2 0.00024 -0.00201 -0.00103
O3 -0.00274 -0.00026 -0.00008
O4 0.00051 0.00031 0.00121
O5 0.00073 0.00051 -0.00075
O6 -0.00084 0.00129 0.00083
O7 0.00160 -0.00042 -0.00060
O8 -0.00025 0.00165 -0.00059
O9 0.00543 -0.00095 -0.00119
O10 -0.00097 0.00077 0.00052
O11 -0.01013 0.00326 0.00417
O12 0.00010 -0.00196 0.00222
O13 0.00021 0.00045 0.00060
O14 0.00179 -0.00015 -0.00038
O15 -0.00048 -0.00010 0.00040
O16 -0.00113 0.00031 0.00123
O17 -0.00035 -0.00088 -0.00085
O18 0.00006 0.00082 0.00218
O19 0.00006 -0.00074 -0.00136
O20 0.00166 0.00007 -0.00093
O21 0.00049 -0.00026 -0.00131
O22 -0.00081 0.00010 -0.00037
O23 -0.00119 -0.00004 -0.00067
O24 0.00032 0.00184 0.00170
Al1 -0.00032 -0.00130 -0.00193
Al2 0.00051 -0.00069 0.00137
Al3 0.00133 0.00070 -0.00076
Al4 0.00085 -0.00027 -0.00105
Al5 -0.00176 -0.00066 0.00181
Al6 0.00017 -0.00084 -0.00145
Al7 0.00124 0.00212 0.00097
Al8 0.00054 0.00084 0.00044
Sc1 -0.00246 0.00041 -0.00353
Sc2 0.00274 -0.00385 0.00200
Sc3 0.00354 -0.00307 0.00141
Sc4 -0.00376 0.00249 -0.00172
Sc5 0.00168 -0.00097 0.00222
Ce1 0.00091 -0.00053 -0.00219
Ce2 0.00031 0.00085 0.00352
Ce3 -0.00077 -0.00018 -0.00034

O1 moved by 0.01500 0.00002 0.00000
O1 -0.20747 0.12034 0.09932
O2 -0.00050 -0.01326 -0.01227
O3 -0.00685 0.00149 -0.00025
O4 -0.00034 -0.00056 0.00247
O5 0.01523 0.00771 0.00450
O6 -0.00407 0.00724 0.00098
O7 0.00374 -0.00160 0.00123
O8 -0.00146 0.00240 -0.00200
O9 0.00880 -0.00473 0.00375
O10 -0.00099 0.00112 0.00029
O11 -0.00855 0.00251 0.00307
O12 -0.00055 -0.00217 0.00255
O13 0.00083 0.00010 -0.00145
O14 -0.00412 -0.00081 -0.00377
O15 -0.00241 -0.00032 -0.00011
O16 0.02336 0.00554 -0.01619
O17 0.00198 0.00217 0.00256
O18 0.00003 0.00139 0.00027
O19 0.00309 0.00074 -0.00142
O20 0.00777 -0.01923 -0.00582
O21 0.00291 0.00012 -0.00168
O22 0.02275 -0.02202 0.00738
O23 -0.00229 0.00150 0.00052
O24 0.01979 0.01213 -0.00436
Al1 0.00329 -0.00154 0.00078
Al2 0.04825 -0.04603 -0.00413
Al3 0.00236 0.00082 -0.00114
Al4 -0.01074 0.00504 -0.00021
Al5 0.09057 -0.04066 -0.07021
Al6 -0.00031 -0.00057 -0.00001
Al7 0.00198 -0.00386 0.00143
Al8 -0.00119 0.00049 -0.00029
Sc1 -0.00150 0.00465 -0.01075
Sc2 0.00261 -0.00266 -0.00088
Sc3 0.01800 -0.00586 0.00325
Sc4 -0.00411 -0.00020 0.00395
Sc5 -0.01561 -0.00877 0.00508
Ce1 -0.00355 -0.00183 -0.00282
Ce2 -0.00434 -0.00388 -0.00772
Ce3 0.00364 0.00302 0.00412

O1 moved by -0.01500 -0.00002 0.00000
O1 0.20624 -0.11519 -0.10447
O2 0.00111 0.00924 0.01017
O3 0.00140 -0.00197 0.00010
O4 0.00133 0.00116 -0.00004
O5 -0.01362 -0.00653 -0.00584
O6 0.00229 -0.00478 0.00071
O7 -0.00052 0.00080 -0.00250
O8 0.00094 0.00090 0.00076
O9 0.00201 0.00279 -0.00607
O10 -0.00094 0.00044 0.00077
O11 -0.01168 0.00404 0.00529
O12 0.00077 -0.00175 0.00191
O13 -0.00042 0.00083 0.00264
O14 0.00770 0.00056 0.00317
O15 0.00146 0.00012 0.00093
O16 -0.02539 -0.00484 0.01828
O17 -0.00272 -0.00400 -0.00432
O18 0.00006 0.00027 0.00405
O19 -0.00300 -0.00221 -0.00126
O20 -0.00448 0.01917 0.00390
O21 -0.00195 -0.00061 -0.00095
O22 -0.02452 0.02264 -0.00827
O23 -0.00009 -0.00160 -0.00185
O24 -0.01951 -0.00874 0.00791
Al1 -0.00389 -0.00105 -0.00457
Al2 -0.04669 0.04551 0.00693
Al3 0.00027 0.00059 -0.00038
Al4 0.01245 -0.00558 -0.00200
Al5 -0.09065 0.03614 0.06802
Al6 0.00064 -0.00110 -0.00292
Al7 0.00043 0.00813 0.00048
Al8 0.00228 0.00119 0.00118
Sc1 -0.00334 -0.00377 0.00369
Sc2 0.00289 -0.00504 0.00493
Sc3 -0.01092 -0.00040 -0.00020
Sc4 -0.00336 0.00515 -0.00730
Sc5 0.01902 0.00670 -0.00068
Ce1 0.00537 0.00069 -0.00165
Ce2 0.00422 0.00551 0.01431
Ce3 -0.00518 -0.00339 -0.00484

O1 moved by -0.00053 0.01499 0.00001
O1 0.12907 -0.32380 -0.09235
O2 -0.00993 0.01377 0.02074
O3 -0.00104 0.01319 -0.00511
O4 0.00073 0.00436 0.00187
O5 0.00517 -0.00340 0.00343
O6 0.00650 0.03344 -0.00062
O7 0.00154 -0.00197 -0.00132
O8 0.00018 -0.00237 -0.00015
O9 0.00169 0.00184 -0.00630
O10 -0.00032 0.00264 0.00158
O11 -0.00997 0.00024 0.00384
O12 -0.00001 -0.00096 0.00306
O13 -0.00004 0.00341 0.00435
O14 0.00090 0.00034 0.01398
O15 0.00051 0.00067 -0.00229
O16 0.00326 -0.00797 -0.00262
O17 -0.00054 0.00041 0.00048
O18 -0.00090 0.00131 -0.00046
O19 -0.00012 0.00532 -0.00069
O20 -0.01287 0.02707 0.00619
O21 -0.00014 0.00305 -0.00322
O22 -0.02673 0.01207 -0.00916
O23 0.00030 0.00441 0.00211
O24 0.00923 -0.00030 -0.00127
Al1 -0.00544 -0.00336 -0.01072
Al2 -0.04981 0.17392 0.01405
Al3 0.00215 0.00150 0.00086
Al4 0.00261 0.00871 0.00137
Al5 -0.04350 0.05930 0.04622
Al6 0.00024 -0.00269 -0.00474
Al7 -0.00417 -0.00705 0.00101
Al8 0.00061 -0.00315 -0.00107
Sc1 -0.00021 -0.01984 -0.00129
Sc2 0.00360 -0.00546 0.00329
Sc3 0.00101 0.01157 0.01586
Sc4 -0.00438 0.00472 0.00134
Sc5 0.00166 -0.00476 0.00272
Ce1 0.00528 -0.00522 -0.00689
Ce2 -0.00416 0.01935 0.00284
Ce3 -0.00193 -0.01430 -0.00093

O1 moved by 0.00053 -0.01499 -0.00001
O1 -0.12229 0.30892 0.08029
O2 0.01020 -0.01760 -0.02250
O3 -0.00451 -0.01387 0.00512
O4 0.00025 -0.00376 0.00065
O5 -0.00376 0.00429 -0.00496
O6 -0.00806 -0.03030 0.00224
O7 0.00170 0.00117 0.00010
O8 -0.00068 0.00565 -0.00103
O9 0.00920 -0.00370 0.00397
O10 -0.00162 -0.00110 -0.00053
O11 -0.01029 0.00630 0.00449
O12 0.00021 -0.00294 0.00146
O13 0.00045 -0.00247 -0.00311
O14 0.00272 -0.00053 -0.01464
O15 -0.00143 -0.00084 0.00310
O16 -0.00563 0.00849 0.00517
O17 -0.00014 -0.00202 -0.00207
O18 0.00100 0.00034 0.00480
O19 0.00020 -0.00679 -0.00198
O20 0.01653 -0.02712 -0.00820
O21 0.00114 -0.00354 0.00058
O22 0.02481 -0.01171 0.00838
O23 -0.00275 -0.00450 -0.00345
O24 -0.00861 0.00404 0.00461
Al1 0.00478 0.00074 0.00681
Al2 0.04461 -0.15826 -0.00945
Al3 0.00049 -0.00005 -0.00241
Al4 -0.00090 -0.00921 -0.00342
Al5 0.04153 -0.06040 -0.04437
Al6 0.00011 0.00101 0.00179
Al7 0.00676 0.01121 0.00095
Al8 0.00049 0.00475 0.00199
Sc1 -0.00476 0.02058 -0.00588
Sc2 0.00189 -0.00224 0.00065
Sc3 0.00604 -0.01784 -0.01284
Sc4 -0.00314 0.00033 -0.00482
Sc5 0.00168 0.00292 0.00176
Ce1 -0.00328 0.00417 0.00233
Ce2 0.00467 -0.01785 0.00417
Ce3 0.00042 0.01373 0.00024

O1 moved by -0.00277 -0.00314 0.01440
O1 0.10916 -0.03109 -0.17986
O2 -0.00986 0.02135 0.01217
O3 -0.00300 -0.01187 -0.00222
O4 0.00199 0.00202 0.00241
O5 0.00441 0.00564 -0.00705
O6 -0.00096 -0.00936 -0.00740
O7 0.00152 -0.00141 0.00583
O8 0.00185 0.00404 0.01033
O9 0.01267 -0.00842 0.00316
O10 0.00005 0.00119 0.00523
O11 -0.01302 0.00414 0.00904
O12 0.00057 -0.00190 0.00588
O13 -0.00158 0.00319 0.00852
O14 -0.00158 0.01461 0.02669
O15 -0.00131 -0.00309 0.00705
O16 -0.02146 -0.00552 0.01157
O17 0.00041 0.00110 0.00534
O18 0.00075 -0.00585 0.01654
O19 -0.00154 -0.00364 -0.00547
O20 -0.00104 0.00683 -0.00932
O21 0.00000 -0.00112 0.00046
O22 0.01075 -0.00846 -0.00900
O23 -0.00028 0.00088 -0.00433
O24 -0.01252 -0.00357 -0.00468
Al1 -0.00382 -0.00523 -0.01065
Al2 -0.00452 -0.01222 0.04416
Al3 0.00003 0.00192 -0.00819
Al4 -0.00002 -0.00320 -0.00134
Al5 -0.07005 0.02623 0.10975
Al6 0.00452 0.00091 -0.01562
Al7 0.00445 0.00710 0.00833
Al8 0.00102 -0.00007 -0.00097
Sc1 -0.00724 0.00657 0.00801
Sc2 0.00009 -0.00191 -0.00729
Sc3 0.00185 0.01162 -0.02423
Sc4 -0.00198 0.00607 -0.01826
Sc5 0.00345 0.00594 0.01476
Ce1 0.00576 -0.00373 -0.00635
Ce2 -0.00877 -0.00721 0.00960
Ce3 -0.00074 -0.00247 -0.00261

O1 moved by 0.00277 0.00314 -0.01440
O1 -0.11361 0.04044 0.17253
O2 0.01028 -0.02507 -0.01423
O3 -0.00249 0.01113 0.00195
O4 -0.00093 -0.00140 -0.00004
O5 -0.00307 -0.00470 0.00541
O6 -0.00076 0.01175 0.00910
O7 0.00171 0.00058 -0.00698
O8 -0.00232 -0.00064 -0.01140
O9 -0.00165 0.00642 -0.00555
O10 -0.00200 0.00028 -0.00425
O11 -0.00730 0.00239 -0.00075
O12 -0.00037 -0.00196 -0.00147
O13 0.00201 -0.00235 -0.00730
O14 0.00516 -0.01518 -0.02772
O15 0.00032 0.00295 -0.00623
O16 0.01948 0.00615 -0.00909
O17 -0.00110 -0.00284 -0.00694
O18 -0.00059 0.00734 -0.01194
O19 0.00166 0.00209 0.00268
O20 0.00429 -0.00649 0.00752
O21 0.00099 0.00062 -0.00303
O22 -0.01212 0.00849 0.00841
O23 -0.00209 -0.00097 0.00300
O24 0.01305 0.00720 0.00792
Al1 0.00320 0.00257 0.00682
Al2 0.00580 0.00975 -0.04113
Al3 0.00267 -0.00054 0.00660
Al4 0.00173 0.00258 -0.00066
Al5 0.07286 -0.03215 -0.11162
Al6 -0.00413 -0.00254 0.01272
Al7 -0.00192 -0.00287 -0.00629
Al8 0.00005 0.00176 0.00178
Sc1 0.00227 -0.00566 -0.01485
Sc2 0.00535 -0.00575 0.01125
Sc3 0.00494 -0.01810 0.02839
Sc4 -0.00559 -0.00114 0.01468
Sc5 -0.00012 -0.00786 -0.01034
Ce1 -0.00401 0.00292 0.00221
Ce2 0.00918 0.00872 -0.00294
Ce3 -0.00081 0.00208 0.00178

O2 moved by 0.01500 0.00002 0.00000
O1 0.00006 -0.00876 -0.01842
O2 -0.20722 -0.01783 -0.03980
O3 -0.00631 -0.00216 -0.00035
O4 0.02998 0.01251 0.01370
O5 0.01409 0.00365 0.00476
O6 0.00975 0.01137 -0.01847
O7 0.00496 0.00029 -0.00029
O8 0.00861 -0.01568 0.02788
O9 0.00837 -0.00031 -0.00098
O10 0.00042 -0.00604 -0.00326
O11 -0.00575 0.01386 -0.00368
O12 0.00131 0.00064 -0.00501
O13 -0.00697 -0.00123 -0.00477
O14 0.00120 -0.00075 -0.00285
O15 -0.00406 -0.00010 -0.00052
O16 0.00105 0.00038 0.00296
O17 0.00046 -0.00107 -0.00019
O18 -0.00126 -0.00170 0.00286
O19 0.00744 -0.00568 0.00383
O20 0.00302 0.00031 -0.00169
O21 0.00305 0.00033 -0.00042
O22 0.00022 0.00298 0.01442
O23 -0.00228 -0.00066 -0.00054
O24 -0.00059 0.00292 0.00332
Al1 0.09214 0.01445 0.08161
Al2 0.04123 -0.00701 -0.04110
Al3 0.00123 -0.00108 0.00399
Al4 -0.00572 -0.00543 -0.00299
Al5 -0.00524 0.00046 0.00469
Al6 0.00338 0.00056 0.00067
Al7 0.00460 0.00600 -0.00070
Al8 -0.00260 0.00172 0.00107
Sc1 -0.00863 -0.00812 -0.00263
Sc2 -0.00268 -0.00644 -0.00069
Sc3 0.01302 0.01229 0.00111
Sc4 -0.00364 0.00586 -0.00877
Sc5 -0.01094 0.00050 -0.00292
Ce1 0.01996 0.00249 -0.01346
Ce2 0.00194 -0.00160 0.00269
Ce3 0.00243 -0.00194 0.00494

O2 moved by -0.01500 -0.00002 0.00000
O1 0.00168 0.01149 0.00717
O2 0.20887 0.01152 0.02962
O3 0.00083 0.00159 0.00020
O4 -0.02897 -0.01152 -0.01117
O5 -0.01285 -0.00278 -0.00639
O6 -0.01155 -0.00873 0.01999
O7 -0.00184 -0.00117 -0.00083
O8 -0.00928 0.01884 -0.02890
O9 0.00244 -0.00158 -0.00142
O10 -0.00228 0.00779 0.00434
O11 -0.01440 -0.00755 0.01205
O12 -0.00110 -0.00464 0.00951
O13 0.00750 0.00210 0.00585
O14 0.00227 0.00055 0.00211
O15 0.00308 -0.00019 0.00133
O16 -0.00339 0.00019 -0.00043
O17 -0.00120 -0.00070 -0.00147
O18 0.00137 0.00336 0.00148
O19 -0.00736 0.00428 -0.00673
O20 0.00032 -0.00016 -0.00024
O21 -0.00212 -0.00089 -0.00223
O22 -0.00163 -0.00278 -0.01517
O23 -0.00003 0.00058 -0.00079
O24 0.00129 0.00078 0.00016
Al1 -0.09022 -0.01544 -0.07912
Al2 -0.04115 0.00565 0.04383
Al3 0.00147 0.00250 -0.00552
Al4 0.00743 0.00497 0.00087
Al5 0.00177 -0.00183 -0.00110
Al6 -0.00314 -0.00221 -0.00362
Al7 -0.00224 -0.00175 0.00261
Al8 0.00372 -0.00002 -0.00027
Sc1 0.00383 0.00890 -0.00432
Sc2 0.00826 -0.00138 0.00464
Sc3 -0.00579 -0.01873 0.00186
Sc4 -0.00391 -0.00091 0.00535
Sc5 0.01424 -0.00244 0.00753
Ce1 -0.02071 -0.00275 0.01062
Ce2 -0.00118 0.00331 0.00409
Ce3 -0.00402 0.00175 -0.00547

O2 moved by -0.00053 0.01499 0.00001
O1 -0.01020 0.01691 0.01984
O2 -0.00657 -0.07913 -0.07237
O3 -0.00043 0.01939 0.00025
O4 0.01239 0.00712 0.00830
O5 0.00024 -0.00527 -0.00176
O6 0.00800 -0.00163 -0.01011
O7 0.00167 0.00211 -0.00121
O8 -0.01623 0.00845 -0.02727
O9 0.00458 0.00432 -0.00053
O10 -0.00167 0.00530 0.00242
O11 0.00197 0.00953 -0.00614
O12 -0.00029 -0.00551 0.00435
O13 -0.00033 0.00170 0.02008
O14 0.00111 0.00310 0.00408
O15 0.00057 -0.00185 -0.00141
O16 -0.00281 -0.00035 0.00080
O17 0.00025 0.00056 0.00118
O18 0.00005 0.00619 0.00084
O19 -0.00369 0.00141 -0.00511
O20 0.00124 0.00480 -0.00194
O21 0.00117 -0.00193 -0.00315
O22 0.00131 -0.00720 0.00062
O23 -0.00165 0.00131 -0.00125
O24 0.00116 0.00674 0.00322
Al1 0.01593 0.03782 0.02528
Al2 -0.00777 0.03261 0.02627
Al3 0.00057 0.00332 0.00433
Al4 -0.00367 -0.00262 -0.00359
Al5 0.00370 -0.00525 -0.00358
Al6 0.00042 -0.00834 -0.00497
Al7 0.00451 -0.00703 0.00519
Al8 0.00121 0.00174 -0.00003
Sc1 -0.00817 -0.01040 0.00146
Sc2 0.00325 -0.01271 -0.00189
Sc3 0.01081 -0.04475 0.00693
Sc4 -0.00455 0.00048 0.00462
Sc5 -0.00048 0.00550 0.00433
Ce1 -0.00442 0.01438 0.00360
Ce2 -0.00249 -0.00158 -0.00076
Ce3 -0.00070 0.00075 -0.00096

O2 moved by 0.00053 -0.01499 -0.00001
O1 0.01229 -0.01441 -0.03171
O2 0.00771 0.07543 0.06931
O3 -0.00502 -0.01975 -0.00048
O4 -0.01128 -0.00660 -0.00577
O5 0.00122 0.00641 0.00026
O6 -0.00972 0.00405 0.01182
O7 0.00154 -0.00296 0.00002
O8 0.01589 -0.00498 0.02629
O9 0.00634 -0.00624 -0.00185
O10 -0.00027 -0.00374 -0.00134
O11 -0.02244 -0.00301 0.01470
O12 0.00050 0.00155 0.00022
O13 0.00073 -0.00086 -0.01880
O14 0.00253 -0.00343 -0.00487
O15 -0.00150 0.00167 0.00223
O16 0.00052 0.00098 0.00164
O17 -0.00098 -0.00238 -0.00291
O18 0.00008 -0.00458 0.00360
O19 0.00369 -0.00287 0.00242
O20 0.00207 -0.00469 0.00009
O21 -0.00019 0.00143 0.00057
O22 -0.00289 0.00744 -0.00125
O23 -0.00079 -0.00140 -0.00014
O24 -0.00057 -0.00307 0.00012
Al1 -0.01696 -0.04116 -0.02954
Al2 0.00842 -0.03345 -0.02231
Al3 0.00207 -0.00189 -0.00591
Al4 0.00543 0.00207 0.00152
Al5 -0.00725 0.00391 0.00718
Al6 -0.00008 0.00673 0.00205
Al7 -0.00196 0.01128 -0.00321
Al8 -0.00010 -0.00006 0.00091
Sc1 0.00317 0.01130 -0.00847
Sc2 0.00223 0.00505 0.00586
Sc3 -0.00388 0.03878 -0.00428
Sc4 -0.00298 0.00447 -0.00806
Sc5 0.00382 -0.00745 0.00010
Ce1 0.00629 -0.01579 -0.00822
Ce2 0.00319 0.00329 0.00799
Ce3 -0.00086 -0.00106 0.00021

O2 moved by -0.00277 -0.00314 0.01440
O1 -0.00733 0.02032 0.00696
O2 0.00316 -0.05129 -0.48048
O3 -0.00297 -0.00733 -0.00570
O4 -0.00377 0.00642 -0.00698
O5 -0.00215 0.00040 -0.01198
O6 -0.02336 -0.01492 0.02422
O7 0.00202 -0.00187 0.00557
O8 0.02252 -0.01961 0.02117
O9 0.00475 -0.00330 -0.00611
O10 -0.00311 0.00481 0.00165
O11 -0.02106 -0.00871 0.00736
O12 -0.00091 -0.00227 0.00908
O13 -0.00182 0.01810 0.03236
O14 0.00005 0.00280 0.00774
O15 -0.00196 -0.00015 0.00637
O16 -0.00061 0.00105 0.00624
O17 0.00151 0.00056 0.00413
O18 0.00040 0.00165 0.00244
O19 0.00120 -0.00157 -0.00790
O20 0.00082 0.00070 0.00070
O21 0.00035 -0.00115 0.00593
O22 0.01517 0.00688 0.02669
O23 -0.00071 -0.00062 0.00214
O24 0.00188 0.00247 -0.00162
Al1 0.06660 0.01980 0.12919
Al2 -0.05323 0.01594 0.21936
Al3 0.00207 0.00247 -0.00958
Al4 0.00266 0.00005 0.00896
Al5 0.00229 -0.00376 -0.00527
Al6 0.00272 -0.00998 -0.00580
Al7 -0.00119 0.00623 0.00200
Al8 0.00080 0.00120 -0.00614
Sc1 0.00228 0.01040 0.00873
Sc2 0.00348 -0.00548 -0.00015
Sc3 0.00132 0.00926 0.02156
Sc4 -0.00312 0.00613 -0.01685
Sc5 -0.00105 -0.00184 0.00427
Ce1 -0.00545 -0.00046 0.02581
Ce2 -0.00274 -0.00879 -0.00664
Ce3 -0.00145 0.00547 -0.01943

O2 moved by 0.00277 0.00314 -0.01440
O1 0.00924 -0.01776 -0.01834
O2 -0.01341 0.04886 0.49512
O3 -0.00253 0.00679 0.00562
O4 0.00448 -0.00598 0.00930
O5 0.00362 0.00060 0.01054
O6 0.02208 0.01770 -0.02291
O7 0.00122 0.00105 -0.00683
O8 -0.02263 0.02276 -0.02237
O9 0.00609 0.00140 0.00373
O10 0.00113 -0.00326 -0.00063
O11 0.00069 0.01507 0.00093
O12 0.00109 -0.00163 -0.00462
O13 0.00230 -0.01677 -0.03069
O14 0.00357 -0.00310 -0.00846
O15 0.00102 -0.00004 -0.00557
O16 -0.00164 -0.00043 -0.00382
O17 -0.00220 -0.00228 -0.00583
O18 -0.00028 0.00001 0.00188
O19 -0.00110 0.00012 0.00526
O20 0.00250 -0.00051 -0.00250
O21 0.00065 0.00066 -0.00857
O22 -0.01698 -0.00676 -0.02777
O23 -0.00172 0.00054 -0.00345
O24 -0.00125 0.00120 0.00501
Al1 -0.06182 -0.02017 -0.12804
Al2 0.05977 -0.02100 -0.23815
Al3 0.00059 -0.00103 0.00807
Al4 -0.00098 -0.00060 -0.01104
Al5 -0.00578 0.00244 0.00883
Al6 -0.00236 0.00825 0.00296
Al7 0.00369 -0.00206 -0.00010
Al8 0.00029 0.00044 0.00704
Sc1 -0.00718 -0.00961 -0.01596
Sc2 0.00202 -0.00215 0.00423
Sc3 0.00581 -0.01567 -0.01866
Sc4 -0.00439 -0.00115 0.01348
Sc5 0.00444 -0.00009 0.00009
Ce1 0.00680 -0.00037 -0.03015
Ce2 0.00325 0.01048 0.01371
Ce3 -0.00006 -0.00596 0.01867

O3 moved by 0.01500 0.00002 0.00000
O1 -0.00319 0.00284 -0.00638
O2 -0.00334 0.00021 -0.00146
O3 -0.36201 0.01607 -0.10754
O4 0.00860 -0.00908 0.01209
O5 0.00419 -0.00080 -0.00243
O6 -0.00070 -0.00981 -0.00681
O7 0.00303 -0.00090 0.00145
O8 -0.00030 0.00129 -0.00036
O9 0.03610 0.02051 0.01213
O10 0.00830 0.00191 -0.00718
O11 -0.00791 0.00224 0.00165
O12 0.00008 -0.00131 0.00296
O13 -0.00165 0.00151 -0.00030
O14 -0.00147 0.00062 -0.00229
O15 -0.00111 -0.00062 -0.00030
O16 0.00089 0.00098 0.00189
O17 0.00240 -0.00105 0.00167
O18 -0.00377 0.00073 0.00551
O19 0.04512 0.00481 0.00363
O20 0.00923 0.00924 -0.02030
O21 0.00233 -0.00009 -0.00130
O22 -0.00163 -0.00068 -0.00047
O23 0.00035 0.00254 0.01415
O24 0.03590 -0.02852 0.01845
Al1 0.00510 0.00181 -0.00286
Al2 0.00661 0.00121 -0.00046
Al3 0.00128 0.00061 -0.00005
Al4 -0.01593 0.00012 0.01100
Al5 -0.00042 -0.00773 0.00483
Al6 0.00398 -0.00080 0.00413
Al7 0.14999 0.00121 0.08262
Al8 -0.00364 -0.00040 -0.00307
Sc1 0.06603 -0.00841 -0.01093
Sc2 -0.00505 -0.00287 -0.00803
Sc3 0.03140 0.00169 0.00535
Sc4 -0.00423 0.00262 -0.00306
Sc5 -0.00400 -0.00141 0.00026
Ce1 -0.00646 -0.00701 0.00168
Ce2 0.00053 0.00567 -0.00535
Ce3 0.00537 0.00106 0.00547

O3 moved by -0.01500 -0.00002 0.00000
O1 0.00506 -0.00037 -0.00492
O2 0.00386 -0.00422 -0.00058
O3 0.36080 -0.01354 0.11960
O4 -0.00756 0.00949 -0.00940
O5 -0.00274 0.00181 0.00096
O6 -0.00115 0.01216 0.00832
O7 0.00015 0.00009 -0.00265
O8 -0.00035 0.00179 -0.00104
O9 -0.02472 -0.02173 -0.01407
O10 -0.01021 -0.00035 0.00831
O11 -0.01224 0.00429 0.00670
O12 0.00011 -0.00261 0.00148
O13 0.00209 -0.00058 0.00145
O14 0.00503 -0.00088 0.00150
O15 0.00018 0.00039 0.00107
O16 -0.00318 -0.00036 0.00052
O17 -0.00310 -0.00072 -0.00334
O18 0.00375 0.00089 -0.00145
O19 -0.04476 -0.00657 -0.00649
O20 -0.00595 -0.00885 0.01801
O21 -0.00135 -0.00044 -0.00140
O22 0.00007 0.00084 -0.00029
O23 -0.00255 -0.00257 -0.01533
O24 -0.03548 0.03268 -0.01546
Al1 -0.00565 -0.00432 -0.00101
Al2 -0.00556 -0.00249 0.00314
Al3 0.00138 0.00080 -0.00147
Al4 0.01756 -0.00073 -0.01310
Al5 -0.00297 0.00628 -0.00124
Al6 -0.00377 -0.00095 -0.00691
Al7 -0.16014 0.00182 -0.09088
Al8 0.00468 0.00207 0.00393
Sc1 -0.06324 0.00671 0.00213
Sc2 0.01063 -0.00489 0.01189
Sc3 -0.02405 -0.00770 -0.00222
Sc4 -0.00328 0.00238 -0.00021
Sc5 0.00732 -0.00039 0.00429
Ce1 0.00815 0.00610 -0.00618
Ce2 0.00002 -0.00394 0.01239
Ce3 -0.00682 -0.00138 -0.00605

O3 moved by -0.00053 0.01499 0.00001
O1 0.00284 0.01494 -0.01448
O2 -0.00155 0.01735 -0.00447
O3 0.02386 -0.12910 -0.02532
O4 -0.00782 0.00492 -0.00881
O5 0.00071 0.00825 -0.00211
O6 -0.00862 0.01346 0.01044
O7 0.00241 -0.00132 0.00038
O8 0.00658 0.01870 0.01322
O9 0.02345 -0.00743 0.00132
O10 0.00066 -0.00364 -0.00208
O11 -0.01335 0.00807 0.00708
O12 0.00074 0.00036 0.00322
O13 -0.00032 0.00162 -0.00262
O14 0.00185 -0.00270 -0.00038
O15 -0.00170 0.00185 0.00313
O16 -0.00047 0.00216 0.00266
O17 0.00022 -0.00336 0.00007
O18 0.00208 -0.00597 0.01391
O19 0.00774 0.00380 0.00250
O20 0.00194 -0.00975 0.00280
O21 0.00029 0.00135 0.00278
O22 -0.00166 0.00587 0.00209
O23 0.00272 -0.00599 0.00710
O24 -0.02940 0.01373 -0.01287
Al1 0.00395 -0.01627 0.00829
Al2 0.00125 -0.01877 -0.00336
Al3 0.00153 -0.00080 -0.00451
Al4 0.00370 -0.00734 -0.00347
Al5 -0.00555 0.00335 0.00613
Al6 0.00276 0.00545 0.00098
Al7 -0.00350 0.04182 0.00143
Al8 -0.00103 -0.00035 -0.00286
Sc1 -0.01143 0.02865 0.00175
Sc2 0.00004 0.00597 0.00253
Sc3 -0.00328 0.03116 -0.00113
Sc4 -0.00360 0.00179 -0.01078
Sc5 0.00426 -0.01117 -0.00230
Ce1 -0.00413 -0.01096 0.00597
Ce2 0.00121 0.00006 0.00997
Ce3 0.00061 0.00023 -0.00825

O3 moved by 0.00053 -0.01499 -0.00001
O1 -0.00087 -0.01213 0.00279
O2 0.00199 -0.02149 0.00242
O3 -0.03163 0.12351 0.02188
O4 0.00893 -0.00421 0.01122
O5 0.00076 -0.00721 0.00057
O6 0.00709 -0.01090 -0.00889
O7 0.00081 0.00045 -0.00156
O8 -0.00687 -0.01504 -0.01400
O9 -0.01236 0.00532 -0.00373
O10 -0.00253 0.00519 0.00304
O11 -0.00701 -0.00154 0.00127
O12 -0.00052 -0.00423 0.00127
O13 0.00071 -0.00068 0.00385
O14 0.00171 0.00237 -0.00037
O15 0.00072 -0.00204 -0.00229
O16 -0.00178 -0.00158 -0.00018
O17 -0.00091 0.00156 -0.00170
O18 -0.00199 0.00738 -0.00948
O19 -0.00770 -0.00511 -0.00522
O20 0.00126 0.00981 -0.00452
O21 0.00070 -0.00181 -0.00534
O22 0.00000 -0.00565 -0.00285
O23 -0.00498 0.00598 -0.00814
O24 0.02968 -0.01016 0.01605
Al1 -0.00461 0.01350 -0.01216
Al2 -0.00022 0.01738 0.00619
Al3 0.00115 0.00220 0.00293
Al4 -0.00204 0.00684 0.00147
Al5 0.00197 -0.00450 -0.00251
Al6 -0.00236 -0.00711 -0.00382
Al7 0.00702 -0.03754 0.00127
Al8 0.00204 0.00197 0.00360
Sc1 0.00711 -0.02765 -0.00876
Sc2 0.00540 -0.01361 0.00147
Sc3 0.01087 -0.03253 0.00619
Sc4 -0.00392 0.00325 0.00717
Sc5 -0.00094 0.00913 0.00670
Ce1 0.00599 0.00979 -0.01031
Ce2 -0.00058 0.00177 -0.00297
Ce3 -0.00210 -0.00071 0.00745

O3 moved by -0.00277 -0.00314 0.01440
O1 0.00122 -0.00669 -0.00694
O2 0.00106 -0.00616 -0.00588
O3 -0.04740 -0.00275 -0.13187
O4 0.00766 -0.00224 -0.00055
O5 0.00015 -0.00007 -0.00487
O6 -0.00474 0.00809 0.00253
O7 0.00265 0.00037 0.00259
O8 0.00164 0.00423 0.00422
O9 0.01089 -0.00124 -0.01016
O10 -0.01007 -0.00114 0.00774
O11 -0.01270 0.00486 0.00379
O12 -0.00013 -0.00068 0.00664
O13 -0.00018 -0.00317 0.00653
O14 0.00135 -0.00171 0.00609
O15 -0.00162 0.00232 0.00370
O16 -0.00134 -0.00122 0.00428
O17 0.00086 -0.00376 0.00639
O18 0.00704 0.00924 0.02463
O19 -0.00936 0.00197 -0.00801
O20 -0.00893 -0.00254 0.00900
O21 0.00128 0.00311 0.00280
O22 -0.00018 0.00107 -0.00063
O23 0.01014 0.00263 0.02034
O24 0.01145 -0.00456 -0.00753
Al1 -0.00214 0.00238 -0.00288
Al2 -0.00255 -0.00180 0.00761
Al3 0.00179 -0.00115 -0.00367
Al4 0.00103 0.00008 0.00582
Al5 -0.00101 0.00614 -0.00413
Al6 0.00394 0.00262 -0.01739
Al7 0.05947 0.00172 0.07422
Al8 -0.00282 -0.00121 -0.00844
Sc1 -0.02198 0.00068 0.02327
Sc2 0.00041 -0.00364 -0.00228
Sc3 -0.00239 -0.00746 0.01905
Sc4 -0.00446 -0.00248 -0.01159
Sc5 0.00315 -0.00336 0.00307
Ce1 0.00577 0.00637 0.00057
Ce2 -0.00131 0.00629 -0.00320
Ce3 0.00240 -0.00512 -0.01486

O3 moved by 0.00277 0.00314 -0.01440
O1 0.00072 0.00942 -0.00447
O2 -0.00056 0.00214 0.00378
O3 0.04347 0.00291 0.13118
O4 -0.00657 0.00282 0.00293
O5 0.00131 0.00106 0.00336
O6 0.00309 -0.00554 -0.00081
O7 0.00057 -0.00120 -0.00380
O8 -0.00219 -0.00102 -0.00550
O9 -0.00017 -0.00071 0.00768
O10 0.00795 0.00268 -0.00662
O11 -0.00755 0.00166 0.00451
O12 0.00033 -0.00325 -0.00224
O13 0.00061 0.00401 -0.00528
O14 0.00221 0.00143 -0.00683
O15 0.00065 -0.00253 -0.00289
O16 -0.00093 0.00184 -0.00178
O17 -0.00157 0.00201 -0.00811
O18 -0.00676 -0.00736 -0.01988
O19 0.00951 -0.00336 0.00530
O20 0.01253 0.00273 -0.01095
O21 -0.00032 -0.00364 -0.00542
O22 -0.00144 -0.00088 -0.00009
O23 -0.01279 -0.00278 -0.02201
O24 -0.01069 0.00810 0.01115
Al1 0.00143 -0.00490 -0.00096
Al2 0.00359 0.00040 -0.00488
Al3 0.00089 0.00256 0.00217
Al4 0.00068 -0.00056 -0.00787
Al5 -0.00253 -0.00752 0.00773
Al6 -0.00356 -0.00430 0.01433
Al7 -0.05898 0.00207 -0.07223
Al8 0.00391 0.00291 0.00934
Sc1 0.01741 -0.00010 -0.03004
Sc2 0.00508 -0.00409 0.00635
Sc3 0.00951 0.00135 -0.01617
Sc4 -0.00308 0.00740 0.00816
Sc5 0.00019 0.00139 0.00129
Ce1 -0.00392 -0.00735 -0.00485
Ce2 0.00198 -0.00463 0.01016
Ce3 -0.00399 0.00484 0.01425

O4 moved by 0.01500 0.00002 0.00000
O1 0.00013 0.00151 -0.00431
O2 0.02974 0.01073 0.00300
O3 0.00537 -0.00829 0.00705
O4 -0.25276 -0.11675 0.03096
O5 -0.00096 -0.00557 -0.00700
O6 -0.00341 0.00221 0.00385
O7 0.00224 0.00350 0.00217
O8 -0.00247 0.00897 -0.00303
O9 -0.00007 0.00096 -0.00270
O10 0.01812 0.01149 0.01098
O11 -0.00750 0.00092 0.00350
O12 0.00187 -0.00337 0.00718
O13 0.03107 0.00568 -0.01627
O14 0.00388 -0.00163 0.00003
O15 0.00137 0.00040 0.00073
O16 -0.00208 -0.00020 0.00003
O17 -0.00442 -0.00182 0.00297
O18 0.00142 -0.00337 -0.00081
O19 0.01024 0.00440 -0.01939
O20 0.00123 -0.00196 0.00194
O21 -0.00118 -0.00039 -0.00267
O22 0.00151 -0.00035 0.00082
O23 0.00116 0.00078 -0.00075
O24 0.00281 0.00151 0.00146
Al1 0.11666 0.08151 -0.02962
Al2 0.00048 -0.00241 -0.00544
Al3 -0.00050 0.00083 -0.00181
Al4 0.00059 0.00158 -0.00056
Al5 -0.00073 0.00035 0.00157
Al6 -0.01234 0.00771 -0.00127
Al7 -0.00748 -0.00225 -0.00001
Al8 0.00260 0.00125 -0.00115
Sc1 0.01774 0.00248 -0.00682
Sc2 0.02518 0.00358 0.00675
Sc3 0.00356 -0.00254 0.00143
Sc4 -0.00180 0.00175 0.00242
Sc5 0.00378 0.00101 0.00824
Ce1 0.01838 -0.00302 0.00237
Ce2 -0.00088 0.00073 0.00151
Ce3 -0.00249 -0.00190 0.00264

O4 moved by -0.01500 -0.00002 0.00000
O1 0.00181 0.00111 -0.00718
O2 -0.02923 -0.01503 -0.00530
O3 -0.01082 0.00790 -0.00730
O4 0.25722 0.12738 -0.03146
O5 0.00228 0.00647 0.00538
O6 0.00177 0.00043 -0.00210
O7 0.00093 -0.00451 -0.00350
O8 0.00208 -0.00558 0.00183
O9 0.01087 -0.00303 0.00036
O10 -0.01979 -0.00952 -0.00968
O11 -0.01276 0.00551 0.00484
O12 -0.00172 -0.00059 -0.00256
O13 -0.03089 -0.00488 0.01794
O14 -0.00025 0.00134 -0.00072
O15 -0.00230 -0.00061 0.00010
O16 -0.00019 0.00079 0.00239
O17 0.00365 0.00007 -0.00484
O18 -0.00122 0.00506 0.00519
O19 -0.01009 -0.00575 0.01631
O20 0.00208 0.00200 -0.00358
O21 0.00215 -0.00010 0.00005
O22 -0.00311 0.00054 -0.00158
O23 -0.00357 -0.00084 -0.00062
O24 -0.00219 0.00216 0.00190
Al1 -0.12379 -0.09260 0.02851
Al2 0.00048 0.00102 0.00827
Al3 0.00321 0.00066 0.00019
Al4 0.00121 -0.00201 -0.00152
Al5 -0.00284 -0.00161 0.00202
Al6 0.01262 -0.00947 -0.00170
Al7 0.00994 0.00643 0.00198
Al8 -0.00143 0.00032 0.00203
Sc1 -0.02251 -0.00170 -0.00029
Sc2 -0.01973 -0.01129 -0.00270
Sc3 0.00340 -0.00355 0.00136
Sc4 -0.00577 0.00324 -0.00581
Sc5 -0.00035 -0.00296 -0.00375
Ce1 -0.01356 0.00070 -0.00661
Ce2 0.00150 0.00100 0.00563
Ce3 0.00090 0.00150 -0.00348

O4 moved by -0.00053 0.01499 0.00001
O1 0.00010 0.00537 -0.00332
O2 0.01115 0.00493 0.00920
O3 -0.01232 0.00420 -0.00385
O4 -0.10911 -0.25922 0.01637
O5 -0.00439 0.01175 0.00917
O6 -0.00178 -0.00523 0.00361
O7 0.00561 0.01799 0.01005
O8 0.01053 0.03300 -0.00895
O9 0.00616 0.02475 -0.00802
O10 0.01873 -0.00625 0.00252
O11 -0.00867 0.00909 0.00313
O12 -0.00166 0.00054 -0.00406
O13 0.00554 -0.00911 -0.00663
O14 0.00191 -0.00080 -0.00011
O15 0.00026 0.00220 -0.00019
O16 -0.00151 0.00309 0.00216
O17 -0.00038 -0.01111 0.00723
O18 -0.00661 0.01072 0.00549
O19 0.00520 -0.00895 -0.00332
O20 0.00231 0.00723 -0.01239
O21 0.00046 -0.00111 -0.00202
O22 -0.00072 0.00103 0.00332
O23 -0.00065 -0.00155 -0.00169
O24 -0.00017 0.00548 0.00174
Al1 0.07776 0.10586 -0.02475
Al2 0.00103 -0.00196 -0.00992
Al3 -0.00204 -0.00722 0.00206
Al4 -0.00391 -0.01324 0.00090
Al5 -0.00029 -0.00576 0.00115
Al6 -0.00162 0.00701 -0.00436
Al7 0.00300 0.00335 0.00291
Al8 -0.00081 0.00663 0.00536
Sc1 -0.00487 0.02665 -0.00728
Sc2 0.00762 0.04596 0.01657
Sc3 0.00726 -0.02365 -0.00391
Sc4 -0.00042 -0.00816 0.00472
Sc5 0.00286 0.00318 -0.00460
Ce1 -0.00504 0.02138 -0.00149
Ce2 -0.00093 -0.00161 -0.00176
Ce3 0.00045 0.00358 0.00497

O4 moved by 0.00053 -0.01499 -0.00001
O1 0.00180 -0.00270 -0.00818
O2 -0.01082 -0.00875 -0.01119
O3 0.00680 -0.00483 0.00367
O4 0.11594 0.26019 -0.01780
O5 0.00598 -0.01073 -0.01082
O6 0.00009 0.00781 -0.00186
O7 -0.00228 -0.01853 -0.01111
O8 -0.01126 -0.03000 0.00789
O9 0.00473 -0.02612 0.00542
O10 -0.02043 0.00762 -0.00147
O11 -0.01157 -0.00245 0.00520
O12 0.00194 -0.00441 0.00861
O13 -0.00481 0.01010 0.00759
O14 0.00177 0.00043 -0.00065
O15 -0.00120 -0.00231 0.00103
O16 -0.00075 -0.00248 0.00028
O17 -0.00036 0.00914 -0.00894
O18 0.00658 -0.00906 -0.00109
O19 -0.00530 0.00740 0.00079
O20 0.00100 -0.00707 0.01061
O21 0.00052 0.00066 -0.00054
O22 -0.00089 -0.00080 -0.00400
O23 -0.00180 0.00145 0.00037
O24 0.00082 -0.00184 0.00159
Al1 -0.08583 -0.11347 0.02325
Al2 -0.00001 0.00052 0.01257
Al3 0.00461 0.00859 -0.00360
Al4 0.00549 0.01270 -0.00294
Al5 -0.00322 0.00448 0.00245
Al6 0.00193 -0.00849 0.00148
Al7 -0.00048 0.00094 -0.00097
Al8 0.00189 -0.00500 -0.00449
Sc1 -0.00013 -0.02508 -0.00125
Sc2 -0.00117 -0.04997 -0.00959
Sc3 -0.00006 0.01753 0.00683
Sc4 -0.00702 0.01309 -0.00826
Sc5 0.00053 -0.00524 0.00900
Ce1 0.00751 -0.02256 -0.00309
Ce2 0.00146 0.00334 0.00890
Ce3 -0.00197 -0.00406 -0.00574

O4 moved by -0.00277 -0.00314 0.01440
O1 0.00249 0.00111 -0.00488
O2 0.00428 0.00136 -0.00811
O3 0.00794 -0.00887 -0.00236
O4 0.10467 0.09541 -0.16609
O5 -0.00233 0.00409 -0.00189
O6 0.00332 0.00713 0.01441
O7 0.00358 0.00543 0.00564
O8 -0.00621 -0.01542 -0.00385
O9 0.00517 -0.01371 -0.00907
O10 0.00227 0.00182 -0.00606
O11 -0.01073 0.00349 0.00045
O12 0.00327 -0.00478 0.00459
O13 -0.02682 -0.00303 0.01155
O14 0.00301 -0.00004 0.00527
O15 -0.00044 0.00042 0.00310
O16 -0.00219 0.00047 0.00616
O17 0.00436 0.00677 0.02487
O18 -0.00279 0.00477 0.00005
O19 -0.02110 -0.00124 0.01307
O20 -0.00015 -0.01315 0.02374
O21 -0.00070 -0.00136 0.00490
O22 -0.00132 0.00332 0.00276
O23 -0.00065 -0.00174 0.00684
O24 -0.00035 -0.00090 0.00337
Al1 -0.07038 -0.07110 0.05033
Al2 -0.00424 -0.00545 0.00172
Al3 -0.00150 0.00176 0.00128
Al4 0.00377 0.00122 0.00289
Al5 -0.00396 0.00508 -0.00366
Al6 0.00419 -0.00854 -0.00432
Al7 0.00336 0.00681 -0.00325
Al8 -0.00221 0.00681 -0.01169
Sc1 -0.00358 -0.00475 0.01546
Sc2 0.00234 0.00046 0.03124
Sc3 0.00315 0.00548 0.01393
Sc4 -0.00153 0.00310 -0.00954
Sc5 0.00566 -0.00776 -0.00770
Ce1 0.00077 -0.00146 0.02010
Ce2 -0.00151 -0.00252 -0.00758
Ce3 -0.00287 -0.00047 -0.01768

O4 moved by 0.00277 0.00314 -0.01440
O1 -0.00059 0.00157 -0.00650
O2 -0.00375 -0.00520 0.00626
O3 -0.01360 0.00841 0.00236
O4 -0.10014 -0.09544 0.17327
O5 0.00378 -0.00298 0.00057
O6 -0.00512 -0.00476 -0.01297
O7 -0.00042 -0.00640 -0.00692
O8 0.00570 0.01874 0.00255
O9 0.00568 0.01198 0.00686
O10 -0.00435 -0.00033 0.00704
O11 -0.00950 0.00311 0.00790
O12 -0.00303 0.00080 -0.00016
O13 0.02688 0.00395 -0.01044
O14 0.00054 -0.00022 -0.00613
O15 -0.00050 -0.00066 -0.00235
O16 -0.00010 0.00016 -0.00372
O17 -0.00499 -0.00836 -0.02628
O18 0.00293 -0.00318 0.00427
O19 0.02176 -0.00023 -0.01605
O20 0.00355 0.01357 -0.02613
O21 0.00169 0.00080 -0.00756
O22 -0.00029 -0.00316 -0.00350
O23 -0.00174 0.00167 -0.00824
O24 0.00099 0.00464 0.00007
Al1 0.06639 0.06529 -0.05460
Al2 0.00536 0.00412 0.00081
Al3 0.00419 -0.00032 -0.00277
Al4 -0.00208 -0.00185 -0.00503
Al5 0.00048 -0.00654 0.00730
Al6 -0.00384 0.00688 0.00152
Al7 -0.00090 -0.00261 0.00516
Al8 0.00326 -0.00509 0.01259
Sc1 -0.00184 0.00815 -0.02628
Sc2 0.00339 -0.00732 -0.02718
Sc3 0.00395 -0.01174 -0.01122
Sc4 -0.00602 0.00191 0.00622
Sc5 -0.00236 0.00597 0.01210
Ce1 0.00111 0.00030 -0.02471
Ce2 0.00218 0.00420 0.01467
Ce3 0.00137 0.00020 0.01719

O5 moved by 0.01500 0.00002 0.00000
O1 0.01528 0.00622 0.00192
O2 0.01368 -0.00198 -0.00141
O3 0.00072 -0.00015 0.00001
O4 -0.00111 -0.00488 -0.00337
O5 -0.10363 0.05252 -0.04256
O6 0.00578 -0.00872 0.00847
O7 -0.00112 -0.00133 -0.00022
O8 0.00605 0.00355 -0.00842
O9 0.00377 0.01173 -0.00661
O10 -0.00256 0.00693 0.00298
O11 -0.00398 -0.00702 0.02243
O12 -0.00098 -0.00233 0.00564
O13 0.00307 0.00021 0.00231
O14 0.00259 0.00036 0.00181
O15 0.00239 0.00030 0.00217
O16 -0.00499 0.00036 0.00600
O17 -0.00110 -0.00016 -0.00122
O18 0.00163 0.00168 0.00174
O19 -0.00479 0.00227 -0.00446
O20 0.00065 0.00106 0.00031
O21 -0.00005 -0.00019 -0.00235
O22 0.00624 0.00276 -0.01007
O23 -0.00009 -0.00019 -0.00141
O24 0.00592 -0.01365 -0.00332
Al1 -0.00944 0.00331 0.00207
Al2 -0.01810 0.00289 -0.00008
Al3 0.00329 0.00077 -0.00633
Al4 0.05305 -0.06251 0.02457
Al5 -0.00153 -0.00544 -0.00620
Al6 -0.00242 -0.00115 -0.00349
Al7 -0.00208 0.00427 0.00164
Al8 0.00245 0.00001 0.00006
Sc1 -0.00089 0.00207 -0.00375
Sc2 0.00700 -0.00416 0.00553
Sc3 -0.01089 -0.00783 0.00498
Sc4 -0.00411 0.00193 -0.00018
Sc5 0.02241 0.00845 -0.00731
Ce1 0.02219 0.00579 0.01533
Ce2 -0.00130 0.00237 0.00722
Ce3 -0.00297 -0.00011 -0.00442

O5 moved by -0.01500 -0.00002 0.00000
O1 -0.01360 -0.00372 -0.01362
O2 -0.01324 -0.00191 -0.00056
O3 -0.00621 -0.00037 -0.00017
O4 0.00210 0.00556 0.00587
O5 0.10643 -0.05079 0.03968
O6 -0.00748 0.01146 -0.00693
O7 0.00436 0.00053 -0.00101
O8 -0.00659 -0.00029 0.00741
O9 0.00716 -0.01361 0.00422
O10 0.00062 -0.00535 -0.00194
O11 -0.01632 0.01344 -0.01384
O12 0.00119 -0.00160 -0.00109
O13 -0.00268 0.00071 -0.00112
O14 0.00107 -0.00070 -0.00257
O15 -0.00331 -0.00046 -0.00134
O16 0.00279 0.00031 -0.00347
O17 0.00040 -0.00160 -0.00045
O18 -0.00151 -0.00005 0.00263
O19 0.00481 -0.00380 0.00175
O20 0.00267 -0.00090 -0.00213
O21 0.00106 -0.00035 -0.00012
O22 -0.00789 -0.00247 0.00923
O23 -0.00235 0.00010 0.00008
O24 -0.00534 0.01713 0.00663
Al1 0.00883 -0.00600 -0.00608
Al2 0.01923 -0.00435 0.00296
Al3 -0.00065 0.00066 0.00480
Al4 -0.05235 0.06141 -0.02644
Al5 -0.00209 0.00413 0.00984
Al6 0.00276 -0.00052 0.00060
Al7 0.00462 -0.00007 0.00030
Al8 -0.00133 0.00167 0.00081
Sc1 -0.00406 -0.00129 -0.00333
Sc2 -0.00152 -0.00356 -0.00153
Sc3 0.01802 0.00185 -0.00222
Sc4 -0.00341 0.00305 -0.00333
Sc5 -0.01930 -0.01071 0.01216
Ce1 -0.02019 -0.00647 -0.01927
Ce2 0.00189 -0.00071 -0.00005
Ce3 0.00142 -0.00034 0.00363

O5 moved by -0.00053 0.01499 0.00001
O1 0.00761 -0.00236 -0.00002
O2 0.00300 -0.00778 -0.00180
O3 -0.00420 0.00741 0.00078
O4 -0.00545 0.01162 0.00637
O5 0.05261 -0.34971 0.11327
O6 -0.01106 0.00891 -0.00370
O7 0.00194 -0.00032 -0.00221
O8 0.00156 -0.00335 -0.00529
O9 0.01569 0.03075 -0.01274
O10 -0.00208 0.01263 0.00369
O11 -0.02296 0.00406 -0.01591
O12 0.00005 -0.00633 0.00477
O13 0.00415 0.00234 0.00453
O14 0.00154 0.00158 0.00168
O15 -0.00065 -0.00210 -0.00304
O16 -0.00203 -0.00908 0.00677
O17 0.00041 0.00253 -0.00087
O18 0.00082 0.00345 -0.00109
O19 0.00704 0.03027 -0.00436
O20 0.00283 0.00623 0.00164
O21 -0.00200 0.00537 -0.01416
O22 0.00916 -0.00875 -0.00364
O23 -0.00102 0.00455 0.00138
O24 -0.02032 0.03205 0.01166
Al1 0.00027 0.00491 -0.00364
Al2 0.00037 0.00929 0.00050
Al3 -0.00070 0.00449 0.00881
Al4 -0.05248 0.18463 -0.05551
Al5 -0.00482 -0.00374 -0.00891
Al6 -0.00151 -0.00568 -0.00291
Al7 -0.00281 -0.01589 -0.00008
Al8 -0.00156 -0.00316 0.00007
Sc1 0.00291 -0.02049 -0.00912
Sc2 0.00561 -0.01459 0.00728
Sc3 -0.00160 -0.00383 0.00605
Sc4 -0.00311 0.00684 0.00331
Sc5 0.00738 0.05285 -0.03594
Ce1 0.01180 0.02903 0.00967
Ce2 0.00277 0.00458 -0.00684
Ce3 0.00087 -0.00324 -0.00047

O5 moved by 0.00053 -0.01499 -0.00001
O1 -0.00563 0.00509 -0.01138
O2 -0.00249 0.00367 -0.00035
O3 -0.00128 -0.00795 -0.00091
O4 0.00645 -0.01095 -0.00388
O5 -0.05932 0.36653 -0.12083
O6 0.00927 -0.00639 0.00529
O7 0.00123 -0.00055 0.00105
O8 -0.00200 0.00668 0.00406
O9 -0.00499 -0.03305 0.01060
O10 0.00014 -0.01113 -0.00271
O11 0.00274 0.00257 0.02420
O12 0.00013 0.00239 -0.00038
O13 -0.00372 -0.00144 -0.00335
O14 0.00200 -0.00181 -0.00246
O15 -0.00032 0.00184 0.00384
O16 -0.00029 0.00972 -0.00415
O17 -0.00115 -0.00433 -0.00085
O18 -0.00072 -0.00179 0.00548
O19 -0.00667 -0.03108 0.00147
O20 0.00048 -0.00611 -0.00359
O21 0.00294 -0.00587 0.01150
O22 -0.01085 0.00883 0.00295
O23 -0.00134 -0.00464 -0.00281
O24 0.02134 -0.02858 -0.00830
Al1 -0.00099 -0.00743 -0.00012
Al2 0.00065 -0.01062 0.00224
Al3 0.00340 -0.00306 -0.01030
Al4 0.06097 -0.20293 0.06095
Al5 0.00132 0.00230 0.01260
Al6 0.00186 0.00397 0.00000
Al7 0.00520 0.02016 0.00199
Al8 0.00265 0.00487 0.00083
Sc1 -0.00773 0.02139 0.00210
Sc2 -0.00016 0.00689 -0.00335
Sc3 0.00874 -0.00242 -0.00328
Sc4 -0.00443 -0.00185 -0.00677
Sc5 -0.00373 -0.05372 0.03755
Ce1 -0.00927 -0.02936 -0.01273
Ce2 -0.00199 -0.00288 0.01389
Ce3 -0.00241 0.00302 -0.00012

O5 moved by -0.00277 -0.00314 0.01440
O1 0.00182 0.00538 -0.01270
O2 0.00242 -0.00157 -0.01119
O3 -0.00475 -0.00320 -0.00499
O4 -0.00393 0.00831 0.00069
O5 -0.03190 0.17524 -0.21702
O6 0.01078 -0.00923 -0.00121
O7 -0.00087 -0.00065 0.00806
O8 -0.00922 -0.00244 0.01348
O9 0.00001 -0.02231 -0.00158
O10 -0.00196 0.00810 0.00551
O11 0.01315 -0.01265 0.02417
O12 -0.00201 -0.00138 0.01257
O13 0.00345 0.00155 0.00778
O14 0.00266 0.00129 0.00456
O15 0.00155 0.00052 0.00882
O16 0.00375 0.01103 0.02673
O17 -0.00072 -0.00197 0.00628
O18 0.00100 0.00067 0.00693
O19 -0.00482 -0.01656 -0.01684
O20 0.00278 0.00133 -0.00365
O21 0.00408 -0.01045 0.02359
O22 -0.02492 0.00240 0.00883
O23 -0.00194 -0.00178 0.00044
O24 -0.00111 0.00588 -0.00784
Al1 0.00538 -0.00594 -0.00439
Al2 0.00478 -0.00398 0.01561
Al3 0.00330 0.00121 -0.01833
Al4 0.02468 -0.08317 0.06378
Al5 -0.01001 -0.00920 0.00170
Al6 -0.00208 -0.00147 -0.00812
Al7 0.00527 0.00631 0.00421
Al8 0.00671 0.00517 -0.00694
Sc1 -0.00527 0.00969 0.01270
Sc2 0.00533 -0.00287 -0.00838
Sc3 0.00738 0.00375 0.01014
Sc4 -0.00569 0.00308 -0.02462
Sc5 -0.00952 -0.04429 0.07399
Ce1 0.00871 -0.00854 0.02290
Ce2 0.00662 -0.01067 -0.00562
Ce3 -0.00485 0.00340 -0.01007

O5 moved by 0.00277 0.00314 -0.01440
O1 0.00022 -0.00273 0.00136
O2 -0.00212 -0.00243 0.00915
O3 -0.00078 0.00274 0.00485
O4 0.00486 -0.00779 0.00176
O5 0.03054 -0.17702 0.22313
O6 -0.01267 0.01185 0.00304
O7 0.00418 -0.00017 -0.00938
O8 0.00860 0.00574 -0.01470
O9 0.01090 0.02041 -0.00092
O10 0.00000 -0.00662 -0.00448
O11 -0.03302 0.01903 -0.01590
O12 0.00228 -0.00250 -0.00805
O13 -0.00309 -0.00063 -0.00665
O14 0.00103 -0.00168 -0.00532
O15 -0.00250 -0.00065 -0.00805
O16 -0.00611 -0.01075 -0.02473
O17 0.00004 0.00026 -0.00801
O18 -0.00089 0.00094 -0.00263
O19 0.00491 0.01532 0.01449
O20 0.00051 -0.00112 0.00193
O21 -0.00316 0.01022 -0.02667
O22 0.02386 -0.00230 -0.00958
O23 -0.00053 0.00177 -0.00172
O24 0.00146 -0.00178 0.01131
Al1 -0.00601 0.00329 0.00067
Al2 -0.00389 0.00276 -0.01318
Al3 -0.00073 0.00027 0.01685
Al4 -0.02140 0.07870 -0.06567
Al5 0.00655 0.00791 0.00165
Al6 0.00245 -0.00016 0.00532
Al7 -0.00275 -0.00234 -0.00230
Al8 -0.00572 -0.00365 0.00788
Sc1 0.00040 -0.00897 -0.01990
Sc2 0.00012 -0.00477 0.01248
Sc3 -0.00030 -0.00990 -0.00719
Sc4 -0.00178 0.00197 0.02140
Sc5 0.01345 0.04810 -0.07704
Ce1 -0.00605 0.00823 -0.02717
Ce2 -0.00624 0.01250 0.01276
Ce3 0.00341 -0.00402 0.00923

O6 moved by 0.01500 0.00002 0.00000
O1 -0.00217 0.00862 -0.00490
O2 0.01091 0.00723 -0.02056
O3 -0.00245 -0.00806 -0.00579
O4 -0.00215 -0.00075 0.00486
O5 0.00736 -0.00952 0.01070
O6 -0.24656 -0.11197 0.03095
O7 0.00259 -0.00017 -0.00020
O8 -0.00301 0.00232 -0.00347
O9 0.00562 0.00258 0.00177
O10 0.00002 0.00102 0.00158
O11 -0.00723 0.00355 0.00523
O12 0.00228 -0.00211 0.00289
O13 -0.00003 -0.00107 0.00226
O14 0.00098 -0.00141 -0.00076
O15 -0.00268 0.00157 0.00392
O16 0.00030 -0.00669 -0.00364
O17 0.00084 -0.00020 0.00015
O18 -0.00088 0.00050 0.00116
O19 0.02220 0.00985 0.00880
O20 -0.00307 0.00721 -0.00546
O21 0.00850 0.00392 -0.01899
O22 0.05252 0.01177 0.00201
O23 0.00508 -0.00239 0.00083
O24 0.00312 0.00208 0.00064
Al1 0.00708 0.00011 0.00362
Al2 0.11105 0.07587 -0.02919
Al3 -0.00035 0.00059 -0.00210
Al4 -0.00206 0.00311 -0.00266
Al5 0.00422 -0.00064 0.00101
Al6 -0.00062 0.00037 -0.00159
Al7 -0.01042 0.00156 0.00540
Al8 -0.00537 -0.00294 -0.00083
Sc1 0.02383 0.00600 0.00183
Sc2 0.00315 -0.00403 0.00029
Sc3 0.00644 -0.00463 0.00432
Sc4 -0.00046 0.00455 0.00377
Sc5 0.00891 0.00267 0.00617
Ce1 -0.00840 0.00088 -0.00801
Ce2 -0.00391 -0.00128 0.00180
Ce3 0.01485 -0.00005 0.00221

O6 moved by -0.01500 -0.00002 0.00000
O1 0.00419 -0.00583 -0.00658
O2 -0.01037 -0.01129 0.01867
O3 -0.00289 0.00759 0.00568
O4 0.00304 0.00134 -0.00250
O5 -0.00590 0.01035 -0.01189
O6 0.24638 0.12444 -0.03158
O7 0.00066 -0.00065 -0.00109
O8 0.00251 0.00098 0.00226
O9 0.00521 -0.00466 -0.00427
O10 -0.00196 0.00056 -0.00049
O11 -0.01301 0.00300 0.00316
O12 -0.00202 -0.00182 0.00168
O13 0.00042 0.00198 -0.00099
O14 0.00271 0.00101 0.00001
O15 0.00178 -0.00167 -0.00303
O16 -0.00266 0.00711 0.00593
O17 -0.00156 -0.00156 -0.00188
O18 0.00099 0.00113 0.00318
O19 -0.02173 -0.01093 -0.01112
O20 0.00626 -0.00719 0.00371
O21 -0.00750 -0.00430 0.01602
O22 -0.05403 -0.01193 -0.00289
O23 -0.00751 0.00238 -0.00224
O24 -0.00248 0.00157 0.00272
Al1 -0.00775 -0.00278 -0.00742
Al2 -0.11626 -0.08534 0.03453
Al3 0.00293 0.00086 0.00056
Al4 0.00379 -0.00349 0.00053
Al5 -0.00767 -0.00059 0.00252
Al6 0.00094 -0.00202 -0.00131
Al7 0.01286 0.00249 -0.00348
Al8 0.00644 0.00454 0.00177
Sc1 -0.02882 -0.00508 -0.00876
Sc2 0.00236 -0.00364 0.00378
Sc3 0.00059 -0.00148 -0.00146
Sc4 -0.00696 0.00045 -0.00711
Sc5 -0.00147 -0.00610 -0.00223
Ce1 0.01040 -0.00212 0.00323
Ce2 0.00437 0.00310 0.00546
Ce3 -0.01629 -0.00045 -0.00310

O6 moved by -0.00053 0.01499 0.00001
O1 0.00690 0.03292 -0.00858
O2 0.00990 -0.00470 -0.01598
O3 -0.01385 0.01183 0.00773
O4 0.00144 -0.00625 0.00604
O5 -0.00952 0.00823 -0.01248
O6 -0.10707 -0.25490 0.01960
O7 0.00179 0.00024 0.00221
O8 -0.00109 0.00291 -0.00087
O9 0.00802 0.01681 0.00828
O10 -0.00112 0.00001 0.00099
O11 -0.00983 0.00557 0.00309
O12 -0.00162 -0.00374 0.00024
O13 0.00082 0.00068 -0.00648
O14 -0.00002 0.00573 0.00172
O15 0.00007 -0.00426 0.00640
O16 -0.00592 0.01038 0.00736
O17 0.00051 0.00134 -0.00004
O18 -0.00026 0.00249 0.00407
O19 0.01076 -0.00828 -0.00049
O20 0.00617 0.03213 -0.01121
O21 0.00486 -0.00809 -0.00109
O22 0.00341 0.00318 0.00411
O23 -0.00579 0.00192 -0.00223
O24 0.00156 0.00778 0.00052
Al1 0.00246 0.00381 0.00545
Al2 0.07404 0.10321 -0.02041
Al3 -0.00023 0.00212 -0.00181
Al4 -0.00255 -0.01121 0.00218
Al5 0.00592 -0.02205 -0.00272
Al6 0.00067 -0.00259 -0.00232
Al7 0.00542 -0.00098 0.00236
Al8 0.00070 0.00267 0.00243
Sc1 0.00772 0.04345 0.01102
Sc2 0.00180 -0.00441 -0.00294
Sc3 0.00606 -0.01602 0.00504
Sc4 -0.00213 0.00439 -0.00730
Sc5 0.00416 0.02214 0.00191
Ce1 -0.00078 0.00791 0.00286
Ce2 -0.00186 -0.01144 -0.00239
Ce3 -0.00151 0.02508 -0.00626

O6 moved by 0.00053 -0.01499 -0.00001
O1 -0.00523 -0.03069 -0.00280
O2 -0.00938 0.00087 0.01375
O3 0.00817 -0.01230 -0.00777
O4 -0.00046 0.00674 -0.00361
O5 0.01110 -0.00713 0.01101
O6 0.11089 0.25784 -0.02232
O7 0.00144 -0.00105 -0.00341
O8 0.00057 0.00043 -0.00029
O9 0.00286 -0.01845 -0.01051
O10 -0.00082 0.00154 0.00006
O11 -0.01041 0.00101 0.00528
O12 0.00182 -0.00021 0.00428
O13 -0.00040 0.00024 0.00763
O14 0.00362 -0.00609 -0.00255
O15 -0.00101 0.00408 -0.00557
O16 0.00378 -0.00975 -0.00501
O17 -0.00123 -0.00314 -0.00166
O18 0.00037 -0.00084 0.00033
O19 -0.01066 0.00665 -0.00225
O20 -0.00267 -0.03134 0.00907
O21 -0.00400 0.00752 -0.00136
O22 -0.00498 -0.00281 -0.00480
O23 0.00336 -0.00205 0.00085
O24 -0.00093 -0.00409 0.00286
Al1 -0.00306 -0.00640 -0.00921
Al2 -0.08020 -0.10945 0.02544
Al3 0.00286 -0.00071 0.00025
Al4 0.00419 0.01061 -0.00428
Al5 -0.00943 0.02068 0.00643
Al6 -0.00034 0.00092 -0.00057
Al7 -0.00290 0.00530 -0.00039
Al8 0.00043 -0.00092 -0.00156
Sc1 -0.01144 -0.03922 -0.01517
Sc2 0.00368 -0.00325 0.00688
Sc3 0.00107 0.00979 -0.00233
Sc4 -0.00537 0.00049 0.00383
Sc5 -0.00021 -0.02408 0.00249
Ce1 0.00265 -0.00902 -0.00732
Ce2 0.00247 0.01306 0.00954
Ce3 -0.00021 -0.02476 0.00476

O6 moved by -0.00277 -0.00314 0.01440
O1 0.00044 -0.00799 -0.01386
O2 -0.02255 -0.01452 0.02359
O3 -0.00775 0.00774 0.00162
O4 0.00368 0.00462 0.01442
O5 0.00903 -0.00323 -0.00211
O6 0.10095 0.09939 -0.15869
O7 0.00176 0.00220 0.00247
O8 0.00104 -0.00009 0.00839
O9 0.00660 0.00425 0.00407
O10 0.00063 0.00195 0.00364
O11 -0.01061 0.00189 0.00988
O12 0.00198 -0.00199 0.00944
O13 -0.00270 -0.00120 0.01613
O14 0.00288 -0.00513 -0.00072
O15 0.00106 0.00731 0.01183
O16 -0.00350 0.00379 0.00001
O17 -0.00103 -0.00398 0.00306
O18 -0.00073 0.00153 0.00717
O19 0.00341 -0.00017 -0.00772
O20 -0.00131 -0.01128 -0.01413
O21 -0.01806 -0.00106 0.01342
O22 -0.00625 0.00147 -0.00728
O23 0.00290 -0.00298 -0.00620
O24 -0.00051 0.00121 -0.00183
Al1 -0.00051 -0.00128 -0.02002
Al2 -0.06645 -0.06629 0.05605
Al3 -0.00253 -0.00121 -0.00794
Al4 -0.00062 0.00162 -0.00091
Al5 -0.00527 0.00164 0.00840
Al6 -0.00034 0.00052 -0.00688
Al7 0.00440 0.00072 0.00899
Al8 0.00364 0.00672 -0.00154
Sc1 -0.00281 0.00125 0.02601
Sc2 0.00209 -0.00696 -0.00739
Sc3 0.00362 -0.00130 -0.00431
Sc4 0.00114 -0.00378 -0.01315
Sc5 -0.00162 -0.00545 0.02785
Ce1 0.00260 -0.00320 -0.01198
Ce2 0.00123 0.00147 0.00790
Ce3 0.00011 -0.00823 0.02232

O6 moved by 0.00277 0.00314 -0.01440
O1 0.00149 0.01082 0.00230
O2 0.02248 0.01029 -0.02533
O3 0.00228 -0.00827 -0.00183
O4 -0.00265 -0.00395 -0.01181
O5 -0.00756 0.00429 0.00047
O6 -0.09915 -0.09599 0.16333
O7 0.00150 -0.00301 -0.00370
O8 -0.00153 0.00336 -0.00962
O9 0.00423 -0.00623 -0.00652
O10 -0.00258 -0.00038 -0.00261
O11 -0.00968 0.00468 -0.00158
O12 -0.00181 -0.00197 -0.00495
O13 0.00315 0.00216 -0.01509
O14 0.00078 0.00493 0.00004
O15 -0.00201 -0.00765 -0.01114
O16 0.00127 -0.00311 0.00249
O17 0.00035 0.00229 -0.00471
O18 0.00085 0.00012 -0.00285
O19 -0.00350 -0.00136 0.00496
O20 0.00466 0.01156 0.01252
O21 0.01954 0.00056 -0.01629
O22 0.00471 -0.00110 0.00666
O23 -0.00542 0.00293 0.00498
O24 0.00114 0.00245 0.00516
Al1 -0.00016 -0.00130 0.01618
Al2 0.06415 0.06177 -0.05371
Al3 0.00518 0.00270 0.00642
Al4 0.00235 -0.00215 -0.00113
Al5 0.00175 -0.00306 -0.00493
Al6 0.00068 -0.00225 0.00404
Al7 -0.00189 0.00353 -0.00710
Al8 -0.00255 -0.00513 0.00237
Sc1 -0.00186 0.00033 -0.03298
Sc2 0.00338 -0.00077 0.01140
Sc3 0.00343 -0.00480 0.00724
Sc4 -0.00868 0.00886 0.00972
Sc5 0.00527 0.00342 -0.02344
Ce1 -0.00051 0.00201 0.00751
Ce2 -0.00074 0.00003 -0.00084
Ce3 -0.00232 0.00941 -0.02566

O7 moved by 0.01500 0.00002 0.00000
O1 0.00306 0.00132 -0.00542
O2 0.00367 -0.00183 0.00009
O3 -0.00130 0.00059 0.00146
O4 0.00121 0.00439 0.00436
O5 -0.00201 0.00071 -0.00384
O6 0.00011 0.00152 0.00122
O7 -0.27610 -0.12165 0.03729
O8 0.00572 -0.00702 0.00989
O9 0.00245 -0.00154 0.00237
O10 0.00051 -0.01222 -0.00882
O11 -0.00051 0.01083 -0.01228
O12 -0.00252 0.00800 0.00326
O13 0.00332 0.00041 0.00002
O14 0.00752 -0.00171 0.00115
O15 0.05461 0.01125 0.00106
O16 0.00803 0.00463 -0.01779
O17 -0.00515 0.00647 -0.00498
O18 0.02057 0.00967 0.01278
O19 -0.00103 -0.00127 -0.00268
O20 0.00270 0.00091 0.00001
O21 0.00153 -0.00756 -0.00623
O22 -0.00273 0.00205 0.00367
O23 -0.00186 -0.00107 -0.00066
O24 -0.00056 0.00002 0.00343
Al1 -0.00333 0.00178 -0.00294
Al2 -0.00167 -0.00064 0.00021
Al3 0.13565 0.09248 -0.03715
Al4 0.00840 0.00079 0.00420
Al5 -0.00735 -0.00468 0.00083
Al6 -0.01220 -0.00215 0.00188
Al7 0.00006 0.00343 0.00096
Al8 0.00710 0.00046 -0.00070
Sc1 -0.00170 0.00011 -0.00538
Sc2 0.03081 0.00266 0.00844
Sc3 -0.00404 -0.00198 -0.00562
Sc4 0.00865 0.00249 0.00409
Sc5 0.00529 0.00133 0.00789
Ce1 0.00297 -0.00148 0.00140
Ce2 0.01526 0.00062 0.00514
Ce3 -0.00513 -0.00216 -0.00264

O7 moved by -0.01500 -0.00002 0.00000
O1 -0.00120 0.00131 -0.00605
O2 -0.00323 -0.00215 -0.00216
O3 -0.00418 -0.00113 -0.00164
O4 -0.00016 -0.00358 -0.00178
O5 0.00347 0.00028 0.00237
O6 -0.00181 0.00108 0.00050
O7 0.27649 0.10969 -0.03571
O8 -0.00621 0.01050 -0.01137
O9 0.00849 -0.00037 -0.00465
O10 -0.00263 0.01366 0.00977
O11 -0.01986 -0.00422 0.02047
O12 0.00258 -0.01207 0.00117
O13 -0.00291 0.00049 0.00117
O14 -0.00390 0.00133 -0.00185
O15 -0.05576 -0.01110 -0.00005
O16 -0.01030 -0.00412 0.02063
O17 0.00454 -0.00809 0.00322
O18 -0.02086 -0.00836 -0.00881
O19 0.00113 -0.00021 0.00000
O20 0.00064 -0.00075 -0.00181
O21 -0.00043 0.00727 0.00375
O22 0.00109 -0.00191 -0.00446
O23 -0.00057 0.00104 -0.00070
O24 0.00121 0.00367 -0.00015
Al1 0.00265 -0.00452 -0.00087
Al2 0.00274 -0.00074 0.00251
Al3 -0.12470 -0.08202 0.03249
Al4 -0.00669 -0.00126 -0.00634
Al5 0.00385 0.00342 0.00271
Al6 0.01262 0.00066 -0.00472
Al7 0.00245 0.00077 0.00100
Al8 -0.00610 0.00111 0.00165
Sc1 -0.00324 0.00070 -0.00177
Sc2 -0.02525 -0.01047 -0.00459
Sc3 0.01111 -0.00413 0.00860
Sc4 -0.02088 0.00433 -0.00707
Sc5 -0.00200 -0.00331 -0.00354
Ce1 -0.00107 0.00044 -0.00585
Ce2 -0.01478 0.00116 0.00210
Ce3 0.00368 0.00159 0.00184

O7 moved by -0.00053 0.01499 0.00001
O1 -0.00031 -0.00025 -0.00737
O2 0.00088 0.00051 -0.00188
O3 -0.00329 -0.00117 0.00040
O4 0.00446 0.01840 0.01195
O5 -0.00010 0.00050 -0.00107
O6 -0.00065 0.00195 0.00371
O7 -0.10623 -0.25647 0.01036
O8 -0.00932 0.00703 -0.01155
O9 0.00675 -0.00697 0.00239
O10 -0.01711 0.01461 0.01127
O11 -0.00203 0.00086 -0.00883
O12 0.00915 0.03592 0.00104
O13 0.00133 0.00604 -0.00083
O14 -0.00167 0.00109 -0.00170
O15 0.00038 0.00197 0.00477
O16 0.00377 -0.00759 0.00077
O17 0.00264 0.02870 -0.01071
O18 0.00865 -0.00705 0.00314
O19 -0.00030 0.00110 0.00023
O20 0.00249 0.00234 0.00040
O21 -0.00437 0.00967 0.00483
O22 -0.00014 -0.00481 0.00506
O23 -0.00320 0.00565 0.00176
O24 0.00179 0.00234 -0.00593
Al1 -0.00383 -0.01207 0.00077
Al2 -0.00086 0.00094 0.00046
Al3 0.08761 0.10231 -0.02471
Al4 0.00289 0.00483 0.00556
Al5 -0.00139 0.00072 0.00324
Al6 0.00548 -0.00286 0.00133
Al7 0.00177 -0.00002 -0.00021
Al8 0.00861 -0.01993 -0.00413
Sc1 -0.00310 0.00047 -0.00909
Sc2 0.01174 0.03960 0.01911
Sc3 0.00198 0.00589 0.00565
Sc4 -0.00580 0.02532 -0.00207
Sc5 0.00317 0.00093 -0.00344
Ce1 0.00341 -0.01379 0.00250
Ce2 -0.00179 0.02522 -0.00039
Ce3 -0.00347 -0.01194 -0.00682

O7 moved by 0.00053 -0.01499 -0.00001
O1 0.00224 0.00294 -0.00409
O2 -0.00037 -0.00458 -0.00020
O3 -0.00219 0.00068 -0.00056
O4 -0.00346 -0.01806 -0.00971
O5 0.00154 0.00038 -0.00045
O6 -0.00105 0.00066 -0.00207
O7 0.10444 0.25653 -0.00725
O8 0.00870 -0.00381 0.01034
O9 0.00413 0.00518 -0.00474
O10 0.01548 -0.01318 -0.01045
O11 -0.01829 0.00546 0.01728
O12 -0.00863 -0.03923 0.00330
O13 -0.00089 -0.00520 0.00204
O14 0.00524 -0.00133 0.00098
O15 -0.00142 -0.00230 -0.00399
O16 -0.00587 0.00830 0.00155
O17 -0.00350 -0.03105 0.00933
O18 -0.00856 0.00883 0.00125
O19 0.00044 -0.00264 -0.00299
O20 0.00084 -0.00213 -0.00227
O21 0.00522 -0.01020 -0.00739
O22 -0.00145 0.00503 -0.00580
O23 0.00086 -0.00572 -0.00303
O24 -0.00117 0.00133 0.00933
Al1 0.00328 0.00954 -0.00463
Al2 0.00190 -0.00230 0.00232
Al3 -0.07825 -0.09740 0.02116
Al4 -0.00125 -0.00538 -0.00775
Al5 -0.00216 -0.00210 0.00038
Al6 -0.00515 0.00110 -0.00425
Al7 0.00072 0.00423 0.00217
Al8 -0.00757 0.02166 0.00488
Sc1 -0.00181 0.00032 0.00210
Sc2 -0.00760 -0.05076 -0.01817
Sc3 0.00512 -0.01204 -0.00286
Sc4 -0.00235 -0.02047 -0.00133
Sc5 0.00018 -0.00281 0.00791
Ce1 -0.00176 0.01312 -0.00659
Ce2 0.00247 -0.02418 0.00812
Ce3 0.00194 0.01158 0.00611

O7 moved by -0.00277 -0.00314 0.01440
O1 0.00263 0.00106 0.00122
O2 -0.00028 -0.00315 0.00507
O3 -0.00093 0.00076 0.00333
O4 0.00228 0.00605 0.00742
O5 0.00179 -0.00111 0.00839
O6 -0.00064 0.00386 0.00390
O7 0.10977 0.08506 -0.16070
O8 0.00738 -0.00207 -0.00117
O9 0.00895 0.00231 0.01143
O10 -0.00861 0.01216 0.00230
O11 -0.02869 -0.00645 0.02419
O12 -0.00122 -0.01256 -0.00665
O13 -0.00094 0.00031 -0.00270
O14 0.00503 -0.00313 -0.00626
O15 -0.00591 0.00108 -0.00581
O16 -0.02176 -0.00088 0.01794
O17 -0.00258 -0.01129 -0.01335
O18 0.00335 0.00171 -0.00372
O19 -0.00072 0.00015 0.00356
O20 0.00092 -0.00306 0.00268
O21 -0.00172 0.00347 -0.00257
O22 0.00118 0.00795 0.01141
O23 0.00003 -0.00532 -0.00095
O24 -0.00326 -0.00066 0.01836
Al1 -0.00181 0.00041 -0.00174
Al2 -0.00337 -0.00269 -0.00590
Al3 -0.06981 -0.06265 0.05447
Al4 0.00115 -0.00022 -0.01904
Al5 0.00133 0.00552 -0.00049
Al6 0.00421 -0.00208 0.00763
Al7 0.00033 0.00408 -0.00452
Al8 -0.00318 0.00314 0.00685
Sc1 -0.00246 -0.00227 -0.01318
Sc2 0.00217 0.00001 0.03182
Sc3 0.00334 -0.00535 -0.00719
Sc4 -0.00880 -0.00063 0.02289
Sc5 0.00645 -0.00739 -0.00889
Ce1 0.00122 0.00142 -0.00824
Ce2 0.00286 -0.00822 0.02392
Ce3 0.00037 0.00068 0.00428

O7 moved by 0.00277 0.00314 -0.01440
O1 -0.00067 0.00162 -0.01260
O2 0.00080 -0.00085 -0.00707
O3 -0.00455 -0.00129 -0.00345
O4 -0.00121 -0.00534 -0.00494
O5 -0.00034 0.00211 -0.00985
O6 -0.00104 -0.00124 -0.00226
O7 -0.11030 -0.08641 0.15640
O8 -0.00791 0.00536 0.00009
O9 0.00182 -0.00429 -0.01394
O10 0.00666 -0.01065 -0.00121
O11 0.00885 0.01317 -0.01610
O12 0.00139 0.00846 0.01114
O13 0.00137 0.00058 0.00391
O14 -0.00136 0.00281 0.00540
O15 0.00494 -0.00140 0.00656
O16 0.01900 0.00152 -0.01518
O17 0.00183 0.00944 0.01151
O18 -0.00312 -0.00001 0.00818
O19 0.00084 -0.00164 -0.00624
O20 0.00239 0.00316 -0.00456
O21 0.00270 -0.00403 -0.00016
O22 -0.00272 -0.00755 -0.01199
O23 -0.00239 0.00507 -0.00046
O24 0.00382 0.00431 -0.01483
Al1 0.00114 -0.00300 -0.00215
Al2 0.00435 0.00126 0.00860
Al3 0.07605 0.06697 -0.05557
Al4 0.00056 -0.00034 0.01695
Al5 -0.00485 -0.00677 0.00413
Al6 -0.00385 0.00035 -0.01044
Al7 0.00216 0.00021 0.00643
Al8 0.00425 -0.00136 -0.00588
Sc1 -0.00244 0.00314 0.00610
Sc2 0.00303 -0.00851 -0.02788
Sc3 0.00370 -0.00077 0.00986
Sc4 0.00109 0.00565 -0.02633
Sc5 -0.00303 0.00533 0.01334
Ce1 0.00059 -0.00240 0.00382
Ce2 -0.00163 0.00830 -0.01448
Ce3 -0.00191 -0.00095 -0.00486

O8 moved by 0.01500 0.00002 0.00000
O1 -0.00023 0.00171 -0.00370
O2 0.00921 -0.01766 0.02059
O3 -0.00274 0.00649 0.00340
O4 -0.00180 0.01117 -0.00308
O5 0.00706 0.00253 -0.00847
O6 -0.00360 0.00036 0.00143
O7 0.00758 -0.00928 0.00664
O8 -0.09885 0.05599 -0.03187
O9 0.00487 -0.01017 -0.00714
O10 0.00211 0.00066 0.00050
O11 0.00648 0.00417 0.00541
O12 0.01054 0.00123 0.00802
O13 0.00397 -0.01077 -0.00329
O14 0.00267 -0.00017 -0.00140
O15 0.00441 0.00231 -0.00798
O16 -0.00157 0.00048 0.00016
O17 -0.00114 -0.00003 0.00013
O18 -0.00517 0.00849 -0.00134
O19 0.00169 -0.00004 -0.00142
O20 0.00098 0.00059 -0.00144
O21 -0.00244 -0.00031 0.00229
O22 0.00191 0.00076 0.00154
O23 -0.00041 0.00037 0.00127
O24 0.00206 0.00139 0.00314
Al1 0.04744 -0.05525 0.01637
Al2 0.00303 -0.00207 -0.00476
Al3 -0.01476 0.00334 -0.00030
Al4 -0.00869 0.00379 0.00139
Al5 -0.00014 -0.00114 0.00202
Al6 -0.00326 0.00043 -0.00031
Al7 -0.00183 0.00265 -0.00124
Al8 0.00063 -0.00285 -0.00555
Sc1 0.00179 0.00076 0.00000
Sc2 0.00426 -0.00207 0.00124
Sc3 0.02718 -0.00219 0.00766
Sc4 0.01653 0.00896 -0.00774
Sc5 0.00123 -0.00216 0.00392
Ce1 -0.01768 -0.00451 0.00115
Ce2 -0.00150 0.00109 0.00034
Ce3 -0.00182 0.00097 0.00239

O8 moved by -0.01500 -0.00002 0.00000
O1 0.00216 0.00095 -0.00776
O2 -0.00868 0.01385 -0.02291
O3 -0.00277 -0.00702 -0.00355
O4 0.00274 -0.01058 0.00552
O5 -0.00558 -0.00147 0.00679
O6 0.00191 0.00223 0.00023
O7 -0.00435 0.00832 -0.00773
O8 0.09724 -0.05262 0.03182
O9 0.00593 0.00817 0.00471
O10 -0.00405 0.00088 0.00055
O11 -0.02687 0.00228 0.00286
O12 -0.01020 -0.00505 -0.00338
O13 -0.00352 0.01180 0.00451
O14 0.00095 -0.00014 0.00065
O15 -0.00529 -0.00255 0.00890
O16 -0.00071 0.00019 0.00216
O17 0.00043 -0.00171 -0.00181
O18 0.00537 -0.00675 0.00572
O19 -0.00160 -0.00142 -0.00130
O20 0.00234 -0.00042 -0.00040
O21 0.00339 -0.00023 -0.00497
O22 -0.00352 -0.00055 -0.00225
O23 -0.00200 -0.00046 -0.00260
O24 -0.00144 0.00226 0.00020
Al1 -0.04705 0.05275 -0.02019
Al2 -0.00202 0.00070 0.00746
Al3 0.01731 -0.00185 -0.00141
Al4 0.01036 -0.00422 -0.00332
Al5 -0.00340 -0.00019 0.00159
Al6 0.00356 -0.00211 -0.00258
Al7 0.00431 0.00158 0.00319
Al8 0.00052 0.00450 0.00637
Sc1 -0.00669 0.00007 -0.00708
Sc2 0.00127 -0.00560 0.00278
Sc3 -0.02012 -0.00451 -0.00540
Sc4 -0.02386 -0.00376 0.00397
Sc5 0.00215 0.00021 0.00058
Ce1 0.01949 0.00326 -0.00554
Ce2 0.00207 0.00057 0.00673
Ce3 0.00023 -0.00138 -0.00315

O8 moved by -0.00053 0.01499 0.00001
O1 0.00177 -0.00265 -0.00408
O2 -0.01730 0.00455 -0.02581
O3 -0.00302 0.01635 0.00617
O4 0.00790 0.03188 -0.00820
O5 0.00239 -0.00455 -0.00539
O6 -0.00009 0.00257 -0.00058
O7 -0.00734 0.00505 -0.00525
O8 0.06186 -0.36857 0.10411
O9 -0.00667 0.01500 0.00789
O10 -0.00216 0.00800 0.00107
O11 -0.00634 -0.00248 0.00430
O12 0.00553 -0.00505 0.00712
O13 -0.01652 0.02759 0.00892
O14 0.00225 0.00379 0.00083
O15 0.00751 -0.00752 -0.00236
O16 -0.00280 0.00488 -0.00875
O17 0.00055 0.00480 0.00095
O18 0.00883 0.04156 -0.00790
O19 0.00055 0.00232 -0.00339
O20 0.00211 0.00305 -0.00005
O21 -0.00019 -0.00760 0.00384
O22 -0.00113 -0.00185 -0.00398
O23 -0.00091 0.00159 0.00172
O24 0.00140 0.00117 0.00364
Al1 -0.05184 0.20588 -0.05034
Al2 -0.00227 0.00323 0.01203
Al3 0.00089 0.00936 -0.00053
Al4 0.00417 0.00734 -0.00415
Al5 -0.00321 -0.00322 0.00145
Al6 -0.00530 -0.01866 -0.00090
Al7 -0.00258 -0.00141 -0.00191
Al8 -0.00172 -0.00245 -0.00776
Sc1 0.00155 -0.01273 0.00012
Sc2 0.00894 -0.02431 -0.00137
Sc3 0.01031 0.01720 0.00156
Sc4 -0.00051 0.04594 -0.02561
Sc5 0.00241 0.00202 0.00591
Ce1 -0.00172 -0.00272 0.00208
Ce2 0.00153 -0.00094 0.00391
Ce3 0.00118 0.00160 -0.00931

O8 moved by 0.00053 -0.01499 -0.00001
O1 0.00016 0.00535 -0.00741
O2 0.01774 -0.00872 0.02377
O3 -0.00247 -0.01690 -0.00632
O4 -0.00679 -0.03090 0.01046
O5 -0.00099 0.00551 0.00395
O6 -0.00161 -0.00002 0.00223
O7 0.01063 -0.00576 0.00408
O8 -0.05491 0.35512 -0.09921
O9 0.01771 -0.01700 -0.01044
O10 0.00021 -0.00644 -0.00004
O11 -0.01388 0.00909 0.00410
O12 -0.00534 0.00103 -0.00265
O13 0.01664 -0.02651 -0.00766
O14 0.00134 -0.00408 -0.00153
O15 -0.00836 0.00740 0.00305
O16 0.00055 -0.00425 0.01112
O17 -0.00122 -0.00653 -0.00256
O18 -0.00901 -0.04090 0.01254
O19 -0.00044 -0.00381 0.00067
O20 0.00121 -0.00289 -0.00182
O21 0.00118 0.00703 -0.00649
O22 -0.00047 0.00208 0.00328
O23 -0.00149 -0.00169 -0.00307
O24 -0.00080 0.00251 -0.00029
Al1 0.04516 -0.18907 0.04040
Al2 0.00332 -0.00463 -0.00935
Al3 0.00176 -0.00797 -0.00097
Al4 -0.00242 -0.00798 0.00196
Al5 -0.00033 0.00186 0.00215
Al6 0.00572 0.01696 -0.00203
Al7 0.00508 0.00565 0.00388
Al8 0.00277 0.00419 0.00857
Sc1 -0.00645 0.01354 -0.00708
Sc2 -0.00358 0.01651 0.00528
Sc3 -0.00431 -0.02492 -0.00055
Sc4 -0.00711 -0.04138 0.02418
Sc5 0.00096 -0.00394 -0.00147
Ce1 0.00354 0.00180 -0.00649
Ce2 -0.00098 0.00253 0.00317
Ce3 -0.00271 -0.00189 0.00856

O8 moved by -0.00277 -0.00314 0.01440
O1 -0.00032 0.00245 0.00426
O2 0.02927 -0.02501 0.02163
O3 -0.00237 0.00808 0.00573
O4 -0.00294 -0.01658 -0.00138
O5 -0.00838 -0.00360 0.01331
O6 -0.00324 0.00085 0.00944
O7 0.01267 -0.01005 -0.00196
O8 -0.02341 0.16509 -0.20405
O9 -0.00140 0.01078 -0.00049
O10 -0.00269 -0.00218 -0.00399
O11 -0.01032 0.00463 -0.00453
O12 0.00118 0.00231 -0.00310
O13 -0.00201 0.00439 -0.00764
O14 0.00105 -0.00188 0.00100
O15 -0.02232 0.00094 0.00976
O16 0.00182 -0.00985 0.02494
O17 0.00072 0.00058 -0.00318
O18 -0.00434 -0.01914 -0.01147
O19 0.00088 -0.00043 0.00272
O20 0.00114 -0.00089 0.00599
O21 0.00465 0.00902 0.01957
O22 0.00099 0.00105 0.00794
O23 -0.00060 0.00104 0.00406
O24 0.00076 0.00205 0.00617
Al1 0.01576 -0.07408 0.05553
Al2 0.00210 -0.00081 -0.01671
Al3 0.00588 -0.00189 0.01135
Al4 0.00840 -0.00415 -0.00293
Al5 0.00423 0.00318 -0.00603
Al6 0.00381 0.00302 0.00080
Al7 -0.00199 0.00300 -0.00530
Al8 -0.00640 -0.00647 -0.00082
Sc1 0.00082 0.00067 -0.01341
Sc2 0.00062 0.00421 0.01724
Sc3 0.00460 -0.01915 0.02610
Sc4 -0.01252 -0.03114 0.06467
Sc5 0.00019 -0.00001 -0.01857
Ce1 0.00266 0.00600 0.00886
Ce2 -0.00358 0.00395 -0.00557
Ce3 0.00467 -0.01001 -0.00998

O8 moved by 0.00277 0.00314 -0.01440
O1 0.00222 0.00019 -0.01564
O2 -0.02923 0.02127 -0.02363
O3 -0.00309 -0.00852 -0.00587
O4 0.00392 0.01709 0.00391
O5 0.00994 0.00459 -0.01475
O6 0.00152 0.00179 -0.00770
O7 -0.00925 0.00914 0.00061
O8 0.02487 -0.15889 0.19526
O9 0.01222 -0.01264 -0.00180
O10 0.00078 0.00366 0.00498
O11 -0.00978 0.00194 0.01285
O12 -0.00105 -0.00618 0.00736
O13 0.00263 -0.00381 0.00868
O14 0.00251 0.00153 -0.00182
O15 0.02082 -0.00106 -0.00885
O16 -0.00401 0.01023 -0.02198
O17 -0.00143 -0.00236 0.00143
O18 0.00439 0.02058 0.01551
O19 -0.00075 -0.00103 -0.00537
O20 0.00218 0.00100 -0.00779
O21 -0.00357 -0.00925 -0.02188
O22 -0.00257 -0.00083 -0.00861
O23 -0.00176 -0.00112 -0.00538
O24 -0.00013 0.00161 -0.00270
Al1 -0.01741 0.07424 -0.05891
Al2 -0.00104 -0.00061 0.01934
Al3 -0.00311 0.00317 -0.01260
Al4 -0.00668 0.00363 0.00067
Al5 -0.00766 -0.00437 0.00960
Al6 -0.00349 -0.00453 -0.00362
Al7 0.00444 0.00122 0.00717
Al8 0.00739 0.00808 0.00183
Sc1 -0.00571 0.00013 0.00619
Sc2 0.00487 -0.01183 -0.01306
Sc3 0.00205 0.01192 -0.02376
Sc4 0.00476 0.03162 -0.06109
Sc5 0.00313 -0.00200 0.02278
Ce1 -0.00090 -0.00691 -0.01328
Ce2 0.00411 -0.00218 0.01252
Ce3 -0.00612 0.00947 0.00938

O9 moved by 0.01500 0.00002 0.00000
O1 0.00438 -0.00228 0.00150
O2 0.00321 -0.00273 -0.00133
O3 0.02739 0.01838 0.01545
O4 -0.00492 0.00099 -0.00003
O5 -0.00103 0.01077 -0.00450
O6 -0.00061 0.00401 0.00274
O7 -0.00144 0.00075 0.00275
O8 -0.00069 -0.01045 -0.01034
O9 -0.26303 -0.11941 0.03788
O10 0.00878 -0.00668 0.00892
O11 0.01506 0.01473 0.01076
O12 -0.00060 -0.00173 0.00341
O13 0.00317 -0.00005 0.00024
O14 0.00431 0.00096 -0.00046
O15 0.00230 -0.00089 0.00109
O16 -0.00303 0.00029 -0.00067
O17 -0.00108 -0.00338 0.00208
O18 0.01402 0.00855 -0.02292
O19 0.00230 -0.00487 -0.00417
O20 -0.00265 -0.00117 0.00103
O21 -0.00053 -0.00101 -0.00327
O22 0.00157 0.00044 -0.00019
O23 0.00120 -0.00151 0.00003
O24 0.02749 0.00481 -0.01621
Al1 -0.00125 0.00217 -0.00278
Al2 -0.00163 0.00046 0.00087
Al3 0.00073 -0.00122 -0.00791
Al4 0.12734 0.07467 -0.03153
Al5 0.00168 -0.00107 0.00027
Al6 -0.01026 -0.00619 -0.00150
Al7 -0.01359 0.01121 -0.00088
Al8 0.00138 0.00206 0.00040
Sc1 0.02323 0.00631 -0.00021
Sc2 0.02550 -0.00065 -0.00341
Sc3 0.01359 0.00372 0.00633
Sc4 -0.00090 0.00454 0.00662
Sc5 0.00324 -0.00212 0.00725
Ce1 -0.00094 -0.00123 -0.00297
Ce2 -0.00196 -0.00122 0.00720
Ce3 -0.00172 0.00005 -0.00150

O9 moved by -0.01500 -0.00002 0.00000
O1 -0.00240 0.00499 -0.01310
O2 -0.00271 -0.00121 -0.00074
O3 -0.03344 -0.01958 -0.01604
O4 0.00602 -0.00013 0.00239
O5 0.00234 -0.00990 0.00304
O6 -0.00102 -0.00121 -0.00095
O7 0.00460 -0.00164 -0.00403
O8 0.00035 0.01392 0.00933
O9 0.27057 0.10759 -0.03747
O10 -0.01077 0.00810 -0.00776
O11 -0.03532 -0.00794 -0.00224
O12 0.00080 -0.00215 0.00105
O13 -0.00274 0.00095 0.00098
O14 -0.00074 -0.00128 -0.00026
O15 -0.00327 0.00071 -0.00023
O16 0.00077 0.00031 0.00316
O17 0.00039 0.00175 -0.00397
O18 -0.01402 -0.00709 0.02786
O19 -0.00229 0.00332 0.00142
O20 0.00603 0.00132 -0.00268
O21 0.00150 0.00053 0.00068
O22 -0.00321 -0.00023 -0.00056
O23 -0.00361 0.00142 -0.00145
O24 -0.02668 -0.00101 0.01924
Al1 0.00051 -0.00489 -0.00107
Al2 0.00260 -0.00192 0.00195
Al3 0.00201 0.00264 0.00628
Al4 -0.11746 -0.06685 0.02639
Al5 -0.00530 -0.00015 0.00331
Al6 0.01065 0.00458 -0.00143
Al7 0.01616 -0.00691 0.00292
Al8 -0.00026 -0.00045 0.00048
Sc1 -0.02814 -0.00552 -0.00695
Sc2 -0.02009 -0.00709 0.00761
Sc3 -0.01091 -0.00823 -0.00348
Sc4 -0.00669 0.00042 -0.01015
Sc5 0.00017 0.00018 -0.00286
Ce1 0.00286 0.00016 -0.00135
Ce2 0.00264 0.00292 -0.00007
Ce3 0.00013 -0.00043 0.00076

O9 moved by -0.00053 0.01499 0.00001
O1 -0.00294 0.00406 -0.01385
O2 0.00075 0.00331 -0.00219
O3 0.01721 -0.00645 0.00192
O4 0.00263 0.02552 -0.00605
O5 0.01352 0.03265 -0.01345
O6 0.00270 0.01882 0.01070
O7 0.00114 -0.00655 0.00123
O8 -0.00952 0.01779 0.01372
O9 -0.10024 -0.23436 0.01235
O10 -0.01051 0.00432 -0.00325
O11 -0.00073 0.00716 0.01075
O12 -0.00039 0.00109 0.00455
O13 0.00001 0.00440 0.00097
O14 0.00217 -0.00181 -0.00160
O15 -0.00096 0.00042 0.00355
O16 -0.00107 -0.00101 0.00037
O17 0.00005 0.00573 -0.01103
O18 0.00544 -0.00803 0.00002
O19 -0.00624 0.00808 0.00234
O20 0.00193 -0.00829 0.00826
O21 0.00009 0.00279 -0.00057
O22 0.00012 0.00213 -0.00132
O23 -0.00144 -0.00040 -0.00020
O24 0.00368 -0.00676 -0.00165
Al1 -0.00472 -0.01583 0.00049
Al2 -0.00213 -0.00868 0.00399
Al3 0.00170 0.00071 -0.00950
Al4 0.07297 0.09102 -0.02146
Al5 -0.00353 0.00603 0.00716
Al6 0.00260 -0.00014 0.00031
Al7 0.00104 0.00739 -0.00198
Al8 0.00179 -0.00414 -0.00018
Sc1 -0.00019 0.03692 0.00115
Sc2 0.00120 0.01717 0.00577
Sc3 0.00776 0.02606 0.00317
Sc4 -0.00288 0.00709 -0.00919
Sc5 0.00428 -0.01221 0.00930
Ce1 0.00308 -0.01823 -0.00698
Ce2 0.00148 0.00509 0.00816
Ce3 -0.00183 -0.00288 -0.00578

O9 moved by 0.00053 -0.01499 -0.00001
O1 0.00482 -0.00148 0.00240
O2 -0.00030 -0.00737 0.00014
O3 -0.02286 0.00615 -0.00205
O4 -0.00166 -0.02545 0.00871
O5 -0.01181 -0.03131 0.01177
O6 -0.00447 -0.01652 -0.00921
O7 0.00206 0.00572 -0.00252
O8 0.00883 -0.01442 -0.01467
O9 0.10683 0.23382 -0.01159
O10 0.00863 -0.00269 0.00432
O11 -0.01948 -0.00078 -0.00247
O12 0.00061 -0.00504 -0.00009
O13 0.00038 -0.00345 0.00024
O14 0.00141 0.00154 0.00082
O15 0.00000 -0.00066 -0.00277
O16 -0.00120 0.00159 0.00206
O17 -0.00076 -0.00751 0.00933
O18 -0.00516 0.00979 0.00414
O19 0.00651 -0.00958 -0.00511
O20 0.00142 0.00864 -0.01015
O21 0.00089 -0.00330 -0.00208
O22 -0.00173 -0.00198 0.00054
O23 -0.00096 0.00035 -0.00115
O24 -0.00328 0.01041 0.00523
Al1 0.00417 0.01327 -0.00437
Al2 0.00321 0.00738 -0.00124
Al3 0.00097 0.00076 0.00805
Al4 -0.06552 -0.08876 0.01765
Al5 0.00001 -0.00735 -0.00356
Al6 -0.00228 -0.00162 -0.00321
Al7 0.00144 -0.00331 0.00390
Al8 -0.00072 0.00579 0.00105
Sc1 -0.00545 -0.03958 -0.01079
Sc2 0.00441 -0.02566 -0.00055
Sc3 -0.00140 -0.03204 -0.00033
Sc4 -0.00466 -0.00201 0.00582
Sc5 -0.00098 0.01032 -0.00478
Ce1 -0.00135 0.01717 0.00249
Ce2 -0.00084 -0.00333 -0.00114
Ce3 0.00031 0.00251 0.00515

O9 moved by -0.00277 -0.00314 0.01440
O1 0.00583 -0.00331 -0.00118
O2 -0.00023 -0.00235 -0.00547
O3 -0.00008 0.00037 -0.00933
O4 -0.00036 -0.01172 -0.00675
O5 -0.00677 -0.01954 -0.00114
O6 0.00127 0.00626 0.00627
O7 0.00569 0.00425 0.01257
O8 -0.00393 0.00918 -0.00033
O9 0.11272 0.08299 -0.16826
O10 0.00935 -0.00587 -0.00089
O11 -0.00833 0.00586 -0.00237
O12 0.00173 -0.00142 0.00306
O13 -0.00095 -0.00213 0.00165
O14 0.00207 -0.00161 0.00720
O15 -0.00140 0.00310 0.00383
O16 -0.00220 -0.00061 0.00766
O17 -0.00153 -0.01289 0.02037
O18 -0.02505 -0.00230 0.02201
O19 -0.00281 0.00266 -0.00284
O20 0.00558 0.00784 0.02136
O21 -0.00026 -0.00008 0.00387
O22 -0.00072 0.00025 0.00234
O23 -0.00020 0.00015 0.00425
O24 -0.02098 -0.00038 0.01165
Al1 0.00242 -0.00060 0.00204
Al2 -0.00228 0.00188 0.00385
Al3 -0.00302 -0.00410 -0.00090
Al4 -0.06306 -0.05423 0.05010
Al5 -0.00401 0.00408 -0.01092
Al6 0.00225 0.00479 -0.00619
Al7 0.00562 -0.00470 -0.00093
Al8 -0.00145 0.00567 -0.00488
Sc1 -0.00485 0.00011 0.02333
Sc2 -0.00041 -0.00609 0.01710
Sc3 -0.00003 -0.00546 0.03238
Sc4 -0.00038 -0.00414 -0.01315
Sc5 0.00361 0.00068 -0.00636
Ce1 0.00118 0.00618 0.00898
Ce2 -0.00133 0.00081 -0.01326
Ce3 -0.00269 -0.00359 -0.01071

O9 moved by 0.00277 0.00314 -0.01440
O1 -0.00394 0.00600 -0.01024
O2 0.00071 -0.00169 0.00341
O3 -0.00517 -0.00075 0.00928
O4 0.00137 0.01218 0.00902
O5 0.00825 0.02062 -0.00024
O6 -0.00292 -0.00358 -0.00453
O7 -0.00239 -0.00494 -0.01356
O8 0.00344 -0.00595 -0.00102
O9 -0.10522 -0.08446 0.16195
O10 -0.01111 0.00738 0.00182
O11 -0.01201 0.00056 0.01058
O12 -0.00150 -0.00252 0.00134
O13 0.00137 0.00298 -0.00048
O14 0.00149 0.00131 -0.00793
O15 0.00045 -0.00328 -0.00304
O16 -0.00009 0.00126 -0.00516
O17 0.00076 0.01088 -0.02166
O18 0.02448 0.00391 -0.01725
O19 0.00292 -0.00410 0.00015
O20 -0.00233 -0.00789 -0.02352
O21 0.00123 -0.00046 -0.00648
O22 -0.00090 -0.00003 -0.00304
O23 -0.00216 -0.00025 -0.00553
O24 0.02190 0.00407 -0.00820
Al1 -0.00305 -0.00189 -0.00587
Al2 0.00328 -0.00327 -0.00113
Al3 0.00561 0.00546 -0.00046
Al4 0.06814 0.05626 -0.05186
Al5 0.00053 -0.00545 0.01453
Al6 -0.00192 -0.00643 0.00329
Al7 -0.00318 0.00895 0.00276
Al8 0.00249 -0.00389 0.00573
Sc1 -0.00018 0.00001 -0.03045
Sc2 0.00640 -0.00373 -0.01011
Sc3 0.00688 -0.00062 -0.02950
Sc4 -0.00710 0.00898 0.00977
Sc5 -0.00023 -0.00264 0.01071
Ce1 0.00061 -0.00713 -0.01328
Ce2 0.00194 0.00086 0.02016
Ce3 0.00117 0.00331 0.01002

O10 moved by 0.01500 0.00002 0.00000
O1 0.00094 0.00199 -0.00452
O2 0.00152 -0.00266 -0.00311
O3 0.00649 0.00166 -0.00731
O4 0.01930 0.02028 0.01252
O5 -0.00079 -0.00058 -0.00220
O6 0.00015 0.00116 0.00267
O7 0.00332 -0.01651 -0.01168
O8 0.00282 0.00059 -0.00206
O9 0.01521 -0.01007 0.00918
O10 -0.41137 0.03043 -0.11353
O11 -0.01405 0.00605 0.00361
O12 -0.00396 -0.00247 0.00345
O13 0.02963 -0.02980 0.00925
O14 0.00513 0.00143 0.01863
O15 -0.00044 -0.00003 0.00066
O16 0.00136 0.00062 0.00078
O17 0.00749 0.01122 -0.02339
O18 0.05237 0.00556 0.00701
O19 -0.00266 -0.00004 -0.00013
O20 0.00462 -0.00037 0.00172
O21 0.00263 0.00104 -0.00101
O22 -0.00124 -0.00063 -0.00136
O23 -0.00469 0.00081 -0.00281
O24 -0.00121 0.00264 0.00059
Al1 -0.01505 -0.00215 0.00848
Al2 0.00070 -0.00101 0.00183
Al3 0.00991 0.00245 -0.00341
Al4 0.00647 0.00420 -0.00251
Al5 -0.00657 -0.00207 -0.00247
Al6 0.18494 -0.01341 0.09772
Al7 0.00444 0.00209 0.00653
Al8 0.00350 -0.00760 0.00370
Sc1 -0.00907 0.00128 -0.01349
Sc2 0.09290 -0.00924 -0.00621
Sc3 -0.00545 -0.00861 0.00497
Sc4 -0.01204 0.00237 -0.00363
Sc5 0.00118 -0.00106 0.00225
Ce1 0.02572 0.00427 0.00652
Ce2 0.00741 0.00209 0.01075
Ce3 -0.00155 0.00410 -0.00801

O10 moved by -0.01500 -0.00002 0.00000
O1 0.00099 0.00068 -0.00696
O2 -0.00127 -0.00135 0.00106
O3 -0.01202 -0.00219 0.00706
O4 -0.01863 -0.02026 -0.01044
O5 0.00239 0.00177 0.00090
O6 -0.00183 0.00138 -0.00100
O7 0.00019 0.01593 0.01064
O8 -0.00333 0.00273 0.00084
O9 -0.00435 0.00839 -0.01183
O10 0.40490 -0.03021 0.10157
O11 -0.00626 0.00047 0.00475
O12 0.00422 -0.00137 0.00092
O13 -0.02913 0.03029 -0.00775
O14 -0.00178 -0.00177 -0.01963
O15 -0.00056 -0.00014 0.00015
O16 -0.00366 -0.00001 0.00173
O17 -0.00810 -0.01331 0.02218
O18 -0.05248 -0.00351 -0.00254
O19 0.00285 -0.00140 -0.00235
O20 -0.00132 0.00053 -0.00360
O21 -0.00164 -0.00155 -0.00154
O22 -0.00040 0.00084 0.00065
O23 0.00230 -0.00092 0.00150
O24 0.00182 0.00102 0.00287
Al1 0.01452 -0.00034 -0.01230
Al2 0.00034 -0.00036 0.00088
Al3 -0.00732 -0.00101 0.00203
Al4 -0.00493 -0.00477 0.00036
Al5 0.00310 0.00075 0.00612
Al6 -0.16895 0.01133 -0.08967
Al7 -0.00182 0.00218 -0.00474
Al8 -0.00255 0.00938 -0.00280
Sc1 0.00408 -0.00043 0.00663
Sc2 -0.09802 0.00362 0.01178
Sc3 0.01267 0.00232 -0.00198
Sc4 0.00458 0.00245 0.00005
Sc5 0.00217 -0.00090 0.00204
Ce1 -0.02396 -0.00538 -0.01119
Ce2 -0.00691 -0.00038 -0.00370
Ce3 0.00010 -0.00450 0.00730

O10 moved by -0.00053 0.01499 0.00001
O1 0.00131 0.00318 -0.00485
O2 -0.00659 0.00229 0.00281
O3 -0.00198 -0.00471 -0.00250
O4 0.01029 -0.00681 0.00254
O5 0.00677 0.01248 0.01066
O6 -0.00065 0.00054 0.00185
O7 -0.01150 0.01362 0.01220
O8 -0.00049 0.00887 -0.00202
O9 -0.00233 0.00258 -0.00915
O10 0.04460 -0.11760 -0.01183
O11 -0.01139 0.03077 -0.00080
O12 0.00119 0.00653 -0.00377
O13 -0.02643 0.01459 -0.00825
O14 0.00423 -0.00707 0.00326
O15 -0.00062 0.00550 0.00328
O16 -0.00181 0.00087 0.00489
O17 0.00275 -0.00981 0.00016
O18 0.00985 0.00371 0.00436
O19 0.00174 -0.00544 0.00567
O20 0.00204 -0.00176 -0.00057
O21 0.00086 0.00203 0.00003
O22 -0.00149 0.00175 0.00223
O23 -0.00111 -0.00189 -0.00100
O24 0.00011 0.00274 -0.00108
Al1 0.00431 -0.00741 -0.00455
Al2 0.00073 -0.00208 -0.00303
Al3 0.00182 -0.02065 -0.00587
Al4 0.00483 -0.01320 0.00906
Al5 -0.00251 -0.00118 -0.00017
Al6 -0.01680 0.03675 -0.00963
Al7 0.00271 0.00725 0.00265
Al8 -0.00232 0.00206 0.00409
Sc1 -0.00427 0.00822 -0.00293
Sc2 -0.00800 0.02330 0.00553
Sc3 0.00117 -0.01094 0.00807
Sc4 -0.00010 -0.00609 -0.00577
Sc5 0.00203 -0.00135 -0.00488
Ce1 -0.00441 0.02775 -0.00269
Ce2 0.00114 0.00303 -0.00352
Ce3 0.00034 -0.00245 0.00553

O10 moved by 0.00053 -0.01499 -0.00001
O1 0.00061 -0.00059 -0.00667
O2 0.00726 -0.00631 -0.00496
O3 -0.00356 0.00417 0.00242
O4 -0.00943 0.00765 -0.00007
O5 -0.00554 -0.01168 -0.01250
O6 -0.00104 0.00207 -0.00021
O7 0.01447 -0.01441 -0.01324
O8 -0.00002 -0.00564 0.00086
O9 0.01313 -0.00457 0.00681
O10 -0.04521 0.12251 0.01551
O11 -0.00879 -0.02402 0.00905
O12 -0.00102 -0.01050 0.00844
O13 0.02727 -0.01371 0.00960
O14 -0.00073 0.00673 -0.00432
O15 -0.00028 -0.00571 -0.00244
O16 -0.00047 -0.00031 -0.00250
O17 -0.00336 0.00819 -0.00200
O18 -0.00963 -0.00227 0.00000
O19 -0.00166 0.00413 -0.00844
O20 0.00126 0.00194 -0.00132
O21 0.00010 -0.00250 -0.00265
O22 -0.00012 -0.00157 -0.00300
O23 -0.00131 0.00185 -0.00036
O24 0.00054 0.00089 0.00442
Al1 -0.00501 0.00474 0.00062
Al2 0.00028 0.00071 0.00586
Al3 0.00087 0.02208 0.00418
Al4 -0.00308 0.01285 -0.01109
Al5 -0.00096 -0.00008 0.00390
Al6 0.01575 -0.03817 0.00590
Al7 -0.00026 -0.00304 -0.00078
Al8 0.00348 -0.00056 -0.00324
Sc1 -0.00062 -0.00747 -0.00415
Sc2 0.01339 -0.03125 -0.00162
Sc3 0.00584 0.00497 -0.00529
Sc4 -0.00740 0.01118 0.00238
Sc5 0.00134 -0.00066 0.00945
Ce1 0.00644 -0.03239 -0.00306
Ce2 -0.00061 -0.00121 0.01078
Ce3 -0.00190 0.00195 -0.00629

O10 moved by -0.00277 -0.00314 0.01440
O1 0.00067 0.00185 -0.00122
O2 -0.00223 -0.00109 -0.00061
O3 -0.01203 -0.00241 0.00694
O4 0.00477 0.00025 -0.00536
O5 0.00211 0.00135 0.00334
O6 -0.00008 0.00194 0.00368
O7 -0.00490 0.00992 0.00108
O8 -0.00082 0.00089 -0.00438
O9 0.01315 -0.00326 -0.00206
O10 -0.03591 0.00303 -0.11537
O11 -0.00998 -0.00254 0.00017
O12 0.00113 -0.00576 -0.00146
O13 0.00656 -0.00444 -0.00980
O14 0.01559 0.00160 0.02301
O15 -0.00020 0.00136 -0.00048
O16 -0.00030 0.00359 0.00478
O17 -0.01326 -0.00529 0.00937
O18 -0.01160 0.00289 -0.00569
O19 0.00387 0.00575 0.01199
O20 0.00286 -0.00273 0.00639
O21 0.00038 -0.00187 0.00099
O22 -0.00153 0.00230 0.00249
O23 -0.00146 -0.00160 0.00507
O24 -0.00017 -0.00136 0.00887
Al1 -0.00007 -0.00051 0.00310
Al2 0.00070 -0.00200 -0.00131
Al3 -0.00198 -0.00239 0.00788
Al4 -0.00277 0.00598 -0.00552
Al5 -0.00499 -0.00278 -0.00757
Al6 0.06643 -0.00806 0.06988
Al7 0.00427 0.00381 -0.01460
Al8 -0.00002 0.00838 -0.00431
Sc1 -0.00398 -0.00071 -0.00879
Sc2 -0.02556 -0.00498 0.02824
Sc3 0.00824 0.00362 0.00414
Sc4 -0.00147 0.00037 0.00055
Sc5 0.00130 -0.00494 -0.00602
Ce1 0.00116 -0.00165 0.01044
Ce2 0.00412 -0.00391 -0.01246
Ce3 -0.00198 0.00542 -0.00537

O10 moved by 0.00277 0.00314 -0.01440
O1 0.00126 0.00082 -0.01021
O2 0.00267 -0.00290 -0.00141
O3 0.00674 0.00191 -0.00718
O4 -0.00371 0.00038 0.00788
O5 -0.00062 -0.00029 -0.00474
O6 -0.00161 0.00064 -0.00201
O7 0.00809 -0.01068 -0.00239
O8 0.00031 0.00243 0.00321
O9 -0.00237 0.00139 -0.00027
O10 0.03264 -0.00222 0.11713
O11 -0.01028 0.00914 0.00823
O12 -0.00091 0.00181 0.00591
O13 -0.00625 0.00548 0.01086
O14 -0.01166 -0.00186 -0.02340
O15 -0.00074 -0.00155 0.00127
O16 -0.00194 -0.00295 -0.00236
O17 0.01226 0.00347 -0.01097
O18 0.01168 -0.00135 0.01006
O19 -0.00385 -0.00739 -0.01490
O20 0.00046 0.00287 -0.00822
O21 0.00059 0.00135 -0.00362
O22 -0.00007 -0.00208 -0.00320
O23 -0.00093 0.00151 -0.00642
O24 0.00080 0.00509 -0.00557
Al1 -0.00055 -0.00215 -0.00700
Al2 0.00031 0.00061 0.00401
Al3 0.00462 0.00388 -0.00939
Al4 0.00454 -0.00661 0.00341
Al5 0.00146 0.00144 0.01115
Al6 -0.06447 0.00666 -0.07324
Al7 -0.00183 0.00041 0.01673
Al8 0.00110 -0.00667 0.00520
Sc1 -0.00092 0.00156 0.00168
Sc2 0.03085 -0.00253 -0.02468
Sc3 -0.00122 -0.00982 -0.00143
Sc4 -0.00604 0.00465 -0.00391
Sc5 0.00209 0.00304 0.01045
Ce1 0.00064 0.00074 -0.01486
Ce2 -0.00352 0.00550 0.01950
Ce3 0.00043 -0.00578 0.00469

O11 moved by 0.01500 0.00002 0.00000
O1 0.00251 0.00157 -0.00842
O2 0.00454 0.01050 -0.00888
O3 -0.00059 -0.00340 -0.00305
O4 0.00312 0.00184 0.00144
O5 0.00694 -0.01212 0.02158
O6 0.00205 0.00169 0.00097
O7 0.01136 0.00808 -0.01640
O8 0.01654 0.00608 0.00336
O9 0.03061 0.00920 0.00774
O10 -0.00485 -0.00063 -0.00042
O11 -0.16727 -0.02337 -0.04307
O12 -0.00130 -0.01014 -0.00820
O13 -0.00155 0.00210 0.00193
O14 0.00092 -0.00071 0.00040
O15 0.00101 0.00212 0.01552
O16 0.00120 0.00070 0.00265
O17 0.00084 -0.00060 -0.00106
O18 0.00925 -0.00525 0.00720
O19 -0.00058 -0.00264 -0.00074
O20 0.00218 0.00015 -0.00017
O21 0.00268 0.00008 0.00069
O22 -0.00383 0.00001 -0.00109
O23 -0.00168 -0.00064 -0.00251
O24 -0.00632 0.00073 -0.00365
Al1 -0.00640 -0.00729 -0.00327
Al2 -0.00049 -0.00060 0.00630
Al3 0.04737 -0.00341 -0.03796
Al4 0.08534 0.01072 0.06277
Al5 -0.00382 -0.00056 0.00102
Al6 0.00390 0.00360 -0.00337
Al7 0.00354 0.00340 0.00277
Al8 -0.00263 0.00196 0.00261
Sc1 -0.00610 -0.00257 -0.00552
Sc2 -0.00342 -0.01147 0.00248
Sc3 -0.02788 0.01145 0.01504
Sc4 -0.01652 0.00394 -0.00792
Sc5 0.00199 0.00270 -0.00455
Ce1 0.01412 0.00676 -0.00181
Ce2 0.00241 -0.00114 0.00748
Ce3 0.00086 -0.00285 -0.00189

O11 moved by -0.01500 -0.00002 0.00000
O1 -0.00059 0.00113 -0.00312
O2 -0.00408 -0.01432 0.00673
O3 -0.00494 0.00277 0.00282
O4 -0.00206 -0.00124 0.00100
O5 -0.00540 0.01322 -0.02328
O6 -0.00373 0.00089 0.00066
O7 -0.00804 -0.00894 0.01534
O8 -0.01680 -0.00263 -0.00439
O9 -0.01978 -0.01137 -0.01027
O10 0.00293 0.00219 0.00139
O11 0.14782 0.03146 0.05744
O12 0.00168 0.00617 0.01255
O13 0.00193 -0.00120 -0.00072
O14 0.00267 0.00039 -0.00116
O15 -0.00211 -0.00231 -0.01471
O16 -0.00342 -0.00007 -0.00021
O17 -0.00151 -0.00116 -0.00059
O18 -0.00904 0.00674 -0.00269
O19 0.00070 0.00113 -0.00194
O20 0.00115 0.00000 -0.00172
O21 -0.00169 -0.00057 -0.00330
O22 0.00222 0.00021 0.00038
O23 -0.00072 0.00054 0.00116
O24 0.00691 0.00300 0.00718
Al1 0.00578 0.00456 -0.00059
Al2 0.00152 -0.00079 -0.00354
Al3 -0.04391 0.00478 0.03651
Al4 -0.08635 -0.01276 -0.07056
Al5 0.00028 -0.00075 0.00263
Al6 -0.00344 -0.00524 0.00048
Al7 -0.00096 0.00078 -0.00077
Al8 0.00365 -0.00027 -0.00170
Sc1 0.00113 0.00346 -0.00149
Sc2 0.00876 0.00384 0.00144
Sc3 0.03562 -0.01768 -0.01243
Sc4 0.00905 0.00104 0.00430
Sc5 0.00137 -0.00466 0.00898
Ce1 -0.01234 -0.00759 -0.00261
Ce2 -0.00189 0.00278 -0.00043
Ce3 -0.00234 0.00247 0.00121

O11 moved by -0.00053 0.01499 0.00001
O1 0.00014 -0.00170 -0.00557
O2 0.01085 0.00424 -0.00966
O3 -0.00386 0.00464 0.00254
O4 -0.00194 0.00596 0.00223
O5 -0.00974 0.00122 -0.01993
O6 -0.00068 0.00354 -0.00007
O7 0.00886 -0.00266 -0.00929
O8 0.00010 -0.00426 -0.00041
O9 0.01583 0.00311 0.00437
O10 0.00191 0.02824 0.00109
O11 -0.03199 -0.09864 -0.03379
O12 -0.00788 0.00768 0.02241
O13 0.00143 0.00572 0.00319
O14 0.00122 0.00096 -0.00119
O15 0.00071 -0.00736 -0.00014
O16 -0.00038 -0.00133 -0.00081
O17 -0.00038 0.00323 -0.00192
O18 -0.00536 0.00385 -0.00229
O19 -0.00076 0.00557 -0.00517
O20 0.00229 0.00168 0.00057
O21 -0.00110 -0.00098 -0.00192
O22 0.00000 -0.00191 -0.00239
O23 -0.00175 0.00317 0.00298
O24 0.00098 0.00317 0.02265
Al1 -0.00492 -0.00323 -0.00504
Al2 -0.00024 0.00179 0.00691
Al3 -0.00412 0.03367 0.01099
Al4 0.01320 0.04081 0.02094
Al5 -0.00146 0.00036 0.00193
Al6 0.00343 -0.00965 0.00255
Al7 0.00122 -0.00654 -0.00252
Al8 0.00513 -0.00375 -0.00398
Sc1 -0.00088 -0.00824 -0.00643
Sc2 -0.00246 -0.01365 0.00518
Sc3 0.01639 0.00889 -0.00201
Sc4 -0.00509 0.00881 0.00056
Sc5 0.00115 -0.00244 0.00861
Ce1 0.00280 -0.01422 -0.00370
Ce2 0.00067 0.00256 0.00264
Ce3 -0.00329 -0.00230 -0.00412

O11 moved by 0.00053 -0.01499 -0.00001
O1 0.00176 0.00437 -0.00592
O2 -0.01019 -0.00821 0.00746
O3 -0.00161 -0.00513 -0.00271
O4 0.00284 -0.00532 0.00022
O5 0.01112 -0.00043 0.01833
O6 -0.00100 -0.00094 0.00171
O7 -0.00556 0.00200 0.00798
O8 -0.00063 0.00750 -0.00077
O9 -0.00501 -0.00491 -0.00676
O10 -0.00391 -0.02687 0.00010
O11 0.01135 0.10348 0.04350
O12 0.00798 -0.01156 -0.01764
O13 -0.00095 -0.00481 -0.00193
O14 0.00242 -0.00127 0.00048
O15 -0.00173 0.00714 0.00081
O16 -0.00184 0.00196 0.00321
O17 -0.00031 -0.00491 0.00031
O18 0.00554 -0.00218 0.00669
O19 0.00082 -0.00698 0.00234
O20 0.00104 -0.00149 -0.00241
O21 0.00207 0.00047 -0.00070
O22 -0.00158 0.00213 0.00170
O23 -0.00066 -0.00325 -0.00428
O24 -0.00038 0.00062 -0.01934
Al1 0.00423 0.00069 0.00117
Al2 0.00124 -0.00313 -0.00414
Al3 0.00711 -0.03242 -0.01366
Al4 -0.01133 -0.04071 -0.02288
Al5 -0.00206 -0.00169 0.00166
Al6 -0.00314 0.00794 -0.00549
Al7 0.00128 0.01065 0.00453
Al8 -0.00404 0.00540 0.00484
Sc1 -0.00401 0.00900 -0.00061
Sc2 0.00802 0.00585 -0.00125
Sc3 -0.00911 -0.01516 0.00471
Sc4 -0.00239 -0.00384 -0.00399
Sc5 0.00225 0.00053 -0.00414
Ce1 -0.00118 0.01464 -0.00088
Ce2 -0.00020 -0.00100 0.00442
Ce3 0.00175 0.00188 0.00332

O11 moved by -0.00277 -0.00314 0.01440
O1 -0.00022 0.00159 -0.00062
O2 -0.01025 -0.01586 0.00181
O3 -0.00535 0.00202 -0.00027
O4 -0.00009 -0.00216 -0.00311
O5 0.01899 -0.01586 0.01831
O6 -0.00043 -0.00028 0.00670
O7 -0.01764 -0.01476 0.01866
O8 -0.00233 0.00219 -0.00983
O9 0.00475 0.00288 -0.00788
O10 -0.00135 -0.00947 -0.00464
O11 -0.01856 -0.00920 -0.41947
O12 -0.00798 0.01634 0.01481
O13 0.00081 0.00085 -0.00293
O14 0.00195 -0.00078 0.00234
O15 0.01469 0.00537 0.02621
O16 -0.00089 -0.00075 0.00868
O17 -0.00108 -0.00024 0.00082
O18 0.00206 -0.00075 -0.00323
O19 0.00041 0.00095 -0.00082
O20 0.00386 0.00188 0.00366
O21 0.00096 0.00063 0.00388
O22 -0.00244 -0.00014 0.00541
O23 -0.00317 0.00322 0.00709
O24 0.00117 0.01901 0.03636
Al1 0.00188 -0.00128 0.00774
Al2 0.00187 0.00081 -0.00759
Al3 -0.05032 0.00846 0.20152
Al4 0.04699 0.01271 0.10458
Al5 -0.00204 -0.00034 -0.00449
Al6 -0.00230 0.00360 -0.00101
Al7 0.00511 -0.00758 -0.00278
Al8 0.00452 -0.00275 -0.00636
Sc1 -0.00240 -0.00051 -0.00505
Sc2 0.00713 0.00550 0.01249
Sc3 0.01998 -0.00957 0.01668
Sc4 -0.00709 0.00195 -0.00026
Sc5 0.00228 0.00337 -0.01259
Ce1 -0.00038 0.00186 0.02100
Ce2 0.00059 0.00663 -0.01572
Ce3 -0.00370 -0.00955 -0.01011

O11 moved by 0.00277 0.00314 -0.01440
O1 0.00215 0.00106 -0.01081
O2 0.01083 0.01209 -0.00382
O3 -0.00011 -0.00253 0.00016
O4 0.00113 0.00277 0.00555
O5 -0.01788 0.01699 -0.01978
O6 -0.00125 0.00288 -0.00500
O7 0.02051 0.01376 -0.01960
O8 0.00177 0.00109 0.00858
O9 0.00633 -0.00465 0.00560
O10 -0.00058 0.01100 0.00556
O11 0.00817 0.01531 0.41237
O12 0.00812 -0.02007 -0.01030
O13 -0.00042 0.00007 0.00409
O14 0.00168 0.00046 -0.00311
O15 -0.01542 -0.00546 -0.02499
O16 -0.00139 0.00136 -0.00621
O17 0.00036 -0.00152 -0.00254
O18 -0.00199 0.00240 0.00752
O19 -0.00030 -0.00243 -0.00181
O20 -0.00054 -0.00172 -0.00546
O21 0.00003 -0.00112 -0.00647
O22 0.00082 0.00036 -0.00611
O23 0.00076 -0.00332 -0.00843
O24 -0.00067 -0.01572 -0.03346
Al1 -0.00252 -0.00129 -0.01161
Al2 -0.00086 -0.00221 0.01030
Al3 0.04780 -0.00493 -0.18373
Al4 -0.04981 -0.01510 -0.11071
Al5 -0.00148 -0.00097 0.00807
Al6 0.00264 -0.00525 -0.00181
Al7 -0.00263 0.01185 0.00466
Al8 -0.00344 0.00441 0.00725
Sc1 -0.00251 0.00128 -0.00210
Sc2 -0.00166 -0.01314 -0.00833
Sc3 -0.01266 0.00337 -0.01407
Sc4 -0.00044 0.00302 -0.00307
Sc5 0.00109 -0.00534 0.01695
Ce1 0.00226 -0.00288 -0.02540
Ce2 0.00000 -0.00492 0.02277
Ce3 0.00214 0.00905 0.00933

O12 moved by 0.01500 0.00002 0.00000
O1 0.00031 0.00119 -0.00537
O2 0.00142 -0.00237 -0.00192
O3 -0.00277 0.00037 -0.00019
O4 0.00234 -0.00141 0.00443
O5 -0.00035 0.00043 -0.00318
O6 0.00131 -0.00038 0.00290
O7 -0.00089 0.00852 -0.00054
O8 0.01007 0.00740 0.00377
O9 0.00474 -0.00146 0.00025
O10 -0.00507 0.00173 0.00099
O11 -0.01169 -0.00471 -0.00620
O12 -0.21426 0.11801 0.10938
O13 0.01529 0.00981 -0.00668
O14 0.00055 0.00097 0.00015
O15 0.02796 -0.02701 0.00790
O16 0.00174 0.00059 0.00087
O17 0.00597 -0.02029 -0.00472
O18 0.00297 0.00182 0.00180
O19 -0.00013 0.00013 -0.00419
O20 0.00449 0.00370 0.00317
O21 0.03189 0.00522 -0.02176
O22 -0.00290 -0.00006 -0.00115
O23 -0.00742 -0.00118 -0.00522
O24 0.00089 0.00142 -0.00063
Al1 -0.01061 0.00318 -0.00231
Al2 0.00179 -0.00034 0.00084
Al3 0.04926 -0.04214 -0.00876
Al4 0.00411 -0.00008 0.00099
Al5 -0.00330 -0.00120 0.00128
Al6 0.00076 -0.00511 -0.00086
Al7 0.00047 0.00235 0.00287
Al8 0.09434 -0.04388 -0.06397
Sc1 -0.00239 0.00118 -0.00649
Sc2 0.00348 -0.00041 -0.00608
Sc3 0.00045 -0.00520 0.00018
Sc4 -0.02456 -0.00599 0.00012
Sc5 0.00100 -0.00437 0.00935
Ce1 0.01417 -0.00194 -0.00312
Ce2 0.00459 0.00413 0.00846
Ce3 0.00002 -0.00260 -0.00638

O12 moved by -0.01500 -0.00002 0.00000
O1 0.00161 0.00146 -0.00608
O2 -0.00103 -0.00161 -0.00014
O3 -0.00274 -0.00089 0.00002
O4 -0.00130 0.00204 -0.00202
O5 0.00184 0.00059 0.00172
O6 -0.00300 0.00290 -0.00115
O7 0.00423 -0.00919 -0.00070
O8 -0.01066 -0.00419 -0.00508
O9 0.00614 -0.00043 -0.00262
O10 0.00311 -0.00021 0.00003
O11 -0.00871 0.01127 0.01457
O12 0.21777 -0.12511 -0.11164
O13 -0.01463 -0.00862 0.00768
O14 0.00303 -0.00126 -0.00094
O15 -0.02869 0.02624 -0.00694
O16 -0.00398 0.00001 0.00158
O17 -0.00666 0.01873 0.00310
O18 -0.00285 -0.00018 0.00253
O19 0.00027 -0.00162 0.00154
O20 -0.00113 -0.00351 -0.00493
O21 -0.03129 -0.00584 0.01961
O22 0.00129 0.00027 0.00040
O23 0.00504 0.00100 0.00368
O24 -0.00025 0.00224 0.00401
Al1 0.00998 -0.00578 -0.00142
Al2 -0.00073 -0.00102 0.00188
Al3 -0.04700 0.04257 0.00702
Al4 -0.00245 -0.00045 -0.00313
Al5 -0.00022 -0.00014 0.00230
Al6 -0.00035 0.00338 -0.00201
Al7 0.00203 0.00187 -0.00088
Al8 -0.09713 0.04956 0.07067
Sc1 -0.00254 -0.00037 -0.00061
Sc2 0.00194 -0.00735 0.01006
Sc3 0.00667 -0.00092 0.00267
Sc4 0.01699 0.01112 -0.00351
Sc5 0.00230 0.00245 -0.00501
Ce1 -0.01235 0.00087 -0.00133
Ce2 -0.00400 -0.00243 -0.00133
Ce3 -0.00055 0.00253 0.00640

O12 moved by -0.00053 0.01499 0.00001
O1 0.00077 0.00230 -0.00553
O2 0.00282 -0.00542 -0.00158
O3 -0.00208 0.00203 0.00187
O4 -0.00098 0.00273 -0.00157
O5 0.00041 -0.00385 -0.00114
O6 -0.00106 -0.00039 0.00033
O7 0.01155 0.03687 -0.00135
O8 0.00254 -0.00146 0.00364
O9 0.00565 0.00214 0.00002
O10 -0.00139 0.00924 -0.00176
O11 -0.01819 0.01284 0.02384
O12 0.12805 -0.30471 -0.08781
O13 0.00829 -0.00127 -0.00306
O14 0.00303 0.00475 0.00170
O15 -0.03108 0.01445 -0.00824
O16 -0.00166 0.00377 -0.00137
O17 -0.01539 0.02682 0.00415
O18 -0.00013 0.00627 0.00305
O19 -0.00135 -0.00044 -0.00314
O20 0.00139 0.00187 0.00084
O21 0.00487 -0.00981 -0.00532
O22 0.00025 0.00110 -0.00372
O23 -0.00260 0.00288 0.01750
O24 0.00005 0.00473 0.00556
Al1 0.00046 0.00646 0.00012
Al2 0.00157 0.00002 0.00379
Al3 -0.03782 0.13962 0.01716
Al4 -0.00400 -0.00173 -0.00914
Al5 -0.00172 -0.00467 0.00084
Al6 -0.00298 -0.00989 -0.00046
Al7 0.00184 0.00015 -0.00388
Al8 -0.05245 0.06939 0.05465
Sc1 -0.00164 -0.00094 -0.00340
Sc2 0.00322 -0.02362 0.00409
Sc3 0.00699 -0.00711 -0.00312
Sc4 -0.00433 -0.00009 -0.00112
Sc5 0.00069 0.00144 0.00555
Ce1 0.00101 0.01991 -0.00613
Ce2 -0.00077 -0.01413 0.00425
Ce3 -0.00380 0.01777 -0.00012

O12 moved by 0.00053 -0.01499 -0.00001
O1 0.00113 0.00039 -0.00599
O2 -0.00238 0.00149 -0.00045
O3 -0.00339 -0.00256 -0.00205
O4 0.00191 -0.00220 0.00400
O5 0.00104 0.00484 -0.00041
O6 -0.00063 0.00303 0.00132
O7 -0.00846 -0.03830 0.00011
O8 -0.00301 0.00484 -0.00481
O9 0.00518 -0.00404 -0.00244
O10 -0.00052 -0.00769 0.00267
O11 -0.00195 -0.00637 -0.01574
O12 -0.13152 0.31680 0.09331
O13 -0.00785 0.00204 0.00429
O14 0.00074 -0.00513 -0.00235
O15 0.03059 -0.01461 0.00927
O16 -0.00054 -0.00309 0.00377
O17 0.01435 -0.02829 -0.00562
O18 0.00022 -0.00462 0.00130
O19 0.00142 -0.00107 0.00050
O20 0.00190 -0.00171 -0.00264
O21 -0.00360 0.00947 0.00262
O22 -0.00186 -0.00081 0.00310
O23 0.00009 -0.00315 -0.01879
O24 0.00056 -0.00112 -0.00229
Al1 -0.00109 -0.00908 -0.00401
Al2 -0.00057 -0.00143 -0.00110
Al3 0.04630 -0.15365 -0.02199
Al4 0.00569 0.00123 0.00710
Al5 -0.00179 0.00339 0.00270
Al6 0.00324 0.00824 -0.00237
Al7 0.00067 0.00405 0.00593
Al8 0.05106 -0.06736 -0.05120
Sc1 -0.00326 0.00179 -0.00362
Sc2 0.00231 0.01603 0.00001
Sc3 0.00006 0.00096 0.00594
Sc4 -0.00309 0.00492 -0.00236
Sc5 0.00273 -0.00351 -0.00104
Ce1 0.00100 -0.02096 0.00149
Ce2 0.00112 0.01572 0.00281
Ce3 0.00221 -0.01850 -0.00100

O12 moved by -0.00277 -0.00314 0.01440
O1 0.00144 0.00198 -0.00197
O2 -0.00744 0.00050 0.00519
O3 -0.00218 0.00014 0.00435
O4 0.00513 -0.00574 0.00322
O5 0.00419 0.00396 0.01129
O6 -0.00065 0.00000 0.00741
O7 0.00108 -0.01090 -0.00941
O8 0.00268 0.00614 -0.00538
O9 0.00663 0.00076 -0.00014
O10 0.00117 -0.00689 -0.00375
O11 -0.01812 0.02150 0.01679
O12 0.12332 -0.04687 -0.20751
O13 -0.01108 -0.00458 -0.00496
O14 0.00264 0.00105 -0.00372
O15 0.00993 -0.00768 -0.00909
O16 -0.00174 -0.00052 0.00321
O17 -0.00249 0.00491 -0.00964
O18 -0.00139 -0.00121 -0.00169
O19 0.00205 -0.00798 0.01386
O20 0.00286 0.00265 0.00583
O21 -0.02244 -0.00594 0.00852
O22 -0.00160 -0.00367 0.00721
O23 -0.00429 0.01740 0.02751
O24 -0.00154 0.00459 0.00988
Al1 0.00036 -0.00286 -0.00091
Al2 -0.00078 0.00042 -0.00765
Al3 -0.00716 0.00072 0.04043
Al4 -0.00263 -0.00447 -0.00907
Al5 -0.00143 -0.00212 0.00015
Al6 0.00235 0.00389 0.00536
Al7 0.00570 0.00375 -0.01338
Al8 -0.07278 0.03947 0.10283
Sc1 -0.00480 0.00246 -0.01245
Sc2 -0.00110 0.00106 0.01171
Sc3 0.00743 -0.00712 -0.00186
Sc4 -0.00151 0.00960 0.01085
Sc5 0.00396 0.00324 -0.01480
Ce1 -0.00911 -0.00337 0.01221
Ce2 0.00089 -0.00117 0.00169
Ce3 -0.00753 -0.00709 0.00789

O12 moved by 0.00277 0.00314 -0.01440
O1 0.00048 0.00067 -0.00952
O2 0.00805 -0.00457 -0.00728
O3 -0.00328 -0.00062 -0.00449
O4 -0.00425 0.00645 -0.00072
O5 -0.00284 -0.00307 -0.01291
O6 -0.00104 0.00264 -0.00582
O7 0.00219 0.01036 0.00815
O8 -0.00313 -0.00285 0.00434
O9 0.00421 -0.00267 -0.00221
O10 -0.00313 0.00861 0.00490
O11 -0.00202 -0.01528 -0.00850
O12 -0.11787 0.03580 0.21059
O13 0.01160 0.00553 0.00635
O14 0.00095 -0.00135 0.00297
O15 -0.01116 0.00775 0.00980
O16 -0.00052 0.00112 -0.00084
O17 0.00188 -0.00685 0.00791
O18 0.00152 0.00288 0.00611
O19 -0.00206 0.00666 -0.01681
O20 0.00044 -0.00248 -0.00775
O21 0.02314 0.00545 -0.01121
O22 0.00002 0.00381 -0.00792
O23 0.00189 -0.01715 -0.02858
O24 0.00217 -0.00090 -0.00652
Al1 -0.00104 0.00030 -0.00308
Al2 0.00176 -0.00178 0.01046
Al3 0.00959 0.00154 -0.04203
Al4 0.00434 0.00402 0.00695
Al5 -0.00209 0.00080 0.00352
Al6 -0.00204 -0.00557 -0.00832
Al7 -0.00325 0.00043 0.01537
Al8 0.06824 -0.03319 -0.09769
Sc1 -0.00006 -0.00169 0.00544
Sc2 0.00664 -0.00884 -0.00794
Sc3 -0.00039 0.00098 0.00460
Sc4 -0.00600 -0.00468 -0.01429
Sc5 -0.00053 -0.00517 0.01941
Ce1 0.01168 0.00331 -0.01960
Ce2 -0.00031 0.00281 0.00550
Ce3 0.00624 0.00680 -0.00835

O13 moved by 0.01500 0.00002 0.00000
O1 0.00158 0.00110 -0.00752
O2 -0.00705 -0.00272 -0.00460
O3 -0.00461 -0.00085 -0.00098
O4 0.03163 0.00663 -0.01965
O5 0.00358 0.00455 0.00403
O6 -0.00109 0.00192 -0.00215
O7 0.00471 0.00082 -0.00094
O8 0.00348 -0.01485 -0.00590
O9 0.00836 -0.00101 -0.00186
O10 0.02827 -0.02475 0.00713
O11 -0.01185 0.00441 0.00474
O12 0.01493 0.00651 -0.00471
O13 -0.21209 0.11791 0.10736
O14 -0.00063 -0.00801 -0.01122
O15 -0.00392 0.00068 0.00071
O16 -0.00190 -0.00025 0.00252
O17 0.01485 0.00651 0.00518
O18 -0.00299 0.00724 0.00220
O19 0.00233 -0.00237 0.00063
O20 0.00060 0.00012 -0.00340
O21 0.00231 -0.00239 0.00219
O22 -0.00102 0.00068 -0.00055
O23 0.00020 -0.00065 -0.00111
O24 -0.00030 0.00187 0.00230
Al1 0.09058 -0.04767 -0.06969
Al2 -0.00004 -0.00050 0.00298
Al3 0.00195 -0.00356 -0.00024
Al4 -0.00091 -0.00112 -0.00148
Al5 0.00082 -0.00059 0.00392
Al6 0.04789 -0.04266 -0.00879
Al7 0.00281 0.00234 0.00040
Al8 -0.00945 0.00637 0.00007
Sc1 -0.00348 -0.00302 0.00373
Sc2 -0.01741 -0.01356 0.00427
Sc3 0.00708 0.00087 0.00671
Sc4 -0.00341 0.00582 -0.00859
Sc5 0.00163 0.00017 -0.00078
Ce1 0.00328 -0.00323 -0.00887
Ce2 -0.00320 -0.00080 0.00255
Ce3 0.01252 -0.00197 -0.00058

O13 moved by -0.01500 -0.00002 0.00000
O1 0.00035 0.00156 -0.00388
O2 0.00753 -0.00122 0.00275
O3 -0.00089 0.00031 0.00085
O4 -0.03021 -0.00585 0.02161
O5 -0.00220 -0.00359 -0.00559
O6 -0.00063 0.00071 0.00375
O7 -0.00154 -0.00168 -0.00023
O8 -0.00403 0.01797 0.00465
O9 0.00246 -0.00087 -0.00054
O10 -0.03044 0.02688 -0.00625
O11 -0.00835 0.00207 0.00361
O12 -0.01499 -0.01068 0.00927
O13 0.20962 -0.11401 -0.09970
O14 0.00432 0.00772 0.01040
O15 0.00296 -0.00087 0.00012
O16 -0.00040 0.00084 -0.00004
O17 -0.01541 -0.00815 -0.00670
O18 0.00300 -0.00574 0.00218
O19 -0.00218 0.00095 -0.00344
O20 0.00273 0.00005 0.00147
O21 -0.00138 0.00183 -0.00478
O22 -0.00055 -0.00049 -0.00020
O23 -0.00250 0.00055 -0.00023
O24 0.00095 0.00181 0.00113
Al1 -0.08776 0.04127 0.06033
Al2 0.00107 -0.00088 -0.00027
Al3 0.00068 0.00498 -0.00130
Al4 0.00263 0.00059 -0.00063
Al5 -0.00431 -0.00072 -0.00024
Al6 -0.04713 0.04187 0.00605
Al7 -0.00038 0.00190 0.00153
Al8 0.01052 -0.00469 0.00068
Sc1 -0.00138 0.00381 -0.01070
Sc2 0.02297 0.00570 -0.00029
Sc3 0.00000 -0.00699 -0.00390
Sc4 -0.00406 -0.00078 0.00517
Sc5 0.00174 -0.00210 0.00526
Ce1 -0.00266 0.00188 0.00376
Ce2 0.00384 0.00251 0.00436
Ce3 -0.01399 0.00154 -0.00005

O13 moved by -0.00053 0.01499 0.00001
O1 0.00057 0.00430 -0.00221
O2 -0.00117 -0.00064 0.01723
O3 -0.00163 0.00093 -0.00333
O4 0.00456 -0.00937 -0.00263
O5 0.00037 0.00225 0.00064
O6 -0.00236 0.00143 -0.00105
O7 0.00149 0.00517 0.00048
O8 -0.01156 0.02877 0.00740
O9 0.00483 0.00295 -0.00309
O10 -0.03225 0.01481 -0.00788
O11 -0.00845 0.00855 0.00600
O12 0.00878 -0.00355 -0.00130
O13 0.12610 -0.31647 -0.09543
O14 -0.00641 0.01115 0.02319
O15 -0.00038 0.00807 -0.00187
O16 -0.00076 0.00370 0.00228
O17 0.00419 -0.00561 0.00408
O18 0.00747 0.03493 -0.00102
O19 -0.00018 -0.00257 -0.00195
O20 0.00135 -0.00445 -0.00097
O21 -0.00158 0.00216 -0.00471
O22 -0.00001 0.00217 0.00130
O23 0.00103 -0.00333 -0.00075
O24 -0.00007 0.00262 0.00231
Al1 -0.04740 0.06626 0.04853
Al2 0.00150 -0.00288 -0.00310
Al3 -0.00238 -0.00832 -0.00016
Al4 0.00092 -0.00407 -0.00197
Al5 -0.00675 -0.00234 -0.00638
Al6 -0.04559 0.15728 0.01710
Al7 0.00217 0.00307 0.00335
Al8 0.00145 0.00911 0.00207
Sc1 -0.00343 0.00276 -0.00028
Sc2 0.00234 -0.00718 0.00277
Sc3 0.00191 -0.01891 0.00296
Sc4 -0.00258 -0.01573 -0.00076
Sc5 0.00224 -0.00236 0.00266
Ce1 -0.00158 0.01813 -0.00031
Ce2 0.00392 -0.00331 -0.00135
Ce3 -0.00064 0.02052 -0.00188

O13 moved by 0.00053 -0.01499 -0.00001
O1 0.00134 -0.00163 -0.00925
O2 0.00153 -0.00312 -0.01926
O3 -0.00383 -0.00149 0.00314
O4 -0.00385 0.00985 0.00526
O5 0.00108 -0.00114 -0.00207
O6 0.00066 0.00116 0.00271
O7 0.00177 -0.00600 -0.00171
O8 0.01134 -0.02570 -0.00879
O9 0.00606 -0.00488 0.00067
O10 0.02991 -0.01315 0.00878
O11 -0.01185 -0.00198 0.00230
O12 -0.00857 -0.00029 0.00586
O13 -0.12191 0.30106 0.09601
O14 0.00996 -0.01138 -0.02367
O15 -0.00058 -0.00829 0.00277
O16 -0.00148 -0.00307 0.00017
O17 -0.00496 0.00373 -0.00579
O18 -0.00722 -0.03270 0.00531
O19 0.00021 0.00108 -0.00067
O20 0.00197 0.00457 -0.00082
O21 0.00260 -0.00261 0.00215
O22 -0.00162 -0.00196 -0.00201
O23 -0.00347 0.00322 -0.00060
O24 0.00069 0.00105 0.00102
Al1 0.04921 -0.06936 -0.05496
Al2 -0.00047 0.00148 0.00573
Al3 0.00510 0.00975 -0.00141
Al4 0.00079 0.00354 -0.00007
Al5 0.00320 0.00102 0.00990
Al6 0.04007 -0.14293 -0.01703
Al7 0.00036 0.00117 -0.00139
Al8 -0.00034 -0.00747 -0.00118
Sc1 -0.00151 -0.00184 -0.00683
Sc2 0.00306 -0.00037 0.00126
Sc3 0.00517 0.01275 0.00002
Sc4 -0.00500 0.02065 -0.00279
Sc5 0.00115 0.00037 0.00173
Ce1 0.00376 -0.01930 -0.00431
Ce2 -0.00333 0.00506 0.00859
Ce3 -0.00093 -0.02085 0.00122

O13 moved by -0.00277 -0.00314 0.01440
O1 -0.00106 0.00425 0.00217
O2 -0.00321 0.01619 0.03028
O3 -0.00345 -0.00351 0.00585
O4 -0.02261 -0.00634 0.01226
O5 0.00191 0.00320 0.00644
O6 0.00113 -0.00566 0.01638
O7 0.00050 -0.00322 -0.00454
O8 -0.00236 0.00701 -0.00841
O9 0.00464 -0.00141 0.00044
O10 0.00822 -0.00561 -0.00954
O11 -0.00889 0.00447 0.00096
O12 -0.01153 -0.00705 -0.00350
O13 0.11171 -0.04189 -0.21061
O14 -0.00567 0.02015 0.01495
O15 0.00107 -0.00756 -0.00338
O16 0.00026 0.00218 0.00258
O17 0.00422 0.00460 -0.00679
O18 -0.00059 -0.01006 -0.00531
O19 0.00015 -0.00219 0.00513
O20 0.00523 0.00362 0.01058
O21 0.00594 -0.00616 0.00106
O22 -0.00014 0.00020 0.00487
O23 -0.00807 0.00235 0.00490
O24 0.00069 0.00231 0.00557
Al1 -0.06472 0.03156 0.09706
Al2 0.00549 0.00083 -0.01333
Al3 0.00342 0.00572 0.00610
Al4 0.00120 -0.00199 -0.00256
Al5 -0.00485 -0.00469 -0.00653
Al6 -0.00762 -0.00349 0.03903
Al7 0.00020 0.00354 -0.00771
Al8 0.00114 -0.00117 0.00132
Sc1 -0.00060 0.00507 -0.02053
Sc2 0.00580 0.00315 0.01433
Sc3 0.00416 -0.00456 -0.00062
Sc4 -0.00755 0.00805 0.00918
Sc5 -0.00078 0.00101 -0.00708
Ce1 -0.00544 -0.00731 0.00675
Ce2 0.00396 -0.00317 -0.00009
Ce3 -0.01189 -0.00242 0.01231

O13 moved by 0.00277 0.00314 -0.01440
O1 0.00298 -0.00163 -0.01362
O2 0.00363 -0.02057 -0.03267
O3 -0.00203 0.00306 -0.00596
O4 0.02389 0.00692 -0.00976
O5 -0.00043 -0.00215 -0.00785
O6 -0.00272 0.00807 -0.01444
O7 0.00271 0.00235 0.00325
O8 0.00179 -0.00355 0.00730
O9 0.00623 -0.00047 -0.00274
O10 -0.00987 0.00694 0.01069
O11 -0.01136 0.00209 0.00740
O12 0.01163 0.00306 0.00787
O13 -0.11647 0.04996 0.21351
O14 0.00922 -0.02014 -0.01566
O15 -0.00199 0.00719 0.00407
O16 -0.00251 -0.00158 -0.00017
O17 -0.00503 -0.00636 0.00492
O18 0.00067 0.01148 0.00972
O19 -0.00007 0.00071 -0.00773
O20 -0.00184 -0.00337 -0.01229
O21 -0.00484 0.00558 -0.00370
O22 -0.00152 -0.00004 -0.00561
O23 0.00549 -0.00236 -0.00622
O24 -0.00007 0.00137 -0.00216
Al1 0.06955 -0.03882 -0.10526
Al2 -0.00443 -0.00216 0.01603
Al3 -0.00075 -0.00426 -0.00754
Al4 0.00052 0.00149 0.00041
Al5 0.00132 0.00331 0.01015
Al6 0.00819 0.00092 -0.04184
Al7 0.00233 0.00067 0.00956
Al8 0.00001 0.00276 -0.00031
Sc1 -0.00435 -0.00429 0.01329
Sc2 -0.00032 -0.01078 -0.01034
Sc3 0.00287 -0.00159 0.00325
Sc4 -0.00002 -0.00298 -0.01240
Sc5 0.00411 -0.00292 0.01146
Ce1 0.00715 0.00596 -0.01159
Ce2 -0.00332 0.00490 0.00732
Ce3 0.00968 0.00119 -0.01034

O14 moved by 0.01500 0.00002 0.00000
O1 -0.00492 0.00022 -0.01065
O2 -0.00029 -0.00273 -0.00305
O3 -0.00599 -0.00030 -0.00114
O4 0.00258 0.00043 0.00294
O5 0.00150 0.00028 0.00025
O6 -0.00174 -0.00056 0.00134
O7 0.00735 -0.00363 0.00303
O8 0.00060 0.00220 -0.00109
O9 0.00794 -0.00049 -0.00030
O10 0.00258 0.00335 0.01592
O11 -0.01103 0.00261 0.00403
O12 -0.00108 -0.00078 0.00312
O13 -0.00239 -0.00775 -0.00935
O14 -0.16084 -0.01656 -0.04609
O15 -0.00487 -0.00244 0.00008
O16 0.02702 0.01404 0.01358
O17 0.01226 0.00101 0.00251
O18 0.00544 0.00868 -0.01360
O19 0.00327 0.00022 -0.00088
O20 0.00880 -0.01403 0.02493
O21 0.00273 0.00085 -0.00094
O22 0.00019 -0.00551 -0.00345
O23 0.00372 0.01032 -0.00797
O24 0.00192 0.00425 -0.00502
Al1 -0.00289 -0.00026 0.00040
Al2 0.00316 0.00061 0.00295
Al3 0.00375 0.00417 -0.00218
Al4 -0.00217 0.00069 -0.00074
Al5 0.06738 0.01129 0.05698
Al6 0.03644 -0.00241 -0.02156
Al7 0.00149 0.00076 0.00553
Al8 -0.00581 -0.00276 -0.00202
Sc1 -0.00243 0.00411 -0.01052
Sc2 -0.00917 -0.00323 -0.00042
Sc3 0.00568 -0.00530 0.00640
Sc4 -0.00865 -0.00593 0.00023
Sc5 -0.00310 -0.00413 -0.00059
Ce1 0.00222 -0.00329 -0.00320
Ce2 0.00665 0.00596 0.00070
Ce3 0.01274 0.00604 -0.00018

O14 moved by -0.01500 -0.00002 0.00000
O1 0.00694 0.00235 -0.00074
O2 0.00085 -0.00135 0.00099
O3 0.00055 -0.00023 0.00101
O4 -0.00149 0.00022 -0.00058
O5 -0.00008 0.00075 -0.00168
O6 0.00004 0.00314 0.00029
O7 -0.00433 0.00277 -0.00425
O8 -0.00113 0.00109 -0.00008
O9 0.00290 -0.00140 -0.00208
O10 -0.00437 -0.00178 -0.01492
O11 -0.00919 0.00388 0.00433
O12 0.00137 -0.00319 0.00117
O13 0.00269 0.00878 0.01067
O14 0.16546 0.01453 0.03885
O15 0.00386 0.00204 0.00071
O16 -0.02947 -0.01314 -0.01082
O17 -0.01308 -0.00290 -0.00439
O18 -0.00543 -0.00702 0.01788
O19 -0.00310 -0.00171 -0.00186
O20 -0.00555 0.01396 -0.02674
O21 -0.00187 -0.00142 -0.00175
O22 -0.00173 0.00582 0.00265
O23 -0.00600 -0.01056 0.00671
O24 -0.00128 -0.00063 0.00878
Al1 0.00230 -0.00234 -0.00430
Al2 -0.00220 -0.00195 -0.00016
Al3 -0.00111 -0.00284 0.00071
Al4 0.00397 -0.00129 -0.00145
Al5 -0.06942 -0.01130 -0.04891
Al6 -0.03674 0.00078 0.01914
Al7 0.00093 0.00360 -0.00371
Al8 0.00693 0.00460 0.00291
Sc1 -0.00249 -0.00331 0.00351
Sc2 0.01466 -0.00455 0.00459
Sc3 0.00137 -0.00084 -0.00361
Sc4 0.00122 0.01085 -0.00360
Sc5 0.00649 0.00215 0.00496
Ce1 -0.00066 0.00226 -0.00100
Ce2 -0.00749 -0.00364 0.00689
Ce3 -0.01430 -0.00616 -0.00011

O14 moved by -0.00053 0.01499 0.00001
O1 0.00050 0.00168 0.00996
O2 -0.00041 0.00126 0.00267
O3 -0.00186 -0.00277 -0.00206
O4 -0.00106 -0.00033 0.00081
O5 0.00122 0.00225 0.00124
O6 -0.00201 0.00720 -0.00330
O7 -0.00017 0.00082 -0.00388
O8 -0.00030 0.00552 -0.00150
O9 0.00646 -0.00259 -0.00287
O10 0.00055 -0.00611 0.00069
O11 -0.01062 0.00439 0.00365
O12 0.00121 0.00293 0.00471
O13 -0.00750 0.01174 0.02266
O14 -0.00775 -0.10997 -0.04486
O15 0.00231 0.03016 0.00076
O16 0.01265 0.00936 0.00959
O17 -0.00190 -0.00624 -0.00143
O18 0.00639 -0.00009 -0.00844
O19 -0.00011 0.00131 -0.00184
O20 -0.00993 0.00080 -0.02170
O21 -0.00244 0.00561 -0.00037
O22 -0.00115 0.00468 0.00115
O23 0.00870 0.00279 -0.00867
O24 -0.00037 -0.00132 0.00389
Al1 0.00447 -0.00606 -0.00669
Al2 0.00019 -0.00824 -0.00157
Al3 0.00515 -0.00661 0.00290
Al4 0.00146 0.00030 -0.00145
Al5 0.01009 0.04004 0.02398
Al6 -0.00299 0.03201 0.01043
Al7 0.00082 0.00492 0.00559
Al8 -0.00296 -0.00098 -0.00169
Sc1 -0.00317 -0.00058 0.00295
Sc2 0.00114 0.00205 0.00332
Sc3 0.00377 -0.00220 0.00133
Sc4 -0.01075 -0.00840 0.00318
Sc5 0.00282 -0.01018 -0.00145
Ce1 -0.00173 -0.00288 -0.00651
Ce2 -0.00126 0.01469 0.00688
Ce3 0.00055 -0.01094 -0.00209

O14 moved by 0.00053 -0.01499 -0.00001
O1 0.00142 0.00088 -0.02140
O2 0.00087 -0.00527 -0.00472
O3 -0.00362 0.00227 0.00193
O4 0.00206 0.00096 0.00165
O5 0.00023 -0.00131 -0.00275
O6 0.00035 -0.00465 0.00512
O7 0.00339 -0.00167 0.00261
O8 -0.00021 -0.00225 0.00029
O9 0.00439 0.00068 0.00052
O10 -0.00240 0.00769 0.00047
O11 -0.00964 0.00211 0.00464
O12 -0.00106 -0.00681 -0.00030
O13 0.00804 -0.01087 -0.02178
O14 0.01130 0.11181 0.04244
O15 -0.00320 -0.03011 -0.00012
O16 -0.01472 -0.00882 -0.00711
O17 0.00118 0.00458 -0.00023
O18 -0.00630 0.00159 0.01284
O19 0.00020 -0.00281 -0.00083
O20 0.01332 -0.00037 0.01996
O21 0.00356 -0.00613 -0.00223
O22 -0.00046 -0.00449 -0.00183
O23 -0.01129 -0.00288 0.00747
O24 0.00099 0.00499 -0.00054
Al1 -0.00510 0.00343 0.00284
Al2 0.00084 0.00693 0.00425
Al3 -0.00247 0.00808 -0.00439
Al4 0.00023 -0.00079 -0.00064
Al5 -0.01357 -0.04187 -0.02017
Al6 0.00309 -0.03354 -0.01222
Al7 0.00168 -0.00074 -0.00368
Al8 0.00408 0.00255 0.00259
Sc1 -0.00175 0.00134 -0.01004
Sc2 0.00430 -0.00973 0.00067
Sc3 0.00330 -0.00389 0.00146
Sc4 0.00314 0.01350 -0.00654
Sc5 0.00053 0.00827 0.00587
Ce1 0.00363 0.00188 0.00213
Ce2 0.00156 -0.01313 0.00030
Ce3 -0.00185 0.00856 0.00149

O14 moved by -0.00277 -0.00314 0.01440
O1 -0.00114 0.01521 0.02165
O2 -0.00192 0.00167 0.00716
O3 -0.00412 0.00019 0.00663
O4 0.00079 0.00066 0.00679
O5 0.00258 0.00226 0.00441
O6 -0.00081 0.00246 0.00157
O7 0.00231 -0.00129 -0.00643
O8 -0.00139 0.00185 0.00117
O9 0.00464 -0.00187 0.00628
O10 0.01630 0.00597 0.02505
O11 -0.00911 0.00239 0.00702
O12 0.00063 -0.00121 -0.00124
O13 -0.00808 0.02169 0.01599
O14 -0.00935 -0.01717 -0.40973
O15 -0.00077 -0.01074 -0.00505
O16 -0.00362 0.00636 -0.00650
O17 -0.00354 -0.00002 -0.01041
O18 -0.01624 -0.01498 0.02539
O19 0.00093 -0.00251 0.00503
O20 0.02293 -0.01870 0.02358
O21 0.00023 -0.00224 -0.00586
O22 -0.00236 0.00389 0.00065
O23 -0.01157 -0.01067 0.00119
O24 -0.00078 0.00154 0.00802
Al1 0.00443 -0.00503 -0.00940
Al2 0.00336 -0.00956 -0.00253
Al3 -0.00136 0.00470 -0.00003
Al4 0.00085 -0.00023 -0.00798
Al5 0.04048 0.01461 0.10976
Al6 -0.03020 0.00369 0.17453
Al7 0.00147 0.00418 -0.00764
Al8 0.00190 0.00058 0.01033
Sc1 -0.00107 0.00572 -0.02023
Sc2 -0.00072 -0.00375 0.00370
Sc3 0.00289 0.00289 -0.01827
Sc4 0.00213 0.01228 0.00982
Sc5 0.00216 -0.00221 -0.00023
Ce1 -0.00227 -0.00982 -0.01288
Ce2 0.00059 -0.00279 0.02495
Ce3 -0.00115 0.00002 0.02373

O14 moved by 0.00277 0.00314 -0.01440
O1 0.00308 -0.01223 -0.03276
O2 0.00231 -0.00562 -0.00919
O3 -0.00136 -0.00073 -0.00681
O4 0.00017 -0.00008 -0.00432
O5 -0.00111 -0.00119 -0.00596
O6 -0.00090 0.00016 0.00004
O7 0.00095 0.00051 0.00524
O8 0.00090 0.00148 -0.00232
O9 0.00623 -0.00003 -0.00868
O10 -0.01846 -0.00449 -0.02431
O11 -0.01116 0.00421 0.00137
O12 -0.00042 -0.00268 0.00586
O13 0.00852 -0.02100 -0.01479
O14 0.00555 0.01674 0.42388
O15 -0.00016 0.01065 0.00605
O16 0.00112 -0.00591 0.00876
O17 0.00284 -0.00174 0.00880
O18 0.01667 0.01684 -0.02141
O19 -0.00088 0.00104 -0.00773
O20 -0.01917 0.01876 -0.02527
O21 0.00073 0.00177 0.00330
O22 0.00071 -0.00368 -0.00137
O23 0.00894 0.01042 -0.00259
O24 0.00137 0.00214 -0.00471
Al1 -0.00507 0.00240 0.00553
Al2 -0.00233 0.00812 0.00529
Al3 0.00397 -0.00329 -0.00159
Al4 0.00084 -0.00029 0.00592
Al5 -0.03961 -0.01373 -0.10118
Al6 0.03376 -0.00721 -0.19689
Al7 0.00106 0.00005 0.00960
Al8 -0.00083 0.00105 -0.00941
Sc1 -0.00383 -0.00485 0.01321
Sc2 0.00620 -0.00390 0.00020
Sc3 0.00419 -0.00907 0.02113
Sc4 -0.00961 -0.00737 -0.01342
Sc5 0.00125 0.00030 0.00476
Ce1 0.00430 0.00864 0.00823
Ce2 -0.00042 0.00460 -0.01764
Ce3 -0.00033 -0.00076 -0.02479

O15 moved by 0.01500 0.00002 0.00000
O1 -0.00098 0.00225 -0.00684
O2 -0.00341 -0.00104 -0.00305
O3 -0.00339 -0.00150 -0.00166
O4 0.00230 0.00109 0.00179
O5 0.00360 0.00046 0.00192
O6 -0.00313 0.00171 0.00203
O7 0.05699 0.00229 0.00485
O8 0.00454 0.00991 -0.02057
O9 0.00822 -0.00134 -0.00173
O10 -0.00087 0.00062 0.00080
O11 -0.00845 0.00458 0.02060
O12 0.02842 -0.03157 0.01207
O13 -0.00329 0.00043 0.00156
O14 -0.00250 0.00248 -0.00097
O15 -0.38559 0.03670 -0.10760
O16 0.00994 -0.00995 0.01515
O17 0.00287 -0.00198 -0.00203
O18 0.00063 -0.01218 -0.00843
O19 0.00118 -0.00101 0.00028
O20 0.00036 -0.00090 -0.00189
O21 0.02058 0.02013 0.01026
O22 0.00972 0.00088 -0.00984
O23 -0.00038 -0.00040 -0.00250
O24 0.00056 0.00275 0.00282
Al1 0.00161 -0.00882 0.00058
Al2 0.00453 -0.00084 0.00650
Al3 0.16011 -0.01197 0.09377
Al4 -0.00430 -0.00139 -0.00465
Al5 0.00434 0.00406 0.00060
Al6 0.00771 0.00087 -0.00421
Al7 0.00189 0.00183 0.00154
Al8 -0.01419 0.00005 0.01068
Sc1 -0.00319 0.00082 -0.00369
Sc2 -0.00403 -0.00366 -0.00002
Sc3 0.00923 -0.00093 0.00912
Sc4 0.09018 -0.00188 -0.01565
Sc5 -0.00629 -0.00111 -0.00752
Ce1 0.00085 0.00316 -0.00966
Ce2 -0.00997 -0.00772 0.00908
Ce3 0.02363 0.00314 0.00648

O15 moved by -0.01500 -0.00002 0.00000
O1 0.00290 0.00042 -0.00473
O2 0.00377 -0.00289 0.00099
O3 -0.00208 0.00095 0.00147
O4 -0.00137 -0.00050 0.00064
O5 -0.00210 0.00059 -0.00338
O6 0.00134 0.00084 -0.00054
O7 -0.05346 -0.00347 -0.00629
O8 -0.00514 -0.00637 0.01896
O9 0.00266 -0.00057 -0.00072
O10 -0.00101 0.00093 0.00026
O11 -0.01156 0.00207 -0.01195
O12 -0.02827 0.02807 -0.00778
O13 0.00364 0.00042 -0.00026
O14 0.00624 -0.00280 0.00021
O15 0.38732 -0.03589 0.12197
O16 -0.01215 0.01033 -0.01242
O17 -0.00357 0.00019 0.00037
O18 -0.00077 0.01361 0.01263
O19 -0.00115 -0.00039 -0.00292
O20 0.00279 0.00093 -0.00007
O21 -0.01924 -0.01999 -0.01247
O22 -0.01129 -0.00066 0.00924
O23 -0.00195 0.00032 0.00115
O24 0.00005 0.00091 0.00055
Al1 -0.00214 0.00609 -0.00444
Al2 -0.00362 -0.00058 -0.00366
Al3 -0.17085 0.01391 -0.10644
Al4 0.00592 0.00090 0.00254
Al5 -0.00769 -0.00532 0.00305
Al6 -0.00732 -0.00254 0.00117
Al7 0.00061 0.00237 0.00043
Al8 0.01516 0.00147 -0.00980
Sc1 -0.00170 0.00002 -0.00325
Sc2 0.00946 -0.00383 0.00414
Sc3 -0.00206 -0.00516 -0.00619
Sc4 -0.08761 0.00500 0.01004
Sc5 0.00975 -0.00089 0.01179
Ce1 0.00116 -0.00441 0.00492
Ce2 0.01033 0.00957 -0.00198
Ce3 -0.02496 -0.00363 -0.00723

O15 moved by -0.00053 0.01499 0.00001
O1 0.00080 0.00206 -0.00869
O2 0.00041 -0.00382 -0.00135
O3 -0.00324 0.00173 0.00285
O4 0.00096 0.00252 0.00237
O5 0.00104 -0.00145 -0.00055
O6 0.00085 -0.00292 0.00804
O7 0.01075 0.00212 0.00319
O8 0.00197 -0.00604 0.00009
O9 0.00453 -0.00040 0.00213
O10 -0.00094 0.00641 0.00324
O11 -0.00790 -0.00394 0.00828
O12 -0.02774 0.01278 -0.00838
O13 0.00108 0.00868 -0.00528
O14 -0.00043 0.02973 -0.00529
O15 0.04898 -0.11408 -0.01043
O16 -0.01028 0.00313 -0.00815
O17 -0.00070 0.00652 -0.00224
O18 -0.01028 0.01145 0.01490
O19 0.00038 -0.00129 -0.00050
O20 0.00771 0.01214 0.00934
O21 0.01183 -0.00688 0.00018
O22 -0.00010 -0.00492 -0.00206
O23 -0.00726 0.00468 0.00307
O24 0.00085 0.00369 0.00205
Al1 -0.00293 0.00012 0.00195
Al2 0.00180 0.00436 0.00315
Al3 -0.01501 0.03923 -0.01092
Al4 0.00005 -0.00054 -0.00306
Al5 0.00234 -0.01290 0.01141
Al6 0.00139 -0.02122 -0.00685
Al7 0.00124 0.00068 -0.00328
Al8 0.00507 -0.00528 -0.00258
Sc1 -0.00190 -0.00043 -0.01044
Sc2 0.00513 -0.01316 -0.00120
Sc3 0.00407 -0.00044 -0.00479
Sc4 -0.01399 0.02788 0.00331
Sc5 0.00002 0.00699 0.00252
Ce1 0.00181 -0.00266 0.00393
Ce2 -0.00566 -0.00953 0.01205
Ce3 -0.00668 0.02504 -0.00201

O15 moved by 0.00053 -0.01499 -0.00001
O1 0.00112 0.00060 -0.00269
O2 0.00010 -0.00027 -0.00072
O3 -0.00225 -0.00223 -0.00296
O4 0.00012 -0.00190 0.00004
O5 0.00043 0.00244 -0.00089
O6 -0.00251 0.00534 -0.00627
O7 -0.00772 -0.00278 -0.00434
O8 -0.00256 0.00922 -0.00111
O9 0.00634 -0.00144 -0.00447
O10 -0.00106 -0.00483 -0.00226
O11 -0.01221 0.01047 0.00036
O12 0.02753 -0.01668 0.01257
O13 -0.00060 -0.00771 0.00627
O14 0.00390 -0.03024 0.00459
O15 -0.05123 0.11060 0.00862
O16 0.00802 -0.00243 0.01061
O17 -0.00002 -0.00825 0.00049
O18 0.01059 -0.00978 -0.01071
O19 -0.00022 -0.00022 -0.00223
O20 -0.00414 -0.01186 -0.01095
O21 -0.01070 0.00611 -0.00285
O22 -0.00144 0.00510 0.00118
O23 0.00473 -0.00472 -0.00435
O24 -0.00020 0.00005 0.00148
Al1 0.00221 -0.00256 -0.00577
Al2 -0.00072 -0.00572 -0.00031
Al3 0.01901 -0.03814 0.01034
Al4 0.00161 -0.00007 0.00083
Al5 -0.00595 0.01139 -0.00786
Al6 -0.00110 0.01950 0.00411
Al7 0.00124 0.00358 0.00510
Al8 -0.00392 0.00704 0.00351
Sc1 -0.00302 0.00129 0.00326
Sc2 0.00035 0.00529 0.00518
Sc3 0.00305 -0.00582 0.00750
Sc4 0.00649 -0.02264 -0.00666
Sc5 0.00328 -0.00885 0.00192
Ce1 -0.00008 0.00174 -0.00815
Ce2 0.00653 0.01112 -0.00507
Ce3 0.00500 -0.02174 0.00265

O15 moved by -0.00277 -0.00314 0.01440
O1 0.00088 -0.00165 0.00113
O2 0.00002 -0.00359 0.00485
O3 -0.00318 0.00214 0.00334
O4 0.00038 -0.00089 0.00353
O5 0.00181 -0.00232 0.00675
O6 0.00260 0.00804 0.01257
O7 -0.01037 0.00279 -0.00762
O8 -0.00965 -0.00119 0.01015
O9 0.00571 0.00206 0.00244
O10 -0.00075 0.00239 -0.00033
O11 0.00350 0.00454 0.02843
O12 0.00763 -0.00750 -0.00727
O13 0.00097 -0.00349 -0.00250
O14 0.00276 -0.00653 -0.00477
O15 -0.04585 0.00389 -0.13763
O16 0.00836 -0.00219 0.00073
O17 -0.00070 -0.00154 -0.00480
O18 -0.00574 0.01024 0.00535
O19 0.00067 0.00025 0.00170
O20 0.00298 0.00074 0.00262
O21 0.00366 -0.00109 -0.00883
O22 -0.01259 -0.00066 0.00932
O23 -0.00328 0.00038 -0.00055
O24 -0.00015 0.00247 0.00703
Al1 -0.00019 0.00576 -0.00628
Al2 0.00242 0.00048 -0.01463
Al3 0.07512 -0.00846 0.08503
Al4 -0.00303 -0.00181 -0.01038
Al5 -0.00554 0.00584 -0.00290
Al6 -0.00263 -0.00425 0.00745
Al7 0.00117 0.00066 -0.00193
Al8 0.00073 0.00180 0.00560
Sc1 -0.00239 -0.00364 -0.01144
Sc2 0.00473 -0.00688 0.00371
Sc3 0.00624 -0.00758 -0.01228
Sc4 -0.03436 0.00152 0.02602
Sc5 0.00205 -0.00292 -0.00276
Ce1 -0.00057 0.00453 -0.00760
Ce2 0.00796 0.01052 0.00419
Ce3 -0.00134 -0.00288 0.01253

O15 moved by 0.00277 0.00314 -0.01440
O1 0.00106 0.00422 -0.01248
O2 0.00045 -0.00042 -0.00690
O3 -0.00231 -0.00266 -0.00349
O4 0.00065 0.00153 -0.00108
O5 -0.00036 0.00336 -0.00825
O6 -0.00421 -0.00529 -0.01073
O7 0.01362 -0.00356 0.00643
O8 0.00936 0.00451 -0.01143
O9 0.00514 -0.00398 -0.00481
O10 -0.00119 -0.00082 0.00139
O11 -0.02403 0.00193 -0.02048
O12 -0.00732 0.00344 0.01184
O13 -0.00056 0.00443 0.00373
O14 0.00082 0.00618 0.00392
O15 0.04715 -0.00329 0.13843
O16 -0.01057 0.00275 0.00170
O17 -0.00002 -0.00027 0.00307
O18 0.00590 -0.00867 -0.00094
O19 -0.00055 -0.00171 -0.00441
O20 0.00032 -0.00064 -0.00457
O21 -0.00277 0.00054 0.00613
O22 0.01073 0.00085 -0.00995
O23 0.00092 -0.00047 -0.00084
O24 0.00079 0.00120 -0.00364
Al1 -0.00047 -0.00842 0.00241
Al2 -0.00135 -0.00187 0.01719
Al3 -0.07536 0.00961 -0.08671
Al4 0.00475 0.00129 0.00828
Al5 0.00193 -0.00705 0.00653
Al6 0.00298 0.00250 -0.01039
Al7 0.00131 0.00359 0.00388
Al8 0.00033 -0.00008 -0.00468
Sc1 -0.00253 0.00441 0.00439
Sc2 0.00075 -0.00088 0.00022
Sc3 0.00081 0.00151 0.01509
Sc4 0.02744 0.00318 -0.02900
Sc5 0.00132 0.00094 0.00724
Ce1 0.00240 -0.00565 0.00314
Ce2 -0.00719 -0.00867 0.00295
Ce3 -0.00015 0.00242 -0.01320

O16 moved by 0.01500 0.00002 0.00000
O1 0.02527 0.00659 -0.02102
O2 0.00251 -0.00359 -0.00036
O3 -0.00070 0.00047 0.00026
O4 -0.00043 -0.00016 -0.00016
O5 -0.00318 -0.00056 0.00330
O6 0.00067 -0.00344 -0.00239
O7 0.01077 0.00478 -0.01915
O8 -0.00068 -0.00007 0.00207
O9 0.00352 -0.00096 -0.00266
O10 0.00153 0.00016 0.00169
O11 -0.00784 0.00408 0.00503
O12 0.00296 -0.00237 0.00203
O13 -0.00054 0.00076 0.00194
O14 0.02997 0.01445 0.00570
O15 0.01057 -0.00880 0.01037
O16 -0.25307 -0.11804 0.03570
O17 -0.00232 -0.00651 -0.00625
O18 -0.00202 0.00160 0.00428
O19 0.00053 0.00310 0.00172
O20 -0.00133 0.00749 -0.00374
O21 -0.00547 0.00215 -0.00348
O22 0.01856 0.01164 0.00982
O23 0.00136 -0.00331 -0.00112
O24 0.00182 -0.00034 0.00776
Al1 0.00061 -0.00024 -0.00199
Al2 -0.01254 0.00763 0.00081
Al3 -0.00822 -0.00333 -0.00197
Al4 0.00316 -0.00004 -0.00271
Al5 0.11606 0.08352 -0.03265
Al6 0.00000 -0.00235 -0.00854
Al7 -0.00099 0.00248 -0.00017
Al8 -0.00005 0.00248 0.00120
Sc1 -0.00051 -0.00041 0.00048
Sc2 0.00473 -0.00160 0.00811
Sc3 0.00230 -0.00515 0.00442
Sc4 0.01847 0.00401 -0.00535
Sc5 0.02627 0.00644 0.00596
Ce1 -0.00037 -0.00039 -0.00418
Ce2 0.02065 -0.00186 0.00547
Ce3 -0.00203 -0.00032 -0.00024

O16 moved by -0.01500 -0.00002 0.00000
O1 -0.02349 -0.00402 0.00995
O2 -0.00205 -0.00038 -0.00162
O3 -0.00476 -0.00100 -0.00040
O4 0.00142 0.00074 0.00260
O5 0.00457 0.00153 -0.00499
O6 -0.00226 0.00611 0.00408
O7 -0.00749 -0.00547 0.01749
O8 0.00016 0.00328 -0.00306
O9 0.00733 -0.00094 0.00027
O10 -0.00347 0.00134 -0.00072
O11 -0.01242 0.00248 0.00327
O12 -0.00277 -0.00151 0.00245
O13 0.00098 0.00010 -0.00075
O14 -0.02626 -0.01511 -0.00669
O15 -0.01149 0.00881 -0.00971
O16 0.25404 0.12849 -0.03654
O17 0.00150 0.00472 0.00452
O18 0.00216 0.00008 0.00014
O19 -0.00050 -0.00474 -0.00450
O20 0.00476 -0.00717 0.00188
O21 0.00639 -0.00285 0.00092
O22 -0.01983 -0.01094 -0.01020
O23 -0.00378 0.00307 -0.00020
O24 -0.00127 0.00395 -0.00429
Al1 -0.00128 -0.00233 -0.00188
Al2 0.01349 -0.00910 0.00178
Al3 0.01081 0.00471 0.00044
Al4 -0.00141 -0.00055 0.00063
Al5 -0.12589 -0.09318 0.03952
Al6 0.00029 0.00067 0.00577
Al7 0.00355 0.00180 0.00207
Al8 0.00123 -0.00077 -0.00032
Sc1 -0.00444 0.00124 -0.00751
Sc2 0.00080 -0.00606 -0.00407
Sc3 0.00474 -0.00098 -0.00173
Sc4 -0.02588 0.00095 0.00179
Sc5 -0.02288 -0.00834 -0.00138
Ce1 0.00233 -0.00056 -0.00023
Ce2 -0.01727 0.00210 0.00177
Ce3 0.00039 -0.00016 -0.00059

O16 moved by -0.00053 0.01499 0.00001
O1 0.00541 -0.00687 -0.01209
O2 0.00030 -0.00265 -0.00040
O3 -0.00215 0.00164 -0.00112
O4 0.00007 0.00308 0.00193
O5 0.00089 -0.00898 0.00840
O6 -0.00788 0.01131 0.00538
O7 0.00556 -0.00843 -0.00198
O8 -0.00010 0.00627 -0.01006
O9 0.00548 -0.00224 -0.00238
O10 -0.00075 0.00139 0.00406
O11 -0.00982 0.00157 0.00276
O12 0.00031 0.00151 0.00213
O13 -0.00031 0.00380 0.00312
O14 0.01425 0.00899 0.01050
O15 -0.01101 0.00255 -0.00395
O16 -0.11198 -0.26187 0.02794
O17 -0.00475 0.01051 0.00768
O18 -0.00067 -0.00466 0.00363
O19 0.00332 0.01672 0.00892
O20 0.01296 0.03178 -0.01312
O21 0.00312 0.03092 -0.01089
O22 0.01687 -0.00766 0.00063
O23 -0.00023 0.00584 -0.00161
O24 -0.00125 0.00446 -0.00518
Al1 0.00063 -0.00573 -0.00289
Al2 -0.00031 0.00707 -0.00195
Al3 0.00333 0.00172 0.00103
Al4 -0.00048 0.00594 0.00372
Al5 0.07895 0.11011 -0.02680
Al6 0.00045 -0.00099 -0.01228
Al7 -0.00155 -0.00585 0.00377
Al8 -0.00498 -0.01242 0.00234
Sc1 0.00005 -0.01160 0.00371
Sc2 0.00378 -0.00012 -0.00399
Sc3 0.00454 0.00083 0.00629
Sc4 -0.00472 0.02747 -0.00233
Sc5 0.00697 0.04344 0.01158
Ce1 -0.00021 -0.00288 -0.00758
Ce2 -0.00655 0.02379 0.00542
Ce3 0.00247 -0.01974 -0.00436

O16 moved by 0.00053 -0.01499 -0.00001
O1 -0.00324 0.00959 0.00046
O2 0.00021 -0.00141 -0.00166
O3 -0.00334 -0.00211 0.00100
O4 0.00096 -0.00247 0.00052
O5 0.00052 0.00978 -0.00990
O6 0.00605 -0.00869 -0.00366
O7 -0.00250 0.00752 0.00091
O8 -0.00041 -0.00299 0.00894
O9 0.00537 0.00037 0.00003
O10 -0.00119 0.00017 -0.00302
O11 -0.01043 0.00492 0.00559
O12 -0.00007 -0.00544 0.00226
O13 0.00073 -0.00288 -0.00194
O14 -0.01078 -0.00915 -0.01123
O15 0.01005 -0.00287 0.00476
O16 0.11548 0.26301 -0.02980
O17 0.00414 -0.01226 -0.00948
O18 0.00078 0.00631 0.00079
O19 -0.00312 -0.01795 -0.01147
O20 -0.00986 -0.03196 0.01143
O21 -0.00208 -0.03071 0.00794
O22 -0.01826 0.00770 -0.00137
O23 -0.00212 -0.00587 0.00026
O24 0.00193 -0.00074 0.00857
Al1 -0.00127 0.00316 -0.00096
Al2 0.00129 -0.00828 0.00470
Al3 -0.00066 -0.00025 -0.00258
Al4 0.00217 -0.00649 -0.00583
Al5 -0.08979 -0.11622 0.03317
Al6 -0.00012 -0.00075 0.00932
Al7 0.00398 0.01001 -0.00183
Al8 0.00594 0.01406 -0.00144
Sc1 -0.00490 0.01237 -0.01087
Sc2 0.00172 -0.00769 0.00796
Sc3 0.00253 -0.00701 -0.00346
Sc4 -0.00288 -0.02194 -0.00233
Sc5 -0.00257 -0.04196 -0.00440
Ce1 0.00197 0.00193 0.00320
Ce2 0.00765 -0.02217 0.00163
Ce3 -0.00389 0.01937 0.00377

O16 moved by -0.00277 -0.00314 0.01440
O1 -0.02132 -0.00237 0.00475
O2 0.00139 -0.00190 0.00392
O3 -0.00258 0.00056 0.00351
O4 -0.00037 0.00070 0.00623
O5 0.00601 0.00819 0.02447
O6 -0.00425 0.00587 -0.00038
O7 -0.01918 -0.00080 0.01583
O8 -0.00113 -0.00852 0.02186
O9 0.00396 -0.00157 0.00518
O10 -0.00196 0.00430 0.00382
O11 -0.00922 0.00161 0.01157
O12 -0.00084 -0.00511 0.00372
O13 0.00171 0.00078 0.00169
O14 0.00564 0.00363 -0.00730
O15 0.01277 -0.00748 -0.00034
O16 0.10800 0.10822 -0.16679
O17 -0.00318 0.00290 -0.00137
O18 0.00339 0.00499 0.01309
O19 0.00214 0.00438 0.00430
O20 -0.00495 -0.01893 -0.00182
O21 -0.00101 -0.01689 -0.00929
O22 0.00170 0.00019 -0.00760
O23 -0.00145 0.00002 -0.00482
O24 0.00342 -0.00159 0.00366
Al1 -0.00186 0.00391 -0.00701
Al2 0.00570 -0.00795 -0.00068
Al3 0.00327 0.00578 -0.00565
Al4 -0.00169 0.00569 -0.01330
Al5 -0.07912 -0.07706 0.06137
Al6 -0.00363 -0.00546 -0.00194
Al7 -0.00173 0.00375 0.00320
Al8 0.00412 0.00279 0.00397
Sc1 -0.00017 0.00145 -0.01219
Sc2 0.00572 -0.01126 -0.00869
Sc3 0.00192 -0.00419 -0.01545
Sc4 -0.00808 -0.00169 0.01314
Sc5 0.00018 0.00089 0.03176
Ce1 -0.00120 -0.00445 -0.01339
Ce2 -0.00109 -0.00049 0.02604
Ce3 -0.00100 0.00709 0.01094

O16 moved by 0.00277 0.00314 -0.01440
O1 0.02293 0.00495 -0.01626
O2 -0.00093 -0.00210 -0.00606
O3 -0.00290 -0.00113 -0.00372
O4 0.00140 -0.00006 -0.00384
O5 -0.00447 -0.00700 -0.02566
O6 0.00258 -0.00333 0.00200
O7 0.02297 -0.00007 -0.01741
O8 0.00066 0.01202 -0.02351
O9 0.00692 -0.00037 -0.00761
O10 0.00004 -0.00278 -0.00277
O11 -0.01102 0.00492 -0.00329
O12 0.00106 0.00126 0.00074
O13 -0.00130 0.00016 -0.00044
O14 -0.00191 -0.00374 0.00674
O15 -0.01396 0.00732 0.00130
O16 -0.10603 -0.10717 0.17346
O17 0.00245 -0.00469 -0.00021
O18 -0.00336 -0.00350 -0.00889
O19 -0.00206 -0.00598 -0.00711
O20 0.00829 0.01907 -0.00017
O21 0.00198 0.01658 0.00687
O22 -0.00348 -0.00011 0.00675
O23 -0.00095 -0.00005 0.00343
O24 -0.00275 0.00526 -0.00034
Al1 0.00126 -0.00663 0.00318
Al2 -0.00466 0.00655 0.00354
Al3 -0.00063 -0.00443 0.00412
Al4 0.00334 -0.00618 0.01122
Al5 0.07152 0.07190 -0.05791
Al6 0.00405 0.00384 -0.00113
Al7 0.00426 0.00051 -0.00124
Al8 -0.00306 -0.00120 -0.00315
Sc1 -0.00478 -0.00060 0.00524
Sc2 -0.00029 0.00370 0.01269
Sc3 0.00520 -0.00187 0.01845
Sc4 0.00008 0.00890 -0.02028
Sc5 0.00340 -0.00208 -0.02724
Ce1 0.00299 0.00337 0.00905
Ce2 0.00170 0.00232 -0.01880
Ce3 -0.00051 -0.00757 -0.01173

O17 moved by 0.01500 0.00002 0.00000
O1 0.00331 0.00122 -0.00450
O2 0.00109 -0.00137 0.00121
O3 0.00002 0.00040 0.00186
O4 -0.00349 0.00015 0.00534
O5 -0.00002 0.00125 -0.00113
O6 0.00036 0.00221 0.00055
O7 -0.00327 0.00248 -0.00323
O8 -0.00103 0.00252 0.00057
O9 0.00470 -0.00059 -0.00240
O10 0.00682 0.00414 -0.01065
O11 -0.00896 0.00327 0.00365
O12 0.00640 -0.01665 -0.00205
O13 0.01522 0.00548 0.00932
O14 0.01441 -0.00118 -0.00147
O15 0.00273 -0.00033 0.00060
O16 -0.00303 -0.00416 -0.00301
O17 -0.10071 0.05760 -0.03947
O18 0.00453 -0.00681 0.00948
O19 -0.00280 -0.00184 -0.00088
O20 0.00674 0.00169 -0.00918
O21 -0.00239 0.01164 -0.00644
O22 -0.00174 0.00637 0.00242
O23 0.00664 -0.01055 0.02047
O24 -0.00116 0.00116 0.00514
Al1 0.00033 -0.00594 -0.00961
Al2 -0.00206 -0.00079 -0.00060
Al3 -0.00167 0.00321 0.00000
Al4 0.00282 -0.00124 -0.00137
Al5 -0.00897 0.00374 0.00621
Al6 -0.01841 0.00358 -0.00458
Al7 0.00268 0.00177 -0.00469
Al8 0.05614 -0.06443 0.02799
Sc1 -0.00253 -0.00036 -0.00187
Sc2 0.02451 0.00484 -0.00712
Sc3 0.00202 -0.00288 -0.00285
Sc4 -0.00274 0.00405 -0.00251
Sc5 0.00595 -0.00092 0.00572
Ce1 -0.00139 0.00130 0.00144
Ce2 0.01877 0.00194 0.01355
Ce3 -0.01981 -0.00595 0.00410

O17 moved by -0.01500 -0.00002 0.00000
O1 -0.00139 0.00142 -0.00692
O2 -0.00060 -0.00265 -0.00328
O3 -0.00548 -0.00092 -0.00200
O4 0.00456 0.00052 -0.00279
O5 0.00147 -0.00022 -0.00036
O6 -0.00204 0.00035 0.00114
O7 0.00639 -0.00342 0.00199
O8 0.00054 0.00077 -0.00175
O9 0.00618 -0.00137 0.00014
O10 -0.00880 -0.00249 0.01151
O11 -0.01130 0.00325 0.00469
O12 -0.00623 0.01253 0.00645
O13 -0.01504 -0.00470 -0.00836
O14 -0.01090 0.00099 0.00076
O15 -0.00369 0.00010 0.00019
O16 0.00075 0.00483 0.00552
O17 0.10123 -0.05840 0.03636
O18 -0.00440 0.00856 -0.00523
O19 0.00291 0.00037 -0.00183
O20 -0.00341 -0.00158 0.00746
O21 0.00344 -0.01212 0.00380
O22 0.00012 -0.00615 -0.00319
O23 -0.00908 0.01034 -0.02154
O24 0.00179 0.00252 -0.00169
Al1 -0.00108 0.00334 0.00580
Al2 0.00308 -0.00059 0.00335
Al3 0.00439 -0.00180 -0.00153
Al4 -0.00107 0.00072 -0.00075
Al5 0.00544 -0.00514 -0.00274
Al6 0.01887 -0.00535 0.00183
Al7 -0.00019 0.00248 0.00661
Al8 -0.05599 0.06524 -0.02679
Sc1 -0.00240 0.00118 -0.00527
Sc2 -0.01929 -0.01282 0.01153
Sc3 0.00501 -0.00325 0.00568
Sc4 -0.00485 0.00088 -0.00094
Sc5 -0.00259 -0.00104 -0.00128
Ce1 0.00326 -0.00240 -0.00581
Ce2 -0.01792 0.00018 -0.00597
Ce3 0.01831 0.00584 -0.00482

O17 moved by -0.00053 0.01499 0.00001
O1 0.00395 0.00267 -0.00287
O2 0.00002 -0.00053 0.00069
O3 -0.00300 -0.00275 -0.00373
O4 -0.00033 -0.00989 0.00665
O5 0.00148 0.00389 -0.00104
O6 -0.00023 0.00358 -0.00178
O7 0.00915 0.02994 -0.00348
O8 0.00059 0.00732 0.00226
O9 0.00288 0.00557 -0.01257
O10 0.01097 -0.00800 -0.00312
O11 -0.00990 0.00734 0.00576
O12 -0.01950 0.02539 0.01064
O13 0.00703 -0.00411 0.00644
O14 0.00337 -0.00547 -0.00021
O15 -0.00167 0.00731 0.00115
O16 -0.00665 0.01169 0.00670
O17 0.05763 -0.33838 0.12405
O18 -0.00830 0.00771 -0.00233
O19 0.00051 -0.00083 -0.00329
O20 0.00293 -0.00497 -0.00555
O21 0.00866 0.03305 -0.01289
O22 -0.00171 0.01134 0.00279
O23 -0.01469 -0.00135 -0.02233
O24 0.00027 -0.00260 0.00424
Al1 -0.00302 -0.00420 -0.01179
Al2 -0.00091 -0.00451 -0.00009
Al3 -0.00311 -0.01674 -0.00240
Al4 -0.00130 -0.00400 -0.00097
Al5 -0.00020 0.00483 -0.00044
Al6 0.00018 0.00783 -0.00226
Al7 -0.00087 0.00588 0.01066
Al8 -0.05527 0.18771 -0.05618
Sc1 -0.00213 0.00453 0.00151
Sc2 0.00739 0.04853 -0.03630
Sc3 0.00597 -0.00640 0.00234
Sc4 0.00157 -0.01856 -0.00854
Sc5 0.00427 -0.01162 0.00849
Ce1 0.00306 0.00307 -0.01138
Ce2 0.00678 0.02697 0.00616
Ce3 -0.00581 -0.00124 0.00500

O17 moved by 0.00053 -0.01499 -0.00001
O1 -0.00205 0.00004 -0.00862
O2 0.00040 -0.00340 -0.00270
O3 -0.00248 0.00221 0.00356
O4 0.00128 0.01051 -0.00403
O5 -0.00002 -0.00292 -0.00046
O6 -0.00148 -0.00094 0.00347
O7 -0.00566 -0.03008 0.00207
O8 -0.00113 -0.00402 -0.00351
O9 0.00797 -0.00745 0.01018
O10 -0.01296 0.00941 0.00427
O11 -0.01034 -0.00079 0.00253
O12 0.02003 -0.02944 -0.00612
O13 -0.00656 0.00512 -0.00519
O14 0.00032 0.00505 -0.00055
O15 0.00075 -0.00743 -0.00029
O16 0.00441 -0.01102 -0.00421
O17 -0.06666 0.35229 -0.13163
O18 0.00832 -0.00612 0.00662
O19 -0.00046 -0.00062 0.00065
O20 0.00044 0.00522 0.00370
O21 -0.00777 -0.03394 0.01055
O22 0.00015 -0.01107 -0.00340
O23 0.01222 0.00140 0.02097
O24 0.00032 0.00619 -0.00091
Al1 0.00245 0.00146 0.00799
Al2 0.00191 0.00311 0.00276
Al3 0.00563 0.01818 0.00086
Al4 0.00298 0.00353 -0.00109
Al5 -0.00334 -0.00603 0.00411
Al6 0.00016 -0.00941 -0.00064
Al7 0.00337 -0.00167 -0.00862
Al8 0.06342 -0.20362 0.06469
Sc1 -0.00277 -0.00370 -0.00859
Sc2 -0.00164 -0.05509 0.03744
Sc3 0.00111 0.00031 0.00050
Sc4 -0.00894 0.02359 0.00515
Sc5 -0.00087 0.00965 -0.00414
Ce1 -0.00104 -0.00420 0.00680
Ce2 -0.00579 -0.02475 0.00178
Ce3 0.00437 0.00045 -0.00596

O17 moved by -0.00277 -0.00314 0.01440
O1 0.00314 0.00244 0.00044
O2 0.00076 -0.00044 0.00374
O3 -0.00083 0.00107 0.00820
O4 0.00509 0.01014 0.02713
O5 0.00035 -0.00047 0.00637
O6 -0.00024 0.00151 0.00565
O7 -0.00287 -0.01687 -0.01476
O8 0.00064 0.00205 -0.00314
O9 0.00898 -0.01197 0.02068
O10 -0.02657 0.00207 0.00934
O11 -0.01064 0.00133 0.00531
O12 -0.00087 -0.00003 -0.00715
O13 0.00167 0.00531 -0.00590
O14 0.00236 0.00070 -0.00920
O15 -0.00200 -0.00284 -0.00419
O16 -0.00468 0.00685 0.00104
O17 -0.03207 0.18069 -0.21939
O18 0.00916 -0.00819 0.00139
O19 -0.00225 -0.00152 0.00740
O20 -0.00814 -0.00400 0.01547
O21 -0.00352 -0.02207 -0.00209
O22 -0.00102 0.00647 0.00441
O23 0.02442 -0.01514 0.02417
O24 -0.00173 0.00228 0.01117
Al1 -0.00813 -0.00936 -0.00239
Al2 -0.00160 -0.00116 -0.00488
Al3 0.00534 0.00558 0.00235
Al4 0.00662 0.00313 -0.00854
Al5 0.00395 -0.00549 -0.00126
Al6 0.00510 -0.00327 0.01247
Al7 0.00295 0.00201 -0.01637
Al8 0.02514 -0.08431 0.06462
Sc1 -0.00323 0.00288 -0.02657
Sc2 -0.00806 -0.04644 0.07695
Sc3 -0.00145 0.00023 -0.00732
Sc4 -0.00645 0.01188 0.01433
Sc5 0.00431 0.00048 -0.00867
Ce1 0.00723 -0.01092 -0.01130
Ce2 0.00475 -0.01169 0.02203
Ce3 0.00441 0.00708 0.00845

O17 moved by 0.00277 0.00314 -0.01440
O1 -0.00129 0.00025 -0.01199
O2 -0.00034 -0.00354 -0.00578
O3 -0.00469 -0.00158 -0.00840
O4 -0.00425 -0.00990 -0.02507
O5 0.00111 0.00145 -0.00795
O6 -0.00146 0.00108 -0.00406
O7 0.00620 0.01631 0.01376
O8 -0.00115 0.00131 0.00202
O9 0.00179 0.01032 -0.02350
O10 0.02524 -0.00069 -0.00839
O11 -0.00963 0.00527 0.00305
O12 0.00081 -0.00342 0.01180
O13 -0.00111 -0.00446 0.00729
O14 0.00127 -0.00109 0.00848
O15 0.00104 0.00280 0.00506
O16 0.00252 -0.00626 0.00131
O17 0.02839 -0.18494 0.22534
O18 -0.00923 0.00988 0.00307
O19 0.00235 -0.00002 -0.01013
O20 0.01134 0.00421 -0.01726
O21 0.00459 0.02163 -0.00064
O22 -0.00056 -0.00626 -0.00510
O23 -0.02641 0.01481 -0.02550
O24 0.00237 0.00143 -0.00795
Al1 0.00759 0.00675 -0.00169
Al2 0.00264 -0.00020 0.00763
Al3 -0.00273 -0.00438 -0.00400
Al4 -0.00505 -0.00373 0.00651
Al5 -0.00747 0.00416 0.00498
Al6 -0.00487 0.00177 -0.01557
Al7 -0.00045 0.00219 0.01846
Al8 -0.02236 0.08195 -0.06361
Sc1 -0.00165 -0.00198 0.01973
Sc2 0.01401 0.04450 -0.08039
Sc3 0.00862 -0.00646 0.01016
Sc4 -0.00101 -0.00700 -0.01792
Sc5 -0.00094 -0.00245 0.01325
Ce1 -0.00536 0.01018 0.00672
Ce2 -0.00399 0.01390 -0.01450
Ce3 -0.00589 -0.00776 -0.00920

O18 moved by 0.01500 0.00002 0.00000
O1 0.00095 0.00037 -0.00521
O2 -0.00108 -0.00207 -0.00093
O3 -0.00647 0.00167 0.00689
O4 0.00178 -0.00633 -0.00298
O5 0.00229 0.00135 0.00070
O6 -0.00178 0.00094 -0.00025
O7 0.02252 0.00908 0.00895
O8 -0.00559 0.01034 -0.00423
O9 0.01949 0.00493 -0.02326
O10 0.05148 0.01223 0.00093
O11 -0.00100 -0.00179 0.00688
O12 0.00302 -0.00203 0.00128
O13 -0.00274 0.00782 0.00094
O14 0.00731 0.00637 -0.01503
O15 0.00030 -0.01045 -0.00774
O16 -0.00324 -0.00050 0.00414
O17 0.00411 -0.00913 0.00793
O18 -0.25353 -0.11745 0.04921
O19 0.00100 -0.00048 -0.00076
O20 -0.00080 0.00013 -0.00353
O21 0.00113 0.00337 0.00167
O22 0.00019 0.00047 0.00039
O23 0.00151 -0.00002 0.00074
O24 0.00243 0.00177 0.00254
Al1 0.00501 -0.00133 -0.00300
Al2 -0.00002 -0.00005 0.00146
Al3 -0.01096 0.00010 0.00426
Al4 -0.00644 -0.00461 -0.00354
Al5 0.00390 0.00082 0.00602
Al6 0.11304 0.08222 -0.03993
Al7 -0.00107 0.00208 -0.00089
Al8 -0.00233 0.00339 -0.00075
Sc1 0.00098 0.00292 0.00204
Sc2 0.01091 -0.00246 0.00687
Sc3 0.02674 0.00064 -0.00237
Sc4 0.02282 0.00765 0.00363
Sc5 0.00193 -0.00120 0.00041
Ce1 -0.00273 -0.00193 -0.00433
Ce2 -0.00648 0.00230 -0.00131
Ce3 0.00143 -0.00113 0.00214

O18 moved by -0.01500 -0.00002 0.00000
O1 0.00097 0.00226 -0.00615
O2 0.00159 -0.00198 -0.00112
O3 0.00106 -0.00210 -0.00688
O4 -0.00085 0.00675 0.00529
O5 -0.00086 -0.00032 -0.00224
O6 0.00009 0.00164 0.00190
O7 -0.01893 -0.00959 -0.00982
O8 0.00494 -0.00727 0.00310
O9 -0.00855 -0.00668 0.02040
O10 -0.05334 -0.01102 -0.00004
O11 -0.01929 0.00844 0.00138
O12 -0.00280 -0.00189 0.00318
O13 0.00326 -0.00679 0.00025
O14 -0.00361 -0.00670 0.01435
O15 -0.00111 0.01032 0.00861
O16 0.00092 0.00112 -0.00173
O17 -0.00484 0.00717 -0.00936
O18 0.25489 0.12888 -0.04820
O19 -0.00088 -0.00099 -0.00199
O20 0.00411 0.00001 0.00166
O21 -0.00020 -0.00405 -0.00441
O22 -0.00180 -0.00026 -0.00111
O23 -0.00387 -0.00008 -0.00205
O24 -0.00176 0.00189 0.00086
Al1 -0.00560 -0.00117 -0.00092
Al2 0.00103 -0.00130 0.00128
Al3 0.01355 0.00115 -0.00582
Al4 0.00815 0.00405 0.00149
Al5 -0.00740 -0.00218 -0.00240
Al6 -0.11850 -0.09186 0.04044
Al7 0.00348 0.00216 0.00282
Al8 0.00344 -0.00160 0.00157
Sc1 -0.00579 -0.00210 -0.00903
Sc2 -0.00150 -0.00691 -0.00296
Sc3 -0.01963 -0.00681 0.00504
Sc4 -0.03039 -0.00261 -0.00687
Sc5 0.00145 -0.00075 0.00408
Ce1 0.00449 0.00099 0.00000
Ce2 0.00708 -0.00061 0.00821
Ce3 -0.00300 0.00080 -0.00281

O18 moved by -0.00053 0.01499 0.00001
O1 0.00153 0.00185 -0.01239
O2 -0.00228 0.00330 0.00046
O3 -0.00267 -0.00697 0.00692
O4 -0.00370 0.01030 0.00678
O5 0.00154 0.00313 -0.00019
O6 -0.00113 0.00295 0.00193
O7 0.00988 -0.00845 0.00001
O8 0.00765 0.04333 -0.01079
O9 0.01267 -0.00985 -0.00394
O10 0.00174 0.00360 0.00429
O11 -0.01646 0.00624 0.00189
O12 0.00099 0.00351 0.00153
O13 0.00661 0.03401 -0.00193
O14 0.00945 -0.00087 -0.01508
O15 -0.01351 0.01042 0.01033
O16 -0.00031 -0.00516 0.00451
O17 -0.00815 0.00605 -0.01058
O18 -0.11085 -0.26935 0.02537
O19 0.00015 -0.00018 0.00106
O20 0.00071 0.00019 -0.00202
O21 0.00395 0.01621 0.00765
O22 -0.00131 -0.00057 0.00012
O23 -0.00059 0.00192 -0.00190
O24 0.00039 0.00040 -0.00003
Al1 0.00767 -0.02230 -0.00642
Al2 0.00096 -0.00258 0.00025
Al3 0.00602 -0.00137 0.00000
Al4 0.00047 0.00085 0.00183
Al5 0.00020 0.00443 0.00847
Al6 0.07898 0.10632 -0.03421
Al7 0.00018 0.00315 0.00035
Al8 -0.00225 -0.00917 0.00332
Sc1 -0.00087 0.00289 -0.00815
Sc2 0.00458 0.01862 -0.00020
Sc3 0.00317 0.02823 0.00622
Sc4 0.00435 0.04321 0.01286
Sc5 0.00113 -0.00127 -0.00191
Ce1 -0.00161 -0.01271 -0.00896
Ce2 -0.00076 0.00843 0.00816
Ce3 0.00150 -0.01271 0.00437

O18 moved by 0.00053 -0.01499 -0.00001
O1 0.00041 0.00077 0.00091
O2 0.00271 -0.00730 -0.00258
O3 -0.00280 0.00651 -0.00695
O4 0.00485 -0.00966 -0.00443
O5 -0.00006 -0.00210 -0.00131
O6 -0.00056 -0.00038 -0.00023
O7 -0.00671 0.00745 -0.00125
O8 -0.00784 -0.03904 0.00930
O9 -0.00196 0.00783 0.00171
O10 -0.00361 -0.00188 -0.00320
O11 -0.00383 0.00027 0.00645
O12 -0.00078 -0.00745 0.00294
O13 -0.00646 -0.03357 0.00320
O14 -0.00584 0.00073 0.01420
O15 0.01235 -0.01064 -0.00943
O16 -0.00200 0.00569 -0.00204
O17 0.00754 -0.00781 0.00889
O18 0.11639 0.27154 -0.02553
O19 -0.00003 -0.00124 -0.00376
O20 0.00260 -0.00003 0.00018
O21 -0.00296 -0.01653 -0.01018
O22 -0.00032 0.00073 -0.00089
O23 -0.00179 -0.00197 0.00057
O24 0.00023 0.00326 0.00346
Al1 -0.00831 0.01967 0.00267
Al2 0.00006 0.00121 0.00253
Al3 -0.00335 0.00289 -0.00148
Al4 0.00127 -0.00130 -0.00394
Al5 -0.00370 -0.00574 -0.00481
Al6 -0.08572 -0.11264 0.03428
Al7 0.00226 0.00109 0.00152
Al8 0.00330 0.01080 -0.00247
Sc1 -0.00400 -0.00217 0.00106
Sc2 0.00155 -0.02638 0.00419
Sc3 0.00376 -0.03348 -0.00473
Sc4 -0.01077 -0.03564 -0.01350
Sc5 0.00222 -0.00065 0.00630
Ce1 0.00348 0.01147 0.00453
Ce2 0.00144 -0.00664 -0.00105
Ce3 -0.00300 0.01235 -0.00514

O18 moved by -0.00277 -0.00314 0.01440
O1 -0.00095 -0.00118 0.00881
O2 0.00166 -0.00437 -0.00122
O3 0.00124 0.01196 0.02232
O4 -0.00174 0.00257 -0.00110
O5 -0.00015 -0.00335 0.00287
O6 -0.00157 0.00276 0.00601
O7 0.00619 0.00070 -0.00628
O8 -0.00422 -0.01849 -0.01396
O9 -0.02279 -0.00307 0.01772
O10 -0.00701 0.00031 -0.00684
O11 -0.00582 -0.00052 -0.00119
O12 -0.00100 -0.00226 -0.00124
O13 -0.00055 -0.01094 -0.00714
O14 -0.01613 -0.01214 0.02379
O15 -0.00805 0.01165 0.00368
O16 0.00110 0.00305 0.01169
O17 0.00751 -0.00480 -0.00089
O18 0.12147 0.10776 -0.17657
O19 0.00033 0.00206 0.00132
O20 0.00258 -0.00163 0.00913
O21 0.00286 0.00646 0.00555
O22 0.00053 0.00092 0.00291
O23 -0.00120 -0.00076 0.00649
O24 0.00078 0.00016 0.00825
Al1 -0.00497 0.00314 0.00351
Al2 -0.00046 0.00109 -0.00280
Al3 0.00540 -0.00125 0.00913
Al4 0.00582 0.00644 -0.00321
Al5 -0.00220 -0.00120 -0.01589
Al6 -0.07595 -0.07834 0.06281
Al7 -0.00564 0.00015 -0.00723
Al8 -0.00141 0.00224 0.00002
Sc1 0.00492 -0.00797 -0.01480
Sc2 -0.00186 -0.00847 0.02790
Sc3 0.00122 -0.00544 0.01635
Sc4 -0.00480 0.00360 0.02825
Sc5 0.00144 -0.00318 -0.00731
Ce1 0.00233 0.00156 0.00340
Ce2 0.00145 -0.00094 -0.00705
Ce3 -0.00037 0.00173 -0.00720

O18 moved by 0.00277 0.00314 -0.01440
O1 0.00291 0.00388 -0.02043
O2 -0.00121 0.00043 -0.00079
O3 -0.00683 -0.01283 -0.02286
O4 0.00277 -0.00187 0.00364
O5 0.00163 0.00442 -0.00433
O6 -0.00010 -0.00018 -0.00437
O7 -0.00312 -0.00163 0.00495
O8 0.00375 0.02199 0.01304
O9 0.03441 0.00118 -0.02049
O10 0.00507 0.00139 0.00792
O11 -0.01446 0.00704 0.00964
O12 0.00120 -0.00165 0.00566
O13 0.00101 0.01208 0.00826
O14 0.01934 0.01159 -0.02429
O15 0.00706 -0.01182 -0.00293
O16 -0.00332 -0.00239 -0.00917
O17 -0.00820 0.00306 -0.00092
O18 -0.11704 -0.10530 0.18466
O19 -0.00021 -0.00356 -0.00401
O20 0.00076 0.00174 -0.01104
O21 -0.00192 -0.00704 -0.00822
O22 -0.00215 -0.00070 -0.00367
O23 -0.00122 0.00065 -0.00791
O24 -0.00016 0.00351 -0.00490
Al1 0.00434 -0.00587 -0.00747
Al2 0.00150 -0.00253 0.00557
Al3 -0.00273 0.00272 -0.01070
Al4 -0.00416 -0.00705 0.00105
Al5 -0.00136 -0.00010 0.01952
Al6 0.07182 0.07243 -0.06552
Al7 0.00821 0.00412 0.00920
Al8 0.00252 -0.00059 0.00091
Sc1 -0.00990 0.00891 0.00770
Sc2 0.00753 0.00076 -0.02393
Sc3 0.00525 0.00173 -0.01709
Sc4 -0.00237 0.00241 -0.03140
Sc5 0.00190 0.00120 0.01176
Ce1 -0.00051 -0.00274 -0.00791
Ce2 -0.00079 0.00262 0.01424
Ce3 -0.00119 -0.00204 0.00665

O19 moved by 0.01500 0.00002 0.00000
O1 0.00399 0.00128 -0.00684
O2 0.00756 -0.00546 0.00086
O3 0.04212 0.00926 0.00085
O4 0.01059 0.00585 -0.01769
O5 -0.00403 0.00732 -0.00535
O6 0.02092 0.01262 0.01097
O7 0.00053 -0.00079 -0.00172
O8 0.00140 0.00219 0.00072
O9 0.00778 -0.00715 -0.00505
O10 -0.00375 0.00233 0.00432
O11 -0.01076 0.00251 0.00423
O12 -0.00010 -0.00337 0.00402
O13 0.00246 0.00031 0.00114
O14 0.00504 -0.00021 0.00114
O15 0.00071 0.00028 0.00134
O16 -0.00058 0.00366 0.00429
O17 -0.00319 -0.00047 -0.00369
O18 0.00100 0.00095 0.00271
O19 -0.25428 -0.12716 0.03506
O20 0.00799 -0.01066 0.01085
O21 -0.00180 -0.00109 0.00198
O22 0.00057 -0.00957 -0.00737
O23 0.00749 0.00923 -0.02043
O24 -0.00295 0.00981 0.00212
Al1 -0.00683 -0.00575 -0.00336
Al2 -0.01140 -0.00218 0.00544
Al3 0.00064 0.00183 -0.00093
Al4 0.00667 -0.00075 -0.00164
Al5 -0.00484 0.00295 0.00042
Al6 -0.00156 -0.00093 -0.00291
Al7 0.12682 0.09398 -0.03253
Al8 0.00776 0.00256 0.00558
Sc1 0.00421 0.00807 0.00231
Sc2 0.00603 -0.00105 0.00787
Sc3 -0.00086 -0.00499 -0.00112
Sc4 -0.00341 0.00234 -0.00363
Sc5 0.02857 0.00289 0.00625
Ce1 0.01662 -0.00021 -0.00005
Ce2 0.00264 -0.00135 0.00628
Ce3 -0.00972 0.00092 -0.00643

O19 moved by -0.01500 -0.00002 0.00000
O1 -0.00209 0.00140 -0.00464
O2 -0.00717 0.00138 -0.00283
O3 -0.04778 -0.00939 -0.00082
O4 -0.00967 -0.00537 0.02058
O5 0.00559 -0.00615 0.00379
O6 -0.02303 -0.01042 -0.00966
O7 0.00271 -0.00001 0.00052
O8 -0.00189 0.00113 -0.00185
O9 0.00317 0.00542 0.00277
O10 0.00180 -0.00083 -0.00336
O11 -0.00952 0.00409 0.00411
O12 0.00033 -0.00055 0.00041
O13 -0.00211 0.00060 0.00007
O14 -0.00144 -0.00009 -0.00193
O15 -0.00165 -0.00047 -0.00054
O16 -0.00162 -0.00285 -0.00172
O17 0.00250 -0.00127 0.00203
O18 -0.00089 0.00070 0.00171
O19 0.25247 0.11527 -0.03517
O20 -0.00464 0.01104 -0.01300
O21 0.00284 0.00059 -0.00450
O22 -0.00234 0.00972 0.00662
O23 -0.01004 -0.00925 0.01897
O24 0.00344 -0.00632 0.00123
Al1 0.00622 0.00317 -0.00054
Al2 0.01249 0.00096 -0.00269
Al3 0.00200 -0.00042 -0.00061
Al4 -0.00505 0.00017 -0.00037
Al5 0.00129 -0.00438 0.00323
Al6 0.00196 -0.00073 0.00001
Al7 -0.11739 -0.08109 0.03176
Al8 -0.00666 -0.00085 -0.00475
Sc1 -0.01328 -0.00574 -0.00898
Sc2 -0.00064 -0.00665 -0.00396
Sc3 0.00798 -0.00129 0.00386
Sc4 -0.00412 0.00262 0.00012
Sc5 -0.02517 -0.00495 -0.00196
Ce1 -0.01472 -0.00084 -0.00451
Ce2 -0.00206 0.00298 0.00076
Ce3 0.00821 -0.00132 0.00583

O19 moved by -0.00053 0.01499 0.00001
O1 0.00230 0.00747 -0.00712
O2 -0.00506 0.00017 -0.00246
O3 0.00134 0.00399 0.00475
O4 0.00521 -0.00786 0.00060
O5 0.00380 0.03066 -0.00978
O6 0.00875 -0.00616 0.00155
O7 0.00120 0.00150 0.00061
O8 0.00037 0.00475 0.00048
O9 0.00117 0.00794 0.00360
O10 -0.00017 -0.00408 0.00629
O11 -0.01201 0.00953 0.00694
O12 0.00100 -0.00153 -0.00508
O13 -0.00153 -0.00142 -0.00165
O14 0.00274 0.00184 -0.00163
O15 -0.00080 -0.00058 0.00123
O16 0.00277 0.01757 0.01091
O17 -0.00132 -0.00102 -0.00171
O18 0.00026 0.00134 0.00524
O19 -0.11470 -0.26245 0.02693
O20 -0.00873 0.00725 -0.01224
O21 0.00177 -0.00553 0.00318
O22 -0.01416 0.01261 0.00898
O23 0.00745 -0.00187 -0.01567
O24 0.00815 0.03843 -0.00313
Al1 0.00036 -0.00028 0.00061
Al2 0.00506 -0.00458 0.00286
Al3 0.00170 -0.00153 -0.00196
Al4 0.00884 -0.02139 -0.00647
Al5 -0.00470 -0.01144 0.00506
Al6 -0.00127 0.00093 -0.00225
Al7 0.08894 0.11630 -0.02385
Al8 0.00270 0.00662 0.00675
Sc1 -0.00152 0.02260 -0.00467
Sc2 0.00442 -0.00175 -0.00282
Sc3 0.00176 -0.01442 -0.00536
Sc4 -0.00437 0.00179 -0.00686
Sc5 0.00754 0.03451 0.01224
Ce1 0.00037 0.02495 -0.00782
Ce2 0.00226 -0.01309 0.00963
Ce3 -0.00190 0.00822 0.00404

O19 moved by 0.00053 -0.01499 -0.00001
O1 -0.00040 -0.00483 -0.00438
O2 0.00548 -0.00407 0.00045
O3 -0.00681 -0.00467 -0.00496
O4 -0.00416 0.00853 0.00175
O5 -0.00251 -0.03034 0.00851
O6 -0.01047 0.00889 0.00015
O7 0.00207 -0.00230 -0.00190
O8 -0.00090 -0.00143 -0.00167
O9 0.00956 -0.00987 -0.00593
O10 -0.00177 0.00557 -0.00532
O11 -0.00824 -0.00295 0.00144
O12 -0.00079 -0.00236 0.00968
O13 0.00197 0.00233 0.00284
O14 0.00093 -0.00223 0.00085
O15 -0.00012 0.00047 -0.00042
O16 -0.00504 -0.01719 -0.00868
O17 0.00064 -0.00075 0.00002
O18 -0.00016 0.00027 -0.00090
O19 0.10878 0.26036 -0.02546
O20 0.01191 -0.00714 0.01041
O21 -0.00076 0.00517 -0.00578
O22 0.01278 -0.01243 -0.00978
O23 -0.00998 0.00160 0.01453
O24 -0.00724 -0.03426 0.00634
Al1 -0.00101 -0.00242 -0.00447
Al2 -0.00407 0.00312 -0.00020
Al3 0.00091 0.00297 0.00038
Al4 -0.00718 0.02096 0.00428
Al5 0.00125 0.01021 -0.00146
Al6 0.00165 -0.00258 -0.00057
Al7 -0.07905 -0.10745 0.02361
Al8 -0.00166 -0.00501 -0.00596
Sc1 -0.00398 -0.02177 -0.00234
Sc2 0.00103 -0.00585 0.00684
Sc3 0.00533 0.00838 0.00817
Sc4 -0.00312 0.00316 0.00349
Sc5 -0.00524 -0.03955 -0.01048
Ce1 0.00183 -0.02663 0.00413
Ce2 -0.00185 0.01485 -0.00230
Ce3 0.00042 -0.00877 -0.00494

O19 moved by -0.00277 -0.00314 0.01440
O1 0.00001 0.00068 -0.00920
O2 0.00503 -0.00521 -0.00746
O3 -0.00739 0.00086 -0.00616
O4 -0.01983 -0.00166 0.01588
O5 -0.00201 -0.01011 -0.01491
O6 0.00254 0.00187 -0.00549
O7 0.00065 0.00078 0.00432
O8 -0.00076 -0.00106 0.00252
O9 0.00317 0.00185 -0.00274
O10 0.00049 0.00839 0.01380
O11 -0.00904 -0.00154 0.00339
O12 -0.00280 -0.00363 0.01796
O13 0.00207 0.00036 0.00769
O14 0.00147 -0.00104 0.00600
O15 0.00091 0.00082 0.00362
O16 0.00096 0.00599 0.00703
O17 0.00086 -0.00279 0.00837
O18 0.00041 0.00303 0.00470
O19 0.10388 0.10346 -0.16518
O20 0.01073 -0.00411 -0.00159
O21 0.00294 0.00279 0.00932
O22 -0.00772 0.00973 0.00145
O23 -0.02195 -0.01328 0.02496
O24 -0.00041 -0.00834 -0.00639
Al1 0.00255 0.00458 -0.00383
Al2 0.00410 -0.00176 0.01036
Al3 0.00075 0.00218 -0.00606
Al4 -0.00228 0.00230 0.00557
Al5 -0.00329 0.00097 0.00208
Al6 -0.00442 -0.00297 -0.00880
Al7 -0.06688 -0.06396 0.05527
Al8 0.00005 0.00005 -0.01744
Sc1 -0.00680 -0.00479 0.02246
Sc2 0.00840 -0.01046 -0.00892
Sc3 0.00476 -0.00217 0.00546
Sc4 -0.00409 0.00022 -0.01100
Sc5 -0.00031 -0.00071 0.03025
Ce1 0.00208 -0.01226 0.02547
Ce2 0.00051 0.00384 -0.00253
Ce3 0.00066 -0.00288 -0.01025

O19 moved by 0.00277 0.00314 -0.01440
O1 0.00190 0.00197 -0.00227
O2 -0.00453 0.00122 0.00530
O3 0.00189 -0.00153 0.00594
O4 0.02027 0.00225 -0.01313
O5 0.00342 0.01101 0.01321
O6 -0.00411 0.00081 0.00725
O7 0.00259 -0.00158 -0.00554
O8 0.00024 0.00431 -0.00374
O9 0.00768 -0.00380 0.00026
O10 -0.00239 -0.00666 -0.01260
O11 -0.01119 0.00796 0.00489
O12 0.00296 -0.00032 -0.01325
O13 -0.00163 0.00058 -0.00641
O14 0.00221 0.00072 -0.00669
O15 -0.00183 -0.00098 -0.00276
O16 -0.00317 -0.00530 -0.00457
O17 -0.00156 0.00108 -0.01000
O18 -0.00030 -0.00137 -0.00038
O19 -0.10738 -0.10547 0.15941
O20 -0.00744 0.00427 -0.00010
O21 -0.00200 -0.00334 -0.01200
O22 0.00612 -0.00951 -0.00207
O23 0.01999 0.01348 -0.02661
O24 0.00100 0.01178 0.00982
Al1 -0.00318 -0.00715 0.00002
Al2 -0.00309 0.00034 -0.00759
Al3 0.00186 -0.00068 0.00446
Al4 0.00397 -0.00267 -0.00753
Al5 -0.00025 -0.00224 0.00147
Al6 0.00471 0.00126 0.00590
Al7 0.07273 0.07119 -0.05278
Al8 0.00107 0.00157 0.01832
Sc1 0.00164 0.00568 -0.02949
Sc2 -0.00287 0.00269 0.01292
Sc3 0.00231 -0.00382 -0.00251
Sc4 -0.00341 0.00480 0.00756
Sc5 0.00343 -0.00206 -0.02598
Ce1 0.00059 0.00938 -0.02754
Ce2 0.00000 -0.00224 0.00952
Ce3 -0.00225 0.00238 0.00929

O20 moved by 0.01500 0.00002 0.00000
O1 0.00709 -0.01305 -0.01046
O2 0.00155 -0.00233 -0.00172
O3 0.00489 0.00031 -0.00959
O4 0.00002 0.00099 -0.00073
O5 -0.00029 0.00169 0.00048
O6 -0.00547 0.00563 -0.00222
O7 0.00264 0.00046 -0.00101
O8 -0.00092 0.00208 -0.00118
O9 0.00108 -0.00089 0.00206
O10 0.00198 0.00128 0.00245
O11 -0.00961 0.00395 0.00672
O12 0.00291 -0.00214 0.00407
O13 -0.00085 0.00011 0.00400
O14 0.00907 -0.01149 0.02026
O15 -0.00168 0.00582 0.00285
O16 -0.00423 0.01164 -0.00382
O17 0.00472 0.00056 -0.00980
O18 -0.00238 -0.00021 0.00243
O19 0.00634 -0.01087 0.00720
O20 -0.10279 0.06124 -0.03643
O21 -0.00180 -0.00486 -0.00587
O22 0.00223 -0.00007 -0.00034
O23 0.01214 -0.00085 -0.00138
O24 0.01567 0.00734 0.01039
Al1 0.00122 -0.00209 -0.00228
Al2 -0.00281 0.00154 0.00182
Al3 -0.00110 0.00050 -0.00291
Al4 0.00206 -0.00459 -0.00875
Al5 0.05435 -0.06789 0.02600
Al6 0.00159 -0.00107 -0.00707
Al7 -0.01665 0.00545 -0.00112
Al8 -0.00797 0.00581 0.00520
Sc1 0.01773 0.01104 -0.01611
Sc2 0.00263 -0.00488 0.00426
Sc3 0.00235 -0.00118 0.00419
Sc4 0.00051 0.00247 0.00195
Sc5 0.00313 0.00101 0.00201
Ce1 -0.00089 -0.00045 -0.00642
Ce2 -0.01793 -0.00467 0.00876
Ce3 0.01948 0.00266 0.01210

O20 moved by -0.01500 -0.00002 0.00000
O1 -0.00514 0.01588 -0.00098
O2 -0.00113 -0.00163 -0.00031
O3 -0.01034 -0.00088 0.00959
O4 0.00092 -0.00032 0.00305
O5 0.00174 -0.00065 -0.00198
O6 0.00385 -0.00299 0.00394
O7 0.00060 -0.00127 -0.00025
O8 0.00043 0.00123 -0.00002
O9 0.00976 -0.00106 -0.00457
O10 -0.00394 0.00028 -0.00140
O11 -0.01066 0.00263 0.00165
O12 -0.00269 -0.00179 0.00048
O13 0.00126 0.00082 -0.00282
O14 -0.00532 0.01130 -0.02129
O15 0.00076 -0.00601 -0.00202
O16 0.00191 -0.01106 0.00624
O17 -0.00542 -0.00227 0.00796
O18 0.00251 0.00185 0.00192
O19 -0.00628 0.00927 -0.00973
O20 0.10467 -0.06190 0.03603
O21 0.00277 0.00431 0.00325
O22 -0.00384 0.00029 -0.00034
O23 -0.01457 0.00068 -0.00002
O24 -0.01482 -0.00353 -0.00681
Al1 -0.00191 -0.00055 -0.00155
Al2 0.00378 -0.00292 0.00089
Al3 0.00373 0.00095 0.00137
Al4 -0.00027 0.00410 0.00662
Al5 -0.05684 0.06738 -0.02267
Al6 -0.00125 -0.00059 0.00418
Al7 0.01906 -0.00117 0.00290
Al8 0.00903 -0.00408 -0.00416
Sc1 -0.02229 -0.00996 0.00861
Sc2 0.00286 -0.00281 -0.00018
Sc3 0.00464 -0.00495 -0.00138
Sc4 -0.00802 0.00253 -0.00538
Sc5 0.00030 -0.00293 0.00243
Ce1 0.00292 -0.00074 0.00181
Ce2 0.01838 0.00615 -0.00150
Ce3 -0.02114 -0.00360 -0.01356

O20 moved by -0.00053 0.01499 0.00001
O1 -0.01867 0.02832 0.00344
O2 0.00035 0.00280 0.00076
O3 0.00607 -0.00970 -0.00286
O4 -0.00151 0.00731 -0.01142
O5 0.00177 0.00671 0.00203
O6 0.00635 0.03273 -0.00251
O7 0.00242 0.00183 -0.00322
O8 0.00028 0.00464 -0.00082
O9 0.00435 -0.00949 0.00475
O10 -0.00153 -0.00107 -0.00293
O11 -0.01009 0.00486 0.00634
O12 0.00362 -0.00003 0.00606
O13 0.00030 -0.00400 0.00310
O14 -0.01242 0.00025 -0.02324
O15 -0.00135 0.01160 0.00342
O16 0.00632 0.03224 -0.01010
O17 0.00107 -0.00601 -0.00558
O18 0.00020 0.00096 0.00044
O19 -0.01102 0.00647 -0.00654
O20 0.07188 -0.36986 0.12247
O21 -0.00493 0.01117 0.00425
O22 -0.00164 0.00731 0.00028
O23 0.00056 -0.00567 -0.00109
O24 0.00761 -0.00201 0.00804
Al1 -0.00270 -0.00532 -0.00228
Al2 -0.00380 -0.01871 0.00096
Al3 -0.00001 -0.00346 -0.00235
Al4 -0.00158 -0.00328 -0.01094
Al5 -0.06687 0.21488 -0.05686
Al6 -0.00170 0.00280 0.00820
Al7 0.00135 0.01202 0.00028
Al8 0.00174 0.00628 -0.00146
Sc1 0.00464 0.05115 -0.04226
Sc2 0.00342 0.00052 0.00668
Sc3 0.00490 0.00075 -0.00619
Sc4 -0.00122 -0.00766 0.00440
Sc5 0.00680 -0.02172 -0.00378
Ce1 0.00283 -0.00370 -0.00253
Ce2 -0.00519 -0.00068 0.00925
Ce3 0.00745 0.02477 0.00375

O20 moved by 0.00053 -0.01499 -0.00001
O1 0.02024 -0.02549 -0.01486
O2 0.00003 -0.00675 -0.00274
O3 -0.01147 0.00923 0.00258
O4 0.00248 -0.00675 0.01388
O5 -0.00027 -0.00568 -0.00348
O6 -0.00826 -0.03085 0.00437
O7 0.00086 -0.00263 0.00193
O8 -0.00078 -0.00134 -0.00039
O9 0.00651 0.00754 -0.00721
O10 -0.00042 0.00264 0.00397
O11 -0.01017 0.00169 0.00201
O12 -0.00342 -0.00387 -0.00150
O13 0.00014 0.00495 -0.00193
O14 0.01611 -0.00077 0.02256
O15 0.00043 -0.01171 -0.00257
O16 -0.00844 -0.03121 0.01226
O17 -0.00183 0.00423 0.00399
O18 -0.00009 0.00066 0.00390
O19 0.01118 -0.00787 0.00396
O20 -0.05983 0.35288 -0.11879
O21 0.00599 -0.01169 -0.00695
O22 0.00004 -0.00707 -0.00098
O23 -0.00302 0.00562 -0.00017
O24 -0.00702 0.00554 -0.00474
Al1 0.00204 0.00268 -0.00160
Al2 0.00490 0.01734 0.00172
Al3 0.00261 0.00493 0.00080
Al4 0.00323 0.00289 0.00879
Al5 0.05603 -0.19730 0.05341
Al6 0.00204 -0.00452 -0.01110
Al7 0.00117 -0.00788 0.00172
Al8 -0.00057 -0.00473 0.00226
Sc1 -0.00988 -0.05112 0.03788
Sc2 0.00206 -0.00818 -0.00268
Sc3 0.00218 -0.00678 0.00900
Sc4 -0.00623 0.01261 -0.00774
Sc5 -0.00352 0.01967 0.00818
Ce1 -0.00080 0.00252 -0.00211
Ce2 0.00554 0.00243 -0.00201
Ce3 -0.00973 -0.02592 -0.00565

O20 moved by -0.00277 -0.00314 0.01440
O1 -0.00072 0.00506 -0.01475
O2 -0.00085 -0.00389 0.00003
O3 -0.02470 0.00457 0.00944
O4 0.00363 -0.01247 0.02765
O5 0.00190 0.00150 -0.00362
O6 -0.00593 -0.01623 -0.01433
O7 0.00223 0.00035 0.00405
O8 -0.00073 0.00181 0.00655
O9 0.00830 0.00988 0.02181
O10 0.00117 0.00150 0.00880
O11 -0.00953 0.00432 0.00828
O12 0.00278 -0.00049 0.00924
O13 -0.00200 0.00130 0.01040
O14 0.02807 -0.01717 0.02548
O15 -0.00091 0.00606 0.00485
O16 -0.00471 -0.02038 0.00056
O17 -0.00952 -0.00477 0.01571
O18 -0.00202 -0.00016 0.01188
O19 0.01264 -0.01082 -0.00270
O20 -0.02573 0.18043 -0.23181
O21 -0.00356 0.00712 -0.00098
O22 -0.00232 -0.00259 -0.00483
O23 -0.00058 0.00078 -0.00966
O24 0.00121 0.00635 -0.00602
Al1 0.00642 0.00252 -0.00868
Al2 0.00471 0.00354 0.00393
Al3 -0.00080 0.00006 -0.00710
Al4 -0.00709 -0.00736 -0.00118
Al5 0.01900 -0.07814 0.06028
Al6 0.00234 -0.00045 -0.01911
Al7 0.00531 -0.00079 0.01445
Al8 0.00655 -0.00392 -0.00236
Sc1 -0.01826 -0.05061 0.08565
Sc2 0.00040 -0.00252 -0.01998
Sc3 0.00924 -0.01398 -0.00794
Sc4 -0.00114 0.00328 -0.01326
Sc5 -0.00084 0.00807 0.01816
Ce1 -0.00328 0.00255 -0.01161
Ce2 0.00498 0.00797 0.01245
Ce3 0.00437 -0.01226 0.02027

O20 moved by 0.00277 0.00314 -0.01440
O1 0.00286 -0.00278 0.00305
O2 0.00122 -0.00010 -0.00210
O3 0.01871 -0.00491 -0.00952
O4 -0.00265 0.01274 -0.02458
O5 -0.00043 -0.00054 0.00203
O6 0.00416 0.01857 0.01570
O7 0.00109 -0.00106 -0.00527
O8 0.00021 0.00149 -0.00768
O9 0.00264 -0.01143 -0.02385
O10 -0.00307 0.00003 -0.00771
O11 -0.01073 0.00229 0.00008
O12 -0.00251 -0.00342 -0.00452
O13 0.00237 -0.00042 -0.00910
O14 -0.02480 0.01701 -0.02621
O15 0.00002 -0.00612 -0.00400
O16 0.00247 0.02100 0.00191
O17 0.00897 0.00308 -0.01733
O18 0.00210 0.00182 -0.00745
O19 -0.01241 0.00931 -0.00006
O20 0.03198 -0.17674 0.22144
O21 0.00454 -0.00753 -0.00154
O22 0.00075 0.00278 0.00420
O23 -0.00183 -0.00082 0.00836
O24 -0.00076 -0.00270 0.00910
Al1 -0.00692 -0.00504 0.00478
Al2 -0.00370 -0.00470 -0.00122
Al3 0.00336 0.00138 0.00546
Al4 0.00869 0.00689 -0.00068
Al5 -0.02384 0.08013 -0.05648
Al6 -0.00198 -0.00120 0.01615
Al7 -0.00269 0.00481 -0.01220
Al8 -0.00545 0.00556 0.00311
Sc1 0.01253 0.04549 -0.08455
Sc2 0.00503 -0.00521 0.02374
Sc3 -0.00209 0.00767 0.01084
Sc4 -0.00632 0.00168 0.00969
Sc5 0.00423 -0.00996 -0.01356
Ce1 0.00533 -0.00361 0.00683
Ce2 -0.00472 -0.00638 -0.00535
Ce3 -0.00634 0.01096 -0.02154

O21 moved by 0.01500 0.00002 0.00000
O1 0.00340 0.00078 -0.00588
O2 0.00283 -0.00125 -0.00051
O3 -0.00090 -0.00038 0.00111
O4 -0.00114 0.00021 -0.00037
O5 0.00019 -0.00193 0.00226
O6 0.00716 0.00596 -0.01601
O7 0.00253 -0.00519 -0.00376
O8 -0.00314 0.00085 0.00304
O9 0.00441 -0.00137 -0.00224
O10 0.00115 0.00124 0.00091
O11 -0.00795 0.00174 0.00472
O12 0.03182 0.00348 -0.01452
O13 0.00207 -0.00154 0.00603
O14 0.00407 -0.00298 -0.00083
O15 0.01930 0.01162 0.01005
O16 -0.00701 0.00286 -0.00099
O17 -0.00333 0.00720 -0.00386
O18 0.00074 0.00440 0.00562
O19 -0.00229 0.00040 0.00100
O20 -0.00055 -0.00538 -0.00672
O21 -0.27068 -0.13483 0.03400
O22 0.00949 -0.00792 0.00797
O23 0.02483 0.01175 0.00382
O24 -0.00050 0.00193 0.00275
Al1 0.00195 -0.00094 -0.00370
Al2 -0.00823 -0.00475 0.00045
Al3 -0.01101 0.00964 -0.00146
Al4 0.00169 0.00089 -0.00116
Al5 -0.00232 0.00107 0.00281
Al6 -0.00162 -0.00073 -0.00265
Al7 0.00097 0.00059 -0.00501
Al8 0.13416 0.10049 -0.03244
Sc1 -0.00032 0.00225 0.00217
Sc2 0.00449 -0.00465 0.00611
Sc3 0.00263 -0.00305 -0.00062
Sc4 0.02069 0.01087 0.00292
Sc5 0.02261 0.00202 -0.00147
Ce1 -0.00106 -0.00249 0.00087
Ce2 -0.00089 0.00120 0.00361
Ce3 0.01978 -0.00404 0.00197

O21 moved by -0.01500 -0.00002 0.00000
O1 -0.00147 0.00189 -0.00557
O2 -0.00238 -0.00276 -0.00152
O3 -0.00458 -0.00011 -0.00122
O4 0.00214 0.00038 0.00283
O5 0.00128 0.00306 -0.00396
O6 -0.00885 -0.00346 0.01802
O7 0.00061 0.00433 0.00250
O8 0.00268 0.00245 -0.00407
O9 0.00644 -0.00050 -0.00011
O10 -0.00312 0.00032 0.00011
O11 -0.01232 0.00480 0.00357
O12 -0.03137 -0.00728 0.01856
O13 -0.00161 0.00250 -0.00500
O14 -0.00041 0.00277 0.00008
O15 -0.02052 -0.01223 -0.00949
O16 0.00486 -0.00201 0.00335
O17 0.00250 -0.00911 0.00224
O18 -0.00058 -0.00260 -0.00115
O19 0.00233 -0.00192 -0.00375
O20 0.00400 0.00565 0.00503
O21 0.26771 0.12368 -0.03362
O22 -0.01112 0.00801 -0.00853
O23 -0.02735 -0.01158 -0.00494
O24 0.00111 0.00175 0.00063
Al1 -0.00267 -0.00159 -0.00017
Al2 0.00926 0.00341 0.00225
Al3 0.01372 -0.00813 0.00000
Al4 0.00005 -0.00146 -0.00092
Al5 -0.00130 -0.00248 0.00076
Al6 0.00191 -0.00103 -0.00014
Al7 0.00157 0.00364 0.00686
Al8 -0.12584 -0.08966 0.03045
Sc1 -0.00464 -0.00143 -0.00931
Sc2 0.00104 -0.00304 -0.00217
Sc3 0.00440 -0.00312 0.00336
Sc4 -0.02817 -0.00593 -0.00647
Sc5 -0.01934 -0.00397 0.00601
Ce1 0.00303 0.00141 -0.00525
Ce2 0.00153 0.00039 0.00353
Ce3 -0.02452 0.00495 -0.00282

O21 moved by -0.00053 0.01499 0.00001
O1 0.00122 0.00468 -0.00583
O2 0.00075 -0.00368 -0.00223
O3 -0.00264 0.00132 0.00377
O4 0.00044 -0.00061 -0.00008
O5 0.00083 0.00625 -0.01038
O6 0.00304 -0.00652 -0.00034
O7 -0.00577 0.00941 0.00406
O8 -0.00016 -0.00554 0.00719
O9 0.00469 0.00209 -0.00046
O10 0.00026 0.00306 -0.00043
O11 -0.00990 0.00262 0.00498
O12 0.00436 -0.01160 -0.00398
O13 -0.00201 0.00283 -0.00562
O14 0.00279 0.00584 -0.00093
O15 0.01875 -0.00626 0.00179
O16 0.00150 0.03077 -0.00874
O17 0.01169 0.03292 -0.01391
O18 0.00367 0.01708 0.01329
O19 -0.00070 -0.00618 0.00040
O20 -0.00292 0.01153 0.00853
O21 -0.12164 -0.27216 0.01990
O22 -0.00995 0.00292 -0.00382
O23 0.00825 0.00786 0.00950
O24 -0.00042 0.00504 0.00401
Al1 -0.00103 0.00465 0.00343
Al2 0.00222 0.00018 0.00324
Al3 -0.00007 0.00818 -0.00404
Al4 0.00204 -0.00461 -0.00182
Al5 -0.00699 -0.01391 0.00388
Al6 -0.00239 -0.00888 0.00134
Al7 0.00156 0.00141 -0.00899
Al8 0.09527 0.11901 -0.02677
Sc1 -0.00112 0.00389 -0.00979
Sc2 0.00501 -0.01659 0.00942
Sc3 0.00273 -0.00520 -0.00430
Sc4 0.00068 0.04819 0.00819
Sc5 0.00061 0.02226 0.00197
Ce1 0.00159 0.00338 0.00322
Ce2 0.00328 -0.01823 -0.00048
Ce3 -0.00951 0.02261 0.00079

O21 moved by 0.00053 -0.01499 -0.00001
O1 0.00065 -0.00198 -0.00564
O2 -0.00033 -0.00027 0.00016
O3 -0.00285 -0.00187 -0.00395
O4 0.00054 0.00116 0.00251
O5 0.00064 -0.00517 0.00881
O6 -0.00460 0.00917 0.00187
O7 0.00918 -0.01023 -0.00536
O8 -0.00031 0.00901 -0.00839
O9 0.00617 -0.00398 -0.00195
O10 -0.00218 -0.00155 0.00145
O11 -0.01038 0.00399 0.00337
O12 -0.00448 0.00763 0.00874
O13 0.00237 -0.00196 0.00682
O14 0.00085 -0.00625 0.00020
O15 -0.01992 0.00628 -0.00096
O16 -0.00381 -0.03086 0.01148
O17 -0.01214 -0.03430 0.01205
O18 -0.00364 -0.01568 -0.00914
O19 0.00077 0.00471 -0.00312
O20 0.00611 -0.01136 -0.01021
O21 0.11667 0.27136 -0.01833
O22 0.00833 -0.00259 0.00313
O23 -0.01062 -0.00807 -0.01087
O24 0.00105 -0.00141 -0.00065
Al1 0.00040 -0.00726 -0.00729
Al2 -0.00121 -0.00163 -0.00052
Al3 0.00273 -0.00693 0.00248
Al4 -0.00035 0.00407 -0.00027
Al5 0.00358 0.01264 -0.00033
Al6 0.00278 0.00728 -0.00422
Al7 0.00095 0.00284 0.01100
Al8 -0.08649 -0.11255 0.02538
Sc1 -0.00380 -0.00297 0.00275
Sc2 0.00041 0.00895 -0.00532
Sc3 0.00435 -0.00099 0.00717
Sc4 -0.00923 -0.04682 -0.01461
Sc5 0.00287 -0.02476 0.00366
Ce1 0.00039 -0.00449 -0.00784
Ce2 -0.00290 0.01986 0.00753
Ce3 0.00745 -0.02306 -0.00162

O21 moved by -0.00277 -0.00314 0.01440
O1 0.00010 -0.00113 -0.00439
O2 0.00051 -0.00358 0.00618
O3 -0.00308 0.00334 0.00386
O4 -0.00044 -0.00022 0.00761
O5 -0.00027 -0.01273 0.02316
O6 -0.02027 0.00155 0.01603
O7 -0.00183 0.00415 -0.00183
O8 0.00374 0.00833 0.01951
O9 0.00388 -0.00087 0.00382
O10 -0.00137 0.00152 0.00330
O11 -0.00867 0.00315 0.00936
O12 -0.02657 -0.00546 0.01181
O13 0.00363 -0.00283 0.00320
O14 0.00148 0.00006 -0.00447
O15 0.00262 0.00078 -0.00671
O16 -0.00267 -0.01582 -0.00678
O17 -0.00720 -0.02094 -0.00165
O18 0.00209 0.00543 0.00856
O19 0.00382 0.00465 0.01011
O20 -0.00134 0.00395 -0.00128
O21 0.10760 0.10123 -0.16408
O22 0.01122 -0.00736 -0.00171
O23 0.00245 0.00359 -0.00707
O24 0.00165 0.00181 0.00220
Al1 -0.00281 0.00348 -0.01445
Al2 0.00220 0.00432 -0.00318
Al3 0.00555 -0.00627 -0.00355
Al4 -0.00097 0.00549 -0.00679
Al5 0.00163 0.00102 0.00529
Al6 -0.00243 0.00034 0.00112
Al7 -0.00311 -0.00213 0.00035
Al8 -0.07210 -0.06955 0.05565
Sc1 0.00125 -0.00644 -0.01400
Sc2 0.00479 -0.00288 -0.00671
Sc3 0.00194 -0.00748 -0.00937
Sc4 -0.00487 0.00671 0.02632
Sc5 0.00050 -0.00442 0.02269
Ce1 -0.00118 -0.00160 -0.01936
Ce2 0.00015 0.00764 0.01513
Ce3 -0.00162 -0.00085 0.02210

O21 moved by 0.00277 0.00314 -0.01440
O1 0.00181 0.00373 -0.00711
O2 -0.00009 -0.00042 -0.00819
O3 -0.00241 -0.00385 -0.00403
O4 0.00141 0.00087 -0.00511
O5 0.00167 0.01349 -0.02417
O6 0.01803 0.00106 -0.01402
O7 0.00505 -0.00491 0.00064
O8 -0.00431 -0.00519 -0.02089
O9 0.00697 -0.00107 -0.00618
O10 -0.00057 0.00007 -0.00220
O11 -0.01156 0.00338 -0.00094
O12 0.02709 0.00159 -0.00718
O13 -0.00326 0.00376 -0.00191
O14 0.00216 -0.00041 0.00375
O15 -0.00341 -0.00083 0.00761
O16 0.00041 0.01626 0.00902
O17 0.00650 0.01919 0.00010
O18 -0.00194 -0.00369 -0.00411
O19 -0.00364 -0.00594 -0.01262
O20 0.00465 -0.00379 -0.00067
O21 -0.11036 -0.10145 0.15658
O22 -0.01264 0.00752 0.00086
O23 -0.00500 -0.00381 0.00553
O24 -0.00100 0.00183 0.00111
Al1 0.00222 -0.00615 0.01061
Al2 -0.00116 -0.00564 0.00591
Al3 -0.00292 0.00771 0.00191
Al4 0.00262 -0.00588 0.00467
Al5 -0.00512 -0.00224 -0.00165
Al6 0.00274 -0.00203 -0.00404
Al7 0.00553 0.00630 0.00176
Al8 0.07653 0.07425 -0.05412
Sc1 -0.00610 0.00712 0.00695
Sc2 0.00071 -0.00483 0.01061
Sc3 0.00515 0.00142 0.01215
Sc4 -0.00287 -0.00249 -0.02988
Sc5 0.00347 0.00029 -0.01450
Ce1 0.00306 0.00038 0.01464
Ce2 0.00038 -0.00583 -0.00787
Ce3 0.00022 0.00025 -0.02304

O22 moved by 0.01500 0.00002 0.00000
O1 0.02459 -0.02380 0.00537
O2 0.00101 0.00011 0.01624
O3 -0.00361 -0.00110 0.00023
O4 0.00275 0.00044 0.00122
O5 0.00783 0.01064 -0.02234
O6 0.05235 0.00759 0.00681
O7 -0.00024 0.00017 0.00126
O8 0.00246 0.00142 0.00171
O9 0.00783 0.00006 -0.00039
O10 -0.00141 0.00009 -0.00045
O11 -0.01315 0.00396 0.00206
O12 -0.00200 -0.00099 0.00130
O13 -0.00003 0.00126 0.00143
O14 0.00278 -0.00045 -0.00183
O15 0.01003 0.00098 -0.00953
O16 0.01789 0.01826 0.01138
O17 -0.00121 -0.00178 -0.00141
O18 0.00106 0.00035 0.00366
O19 0.00160 -0.01401 -0.01108
O20 0.00469 -0.00060 -0.00208
O21 0.01078 -0.00890 0.01104
O22 -0.35572 0.03143 -0.11754
O23 -0.00522 0.00189 -0.00100
O24 -0.00327 0.00184 0.00253
Al1 -0.00496 -0.00232 -0.00572
Al2 0.16107 -0.01760 0.09562
Al3 0.00543 0.00073 0.00427
Al4 0.00279 -0.00822 0.00204
Al5 -0.01581 -0.00147 0.01158
Al6 0.00059 -0.00088 -0.00108
Al7 0.00840 0.00418 -0.00068
Al8 0.00588 0.00564 -0.00157
Sc1 -0.00909 -0.00061 -0.00593
Sc2 0.00202 -0.00380 0.00135
Sc3 0.00329 0.00062 -0.00580
Sc4 -0.01206 0.00234 -0.01086
Sc5 0.06938 -0.00427 -0.00223
Ce1 0.00819 0.00098 0.00475
Ce2 0.02290 0.00486 0.01030
Ce3 -0.00979 -0.00905 0.00537

O22 moved by -0.01500 -0.00002 0.00000
O1 -0.02269 0.02610 -0.01658
O2 -0.00088 -0.00411 -0.01854
O3 -0.00192 0.00060 -0.00038
O4 -0.00182 0.00015 0.00134
O5 -0.00628 -0.00985 0.02132
O6 -0.05422 -0.00464 -0.00492
O7 0.00360 -0.00098 -0.00233
O8 -0.00298 0.00190 -0.00294
O9 0.00305 -0.00197 -0.00194
O10 -0.00054 0.00151 0.00156
O11 -0.00709 0.00261 0.00634
O12 0.00220 -0.00298 0.00337
O13 0.00043 -0.00031 -0.00026
O14 0.00079 0.00009 0.00108
O15 -0.01100 -0.00113 0.01024
O16 -0.02047 -0.01821 -0.00934
O17 0.00064 0.00013 -0.00012
O18 -0.00094 0.00127 0.00069
O19 -0.00130 0.01281 0.00858
O20 -0.00140 0.00078 0.00026
O21 -0.00983 0.00865 -0.01392
O22 0.35088 -0.03205 0.10442
O23 0.00272 -0.00198 -0.00036
O24 0.00396 0.00193 0.00066
Al1 0.00437 -0.00030 0.00191
Al2 -0.14720 0.01528 -0.08249
Al3 -0.00270 0.00075 -0.00595
Al4 -0.00123 0.00786 -0.00410
Al5 0.01240 0.00027 -0.00800
Al6 -0.00024 -0.00078 -0.00182
Al7 -0.00594 0.00001 0.00276
Al8 -0.00495 -0.00406 0.00240
Sc1 0.00422 0.00127 -0.00127
Sc2 0.00344 -0.00389 0.00251
Sc3 0.00384 -0.00678 0.00861
Sc4 0.00448 0.00268 0.00761
Sc5 -0.07500 0.00425 0.00827
Ce1 -0.00626 -0.00230 -0.00955
Ce2 -0.02256 -0.00302 -0.00305
Ce3 0.00844 0.00843 -0.00608

O22 moved by -0.00053 0.01499 0.00001
O1 -0.02206 0.01336 -0.01672
O2 0.00306 -0.00932 0.00430
O3 -0.00346 0.00550 0.00204
O4 -0.00005 0.00113 0.00468
O5 0.00316 -0.00857 0.00097
O6 0.00914 0.00443 0.00496
O7 0.00366 -0.00519 0.00666
O8 0.00029 -0.00026 -0.00002
O9 0.00566 0.00108 -0.00055
O10 -0.00170 0.00237 0.00299
O11 -0.01013 0.00122 0.00350
O12 0.00002 -0.00100 -0.00146
O13 0.00081 0.00245 0.00123
O14 -0.00386 0.00425 0.00349
O15 -0.00011 -0.00510 -0.00091
O16 0.00947 -0.00750 0.00163
O17 0.00583 0.01056 0.00938
O18 0.00038 0.00021 0.00289
O19 -0.00978 0.01187 0.00989
O20 0.00137 0.00730 -0.00213
O21 -0.00785 0.00252 -0.01045
O22 0.04431 -0.12084 -0.00830
O23 -0.00363 0.02820 -0.00528
O24 0.00262 0.01065 -0.00618
Al1 -0.00126 -0.00184 -0.00405
Al2 -0.02062 0.04132 -0.01108
Al3 0.00258 0.00602 0.00063
Al4 -0.00224 0.00212 0.00289
Al5 0.00347 -0.00593 -0.00103
Al6 0.00033 -0.00208 -0.00547
Al7 0.00151 -0.01756 -0.00317
Al8 0.00454 -0.01271 0.01000
Sc1 0.00090 -0.00960 -0.00747
Sc2 0.00291 -0.00463 -0.00443
Sc3 0.00385 -0.00499 0.00674
Sc4 -0.00523 0.01019 -0.00100
Sc5 -0.00571 0.02564 0.00504
Ce1 0.00170 0.00136 -0.00857
Ce2 -0.00731 0.03437 0.00641
Ce3 -0.00656 -0.01100 0.00795

O22 moved by 0.00053 -0.01499 -0.00001
O1 0.02429 -0.01064 0.00547
O2 -0.00271 0.00527 -0.00668
O3 -0.00198 -0.00604 -0.00217
O4 0.00102 -0.00058 -0.00229
O5 -0.00160 0.00964 -0.00263
O6 -0.01073 -0.00203 -0.00333
O7 -0.00045 0.00454 -0.00799
O8 -0.00083 0.00360 -0.00121
O9 0.00518 -0.00296 -0.00183
O10 -0.00023 -0.00089 -0.00203
O11 -0.01012 0.00534 0.00481
O12 0.00021 -0.00291 0.00588
O13 -0.00039 -0.00161 -0.00009
O14 0.00760 -0.00459 -0.00429
O15 -0.00091 0.00493 0.00183
O16 -0.01184 0.00834 0.00087
O17 -0.00672 -0.01242 -0.01129
O18 -0.00028 0.00145 0.00145
O19 0.00968 -0.01338 -0.01245
O20 0.00195 -0.00716 0.00033
O21 0.00878 -0.00310 0.00786
O22 -0.04447 0.12472 0.01028
O23 0.00128 -0.02814 0.00395
O24 -0.00206 -0.00708 0.00979
Al1 0.00069 -0.00072 0.00031
Al2 0.02061 -0.04230 0.01305
Al3 0.00001 -0.00463 -0.00223
Al4 0.00400 -0.00280 -0.00502
Al5 -0.00702 0.00456 0.00457
Al6 0.00000 0.00043 0.00267
Al7 0.00101 0.02180 0.00500
Al8 -0.00340 0.01450 -0.00905
Sc1 -0.00578 0.01056 0.00044
Sc2 0.00258 -0.00309 0.00855
Sc3 0.00321 -0.00123 -0.00395
Sc4 -0.00223 -0.00528 -0.00244
Sc5 0.00884 -0.02778 -0.00066
Ce1 0.00009 -0.00216 0.00433
Ce2 0.00776 -0.03683 -0.00110
Ce3 0.00495 0.01067 -0.00874

O22 moved by -0.00277 -0.00314 0.01440
O1 0.00875 -0.00449 -0.01465
O2 0.01384 0.00055 0.02500
O3 -0.00252 0.00107 -0.00036
O4 0.00130 0.00360 0.00463
O5 -0.01050 -0.00317 0.00972
O6 -0.01085 0.00381 -0.00673
O7 0.00544 0.00579 0.01100
O8 0.00094 -0.00131 0.00672
O9 0.00509 -0.00248 0.00105
O10 -0.00171 0.00298 0.00334
O11 -0.01028 0.00155 0.00988
O12 -0.00020 -0.00552 0.00988
O13 -0.00004 0.00141 0.00586
O14 -0.00015 0.00034 -0.00010
O15 -0.01162 -0.00110 0.01000
O16 0.00268 -0.00020 -0.00587
O17 0.00121 0.00004 0.00309
O18 0.00050 0.00153 0.00527
O19 -0.00498 0.00792 0.00056
O20 0.00115 -0.00063 -0.00483
O21 0.00818 -0.00215 -0.00214
O22 -0.04999 0.00681 -0.13321
O23 -0.00056 -0.00484 -0.00464
O24 0.00116 -0.00283 -0.00207
Al1 -0.00409 -0.00306 -0.01118
Al2 0.06894 -0.01093 0.08249
Al3 0.00337 0.00166 -0.01626
Al4 0.00070 0.00714 -0.00582
Al5 -0.00159 0.00015 0.00773
Al6 0.00037 -0.00251 -0.00415
Al7 -0.00184 -0.00079 0.00895
Al8 -0.00336 0.00716 -0.00348
Sc1 -0.00047 -0.00218 -0.00183
Sc2 0.00250 -0.00768 -0.00553
Sc3 0.00265 0.00116 -0.00337
Sc4 -0.00347 0.00089 -0.00678
Sc5 -0.02121 -0.00243 0.02859
Ce1 0.00506 -0.00514 -0.01774
Ce2 -0.00100 -0.00068 0.01653
Ce3 0.00664 0.00854 0.00044

O22 moved by 0.00277 0.00314 -0.01440
O1 -0.00692 0.00722 0.00305
O2 -0.01308 -0.00447 -0.02663
O3 -0.00295 -0.00160 0.00018
O4 -0.00031 -0.00298 -0.00218
O5 0.01170 0.00409 -0.01115
O6 0.00909 -0.00129 0.00838
O7 -0.00228 -0.00676 -0.01241
O8 -0.00144 0.00459 -0.00789
O9 0.00576 0.00056 -0.00345
O10 -0.00023 -0.00147 -0.00233
O11 -0.00998 0.00498 -0.00157
O12 0.00041 0.00171 -0.00548
O13 0.00048 -0.00050 -0.00462
O14 0.00376 -0.00064 -0.00061
O15 0.01091 0.00095 -0.00930
O16 -0.00486 0.00083 0.00836
O17 -0.00187 -0.00172 -0.00470
O18 -0.00040 0.00009 -0.00092
O19 0.00502 -0.00936 -0.00331
O20 0.00218 0.00084 0.00302
O21 -0.00726 0.00170 -0.00042
O22 0.04600 -0.00723 0.13237
O23 -0.00188 0.00482 0.00335
O24 -0.00053 0.00646 0.00541
Al1 0.00345 0.00042 0.00731
Al2 -0.06522 0.00970 -0.07957
Al3 -0.00078 -0.00023 0.01488
Al4 0.00101 -0.00760 0.00373
Al5 -0.00192 -0.00150 -0.00415
Al6 -0.00003 0.00084 0.00125
Al7 0.00433 0.00507 -0.00698
Al8 0.00451 -0.00562 0.00434
Sc1 -0.00443 0.00306 -0.00516
Sc2 0.00299 0.00003 0.00949
Sc3 0.00442 -0.00725 0.00624
Sc4 -0.00405 0.00412 0.00331
Sc5 0.02423 0.00065 -0.02449
Ce1 -0.00309 0.00409 0.01324
Ce2 0.00155 0.00252 -0.00928
Ce3 -0.00824 -0.00914 -0.00134

O23 moved by 0.01500 0.00002 0.00000
O1 -0.00016 0.00280 -0.00466
O2 -0.00089 -0.00249 -0.00086
O3 -0.00134 0.00361 0.01298
O4 0.00287 0.00096 0.00236
O5 0.00186 0.00071 -0.00125
O6 0.00550 -0.00310 0.00548
O7 0.00095 -0.00248 0.00009
O8 0.00054 0.00193 0.00022
O9 0.00784 -0.00110 0.00026
O10 -0.00449 0.00075 -0.00046
O11 -0.01059 0.00272 0.00188
O12 -0.00619 -0.00355 -0.00246
O13 0.00160 0.00280 -0.00575
O14 0.00670 0.01012 -0.00798
O15 0.00030 -0.00609 -0.00295
O16 0.00145 0.00134 0.00172
O17 0.00755 -0.01401 0.02413
O18 0.00276 0.00152 0.00285
O19 0.00889 0.00833 -0.01949
O20 0.01508 0.00237 0.00287
O21 0.02660 0.00995 0.00975
O22 -0.00476 -0.00244 -0.00103
O23 -0.17362 -0.01388 -0.03044
O24 -0.00119 -0.00727 -0.00921
Al1 -0.00309 -0.00093 -0.00156
Al2 0.00363 0.00250 0.00012
Al3 0.00407 0.00187 0.00113
Al4 -0.00219 0.00085 0.00156
Al5 -0.00799 -0.00494 -0.00050
Al6 0.00032 -0.00194 0.00330
Al7 0.03952 -0.00078 -0.02205
Al8 0.07138 0.01326 0.05427
Sc1 -0.01436 0.00170 -0.00778
Sc2 0.00286 0.00019 -0.00459
Sc3 0.00406 -0.00642 -0.00012
Sc4 -0.00869 -0.00010 -0.00403
Sc5 -0.00396 -0.00939 0.00303
Ce1 0.00389 -0.00257 0.00216
Ce2 0.01318 0.00819 0.00356
Ce3 0.01014 0.00497 -0.00653

O23 moved by -0.01500 -0.00002 0.00000
O1 0.00205 -0.00015 -0.00675
O2 0.00138 -0.00156 -0.00123
O3 -0.00426 -0.00415 -0.01314
O4 -0.00180 -0.00033 0.00004
O5 -0.00039 0.00027 -0.00023
O6 -0.00714 0.00559 -0.00367
O7 0.00225 0.00160 -0.00125
O8 -0.00104 0.00134 -0.00145
O9 0.00303 -0.00079 -0.00264
O10 0.00254 0.00080 0.00146
O11 -0.00967 0.00378 0.00641
O12 0.00630 -0.00028 0.00698
O13 -0.00116 -0.00186 0.00684
O14 -0.00316 -0.01019 0.00716
O15 -0.00129 0.00576 0.00373
O16 -0.00367 -0.00073 0.00078
O17 -0.00818 0.01236 -0.02602
O18 -0.00264 0.00011 0.00147
O19 -0.00863 -0.00985 0.01689
O20 -0.01162 -0.00207 -0.00456
O21 -0.02556 -0.01077 -0.01248
O22 0.00315 0.00266 0.00021
O23 0.17000 0.01597 0.03567
O24 0.00201 0.01088 0.01253
Al1 0.00241 -0.00166 -0.00225
Al2 -0.00249 -0.00386 0.00266
Al3 -0.00131 -0.00049 -0.00260
Al4 0.00384 -0.00137 -0.00362
Al5 0.00446 0.00349 0.00411
Al6 0.00003 0.00021 -0.00616
Al7 -0.03638 0.00497 0.02360
Al8 -0.07211 -0.01311 -0.05815
Sc1 0.00945 -0.00087 0.00054
Sc2 0.00263 -0.00791 0.00858
Sc3 0.00306 0.00034 0.00300
Sc4 0.00109 0.00516 0.00064
Sc5 0.00717 0.00750 0.00131
Ce1 -0.00214 0.00157 -0.00639
Ce2 -0.01251 -0.00632 0.00338
Ce3 -0.00967 -0.00604 0.00457

O23 moved by -0.00053 0.01499 0.00001
O1 0.00261 0.00575 -0.00342
O2 -0.00029 -0.00072 -0.00149
O3 -0.00024 -0.00634 0.00143
O4 0.00133 -0.00113 -0.00083
O5 0.00051 0.00512 -0.00155
O6 -0.00345 0.00334 -0.00243
O7 0.00047 0.00525 -0.00500
O8 0.00013 0.00327 0.00094
O9 0.00387 -0.00138 -0.00141
O10 0.00003 -0.00105 -0.00132
O11 -0.01068 0.00643 0.00823
O12 -0.00077 0.00111 0.02065
O13 -0.00042 -0.00293 0.00245
O14 0.01201 0.00278 -0.00849
O15 -0.00091 0.00473 0.00188
O16 -0.00459 0.00599 0.00196
O17 -0.01112 -0.00232 -0.01974
O18 -0.00001 0.00273 0.00184
O19 0.00906 -0.00241 -0.01324
O20 0.00047 -0.00577 -0.00171
O21 0.01108 0.00773 0.00615
O22 0.00120 0.02831 0.00113
O23 -0.00970 -0.11775 -0.05715
O24 -0.00922 0.01332 0.02505
Al1 0.00033 -0.00073 -0.00227
Al2 0.00328 -0.00830 0.00450
Al3 0.00131 -0.00741 -0.00339
Al4 0.00577 -0.00476 -0.00626
Al5 -0.00541 -0.00206 -0.00029
Al6 -0.00030 0.00151 0.00322
Al7 -0.00326 0.03658 0.01601
Al8 0.01493 0.04377 0.02497
Sc1 -0.00484 0.00679 -0.00163
Sc2 0.00223 -0.00495 0.00782
Sc3 0.00155 -0.00502 -0.00199
Sc4 -0.00261 -0.00648 -0.00503
Sc5 -0.00411 -0.01277 0.00663
Ce1 0.00087 0.00010 -0.00253
Ce2 0.00132 -0.00445 0.00223
Ce3 -0.00241 0.01407 0.00403

O23 moved by 0.00053 -0.01499 -0.00001
O1 -0.00061 -0.00314 -0.00793
O2 0.00078 -0.00331 -0.00056
O3 -0.00529 0.00572 -0.00171
O4 -0.00027 0.00177 0.00321
O5 0.00093 -0.00405 0.00010
O6 0.00177 -0.00074 0.00413
O7 0.00265 -0.00609 0.00369
O8 -0.00063 0.00002 -0.00214
O9 0.00697 -0.00054 -0.00098
O10 -0.00197 0.00261 0.00233
O11 -0.00956 0.00010 0.00012
O12 0.00097 -0.00493 -0.01632
O13 0.00085 0.00383 -0.00124
O14 -0.00832 -0.00302 0.00758
O15 -0.00005 -0.00494 -0.00111
O16 0.00212 -0.00537 0.00054
O17 0.01033 0.00027 0.01796
O18 0.00012 -0.00110 0.00249
O19 -0.00888 0.00109 0.01045
O20 0.00288 0.00582 -0.00020
O21 -0.01029 -0.00820 -0.00881
O22 -0.00286 -0.02829 -0.00178
O23 0.00745 0.11540 0.05740
O24 0.00973 -0.00960 -0.02124
Al1 -0.00099 -0.00189 -0.00159
Al2 -0.00231 0.00688 -0.00177
Al3 0.00137 0.00875 0.00193
Al4 -0.00402 0.00422 0.00414
Al5 0.00183 0.00080 0.00389
Al6 0.00061 -0.00317 -0.00609
Al7 0.00597 -0.03254 -0.01502
Al8 -0.01396 -0.04154 -0.02441
Sc1 -0.00005 -0.00599 -0.00540
Sc2 0.00329 -0.00273 -0.00379
Sc3 0.00552 -0.00103 0.00483
Sc4 -0.00490 0.01140 0.00162
Sc5 0.00756 0.01072 -0.00228
Ce1 0.00090 -0.00124 -0.00180
Ce2 -0.00076 0.00829 0.00454
Ce3 0.00114 -0.01424 -0.00478

O23 moved by -0.00277 -0.00314 0.01440
O1 0.00196 0.00285 -0.00926
O2 0.00073 -0.00274 0.00173
O3 0.01069 0.00814 0.02284
O4 -0.00016 -0.00053 0.00872
O5 -0.00017 0.00145 0.00086
O6 -0.00004 0.00029 -0.00501
O7 0.00196 0.00108 0.00047
O8 0.00137 0.00361 0.00454
O9 0.00601 -0.00035 0.00372
O10 -0.00258 0.00076 0.00633
O11 -0.01169 0.00609 0.01191
O12 -0.00284 0.01484 0.03004
O13 -0.00032 0.00059 0.00690
O14 -0.00828 -0.01059 0.00160
O15 -0.00229 0.00353 0.00132
O16 -0.00133 -0.00199 -0.00340
O17 0.02037 -0.01806 0.02260
O18 0.00089 -0.00086 0.00934
O19 -0.02261 -0.01746 0.02365
O20 -0.00128 0.00043 -0.01078
O21 -0.00244 0.00611 -0.00826
O22 -0.00074 -0.00976 -0.00563
O23 0.00578 -0.02888 -0.41650
O24 -0.00874 0.02252 0.01546
Al1 -0.00013 -0.00186 -0.00807
Al2 -0.00138 0.00247 0.00185
Al3 0.00444 -0.00775 -0.00507
Al4 0.00519 -0.00379 -0.00852
Al5 -0.00029 -0.00064 0.01167
Al6 0.00056 0.00144 -0.00992
Al7 -0.03488 0.01229 0.18656
Al8 0.04064 0.01552 0.10405
Sc1 -0.00300 0.00003 -0.00269
Sc2 0.00367 0.00132 -0.01354
Sc3 -0.00010 -0.01306 -0.00939
Sc4 -0.00356 0.00090 -0.00467
Sc5 0.00660 0.00921 0.01441
Ce1 0.00009 0.00467 -0.02089
Ce2 -0.00102 0.00107 0.02730
Ce3 -0.00106 -0.00288 0.02370

O23 moved by 0.00277 0.00314 -0.01440
O1 -0.00008 -0.00017 -0.00224
O2 -0.00030 -0.00125 -0.00379
O3 -0.01599 -0.00853 -0.02268
O4 0.00112 0.00112 -0.00622
O5 0.00162 -0.00043 -0.00239
O6 -0.00166 0.00227 0.00663
O7 0.00127 -0.00189 -0.00162
O8 -0.00187 -0.00031 -0.00569
O9 0.00486 -0.00154 -0.00608
O10 0.00064 0.00081 -0.00526
O11 -0.00856 0.00046 -0.00355
O12 0.00299 -0.01912 -0.02585
O13 0.00075 0.00031 -0.00565
O14 0.01204 0.01042 -0.00229
O15 0.00140 -0.00367 -0.00047
O16 -0.00089 0.00261 0.00583
O17 -0.02148 0.01650 -0.02432
O18 -0.00077 0.00251 -0.00494
O19 0.02223 0.01576 -0.02592
O20 0.00460 -0.00024 0.00890
O21 0.00367 -0.00643 0.00581
O22 -0.00084 0.01002 0.00483
O23 -0.00054 0.02852 0.40080
O24 0.00930 -0.01868 -0.01207
Al1 -0.00051 -0.00075 0.00419
Al2 0.00242 -0.00380 0.00093
Al3 -0.00182 0.00923 0.00347
Al4 -0.00350 0.00328 0.00644
Al5 -0.00323 -0.00065 -0.00808
Al6 -0.00024 -0.00311 0.00702
Al7 0.03397 -0.00561 -0.16609
Al8 -0.04381 -0.01612 -0.10766
Sc1 -0.00191 0.00077 -0.00431
Sc2 0.00182 -0.00903 0.01746
Sc3 0.00714 0.00685 0.01217
Sc4 -0.00396 0.00402 0.00115
Sc5 -0.00324 -0.01112 -0.00980
Ce1 0.00188 -0.00577 0.01627
Ce2 0.00155 0.00059 -0.02027
Ce3 -0.00005 0.00218 -0.02466

O24 moved by 0.01500 0.00002 0.00000
O1 0.02079 0.01109 -0.01328
O2 -0.00075 -0.00114 0.00061
O3 0.03315 -0.02887 0.01226
O4 0.00300 -0.00011 0.00093
O5 0.00638 -0.01995 -0.00545
O6 0.00196 0.00264 0.00080
O7 0.00074 0.00104 -0.00413
O8 0.00150 0.00283 0.00048
O9 0.03234 0.00346 -0.01715
O10 -0.00248 0.00052 -0.00034
O11 -0.01673 0.00368 0.00387
O12 0.00067 -0.00221 0.00040
O13 -0.00042 0.00007 0.00079
O14 0.00342 -0.00079 -0.00134
O15 -0.00022 0.00045 0.00008
O16 0.00043 -0.00121 0.00435
O17 -0.00182 -0.00097 -0.00326
O18 0.00214 0.00096 0.00313
O19 -0.00310 0.00700 -0.00104
O20 0.01681 0.00786 0.00468
O21 -0.00031 -0.00100 -0.00025
O22 -0.00445 0.00230 0.00029
O23 -0.00290 -0.00957 -0.01241
O24 -0.20978 0.15746 0.13866
Al1 -0.00193 -0.00083 -0.00262
Al2 0.00074 -0.00674 0.00132
Al3 0.00033 0.00075 0.00064
Al4 0.10315 -0.05323 -0.08728
Al5 -0.01298 0.00502 0.00161
Al6 0.00114 -0.00067 -0.00189
Al7 0.05285 -0.06087 -0.00825
Al8 0.00384 0.00150 0.00297
Sc1 -0.02136 -0.00756 0.00019
Sc2 0.00237 -0.00678 0.00792
Sc3 -0.02213 -0.00987 -0.02111
Sc4 -0.00345 0.00270 -0.00298
Sc5 0.00286 0.00240 -0.00574
Ce1 0.00528 0.00258 0.00263
Ce2 0.01386 -0.00246 0.00106
Ce3 -0.00492 -0.00147 -0.00116

O24 moved by -0.01500 -0.00002 0.00000
O1 -0.01851 -0.00815 0.00164
O2 0.00120 -0.00287 -0.00266
O3 -0.03824 0.02770 -0.01214
O4 -0.00194 0.00071 0.00151
O5 -0.00490 0.02118 0.00404
O6 -0.00364 -0.00005 0.00085
O7 0.00252 -0.00188 0.00296
O8 -0.00200 0.00051 -0.00162
O9 -0.02182 -0.00543 0.01517
O10 0.00055 0.00103 0.00135
O11 -0.00350 0.00273 0.00422
O12 -0.00046 -0.00170 0.00404
O13 0.00083 0.00084 0.00041
O14 0.00011 0.00050 0.00057
O15 -0.00076 -0.00066 0.00071
O16 -0.00264 0.00186 -0.00195
O17 0.00113 -0.00078 0.00163
O18 -0.00205 0.00065 0.00129
O19 0.00332 -0.00834 -0.00169
O20 -0.01365 -0.00786 -0.00673
O21 0.00130 0.00050 -0.00237
O22 0.00282 -0.00212 -0.00104
O23 0.00035 0.00949 0.01111
O24 0.21419 -0.15607 -0.14165
Al1 0.00129 -0.00179 -0.00125
Al2 0.00035 0.00532 0.00143
Al3 0.00233 0.00065 -0.00212
Al4 -0.10481 0.05660 0.09153
Al5 0.00948 -0.00633 0.00213
Al6 -0.00077 -0.00100 -0.00102
Al7 -0.05102 0.06374 0.01002
Al8 -0.00280 0.00015 -0.00215
Sc1 0.01641 0.00855 -0.00721
Sc2 0.00306 -0.00089 -0.00401
Sc3 0.02934 0.00367 0.02378
Sc4 -0.00408 0.00227 -0.00049
Sc5 0.00044 -0.00441 0.01016
Ce1 -0.00347 -0.00362 -0.00699
Ce2 -0.01340 0.00417 0.00601
Ce3 0.00343 0.00112 0.00051

O24 moved by -0.00053 0.01499 0.00001
O1 0.01066 -0.00084 -0.00948
O2 0.00128 0.00296 0.00089
O3 -0.03442 0.01161 -0.01053
O4 0.00003 0.00398 -0.00086
O5 -0.01509 0.03118 0.00704
O6 -0.00071 0.00718 0.00153
O7 -0.00014 0.00001 -0.00331
O8 -0.00075 0.00091 -0.00063
O9 0.00749 -0.00955 -0.00427
O10 -0.00012 0.00176 -0.00241
O11 -0.01102 0.00443 0.02230
O12 -0.00033 0.00093 0.00579
O13 0.00026 0.00128 0.00128
O14 0.00424 -0.00325 -0.00085
O15 0.00046 0.00177 0.00166
O16 -0.00332 0.00286 -0.00237
O17 -0.00094 -0.00524 -0.00137
O18 -0.00007 -0.00061 0.00007
O19 0.00805 0.03534 -0.00225
O20 0.00656 -0.00373 0.00390
O21 0.00060 0.00302 -0.00065
O22 -0.00071 0.00897 -0.00327
O23 -0.01019 0.01135 0.02178
O24 0.16237 -0.34881 -0.10168
Al1 -0.00080 -0.00447 -0.00368
Al2 -0.00379 -0.00929 0.00223
Al3 0.00198 -0.00090 -0.00424
Al4 -0.06099 0.07121 0.06792
Al5 -0.00077 0.00763 0.00400
Al6 0.00067 -0.00047 0.00111
Al7 -0.05653 0.18894 0.01675
Al8 -0.00398 -0.00107 -0.00747
Sc1 -0.00451 -0.00401 -0.00322
Sc2 0.00227 -0.00197 0.00565
Sc3 -0.00189 0.01530 0.00244
Sc4 -0.00316 0.00124 -0.00020
Sc5 0.00251 -0.02087 0.00472
Ce1 0.00017 -0.01537 -0.00284
Ce2 0.00201 0.02107 -0.00062
Ce3 0.00265 -0.00450 -0.00485

O24 moved by 0.00053 -0.01499 -0.00001
O1 -0.00879 0.00344 -0.00199
O2 -0.00083 -0.00692 -0.00288
O3 0.02928 -0.01210 0.01053
O4 0.00091 -0.00337 0.00337
O5 0.01616 -0.02989 -0.00835
O6 -0.00100 -0.00457 0.00013
O7 0.00343 -0.00079 0.00208
O8 0.00024 0.00236 -0.00056
O9 0.00360 0.00772 0.00177
O10 -0.00183 -0.00020 0.00346
O11 -0.00922 0.00193 -0.01404
O12 0.00055 -0.00485 -0.00128
O13 0.00016 -0.00037 -0.00006
O14 -0.00057 0.00291 0.00013
O15 -0.00139 -0.00192 -0.00085
O16 0.00109 -0.00227 0.00474
O17 0.00026 0.00360 -0.00028
O18 0.00019 0.00226 0.00426
O19 -0.00815 -0.03745 -0.00037
O20 -0.00321 0.00402 -0.00569
O21 0.00038 -0.00349 -0.00199
O22 -0.00084 -0.00863 0.00255
O23 0.00791 -0.01158 -0.02334
O24 -0.16750 0.37194 0.10505
Al1 0.00017 0.00186 -0.00021
Al2 0.00471 0.00794 0.00047
Al3 0.00062 0.00235 0.00276
Al4 0.06034 -0.07180 -0.06737
Al5 -0.00275 -0.00893 -0.00045
Al6 -0.00033 -0.00122 -0.00398
Al7 0.06670 -0.20352 -0.01740
Al8 0.00509 0.00269 0.00841
Sc1 -0.00030 0.00469 -0.00389
Sc2 0.00322 -0.00577 -0.00162
Sc3 0.00911 -0.02138 0.00047
Sc4 -0.00434 0.00376 -0.00318
Sc5 0.00095 0.01897 -0.00016
Ce1 0.00180 0.01437 -0.00186
Ce2 -0.00160 -0.01973 0.00760
Ce3 -0.00420 0.00393 0.00401

O24 moved by -0.00277 -0.00314 0.01440
O1 -0.01071 -0.00312 -0.01152
O2 0.00164 -0.00162 -0.00445
O3 0.01322 -0.01051 -0.00944
O4 -0.00015 -0.00032 0.00332
O5 -0.00182 0.00739 -0.00992
O6 -0.00239 -0.00134 -0.00321
O7 0.00384 -0.00797 0.01578
O8 0.00091 0.00349 0.00430
O9 -0.01731 -0.00389 0.00831
O10 -0.00195 -0.00208 0.00772
O11 -0.01386 0.02313 0.03882
O12 -0.00215 0.00112 0.01048
O13 0.00090 0.00100 0.00453
O14 -0.00535 0.00240 0.00538
O15 0.00042 -0.00021 0.00582
O16 0.00473 -0.00629 0.00304
O17 0.00328 0.00259 0.01046
O18 0.00050 -0.00055 0.00877
O19 -0.00060 -0.01414 -0.01022
O20 0.00599 0.00583 -0.00742
O21 0.00161 0.00148 -0.00043
O22 0.00078 -0.00969 -0.00501
O23 -0.00944 0.02099 0.01332
O24 0.14459 -0.05160 -0.23603
Al1 -0.00025 -0.00260 -0.00348
Al2 0.00327 0.00438 0.00830
Al3 0.00672 0.00289 -0.01637
Al4 -0.09075 0.05110 0.12836
Al5 -0.00120 -0.00271 0.00348
Al6 -0.00121 0.00076 -0.01067
Al7 -0.00627 -0.00262 0.04063
Al8 -0.00248 -0.00357 -0.00727
Sc1 0.00026 0.00747 0.00853
Sc2 0.00485 -0.00009 -0.01411
Sc3 -0.01157 -0.01166 0.00073
Sc4 -0.00676 0.00410 -0.01062
Sc5 -0.00264 0.00491 0.01384
Ce1 0.00135 -0.00358 -0.00509
Ce2 -0.01314 -0.00056 0.02513
Ce3 0.00318 -0.00429 -0.00382

O24 moved by 0.00277 0.00314 -0.01440
O1 0.01269 0.00575 0.00027
O2 -0.00120 -0.00238 0.00238
O3 -0.01904 0.01024 0.00907
O4 0.00113 0.00091 -0.00097
O5 0.00339 -0.00665 0.00835
O6 0.00073 0.00396 0.00495
O7 -0.00072 0.00730 -0.01735
O8 -0.00143 -0.00020 -0.00557
O9 0.02792 0.00202 -0.01076
O10 0.00002 0.00355 -0.00672
O11 -0.00637 -0.01620 -0.03019
O12 0.00238 -0.00501 -0.00602
O13 -0.00048 -0.00011 -0.00339
O14 0.00920 -0.00279 -0.00617
O15 -0.00134 0.00007 -0.00501
O16 -0.00713 0.00702 -0.00058
O17 -0.00410 -0.00453 -0.01228
O18 -0.00039 0.00220 -0.00450
O19 0.00073 0.01296 0.00747
O20 -0.00258 -0.00568 0.00577
O21 -0.00065 -0.00198 -0.00214
O22 -0.00241 0.01010 0.00438
O23 0.00713 -0.02144 -0.01474
O24 -0.13726 0.04650 0.23677
Al1 -0.00039 -0.00002 -0.00029
Al2 -0.00230 -0.00576 -0.00567
Al3 -0.00413 -0.00153 0.01489
Al4 0.08536 -0.04584 -0.12444
Al5 -0.00237 0.00146 -0.00007
Al6 0.00152 -0.00242 0.00790
Al7 0.00841 0.00818 -0.03890
Al8 0.00357 0.00530 0.00809
Sc1 -0.00515 -0.00672 -0.01559
Sc2 0.00069 -0.00756 0.01831
Sc3 0.01885 0.00565 0.00248
Sc4 -0.00070 0.00083 0.00724
Sc5 0.00609 -0.00697 -0.00967
Ce1 0.00058 0.00254 0.00083
Ce2 0.01454 0.00337 -0.02115
Ce3 -0.00476 0.00388 0.00300

Al1 moved by 0.01500 0.00002 0.00000
O1 0.00457 -0.00368 -0.00979
O2 0.09002 0.01703 0.08476
O3 0.00261 0.00417 0.00007
O4 0.12404 0.09082 -0.02957
O5 -0.00843 0.00093 0.00361
O6 0.00658 0.00430 0.00275
O7 -0.00137 -0.00410 -0.00351
O8 0.04652 -0.04479 0.01546
O9 0.00459 -0.00542 0.00050
O10 -0.01574 0.00490 -0.00117
O11 -0.01622 -0.00145 0.00429
O12 -0.01023 -0.00153 0.00102
O13 0.08758 -0.04277 -0.05939
O14 -0.00083 0.00458 0.00511
O15 0.00136 -0.00260 0.00035
O16 -0.00020 0.00127 0.00005
O17 0.00035 -0.00366 -0.00957
O18 0.00534 0.00895 0.00014
O19 -0.00648 -0.00030 0.00051
O20 0.00324 -0.00225 0.00581
O21 0.00282 -0.00087 -0.00357
O22 -0.00552 -0.00107 -0.00552
O23 -0.00396 0.00053 -0.00091
O24 -0.00130 0.00132 0.00137
Al1 -0.42710 -0.03194 -0.00641
Al2 -0.00719 0.00030 0.01909
Al3 0.00817 0.00222 -0.00408
Al4 0.00888 -0.00132 0.00053
Al5 -0.00600 -0.00018 0.00026
Al6 0.00921 -0.02564 -0.00549
Al7 0.00323 0.00089 0.00135
Al8 0.00506 -0.00055 0.01000
Sc1 -0.00739 0.01218 -0.02791
Sc2 0.01107 0.01916 0.01772
Sc3 -0.00875 0.00178 -0.00647
Sc4 -0.00929 -0.00152 0.00753
Sc5 0.00462 -0.00028 -0.00204
Ce1 0.10183 -0.00713 0.00446
Ce2 0.00473 0.00291 0.00700
Ce3 -0.00040 0.00479 -0.01834

Al1 moved by -0.01500 -0.00002 0.00000
O1 -0.00265 0.00634 -0.00173
O2 -0.09239 -0.02236 -0.09263
O3 -0.00813 -0.00473 -0.00023
O4 -0.11648 -0.08186 0.02935
O5 0.00982 0.00022 -0.00488
O6 -0.00825 -0.00175 -0.00107
O7 0.00469 0.00333 0.00225
O8 -0.04794 0.04813 -0.01669
O9 0.00632 0.00358 -0.00290
O10 0.01385 -0.00340 0.00219
O11 -0.00403 0.00817 0.00412
O12 0.01036 -0.00235 0.00342
O13 -0.09075 0.04729 0.06576
O14 0.00451 -0.00489 -0.00579
O15 -0.00235 0.00250 0.00046
O16 -0.00202 -0.00065 0.00240
O17 -0.00102 0.00184 0.00785
O18 -0.00526 -0.00737 0.00423
O19 0.00654 -0.00120 -0.00313
O20 0.00007 0.00243 -0.00761
O21 -0.00178 0.00041 0.00106
O22 0.00384 0.00127 0.00477
O23 0.00147 -0.00062 -0.00045
O24 0.00189 0.00237 0.00198
Al1 0.42779 0.01799 0.00611
Al2 0.00818 -0.00167 -0.01629
Al3 -0.00556 -0.00089 0.00262
Al4 -0.00722 0.00069 -0.00264
Al5 0.00247 -0.00114 0.00330
Al6 -0.00882 0.02402 0.00273
Al7 -0.00068 0.00331 0.00061
Al8 -0.00405 0.00221 -0.00898
Sc1 0.00242 -0.01141 0.02096
Sc2 -0.00571 -0.02680 -0.01384
Sc3 0.01596 -0.00773 0.00939
Sc4 0.00177 0.00659 -0.01112
Sc5 -0.00121 -0.00163 0.00634
Ce1 -0.10039 0.00625 -0.00957
Ce2 -0.00422 -0.00122 0.00026
Ce3 -0.00103 -0.00526 0.01742

Al1 moved by -0.00053 0.01499 0.00001
O1 0.00059 -0.00057 -0.01017
O2 0.01222 0.03764 0.02885
O3 0.00017 -0.01523 0.00116
O4 0.08650 0.11242 -0.02846
O5 0.00568 0.00680 -0.00342
O6 0.00034 0.00636 0.00216
O7 0.00492 -0.01094 -0.00048
O8 -0.05339 0.18909 -0.04327
O9 0.00900 -0.01520 -0.00304
O10 -0.00131 -0.00544 -0.00006
O11 -0.01579 0.00130 0.00259
O12 0.00492 0.00591 0.00330
O13 -0.04863 0.06852 0.04660
O14 0.00302 -0.00505 -0.00524
O15 -0.00795 0.00111 0.00657
O16 -0.00010 -0.00414 0.00594
O17 -0.00502 -0.00374 -0.01047
O18 -0.00020 -0.02052 0.00232
O19 -0.00420 0.00020 0.00404
O20 0.00083 -0.00384 0.00181
O21 0.00073 0.00574 0.00514
O22 -0.00166 -0.00044 -0.00230
O23 -0.00078 0.00052 -0.00103
O24 0.00086 -0.00131 -0.00026
Al1 -0.01517 -0.46678 -0.00865
Al2 -0.00032 -0.00399 0.00914
Al3 0.00313 0.00088 -0.00539
Al4 -0.00154 0.00514 0.00532
Al5 -0.00171 0.00515 0.00472
Al6 -0.00964 0.02455 0.01068
Al7 0.00038 0.00396 -0.00043
Al8 -0.00025 -0.00910 0.00146
Sc1 0.00193 0.01902 -0.02774
Sc2 0.01340 0.03393 0.01581
Sc3 0.01369 0.05177 0.02796
Sc4 -0.00326 0.02746 -0.03642
Sc5 0.00285 -0.00598 0.00000
Ce1 0.00468 -0.03056 -0.01213
Ce2 0.00033 0.00786 0.00732
Ce3 0.00073 -0.01249 0.00606

Al1 moved by 0.00053 -0.01499 -0.00001
O1 0.00134 0.00318 -0.00129
O2 -0.01102 -0.04105 -0.02975
O3 -0.00562 0.01463 -0.00115
O4 -0.07846 -0.10696 0.02878
O5 -0.00427 -0.00585 0.00195
O6 -0.00201 -0.00375 -0.00051
O7 -0.00168 0.01013 -0.00075
O8 0.05869 -0.20534 0.04796
O9 0.00183 0.01333 0.00066
O10 -0.00059 0.00706 0.00110
O11 -0.00439 0.00525 0.00578
O12 -0.00472 -0.00989 0.00122
O13 0.04685 -0.06715 -0.04298
O14 0.00060 0.00479 0.00454
O15 0.00704 -0.00129 -0.00582
O16 -0.00216 0.00474 -0.00352
O17 0.00429 0.00202 0.00874
O18 0.00028 0.02204 0.00198
O19 0.00430 -0.00163 -0.00676
O20 0.00249 0.00402 -0.00361
O21 0.00026 -0.00626 -0.00776
O22 0.00003 0.00063 0.00154
O23 -0.00165 -0.00059 -0.00028
O24 -0.00021 0.00496 0.00365
Al1 0.00266 0.47845 -0.00257
Al2 0.00137 0.00268 -0.00631
Al3 -0.00053 0.00057 0.00390
Al4 0.00326 -0.00564 -0.00746
Al5 -0.00182 -0.00647 -0.00114
Al6 0.00972 -0.02622 -0.01331
Al7 0.00201 0.00022 0.00231
Al8 0.00130 0.01073 -0.00065
Sc1 -0.00660 -0.01824 0.02053
Sc2 -0.00762 -0.04149 -0.01180
Sc3 -0.00665 -0.05842 -0.02532
Sc4 -0.00417 -0.02260 0.03315
Sc5 0.00052 0.00404 0.00444
Ce1 -0.00264 0.02942 0.00768
Ce2 0.00024 -0.00617 -0.00021
Ce3 -0.00223 0.01211 -0.00697

Al1 moved by -0.00277 -0.00314 0.01440
O1 0.00294 -0.00562 -0.01409
O2 0.05476 0.01395 0.12302
O3 -0.00527 0.01173 0.00064
O4 -0.06619 -0.06180 0.05488
O5 0.00527 -0.00240 -0.00314
O6 0.00277 0.00686 -0.01525
O7 0.00052 0.00507 0.00052
O8 0.02042 -0.07465 0.05682
O9 0.00403 0.00520 0.00314
O10 0.01194 -0.00081 0.00748
O11 -0.00905 0.00158 0.01327
O12 0.00064 -0.00175 0.00372
O13 -0.07215 0.04455 0.10494
O14 0.00432 -0.00451 -0.00836
O15 0.00316 0.00398 -0.00393
O16 -0.00158 0.00014 -0.00485
O17 -0.00693 -0.00958 -0.00103
O18 -0.00192 -0.00070 0.00690
O19 0.00082 0.00139 -0.00454
O20 0.00118 0.00099 -0.00967
O21 -0.00174 0.00376 -0.01401
O22 -0.00341 -0.00176 -0.00943
O23 -0.00044 -0.00058 -0.00668
O24 -0.00015 0.00089 0.00005
Al1 0.08111 0.09778 -0.35875
Al2 0.00530 0.00656 0.04009
Al3 -0.00211 -0.00441 -0.00310
Al4 0.00147 0.00506 -0.00686
Al5 -0.00248 0.00090 0.00980
Al6 -0.00979 0.02072 -0.00055
Al7 0.00275 -0.00127 0.00651
Al8 0.00909 0.00360 0.01176
Sc1 -0.01041 -0.02478 0.01655
Sc2 0.00293 -0.01470 -0.01817
Sc3 -0.00181 -0.00465 -0.02215
Sc4 -0.00024 -0.01671 0.01511
Sc5 -0.00017 -0.00287 0.01772
Ce1 -0.01218 -0.00357 -0.03516
Ce2 0.00090 0.00541 0.01279
Ce3 -0.00828 -0.00297 0.03400

Al1 moved by 0.00277 0.00314 -0.01440
O1 -0.00099 0.00830 0.00262
O2 -0.05966 -0.02008 -0.13023
O3 -0.00018 -0.01240 -0.00083
O4 0.07018 0.06537 -0.05215
O5 -0.00397 0.00349 0.00158
O6 -0.00447 -0.00434 0.01706
O7 0.00271 -0.00589 -0.00167
O8 -0.02015 0.07582 -0.05858
O9 0.00685 -0.00711 -0.00558
O10 -0.01386 0.00242 -0.00643
O11 -0.01121 0.00497 -0.00491
O12 -0.00044 -0.00220 0.00083
O13 0.06711 -0.03927 -0.09938
O14 -0.00074 0.00426 0.00769
O15 -0.00408 -0.00410 0.00475
O16 -0.00071 0.00049 0.00733
O17 0.00615 0.00768 -0.00063
O18 0.00200 0.00232 -0.00249
O19 -0.00073 -0.00286 0.00175
O20 0.00214 -0.00088 0.00779
O21 0.00265 -0.00418 0.01129
O22 0.00176 0.00198 0.00862
O23 -0.00196 0.00049 0.00532
O24 0.00079 0.00278 0.00333
Al1 -0.07458 -0.10348 0.35602
Al2 -0.00464 -0.00817 -0.03763
Al3 0.00470 0.00579 0.00151
Al4 0.00023 -0.00564 0.00483
Al5 -0.00107 -0.00223 -0.00621
Al6 0.01009 -0.02246 -0.00240
Al7 -0.00030 0.00551 -0.00456
Al8 -0.00783 -0.00186 -0.01085
Sc1 0.00570 0.02599 -0.02358
Sc2 0.00249 0.00687 0.02197
Sc3 0.00894 -0.00124 0.02518
Sc4 -0.00718 0.02141 -0.01873
Sc5 0.00366 0.00088 -0.01325
Ce1 0.01433 0.00248 0.03088
Ce2 -0.00023 -0.00368 -0.00573
Ce3 0.00652 0.00277 -0.03454

Al2 moved by 0.01500 0.00002 0.00000
O1 0.04813 -0.04416 -0.01191
O2 0.04184 -0.00856 -0.05357
O3 0.00333 0.00067 -0.00190
O4 0.00054 0.00082 -0.00369
O5 -0.01804 -0.00026 -0.00007
O6 0.11592 0.08667 -0.02905
O7 -0.00060 -0.00187 -0.00538
O8 0.00230 -0.00107 0.00095
O9 0.00335 -0.00368 -0.00509
O10 -0.00080 0.00099 0.00079
O11 -0.01116 0.00250 0.00520
O12 0.00136 -0.00084 0.00137
O13 -0.00035 0.00142 0.00589
O14 0.00449 -0.00040 0.00300
O15 0.00361 0.00132 0.00345
O16 -0.01416 -0.00093 0.00389
O17 -0.00291 -0.00238 -0.00386
O18 -0.00046 0.00124 0.00117
O19 -0.01185 0.00336 0.00099
O20 -0.00159 -0.00441 0.00185
O21 -0.00827 0.00115 -0.00094
O22 0.14700 -0.01456 0.09079
O23 0.00185 0.00282 -0.00142
O24 0.00048 -0.00237 0.00372
Al1 -0.00810 -0.00243 0.00150
Al2 -0.41049 -0.04587 -0.00581
Al3 -0.00231 0.00032 0.00225
Al4 0.00883 0.00089 -0.00253
Al5 0.00770 -0.01261 -0.01003
Al6 -0.00027 -0.00138 -0.00259
Al7 -0.00117 -0.00538 -0.00174
Al8 0.00365 -0.00161 0.00358
Sc1 0.00583 0.02195 0.01229
Sc2 0.00429 -0.00265 0.00634
Sc3 -0.00420 -0.00182 0.00927
Sc4 0.00089 0.00289 -0.00354
Sc5 0.08368 -0.00679 -0.00803
Ce1 0.01351 -0.00309 -0.01176
Ce2 0.00346 0.03358 0.02223
Ce3 -0.00927 0.00654 -0.01764

Al2 moved by -0.01500 -0.00002 0.00000
O1 -0.04680 0.04622 0.00038
O2 -0.04052 0.00453 0.05093
O3 -0.00884 -0.00118 0.00175
O4 0.00055 -0.00023 0.00609
O5 0.01928 0.00131 -0.00158
O6 -0.11140 -0.07616 0.02805
O7 0.00380 0.00102 0.00416
O8 -0.00275 0.00435 -0.00211
O9 0.00757 0.00183 0.00270
O10 -0.00116 0.00053 0.00022
O11 -0.00916 0.00403 0.00307
O12 -0.00115 -0.00306 0.00303
O13 0.00076 -0.00049 -0.00465
O14 -0.00093 0.00011 -0.00381
O15 -0.00456 -0.00153 -0.00266
O16 0.01184 0.00158 -0.00132
O17 0.00221 0.00063 0.00219
O18 0.00059 0.00039 0.00321
O19 0.01206 -0.00492 -0.00371
O20 0.00498 0.00459 -0.00373
O21 0.00924 -0.00166 -0.00170
O22 -0.16127 0.01573 -0.10173
O23 -0.00426 -0.00293 0.00010
O24 0.00010 0.00615 -0.00030
Al1 0.00728 -0.00019 -0.00542
Al2 0.41779 0.03594 0.02271
Al3 0.00499 0.00109 -0.00375
Al4 -0.00713 -0.00166 0.00055
Al5 -0.01141 0.01112 0.01362
Al6 0.00063 -0.00031 -0.00030
Al7 0.00377 0.00965 0.00368
Al8 -0.00258 0.00327 -0.00271
Sc1 -0.01086 -0.02110 -0.01945
Sc2 0.00118 -0.00505 -0.00232
Sc3 0.01124 -0.00418 -0.00661
Sc4 -0.00842 0.00211 0.00007
Sc5 -0.08010 0.00519 0.01192
Ce1 -0.01159 0.00222 0.00771
Ce2 -0.00268 -0.03196 -0.01539
Ce3 0.00773 -0.00696 0.01710

Al2 moved by -0.00053 0.01499 0.00001
O1 -0.04375 0.15866 0.00912
O2 -0.00741 0.03067 0.02514
O3 -0.00112 -0.01841 -0.00478
O4 -0.00122 -0.00099 -0.00420
O5 0.00498 0.01059 -0.00137
O6 0.07893 0.10998 -0.02659
O7 0.00173 0.00123 -0.00214
O8 -0.00172 0.00560 -0.00017
O9 0.00670 -0.00884 0.00011
O10 -0.00130 -0.00062 -0.00121
O11 -0.01000 0.00575 0.00625
O12 0.00039 -0.00126 0.00366
O13 0.00042 -0.00172 0.00155
O14 0.00301 -0.00766 -0.01107
O15 -0.00073 0.00489 0.00256
O16 0.00763 0.00828 -0.00306
O17 -0.00036 -0.00465 -0.00209
O18 0.00070 -0.00107 0.00379
O19 -0.00104 -0.00472 -0.00366
O20 0.00405 -0.01773 -0.00022
O21 -0.00328 0.00047 0.00322
O22 -0.02190 0.04155 -0.00816
O23 0.00190 -0.00764 0.00164
O24 -0.00564 -0.00682 0.00381
Al1 0.00093 -0.00461 0.00505
Al2 -0.03271 -0.40020 -0.00643
Al3 0.00092 -0.00143 -0.00242
Al4 0.00179 -0.00091 -0.00706
Al5 -0.02890 0.02353 0.02734
Al6 0.00014 0.00120 0.00286
Al7 -0.00522 0.02384 0.00206
Al8 -0.00023 0.00314 -0.00209
Sc1 0.00883 0.03678 0.00907
Sc2 0.00258 -0.00011 0.00379
Sc3 0.00451 0.01840 -0.03143
Sc4 -0.00313 -0.00277 -0.00196
Sc5 0.01284 -0.02051 -0.00007
Ce1 -0.00213 -0.00406 0.00257
Ce2 0.02680 0.01290 0.03003
Ce3 0.00202 0.01925 -0.02346

Al2 moved by 0.00053 -0.01499 -0.00001
O1 0.05183 -0.17347 -0.02257
O2 0.00838 -0.03543 -0.02903
O3 -0.00443 0.01768 0.00451
O4 0.00226 0.00167 0.00661
O5 -0.00357 -0.00968 -0.00010
O6 -0.07369 -0.10260 0.02610
O7 0.00147 -0.00210 0.00091
O8 0.00124 -0.00238 -0.00099
O9 0.00414 0.00693 -0.00251
O10 -0.00064 0.00218 0.00223
O11 -0.01025 0.00072 0.00206
O12 -0.00019 -0.00262 0.00078
O13 0.00000 0.00267 -0.00030
O14 0.00055 0.00741 0.01038
O15 -0.00020 -0.00509 -0.00180
O16 -0.00997 -0.00774 0.00554
O17 -0.00034 0.00288 0.00043
O18 -0.00059 0.00270 0.00054
O19 0.00127 0.00333 0.00096
O20 -0.00068 0.01785 -0.00166
O21 0.00426 -0.00095 -0.00589
O22 0.02192 -0.04194 0.00838
O23 -0.00422 0.00752 -0.00289
O24 0.00639 0.01054 -0.00043
Al1 -0.00160 0.00191 -0.00904
Al2 0.01815 0.41329 0.01454
Al3 0.00177 0.00284 0.00093
Al4 -0.00013 0.00047 0.00501
Al5 0.02557 -0.02513 -0.02383
Al6 0.00020 -0.00290 -0.00578
Al7 0.00750 -0.01948 -0.00011
Al8 0.00125 -0.00153 0.00289
Sc1 -0.01341 -0.03587 -0.01616
Sc2 0.00292 -0.00761 0.00022
Sc3 0.00263 -0.02458 0.03464
Sc4 -0.00441 0.00779 -0.00146
Sc5 -0.00952 0.01852 0.00451
Ce1 0.00398 0.00296 -0.00694
Ce2 -0.02645 -0.01113 -0.02330
Ce3 -0.00338 -0.01961 0.02260

Al2 moved by -0.00277 -0.00314 0.01440
O1 -0.00375 -0.01293 0.03629
O2 -0.04970 0.01593 0.23995
O3 -0.00598 -0.00130 0.00618
O4 -0.00576 -0.01058 0.00010
O5 0.00198 -0.00235 0.01321
O6 -0.06769 -0.05822 0.05600
O7 0.00091 -0.00138 -0.00706
O8 -0.00633 0.01141 -0.01796
O9 0.00505 0.00375 0.00225
O10 -0.00048 -0.00322 -0.00266
O11 -0.00520 0.00840 -0.00330
O12 -0.00069 -0.00002 -0.00651
O13 0.00185 -0.00343 -0.01584
O14 0.00260 -0.00129 -0.00304
O15 0.00364 0.00044 -0.01503
O16 -0.00099 -0.00433 -0.00134
O17 -0.00175 -0.00123 -0.00693
O18 0.00011 0.00006 -0.00235
O19 0.00649 0.00096 0.00880
O20 0.00224 0.00431 0.00098
O21 0.00206 0.00110 -0.00673
O22 0.05835 -0.01440 0.07844
O23 -0.00365 0.00391 -0.00017
O24 0.00148 0.00533 0.00804
Al1 0.01782 0.00770 0.04003
Al2 0.07458 0.07799 -0.45160
Al3 0.00521 -0.00044 0.01260
Al4 -0.00413 -0.00514 -0.00375
Al5 -0.00221 0.00980 -0.00051
Al6 -0.00057 0.00356 0.00522
Al7 0.00116 -0.00009 -0.00760
Al8 0.00067 -0.00134 0.00666
Sc1 -0.00037 -0.00935 -0.02596
Sc2 0.00231 0.00017 0.00908
Sc3 0.01039 -0.03590 0.00948
Sc4 -0.01032 0.00192 0.01506
Sc5 -0.00526 0.00071 -0.01300
Ce1 -0.02683 0.01047 0.01043
Ce2 0.00813 0.02310 0.00802
Ce3 -0.00534 -0.02407 0.02451

Al2 moved by 0.00277 0.00314 -0.01440
O1 0.00515 0.01711 -0.04751
O2 0.04467 -0.01643 -0.22013
O3 0.00048 0.00082 -0.00626
O4 0.00670 0.01113 0.00236
O5 -0.00047 0.00335 -0.01459
O6 0.06894 0.06378 -0.05391
O7 0.00233 0.00060 0.00583
O8 0.00579 -0.00807 0.01671
O9 0.00582 -0.00561 -0.00457
O10 -0.00146 0.00479 0.00371
O11 -0.01498 -0.00184 0.01167
O12 0.00093 -0.00395 0.01099
O13 -0.00143 0.00438 0.01713
O14 0.00100 0.00101 0.00223
O15 -0.00470 -0.00069 0.01617
O16 -0.00136 0.00496 0.00369
O17 0.00104 -0.00053 0.00522
O18 -0.00001 0.00162 0.00675
O19 -0.00637 -0.00240 -0.01144
O20 0.00110 -0.00417 -0.00291
O21 -0.00113 -0.00161 0.00401
O22 -0.06253 0.01449 -0.07931
O23 0.00127 -0.00402 -0.00122
O24 -0.00087 -0.00164 -0.00461
Al1 -0.01851 -0.01013 -0.04345
Al2 -0.06798 -0.08727 0.43086
Al3 -0.00271 0.00186 -0.01423
Al4 0.00577 0.00459 0.00158
Al5 -0.00133 -0.01118 0.00430
Al6 0.00091 -0.00527 -0.00811
Al7 0.00137 0.00422 0.00955
Al8 0.00039 0.00303 -0.00574
Sc1 -0.00460 0.01000 0.01874
Sc2 0.00318 -0.00788 -0.00510
Sc3 -0.00322 0.02930 -0.00664
Sc4 0.00301 0.00300 -0.01848
Sc5 0.00872 -0.00264 0.01754
Ce1 0.02868 -0.01150 -0.01489
Ce2 -0.00755 -0.02139 -0.00070
Ce3 0.00396 0.02419 -0.02526

Al3 moved by 0.01500 0.00002 0.00000
O1 0.00200 0.00220 -0.00672
O2 0.00010 -0.00273 -0.00042
O3 -0.00277 -0.00006 0.00043
O4 -0.00142 -0.00312 -0.00281
O5 0.00267 -0.00150 0.00127
O6 -0.00248 -0.00027 -0.00384
O7 0.12769 0.08307 -0.03099
O8 -0.01622 0.00063 0.00085
O9 0.00476 -0.00059 -0.00572
O10 0.00764 0.00149 -0.00111
O11 0.03522 -0.00064 -0.03880
O12 0.04845 -0.04171 -0.00585
O13 0.00089 -0.00334 0.00211
O14 0.00435 0.00369 -0.00184
O15 0.17159 -0.01143 0.11369
O16 -0.01062 0.00197 0.00177
O17 -0.00339 -0.00536 0.00184
O18 -0.01225 0.00511 0.00499
O19 -0.00066 -0.00034 -0.00196
O20 -0.00077 -0.00130 -0.00379
O21 -0.01184 -0.00209 0.00027
O22 0.00326 0.00157 0.00297
O23 0.00147 -0.00005 0.00312
O24 -0.00068 0.00245 0.00723
Al1 0.00652 0.00088 -0.00375
Al2 -0.00315 -0.00124 0.00464
Al3 -0.44795 -0.05433 -0.03965
Al4 -0.00667 -0.00218 0.00202
Al5 0.00114 -0.00284 0.00518
Al6 -0.00111 -0.01165 -0.00453
Al7 0.00104 0.00173 -0.00041
Al8 0.01035 -0.00875 -0.01046
Sc1 -0.00130 0.00161 0.00061
Sc2 0.01150 0.02037 0.01932
Sc3 0.01246 -0.00417 -0.00572
Sc4 0.08248 -0.00540 -0.01048
Sc5 0.00642 -0.00066 0.00026
Ce1 -0.00981 0.00099 0.00497
Ce2 -0.00800 0.00828 -0.01472
Ce3 -0.00089 0.02969 0.01604

Al3 moved by -0.01500 -0.00002 0.00000
O1 -0.00008 0.00047 -0.00474
O2 0.00040 -0.00126 -0.00156
O3 -0.00269 -0.00043 -0.00055
O4 0.00235 0.00368 0.00528
O5 -0.00127 0.00249 -0.00279
O6 0.00079 0.00289 0.00553
O7 -0.13267 -0.09265 0.03291
O8 0.01585 0.00265 -0.00191
O9 0.00605 -0.00128 0.00338
O10 -0.00956 0.00001 0.00214
O11 -0.05610 0.00716 0.04740
O12 -0.04777 0.03843 0.01054
O13 -0.00043 0.00416 -0.00091
O14 -0.00066 -0.00400 0.00108
O15 -0.15941 0.01077 -0.10196
O16 0.00841 -0.00134 0.00067
O17 0.00264 0.00361 -0.00349
O18 0.01226 -0.00338 -0.00063
O19 0.00072 -0.00113 -0.00073
O20 0.00407 0.00147 0.00198
O21 0.01288 0.00158 -0.00294
O22 -0.00488 -0.00134 -0.00363
O23 -0.00389 -0.00003 -0.00440
O24 0.00130 0.00117 -0.00395
Al1 -0.00716 -0.00330 -0.00020
Al2 0.00415 -0.00014 -0.00196
Al3 0.44585 0.06484 0.02287
Al4 0.00854 0.00169 -0.00405
Al5 -0.00464 0.00155 -0.00159
Al6 0.00134 0.00991 0.00167
Al7 0.00145 0.00249 0.00236
Al8 -0.00912 0.01053 0.01135
Sc1 -0.00359 -0.00081 -0.00771
Sc2 -0.00592 -0.02812 -0.01524
Sc3 -0.00549 -0.00209 0.00829
Sc4 -0.09012 0.01010 0.00759
Sc5 -0.00304 -0.00134 0.00420
Ce1 0.01178 -0.00223 -0.00929
Ce2 0.00846 -0.00661 0.02173
Ce3 -0.00078 -0.03016 -0.01672

Al3 moved by -0.00053 0.01499 0.00001
O1 0.00105 0.00206 -0.00423
O2 -0.00156 0.00059 0.00100
O3 -0.00284 -0.00179 -0.00236
O4 0.00071 -0.00747 0.00075
O5 0.00070 0.00442 0.00051
O6 -0.00093 0.00275 -0.00074
O7 0.08070 0.09770 -0.02677
O8 0.00292 0.01050 -0.00088
O9 0.00351 -0.00109 -0.00640
O10 0.00055 -0.02036 -0.00690
O11 -0.01614 0.03651 0.01993
O12 -0.04714 0.15256 0.02729
O13 -0.00415 -0.00859 0.00291
O14 0.00514 -0.00747 0.00286
O15 -0.02023 0.03879 -0.00748
O16 -0.00484 0.00107 0.00596
O17 0.00226 -0.01809 0.00092
O18 -0.00008 -0.00154 -0.00056
O19 0.00121 -0.00297 -0.00008
O20 0.00151 -0.00410 -0.00252
O21 0.00984 0.00773 -0.00520
O22 -0.00099 0.00535 0.00165
O23 -0.00010 -0.00805 -0.01117
O24 0.00039 0.00016 0.00340
Al1 0.00101 -0.00124 -0.00685
Al2 0.00025 -0.00283 -0.00050
Al3 -0.03416 -0.38997 0.00732
Al4 0.00130 -0.00405 0.00532
Al5 -0.00280 0.00152 -0.00135
Al6 -0.01059 0.02206 -0.00139
Al7 0.00117 0.00419 0.00572
Al8 -0.02503 0.02468 0.02356
Sc1 -0.00287 0.00379 -0.00093
Sc2 0.01771 0.02972 0.01360
Sc3 0.00301 -0.00768 0.00579
Sc4 0.00650 -0.01700 -0.00525
Sc5 0.00205 -0.00598 0.00182
Ce1 0.00077 0.03107 -0.04402
Ce2 0.00426 0.01918 -0.02069
Ce3 0.02594 0.01387 0.02592

Al3 moved by 0.00053 -0.01499 -0.00001
O1 0.00088 0.00055 -0.00724
O2 0.00198 -0.00453 -0.00303
O3 -0.00265 0.00123 0.00222
O4 0.00033 0.00808 0.00171
O5 0.00075 -0.00327 -0.00200
O6 -0.00076 -0.00015 0.00244
O7 -0.08400 -0.10194 0.02746
O8 -0.00339 -0.00712 -0.00035
O9 0.00734 -0.00088 0.00401
O10 -0.00238 0.02229 0.00813
O11 -0.00453 -0.02954 -0.01000
O12 0.04155 -0.14058 -0.01948
O13 0.00444 0.00951 -0.00171
O14 -0.00161 0.00721 -0.00376
O15 0.01741 -0.03840 0.00717
O16 0.00253 -0.00051 -0.00344
O17 -0.00301 0.01635 -0.00266
O18 0.00009 0.00306 0.00489
O19 -0.00111 0.00152 -0.00255
O20 0.00178 0.00425 0.00064
O21 -0.00879 -0.00815 0.00258
O22 -0.00067 -0.00518 -0.00235
O23 -0.00231 0.00795 0.00978
O24 0.00024 0.00347 -0.00007
Al1 -0.00163 -0.00149 0.00296
Al2 0.00075 0.00145 0.00320
Al3 0.05175 0.37704 -0.01477
Al4 0.00047 0.00364 -0.00724
Al5 -0.00067 -0.00276 0.00503
Al6 0.01125 -0.02390 -0.00150
Al7 0.00133 0.00008 -0.00381
Al8 0.02599 -0.02276 -0.02259
Sc1 -0.00206 -0.00297 -0.00615
Sc2 -0.01267 -0.03742 -0.00952
Sc3 0.00398 0.00165 -0.00291
Sc4 -0.01400 0.02201 0.00181
Sc5 0.00133 0.00398 0.00257
Ce1 0.00106 -0.03211 0.03887
Ce2 -0.00378 -0.01739 0.02801
Ce3 -0.02721 -0.01427 -0.02634

Al3 moved by -0.00277 -0.00314 0.01440
O1 0.00035 0.00262 -0.01301
O2 0.00514 0.00271 -0.00841
O3 -0.00202 -0.00354 -0.00327
O4 -0.00018 0.00525 0.00451
O5 -0.00500 0.00901 -0.01804
O6 -0.00180 0.00027 -0.00557
O7 -0.07555 -0.06276 0.05444
O8 0.00266 0.00023 0.01127
O9 -0.00081 -0.00964 -0.00265
O10 -0.00552 0.00009 0.00938
O11 -0.05096 0.00665 0.18748
O12 -0.00721 -0.00711 0.04253
O13 0.00152 0.00365 0.00688
O14 -0.00070 0.00406 0.00052
O15 0.06913 -0.01272 0.08419
O16 0.00038 0.00155 -0.00461
O17 0.00043 0.00212 0.00135
O18 0.00724 0.00135 0.01321
O19 -0.00022 -0.00149 -0.00701
O20 0.00009 -0.00033 -0.00698
O21 0.00025 -0.00471 -0.00430
O22 0.00343 0.00035 -0.01577
O23 -0.00017 -0.00091 -0.00361
O24 0.00180 -0.00128 -0.01595
Al1 -0.00509 -0.00629 -0.00445
Al2 0.00422 -0.00166 0.01479
Al3 0.06369 0.10501 -0.40363
Al4 0.02022 0.00807 0.04047
Al5 -0.00126 -0.00283 0.00830
Al6 -0.00004 -0.00269 -0.01156
Al7 0.00015 0.00621 0.00783
Al8 -0.00003 0.00970 0.00013
Sc1 -0.00278 0.00412 0.00378
Sc2 0.00546 -0.01350 -0.02018
Sc3 -0.01938 0.00560 0.01003
Sc4 -0.01100 0.00369 -0.01734
Sc5 -0.00475 -0.00147 0.01900
Ce1 0.00824 -0.04436 0.01198
Ce2 -0.00599 -0.02515 0.03027
Ce3 0.00605 0.02014 0.00397

Al3 moved by 0.00277 0.00314 -0.01440
O1 0.00153 0.00012 0.00152
O2 -0.00472 -0.00671 0.00634
O3 -0.00346 0.00300 0.00309
O4 0.00116 -0.00470 -0.00212
O5 0.00648 -0.00811 0.01657
O6 0.00009 0.00231 0.00726
O7 0.07558 0.05919 -0.05619
O8 -0.00324 0.00309 -0.01256
O9 0.01175 0.00779 0.00026
O10 0.00360 0.00131 -0.00850
O11 0.03582 -0.00203 -0.19892
O12 0.00794 0.00190 -0.03848
O13 -0.00107 -0.00281 -0.00571
O14 0.00431 -0.00436 -0.00120
O15 -0.06736 0.01281 -0.08324
O16 -0.00254 -0.00090 0.00712
O17 -0.00113 -0.00379 -0.00292
O18 -0.00717 0.00027 -0.00892
O19 0.00032 -0.00007 0.00432
O20 0.00323 0.00054 0.00521
O21 0.00080 0.00422 0.00180
O22 -0.00492 -0.00005 0.01481
O23 -0.00224 0.00080 0.00237
O24 -0.00120 0.00490 0.01918
Al1 0.00454 0.00369 0.00065
Al2 -0.00306 0.00027 -0.01199
Al3 -0.06604 -0.09799 0.42368
Al4 -0.01851 -0.00874 -0.04301
Al5 -0.00223 0.00150 -0.00475
Al6 0.00034 0.00115 0.00870
Al7 0.00236 -0.00198 -0.00585
Al8 0.00111 -0.00801 0.00056
Sc1 -0.00214 -0.00327 -0.01083
Sc2 0.00007 0.00601 0.02433
Sc3 0.02647 -0.01176 -0.00723
Sc4 0.00342 0.00128 0.01381
Sc5 0.00794 -0.00045 -0.01460
Ce1 -0.00646 0.04415 -0.01643
Ce2 0.00620 0.02616 -0.02309
Ce3 -0.00756 -0.02073 -0.00505

Al4 moved by 0.01500 0.00002 0.00000
O1 -0.01060 0.00267 -0.00849
O2 -0.00633 -0.00686 -0.00147
O3 -0.01952 0.00203 -0.00261
O4 0.00019 -0.00443 0.00317
O5 0.05385 -0.05374 0.02125
O6 -0.00378 -0.00221 -0.00202
O7 0.00914 0.00194 0.00166
O8 -0.00972 0.00458 0.00599
O9 0.12370 0.06884 -0.02854
O10 0.00474 0.00493 -0.00127
O11 0.07720 0.01930 0.07712
O12 0.00338 -0.00671 -0.00182
O13 -0.00154 0.00045 0.00061
O14 -0.00124 0.00035 -0.00085
O15 -0.00556 -0.00105 -0.00481
O16 0.00113 -0.00094 -0.00124
O17 0.00159 -0.00295 0.00517
O18 -0.00726 0.00018 0.00585
O19 0.00592 0.00750 -0.00170
O20 0.00281 -0.00226 -0.00941
O21 0.00130 0.00096 -0.00278
O22 0.00125 -0.00295 -0.00076
O23 -0.00420 0.00469 0.00429
O24 0.10605 -0.05690 -0.08538
Al1 0.00772 -0.00335 -0.00016
Al2 0.00850 0.00063 -0.00203
Al3 -0.00625 0.00083 0.01795
Al4 -0.41368 0.00974 0.02680
Al5 0.00252 -0.00145 0.01267
Al6 0.00352 -0.00195 -0.00076
Al7 0.01234 -0.02367 -0.00444
Al8 -0.00382 0.00091 -0.00103
Sc1 0.00391 0.02425 0.01217
Sc2 -0.00476 0.00859 -0.02126
Sc3 0.08088 -0.00846 0.00340
Sc4 -0.00077 0.00330 -0.00691
Sc5 -0.00378 -0.00645 0.01216
Ce1 -0.01399 0.01084 -0.00797
Ce2 0.00136 0.00714 -0.01562
Ce3 0.00382 0.00171 0.00307

Al4 moved by -0.01500 -0.00002 0.00000
O1 0.01258 -0.00006 -0.00281
O2 0.00682 0.00271 -0.00063
O3 0.01398 -0.00250 0.00246
O4 0.00080 0.00501 -0.00074
O5 -0.05151 0.05523 -0.02293
O6 0.00204 0.00478 0.00370
O7 -0.00595 -0.00276 -0.00289
O8 0.00932 -0.00134 -0.00734
O9 -0.12110 -0.07888 0.02913
O10 -0.00666 -0.00338 0.00231
O11 -0.09450 -0.01142 -0.06340
O12 -0.00319 0.00279 0.00625
O13 0.00199 0.00044 0.00058
O14 0.00482 -0.00063 0.00012
O15 0.00465 0.00085 0.00567
O16 -0.00344 0.00153 0.00365
O17 -0.00231 0.00120 -0.00686
O18 0.00735 0.00150 -0.00147
O19 -0.00578 -0.00892 -0.00102
O20 0.00050 0.00248 0.00760
O21 -0.00034 -0.00146 0.00011
O22 -0.00277 0.00313 0.00006
O23 0.00185 -0.00483 -0.00569
O24 -0.10191 0.05685 0.08272
Al1 -0.00835 0.00085 -0.00365
Al2 -0.00747 -0.00186 0.00468
Al3 0.00895 0.00057 -0.01956
Al4 0.41609 0.00056 -0.03098
Al5 -0.00596 0.00011 -0.00922
Al6 -0.00320 0.00027 -0.00214
Al7 -0.00992 0.02782 0.00624
Al8 0.00491 0.00076 0.00191
Sc1 -0.00872 -0.02348 -0.01915
Sc2 0.01029 -0.01625 0.02519
Sc3 -0.07366 0.00198 -0.00032
Sc4 -0.00677 0.00163 0.00359
Sc5 0.00715 0.00442 -0.00757
Ce1 0.01561 -0.01211 0.00349
Ce2 -0.00083 -0.00551 0.02267
Ce3 -0.00538 -0.00210 -0.00377

Al4 moved by -0.00053 0.01499 0.00001
O1 0.00669 0.01046 -0.00561
O2 -0.00475 -0.00436 -0.00220
O3 -0.00174 -0.00747 -0.00110
O4 0.00238 -0.01245 0.00027
O5 -0.06672 0.20298 -0.05973
O6 0.00256 -0.00938 0.00118
O7 0.00235 0.00461 0.00069
O8 0.00411 0.00940 -0.00242
O9 0.06890 0.08745 -0.02318
O10 0.00332 -0.01221 0.00507
O11 -0.00176 0.04367 0.02703
O12 0.00019 -0.00322 -0.00238
O13 -0.00062 -0.00337 -0.00225
O14 0.00283 0.00043 -0.00004
O15 -0.00145 -0.00036 -0.00129
O16 -0.00097 0.00659 0.00891
O17 -0.00141 -0.00463 0.00146
O18 -0.00404 0.00174 0.00846
O19 -0.00057 -0.02220 -0.00341
O20 -0.00270 -0.00312 -0.00961
O21 0.00164 -0.00459 0.00395
O22 -0.00892 0.00238 0.00625
O23 0.00003 -0.00466 -0.00530
O24 -0.05737 0.07347 0.05851
Al1 -0.00161 0.00409 0.00457
Al2 0.00152 -0.00140 -0.00350
Al3 -0.00034 -0.00324 0.00604
Al4 0.02638 -0.47715 -0.01230
Al5 -0.00331 -0.01104 0.00213
Al6 -0.00224 0.00174 -0.00347
Al7 -0.01070 0.02822 0.01531
Al8 0.00077 0.00678 0.00306
Sc1 0.00767 0.03619 0.00897
Sc2 0.00833 0.01239 -0.01937
Sc3 0.01379 -0.02896 -0.00861
Sc4 -0.00252 -0.00237 -0.00496
Sc5 0.00369 0.02733 -0.03391
Ce1 0.01528 0.06188 0.02940
Ce2 0.00209 -0.01267 0.01031
Ce3 -0.00077 0.00706 0.00307

Al4 moved by 0.00053 -0.01499 -0.00001
O1 -0.00475 -0.00775 -0.00587
O2 0.00511 0.00041 0.00015
O3 -0.00380 0.00684 0.00094
O4 -0.00134 0.01302 0.00218
O5 0.06164 -0.18403 0.05079
O6 -0.00427 0.01198 0.00049
O7 0.00087 -0.00546 -0.00192
O8 -0.00455 -0.00602 0.00121
O9 -0.06342 -0.09211 0.02230
O10 -0.00530 0.01381 -0.00427
O11 -0.01902 -0.03754 -0.01949
O12 0.00002 -0.00064 0.00685
O13 0.00099 0.00430 0.00341
O14 0.00080 -0.00077 -0.00076
O15 0.00052 0.00019 0.00215
O16 -0.00128 -0.00595 -0.00646
O17 0.00070 0.00287 -0.00318
O18 0.00412 -0.00015 -0.00404
O19 0.00067 0.02084 0.00084
O20 0.00605 0.00323 0.00781
O21 -0.00067 0.00412 -0.00658
O22 0.00730 -0.00215 -0.00689
O23 -0.00244 0.00450 0.00392
O24 0.06007 -0.06969 -0.05767
Al1 0.00095 -0.00674 -0.00838
Al2 -0.00047 -0.00001 0.00617
Al3 0.00296 0.00461 -0.00772
Al4 -0.01410 0.46081 0.01933
Al5 -0.00017 0.00976 0.00156
Al6 0.00272 -0.00335 0.00065
Al7 0.01351 -0.02397 -0.01366
Al8 0.00031 -0.00513 -0.00216
Sc1 -0.01295 -0.03552 -0.01610
Sc2 -0.00311 -0.02001 0.02352
Sc3 -0.00674 0.02284 0.01138
Sc4 -0.00499 0.00733 0.00153
Sc5 -0.00040 -0.02920 0.03817
Ce1 -0.01317 -0.06206 -0.03343
Ce2 -0.00160 0.01428 -0.00302
Ce3 -0.00076 -0.00750 -0.00379

Al4 moved by -0.00277 -0.00314 0.01440
O1 0.00286 0.00150 -0.00489
O2 0.00073 -0.00314 0.00838
O3 0.01180 -0.00118 0.00926
O4 0.00067 0.00576 0.00550
O5 0.02795 -0.08292 0.06406
O6 -0.00255 0.00724 0.00176
O7 0.00506 0.00468 -0.01697
O8 0.00300 -0.00340 -0.00344
O9 -0.06119 -0.05495 0.05032
O10 -0.00438 0.01241 -0.00277
O11 0.03780 0.01597 0.11291
O12 0.00144 -0.00851 -0.00540
O13 0.00031 0.00034 -0.00057
O14 0.00244 -0.00071 -0.00733
O15 -0.00275 -0.00189 -0.00863
O16 -0.00319 0.00373 -0.01144
O17 -0.00081 0.00037 -0.01004
O18 -0.00010 0.00343 -0.00180
O19 -0.00150 -0.00301 0.00442
O20 -0.00496 -0.00851 -0.00133
O21 -0.00003 -0.00034 -0.00807
O22 0.00345 0.00408 -0.00505
O23 0.00165 -0.00491 -0.00878
O24 -0.08986 0.05699 0.12612
Al1 -0.00007 0.00416 -0.00786
Al2 -0.00265 -0.00662 -0.00116
Al3 0.00624 0.00772 0.03797
Al4 0.10041 0.08431 -0.37833
Al5 0.00754 0.00246 0.01439
Al6 0.00327 -0.00486 0.00569
Al7 -0.01042 0.02432 -0.00005
Al8 0.00000 0.00215 0.00856
Sc1 -0.00025 -0.01023 -0.02452
Sc2 -0.00699 -0.02829 0.02195
Sc3 -0.01171 -0.00482 -0.02347
Sc4 -0.00562 0.00153 0.01503
Sc5 0.00414 -0.02074 0.02234
Ce1 -0.00376 0.00412 -0.02678
Ce2 -0.00771 -0.00255 0.04065
Ce3 -0.00023 0.00429 0.00934

Al4 moved by 0.00277 0.00314 -0.01440
O1 -0.00094 0.00119 -0.00666
O2 -0.00026 -0.00086 -0.01044
O3 -0.01734 0.00062 -0.00943
O4 0.00032 -0.00515 -0.00300
O5 -0.02784 0.08717 -0.06549
O6 0.00083 -0.00465 -0.00015
O7 -0.00178 -0.00542 0.01558
O8 -0.00337 0.00667 0.00233
O9 0.06897 0.05058 -0.05291
O10 0.00238 -0.01073 0.00378
O11 -0.05362 -0.00763 -0.10043
O12 -0.00125 0.00459 0.00990
O13 0.00012 0.00058 0.00180
O14 0.00118 0.00040 0.00659
O15 0.00182 0.00169 0.00951
O16 0.00103 -0.00318 0.01392
O17 0.00012 -0.00206 0.00841
O18 0.00023 -0.00180 0.00624
O19 0.00163 0.00154 -0.00716
O20 0.00835 0.00878 -0.00055
O21 0.00101 -0.00017 0.00543
O22 -0.00506 -0.00392 0.00436
O23 -0.00404 0.00477 0.00736
O24 0.09737 -0.05869 -0.12870
Al1 -0.00056 -0.00676 0.00395
Al2 0.00375 0.00527 0.00393
Al3 -0.00324 -0.00608 -0.03925
Al4 -0.10584 -0.08191 0.37812
Al5 -0.01123 -0.00381 -0.01084
Al6 -0.00286 0.00319 -0.00858
Al7 0.01296 -0.02007 0.00207
Al8 0.00109 -0.00050 -0.00767
Sc1 -0.00459 0.01120 0.01765
Sc2 0.01222 0.02022 -0.01793
Sc3 0.01871 -0.00136 0.02615
Sc4 -0.00202 0.00349 -0.01850
Sc5 -0.00087 0.01898 -0.01771
Ce1 0.00557 -0.00544 0.02213
Ce2 0.00837 0.00402 -0.03372
Ce3 -0.00131 -0.00475 -0.01007

Al5 moved by 0.01500 0.00002 0.00000
O1 0.08978 -0.03636 -0.06846
O2 -0.00329 0.00336 0.00368
O3 -0.00152 -0.00395 0.00014
O4 0.00158 0.00179 -0.00054
O5 0.00102 -0.00260 -0.01003
O6 0.00507 0.00912 0.00004
O7 -0.00399 -0.00027 0.00161
O8 0.00139 0.00027 0.00561
O9 0.00894 -0.00258 -0.00321
O10 -0.00584 -0.00018 -0.00402
O11 -0.01219 0.00348 0.00352
O12 -0.00145 -0.00196 0.00226
O13 0.00279 -0.00444 -0.00321
O14 0.06932 0.01362 0.05557
O15 0.00552 0.00421 -0.00137
O16 0.12305 0.09333 -0.03632
O17 -0.00759 0.00047 0.00407
O18 0.00572 0.00297 0.00330
O19 -0.00297 -0.00384 -0.00421
O20 0.05679 -0.05936 0.01912
O21 0.00000 -0.00554 0.00095
O22 -0.01490 0.00477 -0.00192
O23 -0.00742 -0.00381 -0.00116
O24 -0.01094 0.00248 0.00019
Al1 -0.00455 -0.00140 -0.00350
Al2 0.01013 -0.02753 -0.00301
Al3 0.00423 -0.00025 0.00008
Al4 0.00505 -0.00170 0.00931
Al5 -0.41283 -0.02302 0.03137
Al6 -0.00419 -0.00066 0.01569
Al7 0.00892 0.00338 -0.00180
Al8 0.00756 -0.00023 0.00190
Sc1 -0.00851 -0.00492 0.00757
Sc2 0.00487 -0.00301 -0.00241
Sc3 0.00405 0.00345 -0.01588
Sc4 -0.01132 0.01251 -0.02528
Sc5 0.01047 0.02197 0.01700
Ce1 0.00571 0.00161 0.00120
Ce2 0.09575 -0.00629 0.00850
Ce3 -0.01419 0.01110 -0.00638

Al5 moved by -0.01500 -0.00002 0.00000
O1 -0.09144 0.04208 0.06257
O2 0.00374 -0.00733 -0.00571
O3 -0.00406 0.00347 -0.00032
O4 -0.00052 -0.00118 0.00301
O5 0.00045 0.00353 0.00849
O6 -0.00678 -0.00660 0.00164
O7 0.00723 -0.00062 -0.00278
O8 -0.00188 0.00303 -0.00679
O9 0.00196 0.00069 0.00087
O10 0.00384 0.00172 0.00499
O11 -0.00807 0.00302 0.00478
O12 0.00163 -0.00193 0.00216
O13 -0.00234 0.00534 0.00438
O14 -0.06744 -0.01503 -0.06038
O15 -0.00652 -0.00446 0.00218
O16 -0.11890 -0.08456 0.03557
O17 0.00683 -0.00214 -0.00557
O18 -0.00558 -0.00135 0.00107
O19 0.00316 0.00239 0.00147
O20 -0.05437 0.05878 -0.02078
O21 0.00100 0.00509 -0.00360
O22 0.01333 -0.00467 0.00114
O23 0.00505 0.00385 -0.00014
O24 0.01150 0.00126 0.00303
Al1 0.00389 -0.00121 -0.00038
Al2 -0.00902 0.02621 0.00592
Al3 -0.00153 0.00166 -0.00160
Al4 -0.00343 0.00118 -0.01126
Al5 0.40965 0.01154 -0.02607
Al6 0.00449 -0.00103 -0.01853
Al7 -0.00643 0.00070 0.00381
Al8 -0.00650 0.00179 -0.00107
Sc1 0.00358 0.00584 -0.01481
Sc2 0.00063 -0.00466 0.00630
Sc3 0.00309 -0.00952 0.01869
Sc4 0.00374 -0.00759 0.02194
Sc5 -0.00724 -0.02387 -0.01266
Ce1 -0.00391 -0.00260 -0.00551
Ce2 -0.09561 0.00835 -0.00191
Ce3 0.01283 -0.01119 0.00585

Al5 moved by -0.00053 0.01499 0.00001
O1 -0.04141 0.06112 0.03321
O2 0.00154 -0.00672 -0.00519
O3 -0.00978 0.00353 0.00644
O4 0.00148 -0.00485 0.00638
O5 -0.00408 -0.00256 -0.01097
O6 -0.00106 -0.02042 -0.00140
O7 -0.00225 0.00084 0.00519
O8 -0.00078 -0.00086 0.00248
O9 0.00484 0.00577 0.00519
O10 -0.00223 0.00020 -0.00196
O11 -0.00996 0.00428 0.00477
O12 -0.00034 -0.00601 -0.00030
O13 0.00020 -0.00109 -0.00379
O14 0.01072 0.04090 0.02380
O15 0.00402 -0.01228 0.00556
O16 0.08618 0.11579 -0.03394
O17 0.00430 0.00462 -0.00396
O18 0.00135 0.00590 0.00296
O19 0.00386 -0.01134 -0.00123
O20 -0.06476 0.19630 -0.04932
O21 0.00226 -0.01327 -0.00223
O22 -0.00113 -0.00531 -0.00079
O23 -0.00513 -0.00149 -0.00179
O24 0.00637 0.01027 0.00254
Al1 0.00031 0.00452 0.00111
Al2 -0.01189 0.02419 0.01554
Al3 -0.00101 0.00278 -0.00305
Al4 -0.00007 -0.01066 -0.00061
Al5 -0.01020 -0.48128 0.01442
Al6 -0.00152 -0.00325 0.00581
Al7 0.00192 0.00219 -0.00324
Al8 -0.00101 0.00731 0.00598
Sc1 -0.00034 0.02951 -0.04044
Sc2 0.00356 -0.00933 -0.00068
Sc3 0.00478 -0.01668 0.00735
Sc4 0.00059 0.01740 -0.02611
Sc5 0.01300 0.03596 0.01603
Ce1 0.00065 0.00693 0.00211
Ce2 0.00455 -0.02958 -0.00406
Ce3 0.01249 0.05665 0.02818

Al5 moved by 0.00053 -0.01499 -0.00001
O1 0.04200 -0.05865 -0.04304
O2 -0.00109 0.00278 0.00316
O3 0.00432 -0.00408 -0.00666
O4 -0.00046 0.00544 -0.00395
O5 0.00551 0.00363 0.00942
O6 -0.00065 0.02287 0.00297
O7 0.00549 -0.00164 -0.00645
O8 0.00028 0.00417 -0.00363
O9 0.00603 -0.00769 -0.00759
O10 0.00026 0.00135 0.00296
O11 -0.01029 0.00228 0.00361
O12 0.00059 0.00206 0.00481
O13 0.00023 0.00195 0.00500
O14 -0.00680 -0.04086 -0.02403
O15 -0.00493 0.01201 -0.00455
O16 -0.08137 -0.11050 0.03384
O17 -0.00506 -0.00646 0.00231
O18 -0.00123 -0.00423 0.00139
O19 -0.00374 0.00986 -0.00147
O20 0.07520 -0.21523 0.05433
O21 -0.00135 0.01279 -0.00038
O22 -0.00044 0.00559 0.00006
O23 0.00280 0.00138 0.00046
O24 -0.00577 -0.00665 0.00086
Al1 -0.00096 -0.00713 -0.00498
Al2 0.01259 -0.02556 -0.01250
Al3 0.00356 -0.00140 0.00146
Al4 0.00174 0.01010 -0.00157
Al5 -0.00670 0.49505 -0.01724
Al6 0.00186 0.00160 -0.00860
Al7 0.00053 0.00207 0.00522
Al8 0.00212 -0.00562 -0.00514
Sc1 -0.00447 -0.02879 0.03356
Sc2 0.00193 0.00165 0.00468
Sc3 0.00231 0.01061 -0.00464
Sc4 -0.00787 -0.01250 0.02255
Sc5 -0.00931 -0.03777 -0.01158
Ce1 0.00123 -0.00801 -0.00657
Ce2 -0.00387 0.03125 0.01121
Ce3 -0.01419 -0.05775 -0.02930

Al5 moved by -0.00277 -0.00314 0.01440
O1 -0.07733 0.03961 0.10857
O2 0.00341 -0.00707 -0.00865
O3 0.00142 0.00395 -0.00594
O4 -0.00012 0.00047 -0.00517
O5 -0.00605 -0.00892 -0.00059
O6 -0.00267 -0.00010 0.00703
O7 0.00258 0.00064 -0.00448
O8 -0.00025 0.00208 -0.01027
O9 0.00339 0.00311 -0.01408
O10 -0.00393 -0.00101 -0.00876
O11 -0.01053 0.00312 -0.00224
O12 0.00000 -0.00203 0.00077
O13 0.00176 -0.00603 -0.00740
O14 0.03556 0.01045 0.10117
O15 -0.00372 0.01076 -0.00324
O16 -0.07462 -0.06872 0.06164
O17 0.00429 -0.00428 -0.00387
O18 0.00274 0.00586 -0.01366
O19 -0.00149 0.00518 -0.00008
O20 0.02963 -0.08497 0.05739
O21 0.00118 0.00555 0.00251
O22 0.01140 -0.00200 0.00727
O23 -0.00137 -0.00112 0.00865
O24 0.00094 0.00206 0.00403
Al1 -0.00113 0.00027 0.00605
Al2 -0.01017 0.02341 -0.00004
Al3 0.00449 -0.00250 0.00606
Al4 0.01083 0.00284 0.01166
Al5 0.10795 0.11936 -0.34684
Al6 0.00271 0.00418 0.03421
Al7 -0.00250 -0.00383 -0.00208
Al8 0.00068 0.00482 -0.00506
Sc1 0.00065 -0.02143 0.01533
Sc2 0.00223 -0.00586 0.01738
Sc3 -0.00311 -0.00599 0.03451
Sc4 -0.01292 -0.01971 0.02136
Sc5 0.00131 -0.01262 -0.02020
Ce1 0.00146 0.00397 0.00735
Ce2 -0.01346 0.00088 -0.02746
Ce3 -0.00522 0.00561 -0.02282

Al5 moved by 0.00277 0.00314 -0.01440
O1 0.07289 -0.03262 -0.11441
O2 -0.00293 0.00310 0.00666
O3 -0.00688 -0.00439 0.00579
O4 0.00116 0.00016 0.00761
O5 0.00742 0.00980 -0.00086
O6 0.00096 0.00267 -0.00532
O7 0.00061 -0.00149 0.00321
O8 -0.00025 0.00117 0.00908
O9 0.00742 -0.00491 0.01160
O10 0.00195 0.00257 0.00971
O11 -0.00972 0.00338 0.01057
O12 0.00021 -0.00189 0.00362
O13 -0.00130 0.00696 0.00857
O14 -0.03627 -0.01286 -0.10707
O15 0.00281 -0.01113 0.00405
O16 0.07606 0.07291 -0.05922
O17 -0.00514 0.00258 0.00214
O18 -0.00263 -0.00426 0.01811
O19 0.00166 -0.00665 -0.00258
O20 -0.02522 0.08258 -0.05974
O21 -0.00020 -0.00606 -0.00520
O22 -0.01297 0.00223 -0.00800
O23 -0.00100 0.00104 -0.00999
O24 -0.00032 0.00159 -0.00055
Al1 0.00046 -0.00286 -0.00993
Al2 0.01117 -0.02485 0.00276
Al3 -0.00186 0.00391 -0.00758
Al4 -0.00894 -0.00333 -0.01372
Al5 -0.10567 -0.12406 0.35060
Al6 -0.00265 -0.00606 -0.03731
Al7 0.00490 0.00805 0.00395
Al8 0.00040 -0.00318 0.00599
Sc1 -0.00544 0.02199 -0.02258
Sc2 0.00335 -0.00190 -0.01336
Sc3 0.00999 -0.00001 -0.03158
Sc4 0.00562 0.02505 -0.02484
Sc5 0.00197 0.01055 0.02446
Ce1 0.00033 -0.00497 -0.01168
Ce2 0.01433 0.00085 0.03467
Ce3 0.00374 -0.00564 0.02241

Al6 moved by 0.01500 0.00002 0.00000
O1 0.00048 0.00137 -0.00130
O2 0.00345 -0.00164 0.00229
O3 0.00114 0.00244 0.00516
O4 -0.01201 -0.00190 0.00257
O5 -0.00184 -0.00123 -0.00400
O6 -0.00162 0.00174 0.00027
O7 -0.01076 0.00441 0.00226
O8 -0.00362 -0.00399 0.00132
O9 -0.00503 0.00111 -0.00058
O10 0.16826 -0.00900 0.09521
O11 -0.00648 0.00668 0.00309
O12 0.00063 -0.00504 0.00402
O13 0.04742 -0.04065 -0.00750
O14 0.03862 -0.00184 -0.02753
O15 0.00704 0.00140 -0.00076
O16 -0.00126 0.00057 -0.00278
O17 -0.01910 -0.00149 0.00052
O18 0.11872 0.09141 -0.03545
O19 -0.00173 -0.00225 -0.00676
O20 0.00310 -0.00175 0.00122
O21 -0.00125 -0.00288 -0.00490
O22 -0.00042 0.00026 -0.00006
O23 -0.00112 -0.00046 -0.00036
O24 0.00126 0.00238 0.00055
Al1 0.00858 -0.01069 -0.01255
Al2 0.00006 -0.00074 0.00051
Al3 0.00015 -0.01017 -0.00359
Al4 0.00421 -0.00261 0.00228
Al5 -0.00618 -0.00251 0.00333
Al6 -0.43505 -0.06941 -0.02235
Al7 -0.00370 0.00140 0.00436
Al8 0.00671 0.00168 -0.00117
Sc1 0.00355 0.00010 -0.00532
Sc2 0.08960 -0.00904 -0.00825
Sc3 -0.00077 0.00620 -0.02014
Sc4 0.00514 0.02426 0.01495
Sc5 0.00298 0.00016 0.00623
Ce1 0.00096 0.03162 0.01596
Ce2 0.01044 -0.00085 -0.00649
Ce3 -0.01056 0.00094 0.00572

Al6 moved by -0.01500 -0.00002 0.00000
O1 0.00144 0.00130 -0.01012
O2 -0.00300 -0.00238 -0.00440
O3 -0.00661 -0.00297 -0.00533
O4 0.01297 0.00255 -0.00005
O5 0.00331 0.00228 0.00252
O6 -0.00006 0.00082 0.00142
O7 0.01406 -0.00534 -0.00347
O8 0.00317 0.00732 -0.00251
O9 0.01590 -0.00302 -0.00182
O10 -0.18563 0.01097 -0.10499
O11 -0.01381 -0.00018 0.00528
O12 -0.00049 0.00121 0.00046
O13 -0.04756 0.04099 0.00857
O14 -0.03459 0.00152 0.02565
O15 -0.00801 -0.00157 0.00157
O16 -0.00096 0.00001 0.00521
O17 0.01817 -0.00017 -0.00237
O18 -0.11282 -0.08206 0.03642
O19 0.00184 0.00076 0.00405
O20 0.00028 0.00189 -0.00306
O21 0.00227 0.00241 0.00228
O22 -0.00122 -0.00008 -0.00069
O23 -0.00135 0.00040 -0.00105
O24 -0.00064 0.00130 0.00282
Al1 -0.00940 0.00795 0.00869
Al2 0.00098 -0.00065 0.00226
Al3 0.00263 0.01166 0.00206
Al4 -0.00251 0.00207 -0.00438
Al5 0.00250 0.00119 0.00024
Al6 0.44502 0.05976 0.03558
Al7 0.00620 0.00283 -0.00240
Al8 -0.00561 -0.00024 0.00217
Sc1 -0.00847 0.00075 -0.00177
Sc2 -0.08377 0.00163 0.01170
Sc3 0.00785 -0.01236 0.02307
Sc4 -0.01280 -0.01921 -0.01847
Sc5 0.00038 -0.00210 -0.00178
Ce1 0.00107 -0.03280 -0.02056
Ce2 -0.00972 0.00267 0.01384
Ce3 0.00901 -0.00111 -0.00663

Al6 moved by -0.00053 0.01499 0.00001
O1 0.00125 -0.00049 -0.00441
O2 0.00154 -0.00949 -0.01198
O3 -0.00280 0.00593 0.00469
O4 0.00950 0.00841 -0.00346
O5 0.00052 -0.00427 -0.00241
O6 0.00037 -0.00044 0.00212
O7 0.00068 -0.00256 -0.00265
O8 0.00118 -0.01593 -0.00034
O9 0.00044 -0.00046 0.00368
O10 -0.01863 0.03789 -0.00445
O11 -0.00579 -0.00555 0.00784
O12 -0.00408 -0.01105 0.00423
O13 -0.04117 0.14230 0.02140
O14 -0.00106 0.03246 0.01233
O15 0.00093 -0.02065 -0.00726
O16 -0.00265 0.00016 -0.00378
O17 0.00474 0.00786 -0.00072
O18 0.08619 0.11258 -0.03519
O19 0.00002 0.00103 -0.00302
O20 0.00138 0.00374 0.00009
O21 0.00069 -0.00825 -0.00169
O22 -0.00087 -0.00115 -0.00243
O23 -0.00225 0.00227 0.00197
O24 0.00044 0.00221 0.00353
Al1 -0.02540 0.02338 0.02144
Al2 -0.00001 0.00133 0.00635
Al3 -0.00959 0.02377 0.00018
Al4 -0.00042 0.00228 -0.00506
Al5 -0.00145 -0.00306 0.00655
Al6 -0.05570 -0.39029 0.01649
Al7 -0.00004 -0.00042 -0.00142
Al8 0.00168 0.00178 -0.00456
Sc1 -0.00093 -0.00569 -0.00387
Sc2 0.01282 -0.02517 0.00089
Sc3 0.00819 0.01598 -0.02335
Sc4 0.01249 0.03620 0.01186
Sc5 0.00158 0.00202 0.00453
Ce1 0.02895 0.01584 0.02508
Ce2 -0.00195 -0.00374 0.00788
Ce3 -0.00080 0.02927 -0.04109

Al6 moved by 0.00053 -0.01499 -0.00001
O1 0.00066 0.00322 -0.00701
O2 -0.00111 0.00555 0.00998
O3 -0.00266 -0.00644 -0.00489
O4 -0.00861 -0.00789 0.00593
O5 0.00096 0.00527 0.00094
O6 -0.00207 0.00304 -0.00051
O7 0.00265 0.00189 0.00145
O8 -0.00166 0.01920 -0.00082
O9 0.01046 -0.00141 -0.00612
O10 0.01866 -0.03687 0.00649
O11 -0.01438 0.01202 0.00063
O12 0.00441 0.00715 0.00025
O13 0.04735 -0.15783 -0.02316
O14 0.00498 -0.03317 -0.01469
O15 -0.00195 0.02014 0.00790
O16 0.00042 0.00055 0.00620
O17 -0.00546 -0.00970 -0.00090
O18 -0.07913 -0.10640 0.03666
O19 0.00005 -0.00255 0.00031
O20 0.00196 -0.00366 -0.00192
O21 0.00026 0.00774 -0.00094
O22 -0.00072 0.00141 0.00174
O23 -0.00015 -0.00241 -0.00332
O24 0.00017 0.00146 -0.00015
Al1 0.02493 -0.02628 -0.02539
Al2 0.00102 -0.00275 -0.00363
Al3 0.01191 -0.02217 -0.00174
Al4 0.00203 -0.00287 0.00289
Al5 -0.00213 0.00165 -0.00308
Al6 0.04072 0.40220 -0.01275
Al7 0.00255 0.00463 0.00343
Al8 -0.00064 -0.00001 0.00547
Sc1 -0.00400 0.00658 -0.00315
Sc2 -0.00738 0.01745 0.00310
Sc3 -0.00093 -0.02217 0.02607
Sc4 -0.01953 -0.03113 -0.01535
Sc5 0.00181 -0.00399 -0.00007
Ce1 -0.02733 -0.01684 -0.02991
Ce2 0.00253 0.00523 -0.00088
Ce3 -0.00063 -0.02984 0.04091

Al6 moved by -0.00277 -0.00314 0.01440
O1 0.00239 -0.00136 -0.02138
O2 0.00141 -0.00378 -0.00409
O3 0.00175 0.00038 -0.01623
O4 0.00118 -0.00378 -0.00159
O5 -0.00069 0.00036 -0.00722
O6 -0.00109 0.00075 -0.00500
O7 0.00737 0.00192 0.00955
O8 0.00120 0.00700 0.00149
O9 0.00843 0.00023 -0.00676
O10 0.05812 -0.00958 0.07066
O11 -0.01359 0.00823 0.00447
O12 0.00143 0.00151 0.00865
O13 -0.00705 -0.00631 0.04025
O14 -0.02584 0.00428 0.19602
O15 -0.00481 -0.00145 0.00952
O16 -0.00766 -0.01036 -0.00100
O17 -0.00090 -0.00352 0.01213
O18 -0.07592 -0.07099 0.06583
O19 -0.00100 -0.00167 -0.00777
O20 -0.00397 0.00876 -0.01826
O21 -0.00042 0.00459 0.00242
O22 -0.00052 -0.00357 -0.00349
O23 0.00355 0.00422 -0.00786
O24 -0.00030 0.00407 -0.00731
Al1 -0.00074 0.00664 -0.00206
Al2 -0.00041 0.00299 0.00784
Al3 0.00085 -0.00210 -0.01115
Al4 0.00111 -0.00229 0.00602
Al5 0.01539 0.00773 0.04123
Al6 0.06751 0.10451 -0.40892
Al7 0.00608 0.00114 0.01526
Al8 -0.00380 -0.00341 -0.00246
Sc1 -0.00963 0.00036 0.01367
Sc2 -0.00759 -0.00080 -0.01225
Sc3 -0.00308 -0.02639 0.02607
Sc4 -0.00021 -0.00614 -0.02768
Sc5 0.00152 0.00278 0.00984
Ce1 0.00827 0.01869 0.00185
Ce2 -0.02447 0.01114 0.01590
Ce3 0.00613 -0.04479 0.01379

Al6 moved by 0.00277 0.00314 -0.01440
O1 -0.00047 0.00403 0.01000
O2 -0.00096 -0.00019 0.00197
O3 -0.00738 -0.00101 0.01639
O4 -0.00025 0.00441 0.00393
O5 0.00214 0.00063 0.00567
O6 -0.00061 0.00188 0.00667
O7 -0.00413 -0.00271 -0.01072
O8 -0.00169 -0.00371 -0.00276
O9 0.00239 -0.00216 0.00429
O10 -0.06152 0.01090 -0.06903
O11 -0.00664 -0.00172 0.00381
O12 -0.00124 -0.00540 -0.00412
O13 0.00698 0.00863 -0.03866
O14 0.02626 -0.00290 -0.17690
O15 0.00385 0.00134 -0.00860
O16 0.00534 0.01091 0.00344
O17 0.00025 0.00174 -0.01370
O18 0.08017 0.07675 -0.06157
O19 0.00112 0.00025 0.00506
O20 0.00727 -0.00859 0.01640
O21 0.00140 -0.00505 -0.00498
O22 -0.00110 0.00378 0.00278
O23 -0.00591 -0.00430 0.00655
O24 0.00096 -0.00045 0.01069
Al1 0.00006 -0.00929 -0.00162
Al2 0.00142 -0.00440 -0.00510
Al3 0.00184 0.00341 0.00962
Al4 0.00055 0.00180 -0.00807
Al5 -0.01897 -0.00894 -0.03726
Al6 -0.06618 -0.11278 0.38412
Al7 -0.00374 0.00308 -0.01343
Al8 0.00482 0.00505 0.00326
Sc1 0.00491 0.00040 -0.02072
Sc2 0.01314 -0.00689 0.01635
Sc3 0.01037 0.02072 -0.02317
Sc4 -0.00737 0.01092 0.02406
Sc5 0.00187 -0.00475 -0.00542
Ce1 -0.00636 -0.01973 -0.00603
Ce2 0.02499 -0.00939 -0.00878
Ce3 -0.00757 0.04374 -0.01445

Al7 moved by 0.01500 0.00002 0.00000
O1 0.00177 -0.00418 -0.00343
O2 0.00372 0.00133 -0.00219
O3 0.15861 0.00058 0.09654
O4 -0.00818 0.00175 0.00205
O5 -0.00265 -0.00369 0.00190
O6 -0.01254 0.00510 0.00268
O7 0.00040 0.00006 -0.00168
O8 -0.00332 -0.00230 -0.00538
O9 -0.00939 -0.00168 0.00034
O10 0.00215 0.00236 0.00463
O11 -0.00788 0.00327 0.00863
O12 -0.00066 -0.00138 0.00677
O13 0.00181 0.00141 0.00001
O14 0.00203 -0.00055 -0.00017
O15 0.00014 -0.00010 0.00046
O16 -0.00341 -0.00257 -0.00292
O17 0.00105 -0.00295 0.00075
O18 -0.00222 -0.00030 -0.00570
O19 0.11873 0.08363 -0.03005
O20 -0.01608 -0.00049 -0.00028
O21 0.00016 0.00005 -0.00580
O22 0.00639 0.00058 -0.00211
O23 0.03652 -0.00320 -0.02941
O24 0.05261 -0.05706 -0.00885
Al1 0.00166 -0.00206 -0.00014
Al2 -0.00203 -0.00713 -0.00061
Al3 0.00113 0.00061 -0.00199
Al4 0.01204 -0.01186 -0.01357
Al5 0.00591 0.00043 -0.00042
Al6 -0.00479 -0.00231 0.00238
Al7 -0.42373 -0.04451 -0.03041
Al8 -0.00462 -0.00104 0.00268
Sc1 0.07755 -0.00815 -0.01253
Sc2 0.00909 -0.00452 0.00071
Sc3 0.00890 0.02862 0.02113
Sc4 -0.00243 0.00374 0.00371
Sc5 0.00994 0.02072 0.01901
Ce1 -0.00702 0.00769 -0.01971
Ce2 -0.01079 0.00236 0.01259
Ce3 0.00943 -0.00225 -0.00962

Al7 moved by -0.01500 -0.00002 0.00000
O1 0.00021 0.00672 -0.00804
O2 -0.00320 -0.00531 0.00011
O3 -0.15153 0.00002 -0.08671
O4 0.00919 -0.00112 0.00037
O5 0.00404 0.00468 -0.00339
O6 0.01075 -0.00240 -0.00101
O7 0.00281 -0.00088 0.00044
O8 0.00281 0.00558 0.00420
O9 0.02033 -0.00024 -0.00279
O10 -0.00411 -0.00082 -0.00359
O11 -0.01238 0.00327 -0.00025
O12 0.00089 -0.00255 -0.00237
O13 -0.00138 -0.00050 0.00120
O14 0.00164 0.00022 -0.00053
O15 -0.00109 -0.00008 0.00037
O16 0.00111 0.00314 0.00538
O17 -0.00183 0.00119 -0.00245
O18 0.00233 0.00194 0.01008
O19 -0.12553 -0.09353 0.03010
O20 0.01959 0.00058 -0.00143
O21 0.00076 -0.00053 0.00320
O22 -0.00797 -0.00039 0.00139
O23 -0.03944 0.00315 0.02895
O24 -0.05125 0.06170 0.01239
Al1 -0.00229 -0.00055 -0.00371
Al2 0.00292 0.00571 0.00336
Al3 0.00152 0.00081 0.00043
Al4 -0.01018 0.01149 0.01152
Al5 -0.00944 -0.00152 0.00391
Al6 0.00512 0.00063 -0.00529
Al7 0.42025 0.05538 0.01786
Al8 0.00586 0.00272 -0.00177
Sc1 -0.08263 0.00869 0.00600
Sc2 -0.00360 -0.00320 0.00333
Sc3 -0.00191 -0.03475 -0.01818
Sc4 -0.00508 0.00123 -0.00717
Sc5 -0.00645 -0.02272 -0.01450
Ce1 0.00886 -0.00865 0.01522
Ce2 0.01140 -0.00088 -0.00528
Ce3 -0.01109 0.00176 0.00864

Al7 moved by -0.00053 0.01499 0.00001
O1 -0.00512 -0.00784 -0.00381
O2 0.00392 -0.01108 0.00202
O3 -0.00951 0.03946 0.00459
O4 -0.00356 0.00129 0.00552
O5 0.00302 -0.01725 0.00017
O6 -0.00094 -0.00205 -0.00148
O7 0.00300 -0.00250 0.00126
O8 0.00038 -0.00172 -0.00017
O9 0.01506 0.00478 -0.00538
O10 -0.00115 0.00587 0.00327
O11 -0.00886 -0.00527 -0.00775
O12 0.00037 -0.00398 0.00341
O13 0.00038 0.00138 0.00235
O14 0.00045 0.00263 0.00210
O15 -0.00076 -0.00155 -0.00148
O16 -0.00069 -0.00750 0.00139
O17 -0.00078 0.00301 -0.00024
O18 0.00011 0.00190 0.00064
O19 0.07935 0.10886 -0.02769
O20 0.00559 0.01021 -0.00099
O21 -0.00103 -0.00107 -0.00601
O22 0.00109 -0.01938 -0.00712
O23 -0.00565 0.03471 0.01741
O24 -0.06803 0.20756 0.02811
Al1 -0.00159 0.00059 -0.00530
Al2 -0.00683 0.02087 0.00240
Al3 0.00096 0.00277 0.00393
Al4 -0.02542 0.02545 0.02307
Al5 -0.00068 -0.00065 -0.00405
Al6 -0.00036 -0.00335 -0.00329
Al7 -0.02409 -0.44431 -0.00007
Al8 0.00149 -0.00119 0.00701
Sc1 0.01092 -0.02178 -0.00647
Sc2 0.00360 -0.00939 0.00121
Sc3 0.02366 0.00429 0.01968
Sc4 -0.00402 0.00606 -0.00032
Sc5 0.01413 0.03276 0.01478
Ce1 0.00469 0.01930 -0.02569
Ce2 0.00069 0.03226 -0.04168
Ce3 -0.00376 -0.00417 0.00465

Al7 moved by 0.00053 -0.01499 -0.00001
O1 0.00691 0.01047 -0.00763
O2 -0.00353 0.00715 -0.00422
O3 0.00216 -0.03984 -0.00581
O4 0.00455 -0.00072 -0.00304
O5 -0.00160 0.01831 -0.00167
O6 -0.00086 0.00452 0.00312
O7 0.00023 0.00166 -0.00242
O8 -0.00090 0.00505 -0.00103
O9 -0.00410 -0.00662 0.00298
O10 -0.00082 -0.00433 -0.00220
O11 -0.01137 0.01177 0.01600
O12 -0.00015 0.00000 0.00099
O13 0.00004 -0.00048 -0.00119
O14 0.00314 -0.00287 -0.00283
O15 -0.00021 0.00132 0.00229
O16 -0.00155 0.00812 0.00109
O17 0.00004 -0.00470 -0.00146
O18 0.00002 -0.00023 0.00377
O19 -0.08647 -0.11488 0.02707
O20 -0.00224 -0.00997 -0.00089
O21 0.00201 0.00050 0.00339
O22 -0.00262 0.01983 0.00652
O23 0.00294 -0.03435 -0.01731
O24 0.06107 -0.18470 -0.02207
Al1 0.00103 -0.00314 0.00154
Al2 0.00808 -0.02236 0.00033
Al3 0.00171 -0.00133 -0.00545
Al4 0.02692 -0.02571 -0.02507
Al5 -0.00280 -0.00079 0.00760
Al6 0.00069 0.00168 0.00036
Al7 0.04408 0.43260 -0.00318
Al8 -0.00035 0.00297 -0.00601
Sc1 -0.01577 0.02265 -0.00058
Sc2 0.00189 0.00164 0.00276
Sc3 -0.01637 -0.01059 -0.01664
Sc4 -0.00352 -0.00108 -0.00315
Sc5 -0.01114 -0.03475 -0.01030
Ce1 -0.00304 -0.02034 0.02146
Ce2 -0.00017 -0.03040 0.04814
Ce3 0.00213 0.00395 -0.00529

Al7 moved by -0.00277 -0.00314 0.01440
O1 0.00253 0.00432 0.00081
O2 -0.00278 0.00325 0.00019
O3 0.05290 -0.00541 0.07110
O4 0.00210 0.00164 -0.00380
O5 0.00152 0.00404 0.00174
O6 0.00565 0.00274 0.01010
O7 0.00153 -0.00124 -0.00652
O8 -0.00192 0.00028 -0.00700
O9 0.00449 -0.00490 -0.00339
O10 0.00394 0.00125 -0.01526
O11 -0.00913 0.00170 0.00170
O12 0.00201 -0.00627 -0.01402
O13 -0.00069 0.00235 -0.00792
O14 0.00637 0.00400 -0.00769
O15 -0.00002 -0.00382 -0.00290
O16 -0.00184 0.00513 0.00458
O17 -0.00599 0.00781 -0.01776
O18 -0.00131 0.00016 -0.00465
O19 -0.07304 -0.06655 0.05273
O20 0.00233 -0.00269 0.01166
O21 -0.00478 -0.00992 -0.00340
O22 -0.00419 0.00009 0.00811
O23 -0.02790 0.00631 0.16705
O24 -0.00461 -0.01269 0.03991
Al1 -0.00002 -0.00289 0.00374
Al2 -0.00008 -0.00298 -0.00734
Al3 0.00011 0.00484 0.00603
Al4 -0.00095 0.01038 -0.00282
Al5 -0.00611 -0.00500 -0.00096
Al6 0.00457 -0.00224 0.01275
Al7 0.06488 0.10749 -0.37249
Al8 0.01842 0.01029 0.03859
Sc1 -0.01133 0.00207 -0.01905
Sc2 -0.00417 -0.00449 0.01800
Sc3 0.00999 0.01509 0.00794
Sc4 -0.00388 0.00614 0.00643
Sc5 0.00489 -0.00986 -0.02018
Ce1 -0.00434 -0.02495 0.02210
Ce2 0.00732 -0.04631 0.01961
Ce3 -0.02646 0.01087 0.01223

Al7 moved by 0.00277 0.00314 -0.01440
O1 -0.00060 -0.00167 -0.01232
O2 0.00323 -0.00722 -0.00218
O3 -0.05644 0.00531 -0.07134
O4 -0.00105 -0.00101 0.00633
O5 -0.00010 -0.00308 -0.00316
O6 -0.00736 -0.00015 -0.00851
O7 0.00172 0.00038 0.00528
O8 0.00141 0.00304 0.00587
O9 0.00644 0.00299 0.00112
O10 -0.00574 0.00030 0.01592
O11 -0.01112 0.00478 0.00667
O12 -0.00180 0.00237 0.01836
O13 0.00110 -0.00142 0.00912
O14 -0.00283 -0.00431 0.00691
O15 -0.00095 0.00362 0.00371
O16 -0.00038 -0.00454 -0.00220
O17 0.00530 -0.00953 0.01614
O18 0.00140 0.00142 0.00905
O19 0.07014 0.06214 -0.05603
O20 0.00096 0.00288 -0.01363
O21 0.00582 0.00947 0.00075
O22 0.00263 0.00008 -0.00890
O23 0.02885 -0.00866 -0.18727
O24 0.00592 0.01449 -0.03686
Al1 -0.00057 0.00024 -0.00765
Al2 0.00106 0.00169 0.01006
Al3 0.00255 -0.00340 -0.00759
Al4 0.00265 -0.01086 0.00052
Al5 0.00265 0.00372 0.00464
Al6 -0.00406 0.00057 -0.01551
Al7 -0.06525 -0.09695 0.39543
Al8 -0.01730 -0.00875 -0.03809
Sc1 0.00633 -0.00124 0.01189
Sc2 0.00943 -0.00315 -0.01404
Sc3 -0.00293 -0.02129 -0.00539
Sc4 -0.00365 -0.00114 -0.00986
Sc5 -0.00148 0.00807 0.02479
Ce1 0.00597 0.02360 -0.02640
Ce2 -0.00694 0.04860 -0.01271
Ce3 0.02497 -0.01140 -0.01295

Al8 moved by 0.01500 0.00002 0.00000
O1 -0.00077 0.00133 -0.00559
O2 -0.00294 -0.00143 -0.00122
O3 -0.00688 -0.00193 -0.00472
O4 0.00248 -0.00097 -0.00152
O5 0.00262 -0.00154 0.00565
O6 -0.00677 0.00124 0.00290
O7 0.00825 0.00794 -0.00142
O8 -0.00021 -0.00056 -0.00825
O9 0.00624 0.00034 -0.00282
O10 0.00210 -0.00204 -0.00007
O11 -0.01326 0.00772 0.00866
O12 0.09783 -0.05216 -0.06603
O13 -0.00975 0.00099 -0.00053
O14 -0.00451 -0.00401 -0.00101
O15 -0.01517 0.00394 -0.00130
O16 -0.00175 -0.00522 0.00361
O17 0.05613 -0.05746 0.02197
O18 -0.00285 -0.00209 -0.00105
O19 0.00723 0.00172 0.00005
O20 -0.00681 0.00087 0.00378
O21 0.12683 0.09109 -0.03158
O22 0.00465 0.00428 -0.00245
O23 0.07151 0.01766 0.06302
O24 0.00361 -0.00261 -0.00183
Al1 0.00427 -0.00196 0.00756
Al2 0.00360 -0.00133 0.00196
Al3 0.01104 -0.02444 -0.00504
Al4 -0.00351 -0.00016 -0.00241
Al5 0.00528 -0.00189 0.00303
Al6 0.00632 0.00061 -0.00449
Al7 -0.00396 0.00281 0.01871
Al8 -0.43182 -0.01879 0.01506
Sc1 -0.00041 0.00127 -0.00742
Sc2 -0.00253 -0.01037 0.01289
Sc3 0.00770 -0.00106 0.00489
Sc4 0.00488 0.02580 0.01469
Sc5 -0.00580 0.01097 -0.02228
Ce1 0.00167 0.00511 -0.02020
Ce2 -0.01360 0.01256 -0.00230
Ce3 0.09909 -0.00626 0.00711

Al8 moved by -0.01500 -0.00002 0.00000
O1 0.00271 0.00131 -0.00591
O2 0.00338 -0.00254 -0.00080
O3 0.00145 0.00143 0.00462
O4 -0.00155 0.00156 0.00392
O5 -0.00116 0.00258 -0.00716
O6 0.00506 0.00138 -0.00126
O7 -0.00498 -0.00869 0.00018
O8 -0.00031 0.00391 0.00709
O9 0.00460 -0.00223 0.00039
O10 -0.00395 0.00356 0.00114
O11 -0.00696 -0.00121 -0.00036
O12 -0.09365 0.04436 0.06500
O13 0.01022 -0.00011 0.00187
O14 0.00815 0.00355 0.00021
O15 0.01419 -0.00405 0.00214
O16 -0.00053 0.00577 -0.00118
O17 -0.05600 0.05648 -0.02394
O18 0.00291 0.00370 0.00541
O19 -0.00719 -0.00316 -0.00273
O20 0.01018 -0.00084 -0.00583
O21 -0.13320 -0.10051 0.03177
O22 -0.00622 -0.00405 0.00175
O23 -0.07194 -0.01642 -0.05999
O24 -0.00302 0.00627 0.00519
Al1 -0.00484 -0.00068 -0.01153
Al2 -0.00262 -0.00005 0.00077
Al3 -0.00845 0.02584 0.00337
Al4 0.00523 -0.00034 0.00035
Al5 -0.00879 0.00071 0.00059
Al6 -0.00598 -0.00216 0.00152
Al7 0.00650 0.00140 -0.01684
Al8 0.43280 0.03186 -0.01556
Sc1 -0.00451 -0.00051 0.00050
Sc2 0.00802 0.00260 -0.00874
Sc3 -0.00065 -0.00509 -0.00207
Sc4 -0.01227 -0.02086 -0.01805
Sc5 0.00925 -0.01287 0.02661
Ce1 0.00021 -0.00632 0.01566
Ce2 0.01395 -0.01112 0.00935
Ce3 -0.10005 0.00555 -0.00748

Al8 moved by -0.00053 0.01499 0.00001
O1 0.00065 -0.00262 -0.00766
O2 0.00115 -0.00107 -0.00028
O3 -0.00382 -0.00140 -0.00254
O4 0.00084 0.00618 0.00891
O5 -0.00016 -0.00344 0.00254
O6 -0.00439 0.00294 0.00659
O7 0.00112 -0.02144 -0.00281
O8 -0.00392 -0.00174 -0.00934
O9 0.00666 -0.00590 0.00300
O10 -0.00957 0.00189 0.00701
O11 -0.00888 -0.00142 -0.00051
O12 -0.04902 0.06627 0.04686
O13 0.00609 0.00895 0.00152
O14 -0.00159 -0.00195 -0.00172
O15 -0.00064 -0.00643 -0.00002
O16 0.00058 -0.01269 0.00062
O17 -0.07099 0.20336 -0.06232
O18 0.00266 -0.00896 0.00209
O19 0.00146 0.00508 -0.00055
O20 0.00692 0.00578 -0.00380
O21 0.08698 0.11317 -0.02977
O22 0.00384 -0.01341 0.00431
O23 0.00924 0.04225 0.02539
O24 0.00087 0.00016 -0.00312
Al1 -0.00184 -0.01123 -0.00180
Al2 -0.00199 0.00160 -0.00088
Al3 -0.00858 0.02502 0.01172
Al4 0.00106 0.00570 0.00171
Al5 -0.00303 0.00581 0.00713
Al6 0.00094 0.00002 -0.00537
Al7 -0.00044 -0.00010 0.00940
Al8 -0.00221 -0.49452 0.01190
Sc1 -0.00146 -0.00460 -0.00613
Sc2 0.00479 0.02502 -0.03220
Sc3 0.00320 0.00468 0.00489
Sc4 0.00710 0.03844 0.01337
Sc5 0.00723 0.01559 -0.02371
Ce1 0.00301 -0.01373 0.00320
Ce2 0.01308 0.06036 0.03224
Ce3 0.00309 -0.03166 -0.00987

Al8 moved by 0.00053 -0.01499 -0.00001
O1 0.00123 0.00531 -0.00385
O2 -0.00071 -0.00294 -0.00181
O3 -0.00165 0.00090 0.00243
O4 0.00014 -0.00556 -0.00643
O5 0.00162 0.00447 -0.00409
O6 0.00267 -0.00040 -0.00488
O7 0.00214 0.02073 0.00168
O8 0.00344 0.00502 0.00818
O9 0.00419 0.00403 -0.00539
O10 0.00762 -0.00033 -0.00589
O11 -0.01137 0.00791 0.00881
O12 0.05144 -0.07056 -0.04475
O13 -0.00566 -0.00799 -0.00033
O14 0.00516 0.00166 0.00096
O15 -0.00035 0.00616 0.00084
O16 -0.00276 0.01328 0.00182
O17 0.06337 -0.18742 0.05316
O18 -0.00256 0.01062 0.00226
O19 -0.00139 -0.00656 -0.00212
O20 -0.00355 -0.00555 0.00193
O21 -0.09335 -0.11835 0.02921
O22 -0.00549 0.01372 -0.00521
O23 -0.01188 -0.04272 -0.02710
O24 -0.00026 0.00355 0.00645
Al1 0.00123 0.00863 -0.00197
Al2 0.00313 -0.00294 0.00368
Al3 0.01148 -0.02356 -0.01351
Al4 0.00064 -0.00621 -0.00377
Al5 -0.00051 -0.00714 -0.00350
Al6 -0.00055 -0.00172 0.00244
Al7 0.00294 0.00426 -0.00755
Al8 0.01586 0.48298 -0.00291
Sc1 -0.00345 0.00541 -0.00093
Sc2 0.00059 -0.03261 0.03602
Sc3 0.00387 -0.01084 -0.00205
Sc4 -0.01494 -0.03359 -0.01684
Sc5 -0.00411 -0.01749 0.02831
Ce1 -0.00111 0.01255 -0.00758
Ce2 -0.01239 -0.05796 -0.02476
Ce3 -0.00471 0.03126 0.00901

Al8 moved by -0.00277 -0.00314 0.01440
O1 0.00065 0.00068 -0.00720
O2 0.00126 -0.00271 -0.00770
O3 -0.00506 -0.00292 -0.00886
O4 -0.00148 0.00395 -0.01123
O5 0.00020 0.00138 -0.01023
O6 -0.00022 0.00282 -0.00252
O7 -0.00064 -0.00195 0.00517
O8 -0.00517 -0.00521 -0.00148
O9 0.00498 -0.00075 -0.00721
O10 0.00337 0.00466 -0.00408
O11 -0.00771 -0.00078 -0.00307
O12 -0.06970 0.03936 0.10154
O13 0.00059 0.00013 0.00169
O14 0.00139 -0.00121 0.00897
O15 0.01220 -0.00214 0.00729
O16 -0.00063 0.00593 0.00500
O17 0.02861 -0.08621 0.06363
O18 -0.00107 0.00616 0.00272
O19 0.00331 0.00388 -0.01739
O20 0.00676 -0.00292 -0.00342
O21 -0.07496 -0.07041 0.05411
O22 -0.00478 0.01132 -0.00323
O23 0.03891 0.01449 0.10619
O24 0.00200 -0.00452 -0.00549
Al1 0.00816 0.00219 0.00955
Al2 0.00349 -0.00334 0.00800
Al3 -0.00894 0.02228 -0.00007
Al4 0.00024 0.00093 0.00705
Al5 -0.00143 0.00366 -0.00367
Al6 -0.00272 -0.00614 -0.00425
Al7 0.00490 0.00884 0.03601
Al8 0.09738 0.11661 -0.34395
Sc1 -0.00470 -0.00137 0.01239
Sc2 0.00502 -0.02397 0.02191
Sc3 0.00428 0.00164 0.01038
Sc4 -0.00326 -0.00856 -0.02157
Sc5 -0.00896 -0.02664 0.02462
Ce1 -0.00704 -0.00289 0.03298
Ce2 -0.00417 0.00609 -0.02032
Ce3 -0.01504 -0.00237 -0.03226

Al8 moved by 0.00277 0.00314 -0.01440
O1 0.00129 0.00200 -0.00422
O2 -0.00078 -0.00129 0.00564
O3 -0.00039 0.00238 0.00877
O4 0.00255 -0.00343 0.01372
O5 0.00126 -0.00034 0.00874
O6 -0.00144 -0.00023 0.00425
O7 0.00389 0.00113 -0.00644
O8 0.00472 0.00859 0.00026
O9 0.00588 -0.00116 0.00480
O10 -0.00532 -0.00322 0.00509
O11 -0.01253 0.00726 0.01131
O12 0.07543 -0.04756 -0.10137
O13 -0.00016 0.00079 -0.00058
O14 0.00220 0.00091 -0.00974
O15 -0.01320 0.00189 -0.00649
O16 -0.00163 -0.00531 -0.00247
O17 -0.03077 0.08780 -0.06519
O18 0.00115 -0.00453 0.00157
O19 -0.00318 -0.00533 0.01454
O20 -0.00329 0.00300 0.00161
O21 0.07293 0.06706 -0.05722
O22 0.00312 -0.01094 0.00251
O23 -0.03701 -0.01239 -0.10287
O24 -0.00141 0.00817 0.00891
Al1 -0.00897 -0.00486 -0.01345
Al2 -0.00242 0.00195 -0.00527
Al3 0.01165 -0.02083 -0.00143
Al4 0.00149 -0.00147 -0.00912
Al5 -0.00210 -0.00493 0.00721
Al6 0.00315 0.00449 0.00141
Al7 -0.00210 -0.00439 -0.03390
Al8 -0.10161 -0.11304 0.34486
Sc1 -0.00033 0.00224 -0.01945
Sc2 0.00034 0.01648 -0.01770
Sc3 0.00278 -0.00779 -0.00755
Sc4 -0.00419 0.01367 0.01831
Sc5 0.01206 0.02424 -0.02014
Ce1 0.00907 0.00175 -0.03750
Ce2 0.00469 -0.00474 0.02713
Ce3 0.01322 0.00199 0.03144

Sc1 moved by 0.01500 0.00002 0.00000
O1 0.00182 0.00359 -0.00995
O2 -0.00603 -0.00786 0.00142
O3 0.05773 -0.00601 -0.00880
O4 0.02059 -0.00121 0.00361
O5 0.00236 0.00590 -0.00222
O6 0.02558 0.01184 0.00771
O7 0.00238 -0.00104 -0.00058
O8 0.00395 0.00576 0.00450
O9 0.03095 0.00253 0.00201
O10 -0.00752 -0.00127 -0.00285
O11 -0.01374 0.00469 0.00382
O12 0.00017 -0.00113 -0.00007
O13 -0.00088 -0.00053 0.00211
O14 0.00175 -0.00081 0.00085
O15 -0.00122 0.00040 0.00041
O16 0.00084 0.00288 0.00457
O17 -0.00040 -0.00058 -0.00159
O18 0.00341 0.00249 0.01086
O19 0.01110 0.00009 -0.00395
O20 0.02145 0.00800 -0.01124
O21 0.00269 0.00116 0.00324
O22 -0.00750 0.00318 0.00108
O23 -0.01309 -0.00284 -0.00399
O24 -0.01859 -0.00111 0.00032
Al1 -0.00512 0.00285 -0.01038
Al2 0.00899 0.01079 0.00761
Al3 0.00249 0.00034 -0.00092
Al4 0.00706 0.01037 0.00478
Al5 -0.00778 0.00107 0.00425
Al6 0.00619 0.00090 -0.00742
Al7 0.08129 0.01842 0.01045
Al8 0.00254 0.00190 -0.00127
Sc1 -0.20751 0.02306 -0.00624
Sc2 -0.00734 -0.00193 0.01426
Sc3 -0.00420 -0.04353 -0.02271
Sc4 -0.00570 0.00076 -0.00699
Sc5 -0.00438 -0.03473 -0.02289
Ce1 0.01748 -0.01546 0.01950
Ce2 0.00364 -0.00005 0.00295
Ce3 -0.00548 -0.00286 0.01373

Sc1 moved by -0.01500 -0.00002 0.00000
O1 -0.00003 -0.00096 -0.00140
O2 0.00645 0.00397 -0.00349
O3 -0.07155 0.00793 0.01051
O4 -0.01968 0.00203 -0.00157
O5 -0.00080 -0.00482 0.00071
O6 -0.02704 -0.00929 -0.00602
O7 0.00084 0.00021 -0.00059
O8 -0.00452 -0.00251 -0.00573
O9 -0.02043 -0.00466 -0.00456
O10 0.00562 0.00280 0.00374
O11 -0.00648 0.00183 0.00446
O12 0.00002 -0.00277 0.00446
O13 0.00124 0.00145 -0.00098
O14 0.00170 0.00060 -0.00174
O15 0.00026 -0.00065 0.00034
O16 -0.00306 -0.00217 -0.00209
O17 -0.00026 -0.00120 -0.00005
O18 -0.00337 -0.00088 -0.00659
O19 -0.00641 -0.00301 0.00083
O20 -0.01857 -0.00812 0.00976
O21 -0.00163 -0.00169 -0.00587
O22 0.00583 -0.00298 -0.00180
O23 0.01071 0.00275 0.00295
O24 0.01920 0.00446 0.00315
Al1 0.00467 -0.00539 0.00655
Al2 -0.00773 -0.01215 -0.00499
Al3 0.00020 0.00105 -0.00056
Al4 -0.00562 -0.01082 -0.00677
Al5 0.00434 -0.00272 -0.00052
Al6 -0.00583 -0.00260 0.00465
Al7 -0.07883 -0.01391 -0.00895
Al8 -0.00157 -0.00023 0.00203
Sc1 0.20707 -0.02281 -0.00216
Sc2 0.01261 -0.00585 -0.01058
Sc3 0.01159 0.03788 0.02584
Sc4 -0.00184 0.00422 0.00359
Sc5 0.00739 0.03241 0.02702
Ce1 -0.01572 0.01413 -0.02346
Ce2 -0.00301 0.00183 0.00392
Ce3 0.00424 0.00264 -0.01407

Sc1 moved by -0.00053 0.01499 0.00001
O1 0.00519 -0.01882 -0.00272
O2 -0.00793 -0.01292 0.00517
O3 -0.01274 0.02795 0.00537
O4 0.00190 0.02595 0.00108
O5 0.00232 -0.02055 0.00477
O6 0.00324 0.04065 0.00979
O7 0.00128 -0.00032 -0.00346
O8 -0.00003 -0.01161 -0.00331
O9 0.01075 0.03931 0.00967
O10 0.00009 0.00872 0.00134
O11 -0.01300 -0.00550 0.00074
O12 0.00087 -0.00333 0.00430
O13 -0.00316 0.00265 0.00521
O14 0.00546 -0.00091 0.00559
O15 -0.00005 -0.00099 -0.00391
O16 -0.00201 -0.01177 -0.00058
O17 -0.00112 0.00321 0.00242
O18 0.00246 0.00340 -0.00586
O19 0.00671 0.02152 -0.00052
O20 0.01150 0.05181 -0.03860
O21 0.00224 0.00316 -0.00741
O22 -0.00150 -0.01012 -0.00551
O23 0.00050 0.00650 0.00068
O24 -0.00715 -0.00264 0.00661
Al1 0.01157 0.01760 -0.02147
Al2 0.02152 0.03587 0.00320
Al3 0.00249 0.00414 0.00408
Al4 0.02459 0.03617 0.00025
Al5 -0.00694 0.02818 -0.01572
Al6 -0.00036 -0.00704 -0.00266
Al7 -0.00994 -0.02103 -0.00413
Al8 0.00135 -0.00415 -0.00227
Sc1 0.02808 -0.24729 -0.01092
Sc2 0.00426 -0.03842 0.01709
Sc3 -0.02863 0.03324 0.02171
Sc4 -0.00516 0.00810 0.00464
Sc5 -0.03143 0.03244 0.02525
Ce1 -0.01521 0.00826 -0.01679
Ce2 0.00118 0.01023 -0.00019
Ce3 -0.00320 -0.03163 0.00705

Sc1 moved by 0.00053 -0.01499 -0.00001
O1 -0.00320 0.02147 -0.00863
O2 0.00860 0.00895 -0.00737
O3 0.00699 -0.02831 -0.00542
O4 -0.00075 -0.02603 0.00250
O5 -0.00099 0.02160 -0.00630
O6 -0.00587 -0.04169 -0.01101
O7 0.00193 -0.00050 0.00228
O8 -0.00046 0.01492 0.00208
O9 0.00085 -0.03736 -0.00934
O10 -0.00205 -0.00717 -0.00028
O11 -0.00726 0.01205 0.00754
O12 -0.00066 -0.00061 0.00011
O13 0.00358 -0.00177 -0.00404
O14 -0.00194 0.00068 -0.00637
O15 -0.00091 0.00075 0.00470
O16 -0.00027 0.01242 0.00309
O17 0.00043 -0.00494 -0.00413
O18 -0.00231 -0.00171 0.01024
O19 -0.00644 -0.02322 -0.00227
O20 -0.00791 -0.05069 0.03393
O21 -0.00128 -0.00374 0.00481
O22 -0.00011 0.01032 0.00482
O23 -0.00290 -0.00657 -0.00210
O24 0.00760 0.00644 -0.00316
Al1 -0.01227 -0.02020 0.01791
Al2 -0.02082 -0.03751 -0.00061
Al3 0.00017 -0.00273 -0.00558
Al4 -0.02256 -0.03650 -0.00219
Al5 0.00346 -0.02957 0.01906
Al6 0.00070 0.00536 -0.00028
Al7 0.01253 0.02515 0.00617
Al8 -0.00027 0.00588 0.00318
Sc1 -0.03308 0.24755 0.00565
Sc2 0.00117 0.03051 -0.01335
Sc3 0.03512 -0.03925 -0.01855
Sc4 -0.00237 -0.00315 -0.00808
Sc5 0.03533 -0.03461 -0.02129
Ce1 0.01712 -0.00915 0.01259
Ce2 -0.00056 -0.00861 0.00714
Ce3 0.00171 0.03155 -0.00745

Sc1 moved by -0.00277 -0.00314 0.01440
O1 -0.00700 0.00698 0.00496
O2 0.00399 0.00625 0.01080
O3 -0.01949 0.00015 0.02706
O4 -0.00660 -0.00918 0.02260
O5 -0.00011 -0.00149 0.01349
O6 -0.00184 0.00311 0.03038
O7 -0.00021 -0.00577 -0.01119
O8 0.00229 0.00726 -0.00934
O9 0.00273 -0.00370 0.02504
O10 -0.00965 -0.00026 -0.00602
O11 -0.01075 0.00199 0.00250
O12 -0.00290 -0.00182 -0.00723
O13 0.00807 0.00360 -0.01551
O14 -0.00569 0.00613 -0.01856
O15 -0.00061 -0.00656 -0.00808
O16 0.00249 0.00945 -0.00548
O17 0.00142 0.00313 -0.02318
O18 0.00425 -0.00432 -0.00893
O19 0.00238 -0.00665 0.02570
O20 -0.01549 -0.04824 0.07857
O21 0.00521 -0.00702 -0.01160
O22 -0.00161 -0.00227 0.00081
O23 -0.00327 0.00080 0.00002
O24 0.00898 0.00381 0.01371
Al1 -0.02542 -0.03034 0.01425
Al2 0.00977 0.00223 -0.01694
Al3 0.00486 0.00271 0.00688
Al4 0.00966 0.00261 -0.01787
Al5 0.01123 -0.04194 0.01823
Al6 -0.00259 -0.00028 0.01673
Al7 -0.02060 0.00065 -0.01755
Al8 -0.00377 -0.00099 0.01594
Sc1 0.02845 0.03836 -0.29630
Sc2 0.01881 0.02167 0.06938
Sc3 -0.00903 0.01581 -0.00493
Sc4 -0.00697 0.00686 0.01908
Sc5 -0.01417 0.01951 -0.00491
Ce1 0.02260 -0.01327 -0.00726
Ce2 -0.00182 -0.00290 0.01156
Ce3 0.02240 0.02396 0.06317

Sc1 moved by 0.00277 0.00314 -0.01440
O1 0.00899 -0.00448 -0.01647
O2 -0.00345 -0.01020 -0.01272
O3 0.01366 -0.00036 -0.02739
O4 0.00795 0.00719 -0.01596
O5 0.00158 0.00254 -0.01492
O6 0.00002 -0.00104 -0.02915
O7 0.00339 0.00488 0.00994
O8 -0.00278 -0.00388 0.00823
O9 0.00820 0.00210 -0.02731
O10 0.00761 0.00180 0.00712
O11 -0.00948 0.00457 0.00590
O12 0.00310 -0.00208 0.01172
O13 -0.00759 -0.00266 0.01669
O14 0.00931 -0.00648 0.01786
O15 -0.00032 0.00641 0.00891
O16 -0.00478 -0.00894 0.00789
O17 -0.00219 -0.00491 0.02142
O18 -0.00410 0.00586 0.01334
O19 -0.00237 0.00520 -0.02850
O20 0.01990 0.05442 -0.08936
O21 -0.00426 0.00661 0.00897
O22 0.00000 0.00238 -0.00160
O23 0.00088 -0.00085 -0.00153
O24 -0.00846 -0.00004 -0.01045
Al1 0.02456 0.02723 -0.01789
Al2 -0.00859 -0.00336 0.01961
Al3 -0.00219 -0.00129 -0.00846
Al4 -0.00806 -0.00328 0.01577
Al5 -0.01488 0.04125 -0.01484
Al6 0.00289 -0.00136 -0.01965
Al7 0.02321 0.00345 0.01973
Al8 0.00495 0.00261 -0.01507
Sc1 -0.03423 -0.04112 0.29449
Sc2 -0.01292 -0.02885 -0.06442
Sc3 0.01616 -0.02214 0.00742
Sc4 -0.00055 -0.00187 -0.02252
Sc5 0.01741 -0.02135 0.00967
Ce1 -0.02061 0.01212 0.00258
Ce2 0.00247 0.00470 -0.00439
Ce3 -0.02439 -0.02479 -0.06465

Sc2 moved by 0.01500 0.00002 0.00000
O1 0.00083 0.00218 -0.00828
O2 -0.00525 -0.00172 -0.00124
O3 -0.01060 -0.00319 -0.00458
O4 0.02314 0.00565 0.00615
O5 0.00501 0.00354 0.00348
O6 -0.00046 0.00036 0.00001
O7 0.02957 0.01027 0.00662
O8 0.00118 0.00787 -0.00112
O9 0.02828 -0.00177 -0.00040
O10 0.10027 -0.00760 -0.01310
O11 -0.01618 -0.00229 0.00638
O12 0.00094 -0.00151 -0.00162
O13 -0.01998 -0.00047 -0.00032
O14 -0.01012 -0.00212 -0.00685
O15 -0.00720 0.00202 0.00163
O16 0.00079 0.00142 0.00497
O17 0.02177 0.00463 -0.00717
O18 0.00411 0.00331 -0.00109
O19 0.00344 0.00109 0.00557
O20 0.00152 0.00077 -0.00324
O21 0.00218 0.00202 0.00164
O22 -0.00150 0.00027 -0.00069
O23 -0.00100 -0.00061 0.00029
O24 -0.00001 0.00134 0.00375
Al1 0.00823 0.00957 0.00221
Al2 0.00207 -0.00079 0.00119
Al3 0.00996 0.01629 0.00719
Al4 -0.00676 0.00520 -0.01137
Al5 0.00041 0.00021 0.00187
Al6 0.08683 0.01218 0.00751
Al7 0.00757 0.00320 -0.00473
Al8 -0.00479 0.00296 0.00218
Sc1 -0.01233 0.00154 0.01153
Sc2 -0.24935 0.02089 -0.00115
Sc3 0.01707 -0.01929 0.02738
Sc4 -0.00917 -0.03040 -0.02790
Sc5 -0.00043 -0.00235 -0.00163
Ce1 0.00231 -0.04204 -0.02403
Ce2 -0.00496 -0.00135 0.01855
Ce3 0.00266 -0.00126 0.00040

Sc2 moved by -0.01500 -0.00002 0.00000
O1 0.00110 0.00046 -0.00315
O2 0.00564 -0.00229 -0.00077
O3 0.00507 0.00269 0.00458
O4 -0.02183 -0.00489 -0.00365
O5 -0.00349 -0.00246 -0.00492
O6 -0.00125 0.00220 0.00163
O7 -0.02647 -0.01118 -0.00796
O8 -0.00179 -0.00468 -0.00004
O9 -0.01734 -0.00025 -0.00170
O10 -0.09067 0.00701 0.01229
O11 -0.00402 0.00871 0.00197
O12 -0.00060 -0.00244 0.00603
O13 0.02040 0.00172 0.00150
O14 0.01371 0.00184 0.00580
O15 0.00631 -0.00224 -0.00085
O16 -0.00315 -0.00080 -0.00253
O17 -0.02204 -0.00616 0.00516
O18 -0.00832 -0.00018 0.00557
O19 -0.00328 -0.00252 -0.00819
O20 0.00174 -0.00060 0.00134
O21 -0.00126 -0.00264 -0.00427
O22 -0.00011 -0.00003 0.00001
O23 -0.00129 0.00047 -0.00149
O24 0.00067 0.00231 -0.00028
Al1 -0.00857 -0.01218 -0.00618
Al2 -0.00105 -0.00057 0.00152
Al3 -0.00752 -0.01479 -0.00856
Al4 0.00827 -0.00575 0.00923
Al5 -0.00384 -0.00154 0.00183
Al6 -0.08649 -0.01411 -0.00994
Al7 -0.00510 0.00104 0.00652
Al8 0.00580 -0.00097 -0.00144
Sc1 0.00762 -0.00072 -0.01825
Sc2 0.24686 -0.02827 0.00682
Sc3 -0.00993 0.01346 -0.02495
Sc4 0.00199 0.03575 0.02477
Sc5 0.00381 0.00040 0.00602
Ce1 -0.00069 0.04044 0.01929
Ce2 0.00528 0.00293 -0.01179
Ce3 -0.00418 0.00085 -0.00098

Sc2 moved by -0.00053 0.01499 0.00001
O1 0.00216 -0.00025 -0.00374
O2 -0.00205 -0.01102 -0.00516
O3 -0.00145 0.00968 0.00264
O4 0.00656 0.04628 0.01547
O5 0.00029 -0.01038 -0.00230
O6 -0.00106 0.00073 -0.00254
O7 0.00765 0.04642 0.01628
O8 0.00155 -0.01895 0.00372
O9 0.00772 0.02097 0.00241
O10 -0.01079 0.02803 0.00437
O11 -0.01764 -0.00661 0.01019
O12 0.00355 -0.02167 0.00382
O13 -0.00860 -0.00333 0.00519
O14 0.00283 0.00587 0.00141
O15 -0.00015 -0.00942 -0.00478
O16 0.00105 0.00417 -0.00543
O17 0.00748 0.05043 -0.03330
O18 0.00193 0.02341 0.00286
O19 0.00273 0.00129 -0.00747
O20 0.00063 0.00434 0.00125
O21 -0.00034 -0.01316 -0.00336
O22 -0.00072 -0.00066 -0.00453
O23 0.00288 -0.00098 0.00526
O24 -0.00262 0.00366 0.00533
Al1 0.02217 0.03674 -0.00058
Al2 0.00165 0.00310 0.00661
Al3 0.02541 0.03472 0.00101
Al4 0.01353 0.01618 -0.02002
Al5 -0.00101 -0.00617 -0.00130
Al6 -0.00833 -0.02273 -0.00439
Al7 0.00037 -0.00347 -0.00081
Al8 -0.00581 0.02936 -0.01559
Sc1 -0.00005 -0.03394 0.01528
Sc2 0.03680 -0.26806 -0.02941
Sc3 -0.01568 0.00604 -0.01369
Sc4 -0.04070 0.03837 0.02424
Sc5 0.00021 0.00486 0.00802
Ce1 -0.03088 0.03656 0.01565
Ce2 -0.00175 -0.02968 0.01058
Ce3 0.00051 0.00927 -0.00320

Sc2 moved by 0.00053 -0.01499 -0.00001
O1 -0.00024 0.00293 -0.00770
O2 0.00250 0.00698 0.00316
O3 -0.00398 -0.01019 -0.00281
O4 -0.00664 -0.04981 -0.01623
O5 0.00116 0.01139 0.00084
O6 -0.00063 0.00184 0.00418
O7 -0.00338 -0.04364 -0.01452
O8 -0.00194 0.02219 -0.00484
O9 0.00298 -0.02214 -0.00576
O10 0.00887 -0.02655 -0.00331
O11 -0.00278 0.01311 -0.00174
O12 -0.00339 0.01771 0.00059
O13 0.00922 0.00410 -0.00404
O14 0.00082 -0.00618 -0.00205
O15 -0.00079 0.00923 0.00554
O16 -0.00328 -0.00349 0.00783
O17 -0.00843 -0.05344 0.03459
O18 -0.00205 -0.02161 0.00150
O19 -0.00265 -0.00282 0.00475
O20 0.00268 -0.00422 -0.00308
O21 0.00133 0.01259 0.00069
O22 -0.00088 0.00090 0.00383
O23 -0.00523 0.00085 -0.00659
O24 0.00324 0.00005 -0.00194
Al1 -0.02311 -0.03954 -0.00342
Al2 -0.00063 -0.00449 -0.00391
Al3 -0.02236 -0.03304 -0.00241
Al4 -0.01175 -0.01671 0.01766
Al5 -0.00253 0.00480 0.00486
Al6 0.00846 0.02117 0.00134
Al7 0.00212 0.00769 0.00281
Al8 0.00687 -0.02763 0.01668
Sc1 -0.00480 0.03493 -0.02207
Sc2 -0.03060 0.26142 0.03150
Sc3 0.02260 -0.01236 0.01635
Sc4 0.03255 -0.03306 -0.02713
Sc5 0.00317 -0.00679 -0.00357
Ce1 0.03328 -0.03772 -0.02036
Ce2 0.00227 0.03110 -0.00377
Ce3 -0.00202 -0.00956 0.00255

Sc2 moved by -0.00277 -0.00314 0.01440
O1 -0.00207 0.00267 -0.01524
O2 -0.00082 -0.00398 -0.00366
O3 -0.01102 -0.00160 -0.00592
O4 -0.00074 0.00172 0.02981
O5 0.00338 0.00740 -0.00991
O6 -0.00253 -0.00315 -0.00905
O7 0.00141 0.00644 0.02994
O8 -0.00163 0.00151 0.01289
O9 -0.00491 -0.00145 0.00937
O10 -0.02572 -0.00061 0.02782
O11 -0.00694 0.00948 0.01361
O12 -0.00855 0.00383 0.01138
O13 0.00821 0.00218 0.01280
O14 0.00151 0.00013 0.00211
O15 -0.00123 -0.00163 0.00196
O16 0.00392 -0.00629 -0.00890
O17 -0.01550 -0.05155 0.08070
O18 0.00330 -0.00624 0.02911
O19 0.00449 -0.00589 -0.01219
O20 0.00404 0.00365 -0.02135
O21 0.00431 0.00928 -0.00775
O22 -0.00124 -0.00603 -0.00838
O23 -0.00844 0.00563 -0.01766
O24 0.00669 0.00524 -0.01377
Al1 0.00849 0.00249 -0.01718
Al2 0.00413 0.00040 0.00862
Al3 0.01115 0.00221 -0.01915
Al4 -0.02252 -0.02594 0.01578
Al5 -0.00654 -0.00239 0.01642
Al6 -0.02435 -0.00010 -0.01908
Al7 -0.00102 0.00226 0.01805
Al8 0.01340 -0.03823 0.01832
Sc1 0.01067 0.02217 0.06171
Sc2 0.03968 0.01985 -0.27637
Sc3 0.03062 -0.01585 -0.00610
Sc4 -0.02133 0.02292 -0.01050
Sc5 -0.00133 0.00297 0.02148
Ce1 -0.01100 0.01787 -0.01076
Ce2 0.02269 0.02227 0.06442
Ce3 -0.00265 -0.00365 0.00661

Sc2 moved by 0.00277 0.00314 -0.01440
O1 0.00398 -0.00003 0.00372
O2 0.00123 -0.00002 0.00154
O3 0.00563 0.00109 0.00571
O4 0.00161 -0.00150 -0.02739
O5 -0.00193 -0.00642 0.00834
O6 0.00087 0.00577 0.01075
O7 0.00199 -0.00677 -0.03081
O8 0.00113 0.00177 -0.01414
O9 0.01542 0.00166 -0.01509
O10 0.02399 0.00185 -0.02637
O11 -0.01339 -0.00295 -0.00537
O12 0.00871 -0.00762 -0.00678
O13 -0.00768 -0.00135 -0.01149
O14 0.00216 -0.00048 -0.00269
O15 0.00029 0.00154 -0.00109
O16 -0.00615 0.00679 0.01132
O17 0.01405 0.04396 -0.07424
O18 -0.00295 0.00780 -0.02470
O19 -0.00446 0.00454 0.00949
O20 -0.00067 -0.00348 0.01957
O21 -0.00331 -0.00967 0.00520
O22 -0.00040 0.00619 0.00766
O23 0.00597 -0.00566 0.01627
O24 -0.00612 -0.00160 0.01713
Al1 -0.00906 -0.00499 0.01333
Al2 -0.00311 -0.00179 -0.00583
Al3 -0.00865 -0.00104 0.01763
Al4 0.02445 0.02587 -0.01804
Al5 0.00293 0.00112 -0.01281
Al6 0.02453 -0.00146 0.01594
Al7 0.00357 0.00194 -0.01609
Al8 -0.01216 0.03929 -0.01721
Sc1 -0.01598 -0.02185 -0.06970
Sc2 -0.03366 -0.02345 0.27491
Sc3 -0.02375 0.00977 0.00919
Sc4 0.01395 -0.01803 0.00671
Sc5 0.00470 -0.00494 -0.01704
Ce1 0.01288 -0.01882 0.00651
Ce2 -0.02167 -0.02019 -0.05657
Ce3 0.00108 0.00316 -0.00748

Sc3 moved by 0.01500 0.00002 0.00000
O1 0.01541 -0.00064 -0.00507
O2 0.00953 0.00573 0.00013
O3 0.02494 -0.00616 -0.00229
O4 0.00063 0.00398 0.00161
O5 -0.01377 -0.00533 -0.00068
O6 0.00211 0.00390 0.00207
O7 -0.00592 -0.00225 -0.00269
O8 0.02342 0.01013 0.00731
O9 0.02002 0.00334 -0.00140
O10 -0.01005 -0.00183 0.00310
O11 -0.04229 0.01492 0.01759
O12 -0.00300 0.00136 0.00642
O13 0.00372 -0.00106 0.00162
O14 0.00392 0.00015 -0.00057
O15 0.00512 0.00062 0.00444
O16 -0.00234 0.00127 -0.00047
O17 -0.00184 0.00150 -0.00590
O18 0.02330 0.00143 0.00461
O19 -0.00439 -0.00268 -0.00134
O20 0.00056 0.00141 0.00506
O21 -0.00038 -0.00108 -0.00330
O22 -0.00113 0.00039 -0.00129
O23 -0.00074 -0.00199 -0.00481
O24 -0.02550 -0.00446 -0.02026
Al1 -0.01274 0.00843 -0.00777
Al2 -0.00718 -0.00009 0.00715
Al3 0.01027 0.00058 -0.02276
Al4 0.07813 0.01285 0.00062
Al5 -0.00136 0.00060 -0.00465
Al6 -0.00400 0.00364 -0.00836
Al7 0.00683 0.02219 0.01315
Al8 0.00471 0.00065 0.00200
Sc1 -0.01053 -0.03192 -0.02527
Sc2 0.01617 -0.02270 0.02901
Sc3 -0.10193 -0.00239 -0.01669
Sc4 -0.00985 -0.00079 0.01563
Sc5 0.00419 0.00029 0.00112
Ce1 0.01107 -0.00959 -0.00048
Ce2 -0.00041 -0.00285 0.01439
Ce3 -0.00466 -0.00152 -0.00097

Sc3 moved by -0.01500 -0.00002 0.00000
O1 -0.01350 0.00334 -0.00659
O2 -0.00927 -0.00953 -0.00218
O3 -0.03054 0.00594 0.00211
O4 0.00050 -0.00327 0.00079
O5 0.01514 0.00603 -0.00065
O6 -0.00372 -0.00126 -0.00038
O7 0.00922 0.00141 0.00140
O8 -0.02386 -0.00622 -0.00794
O9 -0.00450 -0.00673 -0.00108
O10 0.00809 0.00350 -0.00214
O11 0.02120 -0.00838 -0.00928
O12 0.00324 -0.00532 -0.00202
O13 -0.00338 0.00198 -0.00040
O14 -0.00039 -0.00047 -0.00020
O15 -0.00618 -0.00081 -0.00368
O16 0.00012 -0.00066 0.00300
O17 0.00116 -0.00323 0.00415
O18 -0.02308 0.00026 -0.00031
O19 0.00446 0.00122 -0.00136
O20 0.00285 -0.00124 -0.00685
O21 0.00138 0.00060 0.00075
O22 -0.00058 -0.00020 0.00053
O23 -0.00172 0.00194 0.00343
O24 0.02597 0.00828 0.02412
Al1 0.01199 -0.01122 0.00388
Al2 0.00826 -0.00148 -0.00424
Al3 -0.00767 0.00089 0.02158
Al4 -0.07636 -0.01313 -0.00304
Al5 -0.00234 -0.00186 0.00828
Al6 0.00461 -0.00524 0.00543
Al7 -0.00401 -0.01827 -0.01127
Al8 -0.00365 0.00101 -0.00111
Sc1 0.00528 0.03229 0.01795
Sc2 -0.01083 0.01466 -0.02460
Sc3 0.10564 -0.00286 0.01917
Sc4 0.00215 0.00570 -0.01935
Sc5 -0.00083 -0.00214 0.00313
Ce1 -0.00913 0.00868 -0.00390
Ce2 0.00118 0.00462 -0.00741
Ce3 0.00313 0.00120 0.00030

Sc3 moved by -0.00053 0.01499 0.00001
O1 -0.00233 0.01619 0.01227
O2 0.01561 -0.04363 0.00600
O3 0.00064 0.02948 0.00215
O4 0.00099 -0.02042 0.00573
O5 -0.00362 -0.00011 0.00524
O6 -0.00252 -0.01175 -0.00047
O7 0.00292 0.00864 -0.00074
O8 0.00046 0.02350 -0.01142
O9 0.01119 0.02788 0.00382
O10 -0.00604 -0.00731 0.00455
O11 0.00549 0.01554 0.00253
O12 -0.00191 -0.00616 -0.00346
O13 0.00405 -0.01520 -0.00372
O14 -0.00053 0.00059 0.00556
O15 0.00143 0.00265 -0.00346
O16 -0.00317 0.00413 0.00053
O17 -0.00011 -0.00434 0.00210
O18 0.00300 0.03132 0.00652
O19 -0.00160 -0.01214 -0.00333
O20 0.00355 0.00380 -0.01120
O21 0.00055 -0.00232 -0.00630
O22 0.00290 -0.00163 0.00440
O23 -0.00456 -0.00209 -0.01198
O24 -0.00561 0.02007 -0.00397
Al1 0.00491 0.05390 0.00973
Al2 0.00197 0.02080 -0.02814
Al3 0.00000 -0.00402 0.00779
Al4 -0.00705 -0.02693 -0.00959
Al5 0.00467 -0.01407 -0.00268
Al6 0.00955 0.01843 -0.01956
Al7 0.03247 0.01001 0.02723
Al8 0.00238 0.00867 0.00737
Sc1 -0.04255 0.03624 0.01656
Sc2 -0.01406 0.00552 -0.01350
Sc3 0.00699 -0.16473 -0.02927
Sc4 -0.00650 -0.03216 0.01809
Sc5 0.00050 0.00755 0.00179
Ce1 -0.00823 0.02499 0.00010
Ce2 -0.00300 -0.00930 0.00240
Ce3 -0.00284 0.00841 0.01033

Sc3 moved by 0.00053 -0.01499 -0.00001
O1 0.00420 -0.01316 -0.02392
O2 -0.01487 0.03935 -0.00787
O3 -0.00670 -0.03498 -0.00467
O4 -0.00008 0.02100 -0.00339
O5 0.00502 0.00125 -0.00672
O6 0.00079 0.01435 0.00224
O7 0.00029 -0.00949 -0.00046
O8 -0.00013 -0.01815 0.01175
O9 0.00016 -0.03028 -0.00625
O10 0.00423 0.00881 -0.00359
O11 -0.02587 -0.00870 0.00588
O12 0.00213 0.00229 0.00792
O13 -0.00362 0.01608 0.00478
O14 0.00410 -0.00093 -0.00635
O15 -0.00239 -0.00281 0.00430
O16 0.00092 -0.00350 0.00194
O17 -0.00059 0.00253 -0.00380
O18 -0.00270 -0.03061 -0.00085
O19 0.00174 0.01067 0.00067
O20 -0.00029 -0.00377 0.00939
O21 0.00042 0.00183 0.00374
O22 -0.00452 0.00190 -0.00505
O23 0.00221 0.00199 0.01070
O24 0.00616 -0.01660 0.00716
Al1 -0.00529 -0.05594 -0.01303
Al2 -0.00089 -0.02221 0.03026
Al3 0.00270 0.00538 -0.00942
Al4 0.00880 0.02618 0.00755
Al5 -0.00827 0.01284 0.00640
Al6 -0.00923 -0.02005 0.01694
Al7 -0.03047 -0.00568 -0.02568
Al8 -0.00132 -0.00701 -0.00653
Sc1 0.03839 -0.03564 -0.02400
Sc2 0.01963 -0.01303 0.01760
Sc3 -0.00124 0.16253 0.03220
Sc4 -0.00107 0.03700 -0.02172
Sc5 0.00285 -0.00956 0.00256
Ce1 0.00986 -0.02611 -0.00438
Ce2 0.00365 0.01100 0.00475
Ce3 0.00131 -0.00878 -0.01104

Sc3 moved by -0.00277 -0.00314 0.01440
O1 0.00063 0.01268 -0.03336
O2 -0.00514 0.01067 0.01840
O3 -0.00518 -0.00921 0.01711
O4 0.00043 -0.00120 0.01167
O5 0.00781 0.00636 0.00829
O6 0.00172 0.00709 -0.00361
O7 -0.00407 0.00188 -0.00916
O8 0.00156 -0.00285 0.02703
O9 0.00668 -0.00622 0.03003
O10 0.00525 0.00957 0.00407
O11 0.00575 -0.00421 0.01943
O12 -0.00005 -0.00612 -0.00176
O13 0.00381 0.00569 0.00072
O14 0.00670 -0.00023 -0.02034
O15 0.00544 -0.00649 -0.01310
O16 0.00244 0.00410 -0.01364
O17 -0.00422 0.00013 -0.00985
O18 -0.00832 -0.00177 0.02001
O19 -0.00115 -0.00458 0.00113
O20 0.00412 -0.00810 -0.01040
O21 -0.00127 -0.00526 -0.01223
O22 -0.00843 0.00526 -0.00626
O23 -0.00209 -0.00257 -0.00936
O24 -0.01507 -0.00056 0.00195
Al1 -0.00668 0.01056 -0.02287
Al2 0.00928 -0.03649 0.00908
Al3 -0.00693 0.00571 0.00982
Al4 -0.01047 -0.00681 -0.02608
Al5 -0.01970 0.00701 0.03479
Al6 -0.02180 -0.03046 0.01911
Al7 0.01251 0.01471 0.00745
Al8 0.00271 0.00268 0.00904
Sc1 -0.01588 0.01761 -0.01008
Sc2 0.02894 -0.01576 -0.00579
Sc3 0.00487 0.00157 -0.13580
Sc4 0.01006 0.02122 0.05608
Sc5 0.00136 -0.00418 0.00937
Ce1 0.00443 -0.00057 -0.01943
Ce2 0.01118 0.00224 0.03100
Ce3 -0.00119 0.00691 0.01751

Sc3 moved by 0.00277 0.00314 -0.01440
O1 0.00155 -0.00964 0.02048
O2 0.00563 -0.01453 -0.02069
O3 -0.00028 0.00881 -0.01745
O4 0.00062 0.00185 -0.00920
O5 -0.00645 -0.00534 -0.00988
O6 -0.00339 -0.00465 0.00518
O7 0.00723 -0.00274 0.00801
O8 -0.00179 0.00659 -0.02771
O9 0.00425 0.00425 -0.03241
O10 -0.00705 -0.00793 -0.00295
O11 -0.02626 0.01084 -0.01075
O12 0.00028 0.00222 0.00625
O13 -0.00340 -0.00467 0.00053
O14 -0.00312 0.00000 0.01960
O15 -0.00634 0.00617 0.01383
O16 -0.00477 -0.00352 0.01610
O17 0.00350 -0.00188 0.00820
O18 0.00889 0.00122 -0.01183
O19 0.00124 0.00302 -0.00391
O20 -0.00087 0.00841 0.00846
O21 0.00222 0.00469 0.00957
O22 0.00689 -0.00514 0.00551
O23 -0.00029 0.00248 0.00791
O24 0.01570 0.00430 0.00108
Al1 0.00603 -0.01334 0.01887
Al2 -0.00843 0.03574 -0.00629
Al3 0.00943 -0.00421 -0.01148
Al4 0.01225 0.00609 0.02413
Al5 0.01642 -0.00844 -0.03155
Al6 0.02190 0.02829 -0.02178
Al7 -0.00992 -0.01047 -0.00526
Al8 -0.00160 -0.00100 -0.00818
Sc1 0.01081 -0.01669 0.00336
Sc2 -0.02323 0.00802 0.00953
Sc3 0.00119 -0.00691 0.13544
Sc4 -0.01717 -0.01584 -0.05873
Sc5 0.00201 0.00233 -0.00484
Ce1 -0.00258 -0.00051 0.01500
Ce2 -0.01070 -0.00063 -0.02400
Ce3 -0.00037 -0.00726 -0.01816

Sc4 moved by 0.01500 0.00002 0.00000
O1 0.00056 0.00070 -0.00407
O2 0.00035 -0.00278 -0.00055
O3 -0.00323 -0.00015 -0.00090
O4 0.00254 0.00372 0.00466
O5 0.00041 0.00115 -0.00267
O6 0.00238 0.00302 0.00691
O7 0.01897 -0.00246 -0.00342
O8 0.01980 0.00564 -0.00474
O9 0.00838 0.00003 0.00308
O10 -0.00931 0.00413 0.00203
O11 -0.02292 0.00144 -0.00200
O12 -0.02068 -0.00346 0.00025
O13 0.00047 0.00165 -0.00297
O14 -0.00322 -0.00720 0.00324
O15 0.08295 -0.00623 -0.01510
O16 0.02100 0.00029 0.00105
O17 0.00074 0.00443 -0.00233
O18 0.02669 0.00937 0.00793
O19 0.00043 -0.00137 -0.00177
O20 0.00590 0.00270 0.00312
O21 0.02479 0.00559 0.00365
O22 -0.00904 -0.00170 -0.00213
O23 -0.00605 0.00095 -0.00121
O24 0.00063 0.00244 -0.00127
Al1 -0.00580 -0.00117 0.00071
Al2 0.00518 0.00010 -0.00444
Al3 0.08757 0.01412 0.01098
Al4 0.00379 0.00107 -0.00211
Al5 -0.00919 0.00338 -0.00844
Al6 0.00926 0.01551 0.00749
Al7 0.00258 0.00191 0.00109
Al8 0.00896 0.01222 0.00510
Sc1 -0.00440 -0.00104 -0.00754
Sc2 -0.00299 -0.04083 -0.02559
Sc3 -0.00234 -0.00597 0.01397
Sc4 -0.25275 0.03361 0.00030
Sc5 -0.00508 -0.00025 0.01591
Ce1 0.00447 -0.00191 -0.00218
Ce2 0.01924 -0.01230 0.02519
Ce3 -0.00104 -0.04034 -0.02126

Sc4 moved by -0.01500 -0.00002 0.00000
O1 0.00131 0.00196 -0.00746
O2 -0.00001 -0.00116 -0.00160
O3 -0.00227 -0.00044 0.00068
O4 -0.00148 -0.00300 -0.00219
O5 0.00111 -0.00014 0.00124
O6 -0.00413 -0.00046 -0.00530
O7 -0.01056 -0.00004 0.00174
O8 -0.02059 -0.00254 0.00380
O9 0.00259 -0.00196 -0.00544
O10 0.00731 -0.00255 -0.00096
O11 0.00265 0.00509 0.01064
O12 0.02088 -0.00078 0.00423
O13 -0.00018 -0.00073 0.00423
O14 0.00679 0.00701 -0.00402
O15 -0.09485 0.00798 0.01833
O16 -0.02335 0.00046 0.00106
O17 -0.00135 -0.00609 0.00062
O18 -0.02651 -0.00774 -0.00349
O19 -0.00032 -0.00008 -0.00089
O20 -0.00264 -0.00259 -0.00501
O21 -0.02409 -0.00616 -0.00624
O22 0.00749 0.00188 0.00129
O23 0.00369 -0.00102 -0.00017
O24 0.00000 0.00124 0.00462
Al1 0.00524 -0.00176 -0.00445
Al2 -0.00413 -0.00150 0.00729
Al3 -0.08499 -0.01244 -0.01295
Al4 -0.00221 -0.00158 -0.00010
Al5 0.00586 -0.00463 0.01208
Al6 -0.00869 -0.01727 -0.01053
Al7 -0.00007 0.00229 0.00090
Al8 -0.00820 -0.01055 -0.00408
Sc1 -0.00054 0.00187 0.00051
Sc2 0.00815 0.03272 0.02928
Sc3 0.00966 0.00000 -0.01083
Sc4 0.25166 -0.02853 -0.00569
Sc5 0.00826 -0.00171 -0.01177
Ce1 -0.00260 0.00087 -0.00244
Ce2 -0.01871 0.01369 -0.01771
Ce3 -0.00020 0.04036 0.02077

Sc4 moved by -0.00053 0.01499 0.00001
O1 -0.00170 0.00343 -0.00210
O2 0.00360 -0.00382 0.00298
O3 -0.00261 -0.00102 -0.00535
O4 -0.00030 -0.01044 -0.00073
O5 0.00018 0.00483 0.00073
O6 0.00110 0.00328 -0.00513
O7 0.00025 0.02248 0.00102
O8 0.00535 0.04565 -0.02318
O9 0.00738 0.00361 -0.00675
O10 -0.00071 -0.00799 -0.00363
O11 -0.00825 0.00971 0.00545
O12 -0.00781 -0.00464 0.00749
O13 0.00355 -0.01768 0.00321
O14 -0.00629 -0.01111 0.00559
O15 -0.00700 0.02533 0.00497
O16 -0.00035 0.02484 0.00192
O17 0.00115 -0.02206 0.00474
O18 0.00375 0.03875 0.01095
O19 -0.00009 -0.00140 -0.00389
O20 0.00150 -0.01014 -0.00249
O21 0.00853 0.04933 0.01700
O22 -0.00071 0.00790 -0.00033
O23 -0.00363 -0.00910 -0.00479
O24 0.00051 0.00055 0.00326
Al1 -0.00421 0.02354 -0.01735
Al2 0.00075 -0.00599 -0.00007
Al3 -0.00934 -0.01962 -0.00567
Al4 0.00159 -0.00512 -0.00289
Al5 0.00849 0.01454 -0.01571
Al6 0.02134 0.03291 0.00093
Al7 0.00245 0.00574 0.00580
Al8 0.02367 0.03738 0.00130
Sc1 -0.00414 0.00602 0.00205
Sc2 -0.02988 0.03186 0.02519
Sc3 0.00058 -0.03753 0.01218
Sc4 0.03606 -0.24556 -0.03987
Sc5 0.00265 -0.03182 0.02006
Ce1 0.00093 0.00739 -0.00480
Ce2 -0.01518 0.00833 -0.01030
Ce3 -0.03315 0.03761 0.01819

Sc4 moved by 0.00053 -0.01499 -0.00001
O1 0.00362 -0.00080 -0.00936
O2 -0.00314 -0.00014 -0.00502
O3 -0.00287 0.00045 0.00516
O4 0.00131 0.01109 0.00321
O5 0.00129 -0.00379 -0.00221
O6 -0.00276 -0.00063 0.00680
O7 0.00315 -0.02332 -0.00229
O8 -0.00578 -0.04183 0.02008
O9 0.00347 -0.00557 0.00441
O10 -0.00124 0.00952 0.00471
O11 -0.01203 -0.00319 0.00277
O12 0.00780 0.00089 -0.00302
O13 -0.00306 0.01856 -0.00193
O14 0.01008 0.01088 -0.00649
O15 0.00623 -0.02543 -0.00417
O16 -0.00175 -0.02469 0.00150
O17 -0.00201 0.02037 -0.00647
O18 -0.00452 -0.03987 -0.00921
O19 0.00022 -0.00006 0.00120
O20 0.00183 0.01030 0.00057
O21 -0.00642 -0.04587 -0.01639
O22 -0.00093 -0.00769 -0.00037
O23 0.00125 0.00903 0.00338
O24 0.00011 0.00309 0.00011
Al1 0.00358 -0.02618 0.01320
Al2 0.00028 0.00460 0.00276
Al3 0.01225 0.02088 0.00430
Al4 0.00012 0.00462 0.00083
Al5 -0.01205 -0.01579 0.01958
Al6 -0.02138 -0.03481 -0.00400
Al7 0.00004 -0.00150 -0.00383
Al8 -0.02227 -0.03552 -0.00024
Sc1 -0.00079 -0.00521 -0.00911
Sc2 0.03597 -0.03984 -0.02173
Sc3 0.00651 0.03163 -0.00920
Sc4 -0.04456 0.24900 0.03702
Sc5 0.00067 0.02968 -0.01580
Ce1 0.00086 -0.00851 0.00036
Ce2 0.01590 -0.00645 0.01746
Ce3 0.03107 -0.03791 -0.01857

Sc4 moved by -0.00277 -0.00314 0.01440
O1 0.00702 0.00418 -0.02155
O2 -0.00728 0.00437 -0.01713
O3 -0.00402 -0.00877 -0.01084
O4 0.00423 0.00824 -0.00478
O5 0.00238 0.00438 -0.02233
O6 0.00337 -0.00465 -0.01063
O7 0.00436 -0.00515 0.02511
O8 -0.01067 -0.03034 0.05753
O9 0.01251 -0.00896 -0.01225
O10 -0.00118 -0.00205 0.00210
O11 -0.01392 0.00425 0.00573
O12 0.00742 -0.00041 0.01448
O13 -0.00713 0.00470 0.01039
O14 0.00633 0.00829 0.01071
O15 -0.02874 0.00044 0.02859
O16 -0.00877 -0.00614 0.01931
O17 -0.00163 -0.00405 0.01281
O18 -0.00099 0.00352 0.03230
O19 -0.00178 -0.00553 -0.01147
O20 0.00440 0.00771 -0.01086
O21 -0.00123 -0.00011 0.02578
O22 -0.00815 -0.00082 -0.00669
O23 -0.00197 -0.00157 -0.00373
O24 -0.00099 0.00339 -0.00691
Al1 0.01049 -0.03939 0.01208
Al2 -0.00219 -0.00004 0.01915
Al3 -0.02158 -0.00136 -0.01993
Al4 -0.00486 -0.00282 0.01461
Al5 -0.02521 -0.02902 0.02106
Al6 0.01004 0.00270 -0.02352
Al7 0.00596 0.00294 0.00939
Al8 0.00972 0.00601 -0.01424
Sc1 -0.00682 0.00543 0.01717
Sc2 -0.01465 0.01953 -0.00574
Sc3 0.02188 0.02420 0.06133
Sc4 0.03906 0.01058 -0.25435
Sc5 0.01579 0.02233 0.06125
Ce1 0.00023 -0.00316 0.00439
Ce2 0.02161 -0.01228 -0.00052
Ce3 -0.01302 0.01945 -0.00784

Sc4 moved by 0.00277 0.00314 -0.01440
O1 -0.00503 -0.00150 0.01010
O2 0.00780 -0.00844 0.01512
O3 -0.00144 0.00830 0.01070
O4 -0.00323 -0.00774 0.00716
O5 -0.00099 -0.00340 0.02083
O6 -0.00504 0.00716 0.01233
O7 -0.00134 0.00437 -0.02641
O8 0.01058 0.03797 -0.06627
O9 -0.00168 0.00718 0.00989
O10 -0.00075 0.00351 -0.00112
O11 -0.00629 0.00230 0.00245
O12 -0.00731 -0.00339 -0.01018
O13 0.00762 -0.00392 -0.00927
O14 -0.00266 -0.00851 -0.01137
O15 0.02718 -0.00029 -0.02809
O16 0.00688 0.00452 -0.01267
O17 0.00092 0.00233 -0.01447
O18 0.00089 -0.00235 -0.02848
O19 0.00189 0.00401 0.00874
O20 -0.00106 -0.00748 0.00906
O21 0.00229 -0.00007 -0.02813
O22 0.00648 0.00100 0.00603
O23 -0.00038 0.00152 0.00246
O24 0.00162 0.00029 0.01034
Al1 -0.01128 0.03738 -0.01617
Al2 0.00317 -0.00131 -0.01644
Al3 0.02436 0.00264 0.01867
Al4 0.00667 0.00225 -0.01673
Al5 0.02148 0.02726 -0.01721
Al6 -0.00962 -0.00414 0.02061
Al7 -0.00348 0.00130 -0.00752
Al8 -0.00876 -0.00451 0.01512
Sc1 0.00192 -0.00461 -0.02427
Sc2 0.02008 -0.02714 0.01011
Sc3 -0.01521 -0.03080 -0.05928
Sc4 -0.04649 -0.00801 0.25496
Sc5 -0.01209 -0.02379 -0.05615
Ce1 0.00159 0.00222 -0.00864
Ce2 -0.02084 0.01394 0.00730
Ce3 0.01159 -0.02005 0.00688

Sc5 moved by 0.01500 0.00002 0.00000
O1 -0.01637 0.00084 -0.00731
O2 -0.01230 -0.00461 -0.00702
O3 -0.00838 0.00212 0.00088
O4 0.00255 0.00155 0.00602
O5 0.02177 0.00700 -0.00752
O6 0.00211 0.00436 -0.00103
O7 0.00528 0.00121 0.00541
O8 -0.00074 0.00237 -0.00208
O9 0.00693 0.00166 0.00168
O10 -0.00145 0.00112 0.00009
O11 -0.00977 0.00267 0.00478
O12 -0.00052 -0.00299 0.00422
O13 0.00015 0.00099 -0.00183
O14 -0.00310 0.00084 -0.00059
O15 -0.00854 -0.00201 -0.00112
O16 0.02359 0.00603 0.00554
O17 0.00393 0.00186 0.00332
O18 0.00029 0.00027 0.00185
O19 0.02688 0.00662 0.00341
O20 0.00304 0.00521 -0.00218
O21 0.02154 -0.00066 0.00125
O22 0.07632 -0.00558 -0.01217
O23 -0.00672 -0.00613 0.00210
O24 0.00159 0.00261 -0.00247
Al1 0.00266 -0.00006 -0.00304
Al2 0.08239 0.01322 0.01311
Al3 0.00606 0.00123 -0.00643
Al4 -0.00466 0.00180 0.00085
Al5 0.00725 0.01087 0.00561
Al6 0.00146 -0.00088 -0.00141
Al7 0.00936 0.01511 0.00876
Al8 -0.00709 0.00624 -0.01084
Sc1 -0.00820 -0.03293 -0.02825
Sc2 0.00064 -0.00539 -0.00189
Sc3 0.00606 -0.00416 0.00137
Sc4 -0.01033 0.00320 0.01184
Sc5 -0.22626 0.02213 -0.00015
Ce1 -0.00500 -0.00314 0.01241
Ce2 -0.00134 -0.04101 -0.01804
Ce3 0.01895 -0.01359 0.02084

Sc5 moved by -0.01500 -0.00002 0.00000
O1 0.01827 0.00209 -0.00415
O2 0.01279 0.00060 0.00465
O3 0.00295 -0.00265 -0.00106
O4 -0.00162 -0.00093 -0.00362
O5 -0.01995 -0.00573 0.00573
O6 -0.00828 -0.00040 0.00314
O7 -0.00199 -0.00201 -0.00657
O8 0.00018 0.00093 0.00084
O9 0.00387 -0.00367 -0.00408
O10 -0.00048 0.00047 0.00098
O11 -0.01038 0.00381 0.00366
O12 0.00077 -0.00093 0.00030
O13 0.00028 -0.00010 0.00306
O14 0.00663 -0.00116 -0.00012
O15 0.00753 0.00185 0.00206
O16 -0.02557 -0.00537 -0.00308
O17 -0.00457 -0.00354 -0.00494
O18 -0.00019 0.00135 0.00248
O19 -0.02686 -0.00812 -0.00621
O20 0.00019 -0.00516 0.00035
O21 -0.02044 0.00003 -0.00355
O22 -0.06810 0.00385 0.00961
O23 0.00439 0.00592 -0.00342
O24 -0.00084 0.00104 0.00578
Al1 -0.00321 -0.00256 -0.00070
Al2 -0.08134 -0.01491 -0.00993
Al3 -0.00341 0.00018 0.00476
Al4 0.00629 -0.00199 -0.00307
Al5 -0.01049 -0.01220 -0.00212
Al6 -0.00113 -0.00078 -0.00152
Al7 -0.00707 -0.01084 -0.00667
Al8 0.00796 -0.00463 0.01167
Sc1 0.00358 0.03416 0.02149
Sc2 0.00486 -0.00230 0.00587
Sc3 0.00104 -0.00202 0.00157
Sc4 0.00300 0.00180 -0.01500
Sc5 0.22369 -0.02371 0.00611
Ce1 0.00652 0.00195 -0.01714
Ce2 0.00161 0.04218 0.02477
Ce3 -0.02046 0.01350 -0.02195

Sc5 moved by -0.00053 0.01499 0.00001
O1 -0.00606 -0.00283 -0.00090
O2 0.00214 0.00463 0.00003
O3 -0.00303 -0.01053 -0.00492
O4 0.00241 0.00458 -0.00480
O5 0.00934 0.05331 -0.03347
O6 0.00329 0.02455 0.00226
O7 0.00380 0.00147 -0.00660
O8 -0.00143 0.00453 0.00090
O9 0.00426 -0.01237 -0.00227
O10 -0.00104 0.00042 -0.00371
O11 -0.00644 0.00192 0.00907
O12 -0.00328 0.00044 0.00641
O13 0.00135 -0.00088 0.00267
O14 -0.00110 -0.00957 -0.00428
O15 -0.00028 0.00791 0.00015
O16 0.00479 0.04115 0.01195
O17 -0.00042 -0.01158 -0.00173
O18 -0.00018 0.00051 -0.00022
O19 0.00340 0.03780 0.00944
O20 0.00368 -0.02078 0.00444
O21 0.00262 0.02364 0.00146
O22 -0.00759 0.02678 0.00344
O23 -0.00954 -0.01193 0.00564
O24 0.00368 -0.01800 0.00431
Al1 0.00024 -0.00636 -0.00480
Al2 -0.00847 -0.02084 -0.00284
Al3 0.00150 -0.00427 -0.00208
Al4 -0.00445 0.02776 -0.01659
Al5 0.02062 0.03652 0.00212
Al6 0.00126 0.00220 0.00335
Al7 0.02279 0.03630 0.00313
Al8 0.01271 0.01758 -0.01979
Sc1 -0.03615 0.03405 0.01947
Sc2 0.00143 0.00199 0.00727
Sc3 0.00466 0.00562 0.00018
Sc4 -0.00271 -0.02817 0.01537
Sc5 0.03326 -0.25303 -0.01362
Ce1 -0.00147 -0.03245 0.00300
Ce2 -0.03195 0.04047 0.02131
Ce3 -0.01763 0.00746 -0.01476

Sc5 moved by 0.00053 -0.01499 -0.00001
O1 0.00815 0.00535 -0.01060
O2 -0.00162 -0.00864 -0.00197
O3 -0.00246 0.00999 0.00471
O4 -0.00137 -0.00390 0.00719
O5 -0.00815 -0.05349 0.03495
O6 -0.00509 -0.02182 -0.00053
O7 -0.00060 -0.00235 0.00537
O8 0.00091 -0.00128 -0.00208
O9 0.00661 0.01042 -0.00015
O10 -0.00091 0.00112 0.00474
O11 -0.01378 0.00455 -0.00076
O12 0.00350 -0.00431 -0.00196
O13 -0.00092 0.00180 -0.00146
O14 0.00469 0.00924 0.00359
O15 -0.00064 -0.00810 0.00064
O16 -0.00815 -0.04438 -0.01246
O17 -0.00029 0.00982 0.00009
O18 0.00028 0.00111 0.00455
O19 -0.00242 -0.03608 -0.00946
O20 -0.00021 0.02086 -0.00626
O21 -0.00178 -0.02362 -0.00497
O22 0.00608 -0.02670 -0.00419
O23 0.00694 0.01177 -0.00685
O24 -0.00310 0.02167 -0.00101
Al1 -0.00088 0.00370 0.00090
Al2 0.00929 0.01961 0.00542
Al3 0.00115 0.00569 0.00059
Al4 0.00611 -0.02821 0.01473
Al5 -0.02447 -0.03804 0.00132
Al6 -0.00091 -0.00388 -0.00627
Al7 -0.01995 -0.03183 -0.00103
Al8 -0.01158 -0.01596 0.02035
Sc1 0.03066 -0.03299 -0.02602
Sc2 0.00406 -0.00968 -0.00326
Sc3 0.00243 -0.01165 0.00272
Sc4 -0.00476 0.03333 -0.01864
Sc5 -0.02915 0.25256 0.01630
Ce1 0.00325 0.03125 -0.00762
Ce2 0.03309 -0.03889 -0.01452
Ce3 0.01596 -0.00804 0.01390

Sc5 moved by -0.00277 -0.00314 0.01440
O1 0.00860 0.00281 0.00685
O2 -0.00274 -0.00108 0.00149
O3 -0.00352 -0.00292 0.00034
O4 0.00553 -0.00719 -0.00865
O5 -0.01480 -0.05058 0.07779
O6 0.00138 -0.00419 0.02735
O7 0.00591 -0.00634 -0.01170
O8 0.00171 0.00452 -0.02018
O9 0.01023 0.00791 -0.00759
O10 -0.00076 -0.00613 -0.00825
O11 -0.01747 0.00955 -0.01174
O12 0.00781 0.00116 -0.01411
O13 -0.00291 0.00097 -0.00914
O14 0.00061 -0.00197 -0.00334
O15 -0.00823 -0.00146 -0.00607
O16 -0.00373 -0.00211 0.02968
O17 0.00218 0.00699 -0.01044
O18 -0.00169 -0.00300 -0.00799
O19 -0.00167 0.00138 0.02725
O20 0.00080 -0.00235 0.01269
O21 -0.00780 -0.00503 0.01319
O22 -0.01804 -0.00221 0.02713
O23 0.00240 0.00787 0.01063
O24 -0.00829 0.00798 0.01272
Al1 -0.00506 -0.00276 0.01311
Al2 -0.02297 -0.00162 -0.01776
Al3 -0.00146 0.00118 0.01694
Al4 0.01260 -0.04110 0.01634
Al5 0.00606 0.00317 -0.01561
Al6 0.00354 0.00087 0.00644
Al7 0.01119 0.00501 -0.01757
Al8 -0.02388 -0.02929 0.01891
Sc1 -0.01827 0.02129 -0.01089
Sc2 -0.00026 0.00064 0.02139
Sc3 0.00185 -0.00511 0.00848
Sc4 0.01039 0.02623 0.05687
Sc5 0.03552 0.03526 -0.27909
Ce1 0.02531 0.02351 0.06436
Ce2 -0.01097 0.02157 -0.00555
Ce3 0.02093 -0.01341 -0.00428

Sc5 moved by 0.00277 0.00314 -0.01440
O1 -0.00657 -0.00024 -0.01816
O2 0.00322 -0.00297 -0.00339
O3 -0.00196 0.00248 -0.00043
O4 -0.00446 0.00770 0.01107
O5 0.01547 0.04573 -0.07101
O6 -0.00297 0.00675 -0.02564
O7 -0.00274 0.00560 0.01048
O8 -0.00216 -0.00121 0.01904
O9 0.00064 -0.00973 0.00525
O10 -0.00120 0.00761 0.00925
O11 -0.00280 -0.00299 0.02002
O12 -0.00766 -0.00509 0.01855
O13 0.00334 -0.00008 0.01029
O14 0.00293 0.00165 0.00251
O15 0.00734 0.00127 0.00680
O16 0.00138 0.00247 -0.02735
O17 -0.00291 -0.00884 0.00870
O18 0.00182 0.00467 0.01239
O19 0.00197 -0.00232 -0.02949
O20 0.00252 0.00247 -0.01462
O21 0.00834 0.00669 -0.01994
O22 0.01679 0.00211 -0.02769
O23 -0.00486 -0.00803 -0.01210
O24 0.00887 -0.00416 -0.00925
Al1 0.00433 0.00018 -0.01696
Al2 0.02386 0.00038 0.02025
Al3 0.00419 0.00019 -0.01845
Al4 -0.01077 0.03998 -0.01821
Al5 -0.00952 -0.00436 0.01921
Al6 -0.00319 -0.00256 -0.00928
Al7 -0.00884 -0.00102 0.01955
Al8 0.02520 0.03148 -0.01828
Sc1 0.01348 -0.02056 0.00351
Sc2 0.00573 -0.00836 -0.01739
Sc3 0.00521 -0.00110 -0.00576
Sc4 -0.01828 -0.02171 -0.06106
Sc5 -0.03157 -0.03354 0.27870
Ce1 -0.02307 -0.02407 -0.06784
Ce2 0.01153 -0.01964 0.01285
Ce3 -0.02263 0.01313 0.00389

Ce1 moved by 0.01500 0.00002 0.00000
O1 -0.00356 0.00557 -0.00067
O2 0.02193 -0.00690 -0.00492
O3 -0.01006 -0.00562 0.00248
O4 0.01478 -0.00478 0.00292
O5 0.02180 0.01157 0.01317
O6 -0.01034 -0.00087 0.00030
O7 0.00373 0.00225 0.00062
O8 -0.01882 -0.00134 -0.00314
O9 0.00346 0.00113 -0.00079
O10 0.02404 -0.00357 0.00469
O11 0.00316 0.00567 0.00593
O12 0.01345 -0.00146 -0.00560
O13 0.00366 -0.00184 -0.00562
O14 0.00332 -0.00288 -0.00404
O15 -0.00056 0.00085 -0.00093
O16 -0.00240 -0.00077 -0.00165
O17 -0.00269 0.00110 0.00571
O18 -0.00355 -0.00187 0.00234
O19 0.01557 -0.00089 0.00244
O20 -0.00034 0.00175 -0.00541
O21 -0.00151 0.00039 -0.00363
O22 0.00647 0.00118 0.00561
O23 0.00169 0.00024 -0.00084
O24 0.00462 0.00106 0.00253
Al1 0.10121 0.00565 0.00553
Al2 0.01310 -0.00342 -0.02609
Al3 -0.00963 0.00047 0.00444
Al4 -0.01389 0.01379 -0.00554
Al5 0.00308 -0.00068 0.00319
Al6 -0.00018 0.02762 0.01244
Al7 -0.00668 0.00558 -0.00508
Al8 0.00140 0.00272 -0.00745
Sc1 0.01422 -0.01501 0.01849
Sc2 0.00449 -0.03546 -0.01694
Sc3 0.01355 -0.01184 0.00505
Sc4 -0.00011 0.00261 -0.00159
Sc5 -0.00388 -0.00367 0.02598
Ce1 -0.19927 0.01621 -0.03860
Ce2 -0.00409 -0.00135 0.00193
Ce3 -0.00118 -0.00317 0.01270

Ce1 moved by -0.01500 -0.00002 0.00000
O1 0.00541 -0.00286 -0.01073
O2 -0.01890 0.00222 0.00180
O3 0.00465 0.00500 -0.00257
O4 -0.01721 0.00666 -0.00046
O5 -0.02063 -0.01095 -0.01534
O6 0.00852 0.00339 0.00153
O7 -0.00060 -0.00314 -0.00187
O8 0.01832 0.00503 0.00173
O9 0.00729 -0.00309 -0.00160
O10 -0.02579 0.00546 -0.00346
O11 -0.02313 0.00080 0.00245
O12 -0.01320 -0.00266 0.01060
O13 -0.00205 0.00313 0.00754
O14 0.00044 0.00251 0.00332
O15 -0.00023 -0.00101 0.00176
O16 0.00010 0.00137 0.00399
O17 0.00190 -0.00290 -0.00752
O18 0.00374 0.00353 0.00198
O19 -0.01565 -0.00048 -0.00507
O20 0.00359 -0.00163 0.00368
O21 0.00242 -0.00087 0.00102
O22 -0.00797 -0.00100 -0.00623
O23 -0.00412 -0.00028 -0.00048
O24 -0.00394 0.00264 0.00077
Al1 -0.10114 -0.00857 -0.00879
Al2 -0.01195 0.00193 0.02819
Al3 0.01216 0.00131 -0.00621
Al4 0.01581 -0.01404 0.00358
Al5 -0.00656 -0.00064 0.00034
Al6 0.00006 -0.02891 -0.01523
Al7 0.00894 -0.00147 0.00706
Al8 -0.00004 -0.00119 0.00829
Sc1 -0.01898 0.01617 -0.02598
Sc2 0.00141 0.02830 0.02124
Sc3 -0.00659 0.00542 -0.00223
Sc4 -0.00738 0.00228 -0.00161
Sc5 0.00748 0.00175 -0.02128
Ce1 0.19969 -0.01898 0.03398
Ce2 0.00466 0.00306 0.00532
Ce3 -0.00051 0.00271 -0.01353

Ce1 moved by -0.00053 0.01499 0.00001
O1 -0.00015 -0.00378 -0.01059
O2 0.00233 0.01316 0.00259
O3 -0.00906 -0.01070 0.00342
O4 -0.00223 0.02251 0.00449
O5 0.00558 0.02899 -0.00318
O6 0.00101 0.01003 0.00026
O7 0.00042 -0.01412 -0.00183
O8 -0.00344 -0.00084 0.00498
O9 0.00490 -0.01878 0.00179
O10 0.00277 0.03286 0.00717
O11 -0.00328 -0.01173 0.00483
O12 -0.00195 0.01836 0.00339
O13 -0.00241 0.01901 -0.00253
O14 -0.00119 -0.00232 -0.01106
O15 0.00332 -0.00226 0.00596
O16 -0.00110 -0.00215 -0.00311
O17 0.00152 0.00273 -0.01121
O18 -0.00125 -0.01126 0.00148
O19 -0.00031 0.02537 -0.00769
O20 0.00196 -0.00297 0.00179
O21 -0.00146 0.00352 -0.00189
O22 0.00054 0.00174 -0.00494
O23 -0.00328 0.00052 0.00433
O24 0.00338 -0.01275 -0.00384
Al1 -0.01078 -0.03172 -0.01325
Al2 -0.00260 -0.00408 0.01271
Al3 0.00340 0.03238 -0.03943
Al4 0.01263 0.06118 0.01945
Al5 0.00015 0.00682 0.00855
Al6 0.03280 0.01550 0.02831
Al7 0.00955 0.02219 -0.01837
Al8 0.00626 -0.01215 -0.00341
Sc1 -0.01785 0.00904 -0.01863
Sc2 -0.03920 0.03299 0.02181
Sc3 -0.00587 0.02257 0.00502
Sc4 -0.00540 0.01048 -0.00303
Sc5 -0.00065 -0.03273 0.01879
Ce1 0.02684 -0.21625 -0.01664
Ce2 -0.00185 0.00952 0.01449
Ce3 -0.00405 -0.01086 -0.00099

Ce1 moved by 0.00053 -0.01499 -0.00001
O1 0.00205 0.00633 -0.00094
O2 -0.00124 -0.01731 -0.00498
O3 0.00339 0.01018 -0.00344
O4 0.00268 -0.02154 -0.00224
O5 -0.00514 -0.02953 0.00022
O6 -0.00265 -0.00736 0.00136
O7 0.00288 0.01320 0.00047
O8 0.00301 0.00390 -0.00612
O9 0.00607 0.01682 -0.00405
O10 -0.00488 -0.02804 -0.00514
O11 -0.01680 0.01678 0.00339
O12 0.00204 -0.02230 0.00145
O13 0.00291 -0.01832 0.00373
O14 0.00471 0.00204 0.01013
O15 -0.00428 0.00196 -0.00521
O16 -0.00114 0.00272 0.00547
O17 -0.00218 -0.00430 0.00944
O18 0.00130 0.01280 0.00285
O19 0.00017 -0.02621 0.00372
O20 0.00137 0.00318 -0.00364
O21 0.00241 -0.00405 -0.00074
O22 -0.00214 -0.00159 0.00414
O23 0.00087 -0.00054 -0.00563
O24 -0.00275 0.01640 0.00735
Al1 0.00967 0.02908 0.00927
Al2 0.00356 0.00278 -0.00967
Al3 -0.00061 -0.03087 0.03857
Al4 -0.01130 -0.06241 -0.02228
Al5 -0.00364 -0.00808 -0.00486
Al6 -0.03170 -0.01733 -0.03057
Al7 -0.00700 -0.01798 0.01994
Al8 -0.00511 0.01364 0.00417
Sc1 0.01285 -0.00842 0.01145
Sc2 0.04359 -0.04040 -0.01734
Sc3 0.01308 -0.02844 -0.00230
Sc4 -0.00215 -0.00533 -0.00034
Sc5 0.00407 0.03080 -0.01404
Ce1 -0.02279 0.21511 0.01361
Ce2 0.00237 -0.00778 -0.00732
Ce3 0.00248 0.01036 0.00009

Ce1 moved by -0.00277 -0.00314 0.01440
O1 0.00148 -0.00305 -0.01101
O2 -0.01507 0.00066 0.02533
O3 0.00377 0.01082 0.00378
O4 0.00214 -0.00229 0.02348
O5 0.01169 0.00302 0.02703
O6 -0.00478 0.00471 -0.00877
O7 0.00473 0.00643 -0.00489
O8 0.00718 0.00682 0.01143
O9 0.00513 -0.00224 0.00810
O10 0.00180 -0.00452 0.01262
O11 -0.01361 0.00423 0.02649
O12 -0.00315 -0.01054 0.01986
O13 -0.00561 -0.00152 0.01106
O14 0.00110 -0.00326 -0.00920
O15 -0.00829 0.00583 -0.00603
O16 -0.00294 -0.00429 -0.00992
O17 0.00318 -0.01081 -0.01032
O18 -0.00100 -0.00268 0.00619
O19 -0.00106 -0.01092 0.02332
O20 -0.00191 0.00011 -0.01064
O21 0.00416 0.00419 -0.01619
O22 0.00435 -0.00642 -0.01613
O23 0.00287 -0.00062 -0.01979
O24 0.00363 0.00482 0.00076
Al1 -0.01095 -0.00538 -0.03481
Al2 -0.01043 0.00480 0.01625
Al3 0.01010 -0.04600 0.01327
Al4 -0.00432 0.01419 -0.02359
Al5 0.00012 0.00195 0.01133
Al6 0.01098 0.01724 0.00278
Al7 -0.01579 -0.02566 0.02198
Al8 -0.01821 0.00798 0.03603
Sc1 0.01815 -0.01181 -0.00829
Sc2 -0.00971 0.01088 -0.00773
Sc3 0.00525 -0.00451 -0.01637
Sc4 -0.00411 -0.00172 0.00448
Sc5 0.01708 0.01161 0.06388
Ce1 -0.00040 0.02694 -0.21010
Ce2 0.00006 0.00930 0.02289
Ce3 0.01241 0.00173 0.03143

Ce1 moved by 0.00277 0.00314 -0.01440
O1 0.00038 0.00567 -0.00063
O2 0.01691 -0.00503 -0.02782
O3 -0.00933 -0.01142 -0.00405
O4 -0.00131 0.00295 -0.02118
O5 -0.01103 -0.00330 -0.02942
O6 0.00310 -0.00212 0.01031
O7 -0.00144 -0.00705 0.00375
O8 -0.00765 -0.00357 -0.01242
O9 0.00567 0.00026 -0.01048
O10 -0.00389 0.00555 -0.01193
O11 -0.00669 0.00190 -0.01840
O12 0.00301 0.00577 -0.01253
O13 0.00630 0.00210 -0.00956
O14 0.00259 0.00289 0.00846
O15 0.00722 -0.00585 0.00685
O16 0.00070 0.00496 0.01228
O17 -0.00379 0.00882 0.00873
O18 0.00111 0.00434 -0.00173
O19 0.00038 0.01113 -0.02893
O20 0.00519 0.00000 0.00872
O21 -0.00306 -0.00460 0.01356
O22 -0.00604 0.00677 0.01551
O23 -0.00534 0.00045 0.01833
O24 -0.00294 -0.00129 0.00244
Al1 0.01022 0.00289 0.03065
Al2 0.01173 -0.00632 -0.01330
Al3 -0.00730 0.04642 -0.01496
Al4 0.00595 -0.01431 0.02165
Al5 -0.00364 -0.00325 -0.00764
Al6 -0.01072 -0.01891 -0.00589
Al7 0.01847 0.03036 -0.02009
Al8 0.01888 -0.00610 -0.03463
Sc1 -0.02323 0.01262 0.00160
Sc2 0.01534 -0.01883 0.01124
Sc3 0.00179 -0.00151 0.01921
Sc4 -0.00339 0.00660 -0.00806
Sc5 -0.01423 -0.01408 -0.06005
Ce1 0.00329 -0.02527 0.20792
Ce2 0.00050 -0.00761 -0.01553
Ce3 -0.01367 -0.00203 -0.03198

Ce2 moved by 0.01500 0.00002 0.00000
O1 -0.00282 -0.00343 -0.01642
O2 0.00182 -0.00488 -0.00461
O3 -0.00239 0.00060 -0.00150
O4 -0.00058 -0.00075 -0.00133
O5 -0.00098 0.00292 0.00619
O6 -0.00491 -0.00109 0.00053
O7 0.01636 -0.00221 0.00434
O8 -0.00206 0.00274 -0.00462
O9 0.00310 0.00015 -0.00312
O10 0.00626 0.00195 0.00618
O11 -0.00788 0.00379 0.00505
O12 0.00441 -0.00294 0.00329
O13 -0.00327 0.00402 0.00456
O14 0.00999 -0.00143 0.00068
O15 -0.01059 -0.00671 0.00500
O16 0.01581 -0.00554 0.00210
O17 0.01772 0.00562 0.00825
O18 -0.00672 -0.00051 0.00183
O19 0.00250 0.00142 -0.00026
O20 -0.01639 -0.00581 -0.00080
O21 -0.00088 0.00257 -0.00115
O22 0.02193 -0.00673 0.00089
O23 0.01191 0.00129 0.00052
O24 0.01401 0.00431 -0.00905
Al1 0.00403 -0.00096 -0.00039
Al2 0.00346 0.02618 0.01621
Al3 -0.00684 0.00429 -0.00767
Al4 0.00217 0.00137 -0.00901
Al5 0.09401 0.00663 0.00775
Al6 0.01029 -0.00288 -0.02598
Al7 -0.00996 0.00263 0.00585
Al8 -0.01304 0.01343 -0.00405
Sc1 0.00083 0.00138 -0.00474
Sc2 -0.00227 -0.00624 0.02376
Sc3 0.00266 -0.00650 0.01193
Sc4 0.01516 -0.01222 0.02049
Sc5 0.00023 -0.03314 -0.01673
Ce1 -0.00356 -0.00307 -0.00381
Ce2 -0.17373 0.02996 -0.02262
Ce3 0.01024 -0.01025 0.00246

Ce2 moved by -0.01500 -0.00002 0.00000
O1 0.00570 0.00579 0.00563
O2 -0.00134 0.00087 0.00253
O3 -0.00293 -0.00115 0.00139
O4 0.00153 0.00135 0.00367
O5 0.00233 -0.00195 -0.00781
O6 0.00326 0.00367 0.00111
O7 -0.01348 0.00103 -0.00548
O8 0.00152 0.00052 0.00351
O9 0.00768 -0.00207 0.00073
O10 -0.00805 -0.00046 -0.00511
O11 -0.01237 0.00281 0.00340
O12 -0.00412 -0.00100 0.00115
O13 0.00364 -0.00308 -0.00326
O14 -0.00435 0.00094 -0.00225
O15 0.00981 0.00646 -0.00400
O16 -0.02180 0.00736 0.00045
O17 -0.01895 -0.00832 -0.01105
O18 0.00676 0.00213 0.00265
O19 -0.00252 -0.00308 -0.00243
O20 0.01987 0.00647 -0.00130
O21 0.00176 -0.00320 -0.00144
O22 -0.02353 0.00656 -0.00228
O23 -0.01413 -0.00138 -0.00226
O24 -0.01321 -0.00046 0.01315
Al1 -0.00458 -0.00163 -0.00345
Al2 -0.00275 -0.02729 -0.01326
Al3 0.00927 -0.00303 0.00627
Al4 -0.00015 -0.00206 0.00679
Al5 -0.09716 -0.00841 -0.00347
Al6 -0.00983 0.00115 0.02261
Al7 0.01232 0.00221 -0.00442
Al8 0.01437 -0.01144 0.00503
Sc1 -0.00573 -0.00061 -0.00207
Sc2 0.00792 -0.00161 -0.01967
Sc3 0.00428 0.00029 -0.00911
Sc4 -0.02262 0.01758 -0.02437
Sc5 0.00340 0.03169 0.02152
Ce1 0.00544 0.00215 -0.00062
Ce2 0.17475 -0.02830 0.03083
Ce3 -0.01200 0.00948 -0.00332

Ce2 moved by -0.00053 0.01499 0.00001
O1 -0.00361 0.02007 -0.01028
O2 -0.00229 -0.00443 -0.01204
O3 0.00208 -0.00104 0.00639
O4 0.00049 -0.00203 -0.00281
O5 0.00230 0.00425 -0.01189
O6 -0.00285 -0.01096 -0.00157
O7 0.00058 0.02461 -0.00443
O8 0.00006 -0.00014 0.00244
O9 0.00342 0.00315 -0.00064
O10 0.00002 0.00284 -0.00393
O11 -0.01212 0.00495 0.01015
O12 0.00325 -0.01674 -0.00252
O13 -0.00128 -0.00394 -0.00495
O14 0.00631 0.01381 -0.00042
O15 -0.00886 -0.01049 0.00633
O16 -0.00418 0.02360 0.00442
O17 -0.00042 0.02421 -0.00898
O18 0.00175 0.00846 0.00229
O19 -0.00207 -0.01489 -0.00182
O20 -0.00305 -0.00159 0.00509
O21 0.00100 -0.01943 0.00158
O22 0.00235 0.03836 0.00735
O23 0.00585 -0.00730 -0.00021
O24 -0.00356 0.02184 0.00424
Al1 0.00152 0.00581 0.00470
Al2 0.03343 0.01141 0.03344
Al3 0.00913 0.01901 -0.02182
Al4 0.00723 -0.01373 -0.00601
Al5 -0.01263 -0.03153 -0.00644
Al6 -0.00201 -0.00533 0.00882
Al7 0.00318 0.03354 -0.04098
Al8 0.01260 0.05959 0.02114
Sc1 -0.00356 0.00983 -0.00550
Sc2 0.00093 -0.03419 0.01641
Sc3 -0.00020 -0.01323 -0.00052
Sc4 -0.01748 0.00983 -0.01724
Sc5 -0.04035 0.03857 0.02491
Ce1 -0.00126 0.00822 0.00821
Ce2 0.03679 -0.22637 -0.00657
Ce3 -0.01245 0.03141 0.00368

Ce2 moved by 0.00053 -0.01499 -0.00001
O1 0.00552 -0.01713 -0.00086
O2 0.00278 0.00047 0.00991
O3 -0.00752 0.00041 -0.00664
O4 0.00053 0.00262 0.00518
O5 -0.00083 -0.00333 0.01028
O6 0.00115 0.01363 0.00314
O7 0.00233 -0.02489 0.00222
O8 -0.00059 0.00346 -0.00358
O9 0.00739 -0.00509 -0.00170
O10 -0.00198 -0.00152 0.00476
O11 -0.00814 0.00156 -0.00182
O12 -0.00304 0.01299 0.00704
O13 0.00175 0.00468 0.00616
O14 -0.00262 -0.01432 -0.00046
O15 0.00772 0.01040 -0.00536
O16 0.00135 -0.02262 -0.00193
O17 -0.00090 -0.02710 0.00653
O18 -0.00164 -0.00682 0.00209
O19 0.00224 0.01320 -0.00103
O20 0.00647 0.00164 -0.00698
O21 0.00012 0.01897 -0.00413
O22 -0.00374 -0.03372 -0.00646
O23 -0.00789 0.00515 -0.00079
O24 0.00413 -0.01854 -0.00029
Al1 -0.00208 -0.00844 -0.00858
Al2 -0.03186 -0.01302 -0.03024
Al3 -0.00642 -0.01773 0.01992
Al4 -0.00542 0.01303 0.00372
Al5 0.00879 0.03037 0.01005
Al6 0.00230 0.00375 -0.01151
Al7 -0.00072 -0.02932 0.04392
Al8 -0.01195 -0.05877 -0.02100
Sc1 -0.00137 -0.00886 -0.00147
Sc2 0.00465 0.02660 -0.01227
Sc3 0.00722 0.00712 0.00315
Sc4 0.00990 -0.00506 0.01367
Sc5 0.04289 -0.04027 -0.01998
Ce1 0.00294 -0.00858 -0.01223
Ce2 -0.03462 0.22699 0.01205
Ce3 0.01120 -0.03193 -0.00450

Ce2 moved by -0.00277 -0.00314 0.01440
O1 -0.00792 -0.00250 0.00172
O2 -0.00035 -0.00511 -0.00909
O3 -0.01243 0.00573 -0.00816
O4 -0.00124 -0.00415 -0.00996
O5 0.00431 -0.01066 -0.01031
O6 -0.00137 -0.00151 0.00421
O7 0.00008 -0.00835 0.01647
O8 -0.00303 0.00215 -0.01005
O9 0.00981 0.00258 -0.01597
O10 0.00444 -0.00642 -0.01563
O11 -0.00641 0.00211 -0.01588
O12 0.00338 0.00220 0.00234
O13 0.00019 -0.00402 -0.00395
O14 -0.00357 -0.00005 0.02050
O15 0.00844 0.01170 0.00172
O16 -0.00232 -0.00127 0.02356
O17 0.00530 -0.00511 0.01955
O18 -0.00359 0.00373 -0.00840
O19 0.00257 0.00768 -0.00561
O20 0.01104 0.00708 0.00884
O21 0.00075 -0.00054 0.00882
O22 0.00072 -0.00197 0.01310
O23 -0.00498 0.00000 0.02291
O24 -0.00438 -0.00769 0.02699
Al1 0.00172 0.00077 0.00708
Al2 0.01096 0.01788 0.00513
Al3 -0.01621 -0.02760 0.02292
Al4 -0.01927 0.00810 0.03676
Al5 -0.01297 -0.00254 -0.02935
Al6 -0.01104 0.00437 0.01244
Al7 0.01185 -0.04795 0.01745
Al8 -0.00495 0.01322 -0.02192
Sc1 -0.00333 -0.00537 0.00417
Sc2 0.01856 0.01031 0.05938
Sc3 0.01497 -0.00098 0.02909
Sc4 0.01611 -0.00884 -0.00536
Sc5 -0.00960 0.01336 -0.00854
Ce1 0.00068 0.00847 0.01694
Ce2 0.00130 0.03269 -0.18543
Ce3 0.00175 -0.00151 -0.01849

Ce2 moved by 0.00277 0.00314 -0.01440
O1 0.00975 0.00536 -0.01255
O2 0.00076 0.00115 0.00721
O3 0.00679 -0.00612 0.00800
O4 0.00223 0.00481 0.01249
O5 -0.00274 0.01135 0.00887
O6 -0.00024 0.00425 -0.00246
O7 0.00232 0.00938 -0.02044
O8 0.00252 0.00115 0.00882
O9 0.00115 -0.00447 0.01359
O10 -0.00643 0.00806 0.01675
O11 -0.01386 0.00436 0.02410
O12 -0.00318 -0.00614 0.00211
O13 0.00019 0.00493 0.00510
O14 0.00767 -0.00055 -0.02164
O15 -0.00949 -0.01189 -0.00103
O16 0.00006 0.00215 -0.02117
O17 -0.00650 0.00344 -0.02136
O18 0.00372 -0.00210 0.01268
O19 -0.00253 -0.00897 0.00306
O20 -0.00764 -0.00691 -0.01051
O21 0.00024 0.00010 -0.01148
O22 -0.00203 0.00270 -0.01355
O23 0.00271 -0.00016 -0.02394
O24 0.00417 0.00999 -0.01993
Al1 -0.00239 -0.00343 -0.01094
Al2 -0.01017 -0.01923 -0.00283
Al3 0.01899 0.02948 -0.02462
Al4 0.02056 -0.00842 -0.03828
Al5 0.00923 0.00152 0.03271
Al6 0.01164 -0.00614 -0.01519
Al7 -0.00903 0.05114 -0.01543
Al8 0.00615 -0.01139 0.02297
Sc1 -0.00159 0.00605 -0.01137
Sc2 -0.01347 -0.01827 -0.05609
Sc3 -0.00773 -0.00502 -0.02621
Sc4 -0.02375 0.01380 0.00222
Sc5 0.01334 -0.01555 0.01250
Ce1 0.00135 -0.00948 -0.02151
Ce2 0.00057 -0.03184 0.19161
Ce3 -0.00333 0.00093 0.01771

Ce3 moved by 0.01500 0.00002 0.00000
O1 0.00534 0.00028 -0.00510
O2 0.00338 -0.00179 -0.00108
O3 0.00330 0.00132 0.00472
O4 -0.00120 0.00144 -0.00101
O5 -0.00144 0.00210 -0.00518
O6 0.01475 0.00117 0.00505
O7 -0.00280 -0.00327 -0.00091
O8 -0.00124 0.00358 0.00526
O9 0.00452 -0.00206 -0.00360
O10 -0.00186 0.00187 -0.00065
O11 -0.00858 0.00085 0.00087
O12 -0.00017 -0.00506 -0.00578
O13 0.01340 0.00120 -0.00817
O14 0.01525 0.00153 0.00215
O15 0.02376 -0.00516 0.00328
O16 -0.00226 0.00346 0.00140
O17 -0.01942 -0.00684 -0.00027
O18 0.00231 0.00317 0.00353
O19 -0.00890 -0.00219 -0.00191
O20 0.02212 0.00967 0.01096
O21 0.02446 -0.00862 0.00030
O22 -0.00997 -0.00594 0.00429
O23 0.00764 -0.00117 0.00076
O24 -0.00385 0.00506 0.00564
Al1 -0.00010 0.00022 -0.00922
Al2 -0.00787 0.00181 -0.00467
Al3 0.00146 0.02716 0.01210
Al4 0.00543 -0.00007 0.00049
Al5 -0.01538 0.01220 -0.00271
Al6 -0.00957 -0.00137 0.00378
Al7 0.01147 -0.00044 -0.02410
Al8 0.09980 0.00834 0.00618
Sc1 -0.00743 -0.00232 0.01921
Sc2 0.00615 -0.00237 0.00089
Sc3 -0.00035 -0.00526 -0.00022
Sc4 -0.00440 -0.02984 -0.02173
Sc5 0.02136 -0.01728 0.02538
Ce1 0.00078 -0.00387 0.01045
Ce2 0.01143 -0.01041 0.00593
Ce3 -0.19131 0.02889 -0.03634

Ce3 moved by -0.01500 -0.00002 0.00000
O1 -0.00349 0.00237 -0.00639
O2 -0.00305 -0.00219 -0.00099
O3 -0.00889 -0.00183 -0.00495
O4 0.00221 -0.00084 0.00355
O5 0.00294 -0.00101 0.00360
O6 -0.01639 0.00133 -0.00337
O7 0.00601 0.00248 -0.00032
O8 0.00081 -0.00025 -0.00639
O9 0.00636 0.00017 0.00127
O10 -0.00020 -0.00030 0.00169
O11 -0.01175 0.00577 0.00744
O12 -0.00077 0.00083 0.00975
O13 -0.01307 -0.00012 0.00900
O14 -0.01176 -0.00179 -0.00290
O15 -0.02486 0.00479 -0.00260
O16 0.00015 -0.00275 0.00098
O17 0.01871 0.00471 -0.00115
O18 -0.00210 -0.00146 0.00082
O19 0.00904 0.00077 -0.00086
O20 -0.01846 -0.00899 -0.01203
O21 -0.01989 0.00673 -0.00293
O22 0.00826 0.00628 -0.00505
O23 -0.01230 0.00166 -0.00136
O24 0.00451 -0.00147 -0.00242
Al1 -0.00077 -0.00274 0.00542
Al2 0.00912 -0.00308 0.00732
Al3 0.00158 -0.02605 -0.01371
Al4 -0.00377 -0.00042 -0.00253
Al5 0.01166 -0.01371 0.00618
Al6 0.00999 -0.00059 -0.00642
Al7 -0.00905 0.00473 0.02658
Al8 -0.09931 -0.00644 -0.00584
Sc1 0.00231 0.00307 -0.02653
Sc2 -0.00068 -0.00519 0.00288
Sc3 0.00743 -0.00086 0.00306
Sc4 -0.00354 0.03434 0.01800
Sc5 -0.01807 0.01495 -0.02050
Ce1 0.00145 0.00267 -0.01519
Ce2 -0.01086 0.01235 0.00133
Ce3 0.19052 -0.02788 0.03553

Ce3 moved by -0.00053 0.01499 0.00001
O1 0.00410 -0.01262 -0.01052
O2 -0.00177 -0.00122 0.00461
O3 -0.00168 0.00023 -0.00506
O4 -0.00113 0.00416 0.00142
O5 0.00085 -0.00277 0.00261
O6 -0.00102 0.02582 -0.00235
O7 -0.00018 -0.01223 -0.00258
O8 0.00090 0.00323 -0.01026
O9 0.00570 -0.00356 -0.00522
O10 0.00335 -0.00128 0.00672
O11 -0.01274 0.00112 -0.00636
O12 -0.00243 0.01604 -0.00143
O13 -0.00184 0.02117 0.00297
O14 0.00745 -0.00896 -0.00114
O15 0.00201 0.02195 0.00291
O16 -0.00136 -0.01942 0.00454
O17 -0.00570 -0.00169 0.00553
O18 -0.00097 -0.01177 0.00126
O19 0.00150 0.00783 -0.00201
O20 0.00448 0.02551 -0.00680
O21 -0.00455 0.02235 0.00209
O22 -0.00908 -0.01087 0.00442
O23 0.00365 0.01433 0.00092
O24 -0.00076 -0.00243 -0.00375
Al1 0.00458 -0.01328 -0.00623
Al2 0.00755 0.01892 -0.01763
Al3 0.03097 0.01496 0.02893
Al4 0.00260 0.00698 0.00544
Al5 0.00990 0.05670 0.02289
Al6 0.00138 0.02855 -0.04139
Al7 -0.00114 -0.00187 0.01196
Al8 -0.00842 -0.03096 -0.01003
Sc1 -0.00504 -0.03125 0.01359
Sc2 0.00156 0.00529 0.00032
Sc3 0.00229 0.00550 0.01043
Sc4 -0.04367 0.03979 0.01941
Sc5 -0.01260 0.00701 -0.01336
Ce1 -0.00185 -0.01102 -0.00355
Ce2 -0.01019 0.03251 0.00721
Ce3 0.03332 -0.20275 -0.01052

Ce3 moved by 0.00053 -0.01499 -0.00001
O1 -0.00211 0.01514 -0.00105
O2 0.00216 -0.00285 -0.00676
O3 -0.00375 -0.00065 0.00497
O4 0.00213 -0.00351 0.00102
O5 0.00058 0.00372 -0.00415
O6 -0.00029 -0.02412 0.00523
O7 0.00331 0.01131 0.00149
O8 -0.00147 -0.00006 0.00919
O9 0.00514 0.00170 0.00286
O10 -0.00530 0.00298 -0.00566
O11 -0.00744 0.00539 0.01485
O12 0.00285 -0.02007 0.00583
O13 0.00253 -0.01992 -0.00245
O14 -0.00413 0.01036 0.00007
O15 -0.00295 -0.02587 -0.00324
O16 -0.00119 0.01998 -0.00218
O17 0.00475 -0.00003 -0.00735
O18 0.00106 0.01353 0.00324
O19 -0.00150 -0.00938 -0.00066
O20 -0.00035 -0.02453 0.00587
O21 0.00622 -0.02332 -0.00466
O22 0.00764 0.01093 -0.00552
O23 -0.00640 -0.01414 -0.00200
O24 0.00143 0.00627 0.00723
Al1 -0.00531 0.01091 0.00254
Al2 -0.00652 -0.02024 0.02083
Al3 -0.02898 -0.01330 -0.03094
Al4 -0.00087 -0.00752 -0.00756
Al5 -0.01319 -0.05743 -0.01865
Al6 -0.00126 -0.03047 0.03779
Al7 0.00369 0.00607 -0.01033
Al8 0.01025 0.03270 0.01091
Sc1 0.00000 0.03187 -0.02077
Sc2 0.00397 -0.01322 0.00359
Sc3 0.00476 -0.01171 -0.00766
Sc4 0.03717 -0.03517 -0.02341
Sc5 0.01599 -0.00875 0.01802
Ce1 0.00394 0.01002 -0.00076
Ce2 0.01100 -0.03068 0.00022
Ce3 -0.03752 0.20408 0.00998

Ce3 moved by -0.00277 -0.00314 0.01440
O1 0.00375 0.00405 -0.00621
O2 0.00506 -0.00255 -0.02041
O3 0.00147 -0.00809 -0.01510
O4 0.00404 0.00457 -0.01413
O5 -0.00279 0.00059 -0.01102
O6 -0.00079 -0.00987 0.02561
O7 0.00062 -0.00373 0.00263
O8 0.00230 -0.00754 -0.01072
O9 0.00446 -0.00547 -0.01158
O10 -0.00903 0.00634 -0.00587
O11 -0.01128 0.00056 -0.00385
O12 -0.00571 -0.00494 0.01121
O13 -0.00184 -0.00513 0.01143
O14 -0.00185 -0.00002 0.02326
O15 0.00099 -0.00580 0.01314
O16 -0.00074 -0.00006 0.01104
O17 0.00861 0.00587 0.00850
O18 0.00222 0.00760 -0.00336
O19 -0.00438 0.00188 -0.01108
O20 0.01000 -0.00159 0.02295
O21 -0.00032 -0.00248 0.02096
O22 0.00828 0.01184 0.00154
O23 -0.01014 0.00128 0.02298
O24 0.00064 -0.00212 -0.00227
Al1 -0.01847 0.00654 0.03234
Al2 -0.01605 -0.02823 0.02339
Al3 0.01087 0.01828 0.00381
Al4 0.00290 0.00149 0.00821
Al5 -0.00747 0.01207 -0.01948
Al6 0.00767 -0.04573 0.01264
Al7 -0.00920 0.00804 0.01522
Al8 -0.00946 -0.00270 -0.03073
Sc1 0.01262 0.01524 0.05690
Sc2 0.00298 -0.00882 0.00919
Sc3 0.00393 0.00578 0.01978
Sc4 -0.01555 0.01788 -0.00971
Sc5 0.02150 -0.01253 -0.00212
Ce1 0.01411 0.00216 0.02953
Ce2 0.00287 0.00022 -0.01440
Ce3 -0.00680 0.02512 -0.19424

Ce3 moved by 0.00277 0.00314 -0.01440
O1 -0.00190 -0.00128 -0.00516
O2 -0.00466 -0.00131 0.01847
O3 -0.00691 0.00742 0.01487
O4 -0.00321 -0.00405 0.01666
O5 0.00426 0.00052 0.00964
O6 -0.00015 0.01087 -0.02105
O7 0.00262 0.00286 -0.00396
O8 -0.00290 0.01103 0.00945
O9 0.00636 0.00353 0.00923
O10 0.00726 -0.00489 0.00691
O11 -0.00895 0.00605 0.01219
O12 0.00570 0.00126 -0.00699
O13 0.00262 0.00682 -0.01279
O14 0.00560 0.00005 -0.02370
O15 -0.00180 0.00599 -0.01197
O16 -0.00147 0.00076 -0.00861
O17 -0.00941 -0.00759 -0.01040
O18 -0.00213 -0.00612 0.00760
O19 0.00440 -0.00337 0.00855
O20 -0.00589 0.00272 -0.02397
O21 0.00150 0.00187 -0.02337
O22 -0.00979 -0.01157 -0.00214
O23 0.00665 -0.00109 -0.02390
O24 0.00005 0.00581 0.00575
Al1 0.01824 -0.00938 -0.03670
Al2 0.01688 0.02633 -0.02058
Al3 -0.00816 -0.01678 -0.00511
Al4 -0.00119 -0.00202 -0.01039
Al5 0.00395 -0.01378 0.02290
Al6 -0.00756 0.04504 -0.01537
Al7 0.01142 -0.00366 -0.01347
Al8 0.01074 0.00421 0.03189
Sc1 -0.01702 -0.01386 -0.06339
Sc2 0.00251 0.00124 -0.00506
Sc3 0.00313 -0.01190 -0.01700
Sc4 0.00791 -0.01266 0.00676
Sc5 -0.01792 0.01055 0.00620
Ce1 -0.01232 -0.00356 -0.03450
Ce2 -0.00222 0.00136 0.02161
Ce3 0.00379 -0.02746 0.19091
```

### The stretched cell

Its vectors, as rows in Å, are:

```
 6.7686  -0.0028  -0.0003
-0.2969   7.8891  -0.0024
-1.7448  -1.9874   9.0978
```

It returned this stress in GPa, positive in tension:

```
1.5599  0.0036  0.0045
0.0036  1.5735  0.0050
0.0045  0.0050  1.5695
```

So its pressure is -1.5676 GPa from the relaxed cell's -0.0000, at a volume +1.20% from it. The largest force left on an atom is 9.3 meV/Å. Its displaced cells returned these forces in eV/Å, with the shifts in Å:

```
at rest
O1 0.00066 0.00150 -0.00586
O2 0.00007 -0.00227 -0.00039
O3 -0.00271 0.00019 0.00027
O4 0.00012 0.00012 0.00163
O5 0.00066 0.00024 -0.00079
O6 -0.00093 0.00098 0.00088
O7 0.00210 0.00008 -0.00087
O8 -0.00010 0.00136 -0.00099
O9 0.00602 -0.00120 -0.00135
O10 -0.00086 0.00057 0.00048
O11 -0.00821 0.00297 0.00311
O12 0.00027 -0.00209 0.00259
O13 0.00040 0.00070 0.00034
O14 0.00174 -0.00077 -0.00044
O15 -0.00081 -0.00059 0.00024
O16 -0.00065 0.00045 0.00103
O17 -0.00026 -0.00022 -0.00015
O18 -0.00005 0.00066 0.00219
O19 -0.00022 -0.00064 -0.00117
O20 0.00156 -0.00077 -0.00132
O21 0.00050 -0.00017 -0.00145
O22 -0.00021 0.00067 0.00023
O23 -0.00070 -0.00015 -0.00042
O24 0.00060 0.00139 0.00150
Al1 -0.00033 -0.00118 -0.00186
Al2 0.00039 -0.00062 0.00076
Al3 0.00086 0.00087 -0.00101
Al4 0.00061 -0.00001 -0.00051
Al5 -0.00171 -0.00021 0.00131
Al6 0.00019 -0.00066 -0.00152
Al7 0.00127 0.00158 0.00161
Al8 0.00074 0.00030 0.00029
Sc1 -0.00242 0.00019 -0.00338
Sc2 0.00262 -0.00329 0.00184
Sc3 0.00018 -0.00170 0.00159
Sc4 -0.00353 0.00211 -0.00186
Sc5 0.00198 -0.00115 0.00243
Ce1 0.00159 -0.00071 -0.00268
Ce2 -0.00053 -0.00022 0.00255
Ce3 -0.00090 0.00167 0.00118

O1 moved by 0.01500 -0.00001 0.00000
O1 -0.20088 0.11981 0.09454
O2 -0.00054 -0.01279 -0.01087
O3 -0.00680 0.00175 -0.00004
O4 -0.00067 -0.00073 0.00282
O5 0.01465 0.00712 0.00405
O6 -0.00420 0.00695 0.00099
O7 0.00421 -0.00106 0.00099
O8 -0.00122 0.00222 -0.00225
O9 0.00904 -0.00459 0.00312
O10 -0.00096 0.00085 0.00021
O11 -0.00672 0.00225 0.00213
O12 -0.00040 -0.00226 0.00285
O13 0.00096 0.00032 -0.00169
O14 -0.00413 -0.00141 -0.00382
O15 -0.00274 -0.00082 -0.00022
O16 0.02361 0.00563 -0.01607
O17 0.00196 0.00283 0.00333
O18 0.00008 0.00095 0.00066
O19 0.00280 0.00070 -0.00134
O20 0.00735 -0.02011 -0.00596
O21 0.00291 0.00027 -0.00171
O22 0.02453 -0.02178 0.00810
O23 -0.00178 0.00130 0.00077
O24 0.01792 0.01049 -0.00384
Al1 0.00320 -0.00149 0.00091
Al2 0.04872 -0.04512 -0.00495
Al3 0.00195 0.00096 -0.00138
Al4 -0.01060 0.00502 0.00034
Al5 0.08770 -0.03893 -0.06613
Al6 -0.00016 -0.00029 -0.00010
Al7 0.00202 -0.00411 0.00224
Al8 -0.00092 -0.00007 -0.00050
Sc1 -0.00167 0.00435 -0.01058
Sc2 0.00237 -0.00213 -0.00094
Sc3 0.01377 -0.00396 0.00311
Sc4 -0.00388 -0.00067 0.00354
Sc5 -0.01561 -0.00890 0.00521
Ce1 -0.00288 -0.00188 -0.00309
Ce2 -0.00638 -0.00556 -0.01006
Ce3 0.00337 0.00492 0.00566

O1 moved by -0.01500 0.00001 0.00000
O1 0.19911 -0.11446 -0.10021
O2 0.00083 0.00822 0.01004
O3 0.00141 -0.00133 0.00056
O4 0.00090 0.00097 0.00044
O5 -0.01320 -0.00655 -0.00546
O6 0.00226 -0.00508 0.00078
O7 0.00003 0.00128 -0.00282
O8 0.00099 0.00050 0.00022
O9 0.00295 0.00215 -0.00577
O10 -0.00073 0.00027 0.00071
O11 -0.00968 0.00367 0.00407
O12 0.00094 -0.00186 0.00227
O13 -0.00016 0.00106 0.00238
O14 0.00759 -0.00009 0.00311
O15 0.00112 -0.00033 0.00074
O16 -0.02460 -0.00461 0.01777
O17 -0.00250 -0.00326 -0.00363
O18 -0.00020 0.00038 0.00368
O19 -0.00323 -0.00202 -0.00098
O20 -0.00426 0.01840 0.00326
O21 -0.00193 -0.00059 -0.00120
O22 -0.02508 0.02362 -0.00774
O23 0.00044 -0.00165 -0.00156
O24 -0.01701 -0.00796 0.00693
Al1 -0.00381 -0.00085 -0.00459
Al2 -0.04747 0.04486 0.00655
Al3 -0.00027 0.00075 -0.00065
Al4 0.01181 -0.00505 -0.00146
Al5 -0.08774 0.03536 0.06317
Al6 0.00053 -0.00101 -0.00294
Al7 0.00045 0.00730 0.00100
Al8 0.00238 0.00067 0.00107
Sc1 -0.00311 -0.00391 0.00383
Sc2 0.00289 -0.00443 0.00466
Sc3 -0.01340 0.00045 0.00029
Sc4 -0.00312 0.00486 -0.00720
Sc5 0.01964 0.00646 -0.00039
Ce1 0.00597 0.00058 -0.00223
Ce2 0.00444 0.00493 0.01466
Ce3 -0.00516 -0.00170 -0.00336

O1 moved by -0.00056 0.01499 0.00000
O1 0.12751 -0.31630 -0.09266
O2 -0.00939 0.01258 0.01981
O3 -0.00123 0.01340 -0.00469
O4 0.00042 0.00405 0.00237
O5 0.00455 -0.00373 0.00320
O6 0.00672 0.03376 -0.00053
O7 0.00197 -0.00145 -0.00157
O8 0.00036 -0.00259 -0.00051
O9 0.00248 0.00141 -0.00597
O10 -0.00016 0.00240 0.00167
O11 -0.00825 0.00017 0.00297
O12 0.00019 -0.00111 0.00347
O13 0.00011 0.00359 0.00410
O14 0.00082 -0.00010 0.01387
O15 0.00017 0.00011 -0.00219
O16 0.00315 -0.00790 -0.00251
O17 -0.00045 0.00098 0.00107
O18 -0.00092 0.00127 -0.00054
O19 -0.00038 0.00524 -0.00049
O20 -0.01282 0.02700 0.00534
O21 -0.00005 0.00297 -0.00331
O22 -0.02669 0.01234 -0.00860
O23 0.00082 0.00427 0.00217
O24 0.00837 -0.00063 -0.00120
Al1 -0.00527 -0.00300 -0.01053
Al2 -0.04895 0.16848 0.01448
Al3 0.00162 0.00161 0.00040
Al4 0.00245 0.00865 0.00192
Al5 -0.04188 0.05965 0.04397
Al6 0.00021 -0.00253 -0.00498
Al7 -0.00415 -0.00740 0.00170
Al8 0.00071 -0.00351 -0.00114
Sc1 -0.00029 -0.02003 -0.00108
Sc2 0.00348 -0.00482 0.00290
Sc3 -0.00202 0.01068 0.01797
Sc4 -0.00408 0.00441 0.00094
Sc5 0.00200 -0.00463 0.00296
Ce1 0.00600 -0.00527 -0.00751
Ce2 -0.00513 0.01826 0.00221
Ce3 -0.00202 -0.01227 0.00055

O1 moved by 0.00056 -0.01499 0.00000
O1 -0.12147 0.30241 0.08031
O2 0.00936 -0.01697 -0.02033
O3 -0.00425 -0.01316 0.00537
O4 -0.00018 -0.00380 0.00097
O5 -0.00327 0.00411 -0.00477
O6 -0.00844 -0.03121 0.00223
O7 0.00226 0.00165 -0.00018
O8 -0.00056 0.00529 -0.00145
O9 0.00958 -0.00377 0.00332
O10 -0.00155 -0.00126 -0.00069
O11 -0.00818 0.00576 0.00325
O12 0.00032 -0.00303 0.00171
O13 0.00067 -0.00218 -0.00337
O14 0.00264 -0.00133 -0.01465
O15 -0.00174 -0.00127 0.00269
O16 -0.00455 0.00871 0.00469
O17 -0.00003 -0.00124 -0.00125
O18 0.00082 0.00006 0.00492
O19 -0.00006 -0.00653 -0.00183
O20 0.01626 -0.02874 -0.00813
O21 0.00108 -0.00331 0.00039
O22 0.02596 -0.01082 0.00903
O23 -0.00224 -0.00458 -0.00298
O24 -0.00718 0.00347 0.00415
Al1 0.00459 0.00065 0.00673
Al2 0.04358 -0.15318 -0.01091
Al3 0.00008 0.00015 -0.00244
Al4 -0.00122 -0.00866 -0.00288
Al5 0.04010 -0.05996 -0.04319
Al6 0.00018 0.00121 0.00187
Al7 0.00679 0.01051 0.00156
Al8 0.00076 0.00406 0.00175
Sc1 -0.00461 0.02033 -0.00577
Sc2 0.00177 -0.00174 0.00072
Sc3 0.00237 -0.01423 -0.01462
Sc4 -0.00297 -0.00013 -0.00472
Sc5 0.00194 0.00245 0.00193
Ce1 -0.00274 0.00386 0.00205
Ce2 0.00393 -0.01895 0.00272
Ce3 0.00025 0.01539 0.00182

O1 moved by -0.00276 -0.00315 0.01440
O1 0.10331 -0.03251 -0.16671
O2 -0.00932 0.01937 0.01164
O3 -0.00296 -0.01105 -0.00163
O4 0.00166 0.00180 0.00287
O5 0.00435 0.00518 -0.00678
O6 -0.00110 -0.00943 -0.00744
O7 0.00209 -0.00079 0.00514
O8 0.00167 0.00350 0.00952
O9 0.01307 -0.00819 0.00253
O10 0.00013 0.00106 0.00503
O11 -0.01041 0.00358 0.00764
O12 0.00071 -0.00200 0.00593
O13 -0.00135 0.00335 0.00800
O14 -0.00164 0.01368 0.02578
O15 -0.00161 -0.00337 0.00641
O16 -0.02056 -0.00507 0.01088
O17 0.00045 0.00173 0.00573
O18 0.00006 -0.00569 0.01622
O19 -0.00177 -0.00339 -0.00505
O20 -0.00096 0.00575 -0.00968
O21 -0.00001 -0.00105 0.00016
O22 0.01089 -0.00724 -0.00861
O23 0.00022 0.00068 -0.00394
O24 -0.01048 -0.00328 -0.00485
Al1 -0.00370 -0.00493 -0.01058
Al2 -0.00494 -0.01097 0.04364
Al3 -0.00043 0.00207 -0.00791
Al4 -0.00045 -0.00267 -0.00095
Al5 -0.06588 0.02529 0.10481
Al6 0.00446 0.00098 -0.01530
Al7 0.00456 0.00631 0.00863
Al8 0.00118 -0.00059 -0.00093
Sc1 -0.00699 0.00600 0.00768
Sc2 0.00006 -0.00153 -0.00702
Sc3 -0.00156 0.01488 -0.02894
Sc4 -0.00185 0.00561 -0.01760
Sc5 0.00387 0.00547 0.01465
Ce1 0.00630 -0.00370 -0.00677
Ce2 -0.01017 -0.00830 0.00862
Ce3 -0.00087 -0.00053 -0.00083

O1 moved by 0.00276 0.00315 -0.01440
O1 -0.10820 0.04191 0.15927
O2 0.00934 -0.02361 -0.01242
O3 -0.00247 0.01122 0.00205
O4 -0.00142 -0.00156 0.00039
O5 -0.00311 -0.00472 0.00509
O6 -0.00080 0.01119 0.00923
O7 0.00216 0.00097 -0.00688
O8 -0.00185 -0.00068 -0.01140
O9 -0.00086 0.00569 -0.00524
O10 -0.00185 0.00004 -0.00411
O11 -0.00607 0.00238 -0.00145
O12 -0.00019 -0.00212 -0.00072
O13 0.00214 -0.00200 -0.00730
O14 0.00515 -0.01554 -0.02691
O15 0.00001 0.00229 -0.00589
O16 0.01960 0.00601 -0.00882
O17 -0.00094 -0.00210 -0.00591
O18 -0.00012 0.00687 -0.01161
O19 0.00130 0.00206 0.00268
O20 0.00398 -0.00710 0.00713
O21 0.00104 0.00074 -0.00298
O22 -0.01105 0.00845 0.00926
O23 -0.00161 -0.00100 0.00313
O24 0.01158 0.00604 0.00765
Al1 0.00306 0.00251 0.00688
Al2 0.00599 0.00865 -0.04191
Al3 0.00215 -0.00035 0.00583
Al4 0.00166 0.00259 0.00004
Al5 0.06847 -0.03013 -0.10739
Al6 -0.00403 -0.00224 0.01228
Al7 -0.00195 -0.00317 -0.00529
Al8 0.00029 0.00118 0.00144
Sc1 0.00209 -0.00554 -0.01423
Sc2 0.00514 -0.00498 0.01065
Sc3 0.00174 -0.01846 0.03299
Sc4 -0.00523 -0.00143 0.01374
Sc5 0.00009 -0.00775 -0.00981
Ce1 -0.00305 0.00235 0.00143
Ce2 0.00878 0.00758 -0.00383
Ce3 -0.00094 0.00374 0.00294

O2 moved by 0.01500 -0.00001 0.00000
O1 -0.00016 -0.00780 -0.01774
O2 -0.20026 -0.01502 -0.04178
O3 -0.00649 -0.00164 -0.00006
O4 0.03015 0.01278 0.01477
O5 0.01339 0.00358 0.00491
O6 0.00988 0.01097 -0.01882
O7 0.00537 0.00099 -0.00063
O8 0.00775 -0.01541 0.02534
O9 0.00900 -0.00040 -0.00120
O10 0.00067 -0.00606 -0.00329
O11 -0.00435 0.01265 -0.00378
O12 0.00134 0.00032 -0.00431
O13 -0.00682 -0.00085 -0.00496
O14 0.00123 -0.00142 -0.00280
O15 -0.00429 -0.00051 -0.00063
O16 0.00166 0.00061 0.00267
O17 0.00060 -0.00030 0.00070
O18 -0.00135 -0.00176 0.00290
O19 0.00739 -0.00556 0.00406
O20 0.00282 -0.00037 -0.00206
O21 0.00307 0.00042 -0.00057
O22 0.00092 0.00388 0.01509
O23 -0.00178 -0.00078 -0.00021
O24 -0.00028 0.00233 0.00295
Al1 0.09051 0.01143 0.07890
Al2 0.04140 -0.00772 -0.03833
Al3 0.00087 -0.00090 0.00367
Al4 -0.00567 -0.00523 -0.00235
Al5 -0.00512 0.00091 0.00408
Al6 0.00332 0.00076 0.00059
Al7 0.00464 0.00559 -0.00007
Al8 -0.00234 0.00114 0.00084
Sc1 -0.00892 -0.00895 -0.00222
Sc2 -0.00282 -0.00613 -0.00104
Sc3 0.00754 0.01296 0.00149
Sc4 -0.00345 0.00532 -0.00868
Sc5 -0.01045 0.00038 -0.00282
Ce1 0.01800 0.00313 -0.01253
Ce2 0.00076 -0.00293 0.00165
Ce3 0.00226 -0.00040 0.00626

O2 moved by -0.01500 0.00001 0.00000
O1 0.00126 0.01096 0.00612
O2 0.20143 0.00850 0.03315
O3 0.00106 0.00196 0.00058
O4 -0.03000 -0.01222 -0.01132
O5 -0.01223 -0.00330 -0.00666
O6 -0.01187 -0.00892 0.02041
O7 -0.00110 -0.00073 -0.00117
O8 -0.00813 0.01804 -0.02720
O9 0.00299 -0.00200 -0.00151
O10 -0.00233 0.00733 0.00427
O11 -0.01201 -0.00687 0.01000
O12 -0.00082 -0.00449 0.00967
O13 0.00772 0.00214 0.00555
O14 0.00233 -0.00018 0.00199
O15 0.00272 -0.00059 0.00117
O16 -0.00284 0.00034 -0.00067
O17 -0.00110 -0.00003 -0.00085
O18 0.00125 0.00310 0.00146
O19 -0.00793 0.00436 -0.00652
O20 0.00025 -0.00109 -0.00052
O21 -0.00206 -0.00073 -0.00229
O22 -0.00111 -0.00243 -0.01444
O23 0.00040 0.00045 -0.00057
O24 0.00150 0.00045 -0.00009
Al1 -0.08863 -0.01241 -0.07639
Al2 -0.04152 0.00647 0.03970
Al3 0.00078 0.00269 -0.00577
Al4 0.00683 0.00535 0.00135
Al5 0.00178 -0.00132 -0.00153
Al6 -0.00302 -0.00203 -0.00362
Al7 -0.00216 -0.00249 0.00337
Al8 0.00383 -0.00058 -0.00034
Sc1 0.00422 0.00930 -0.00444
Sc2 0.00813 -0.00049 0.00466
Sc3 -0.00703 -0.01661 0.00179
Sc4 -0.00357 -0.00113 0.00497
Sc5 0.01441 -0.00271 0.00788
Ce1 -0.01716 -0.00376 0.00851
Ce2 -0.00221 0.00218 0.00343
Ce3 -0.00405 0.00347 -0.00414

O2 moved by -0.00056 0.01499 0.00000
O1 -0.00973 0.01618 0.01787
O2 -0.00380 -0.07908 -0.07010
O3 -0.00043 0.01932 0.00020
O4 0.01228 0.00616 0.00875
O5 0.00024 -0.00514 -0.00170
O6 0.00742 -0.00252 -0.00945
O7 0.00218 0.00264 -0.00139
O8 -0.01522 0.00900 -0.02656
O9 0.00531 0.00379 -0.00067
O10 -0.00158 0.00474 0.00239
O11 0.00239 0.00817 -0.00583
O12 -0.00015 -0.00536 0.00446
O13 -0.00006 0.00137 0.01923
O14 0.00109 0.00233 0.00393
O15 0.00025 -0.00218 -0.00142
O16 -0.00217 -0.00005 0.00065
O17 0.00033 0.00115 0.00194
O18 0.00014 0.00575 0.00132
O19 -0.00404 0.00122 -0.00487
O20 0.00114 0.00384 -0.00242
O21 0.00116 -0.00182 -0.00315
O22 0.00229 -0.00623 0.00197
O23 -0.00116 0.00105 -0.00110
O24 0.00116 0.00600 0.00265
Al1 0.01271 0.03643 0.02158
Al2 -0.00880 0.03417 0.02834
Al3 0.00021 0.00318 0.00364
Al4 -0.00368 -0.00262 -0.00286
Al5 0.00362 -0.00491 -0.00388
Al6 0.00050 -0.00769 -0.00512
Al7 0.00479 -0.00724 0.00609
Al8 0.00138 0.00127 -0.00010
Sc1 -0.00858 -0.01009 0.00185
Sc2 0.00300 -0.01163 -0.00205
Sc3 0.00725 -0.04006 0.00596
Sc4 -0.00431 -0.00007 0.00418
Sc5 -0.00018 0.00520 0.00444
Ce1 -0.00264 0.01415 0.00233
Ce2 -0.00345 -0.00305 -0.00157
Ce3 -0.00082 0.00261 0.00046

O2 moved by 0.00056 -0.01499 0.00000
O1 0.01120 -0.01327 -0.02997
O2 0.00470 0.07454 0.06876
O3 -0.00495 -0.01874 0.00026
O4 -0.01192 -0.00599 -0.00542
O5 0.00106 0.00561 0.00013
O6 -0.00930 0.00440 0.01124
O7 0.00204 -0.00247 -0.00037
O8 0.01517 -0.00615 0.02483
O9 0.00679 -0.00622 -0.00203
O10 -0.00014 -0.00368 -0.00149
O11 -0.01899 -0.00229 0.01218
O12 0.00070 0.00124 0.00069
O13 0.00089 -0.00011 -0.01843
O14 0.00238 -0.00390 -0.00483
O15 -0.00187 0.00103 0.00193
O16 0.00095 0.00099 0.00141
O17 -0.00085 -0.00155 -0.00219
O18 -0.00022 -0.00447 0.00314
O19 0.00354 -0.00257 0.00253
O20 0.00198 -0.00538 -0.00023
O21 -0.00016 0.00148 0.00027
O22 -0.00262 0.00768 -0.00135
O23 -0.00022 -0.00139 0.00026
O24 0.00000 -0.00322 0.00028
Al1 -0.01384 -0.03946 -0.02592
Al2 0.00926 -0.03480 -0.02586
Al3 0.00149 -0.00147 -0.00573
Al4 0.00494 0.00257 0.00186
Al5 -0.00705 0.00451 0.00651
Al6 -0.00010 0.00645 0.00209
Al7 -0.00218 0.01040 -0.00277
Al8 0.00009 -0.00067 0.00067
Sc1 0.00364 0.01055 -0.00854
Sc2 0.00223 0.00510 0.00571
Sc3 -0.00706 0.03691 -0.00298
Sc4 -0.00274 0.00425 -0.00793
Sc5 0.00413 -0.00752 0.00042
Ce1 0.00573 -0.01551 -0.00765
Ce2 0.00227 0.00247 0.00666
Ce3 -0.00098 0.00065 0.00187

O2 moved by -0.00276 -0.00315 0.01440
O1 -0.00706 0.01912 0.00568
O2 -0.00173 -0.05115 -0.46360
O3 -0.00299 -0.00712 -0.00537
O4 -0.00358 0.00632 -0.00651
O5 -0.00206 0.00006 -0.01197
O6 -0.02396 -0.01482 0.02463
O7 0.00254 -0.00118 0.00500
O8 0.02090 -0.01967 0.01896
O9 0.00542 -0.00350 -0.00615
O10 -0.00309 0.00474 0.00165
O11 -0.01780 -0.00763 0.00541
O12 -0.00077 -0.00241 0.00933
O13 -0.00156 0.01801 0.03283
O14 0.00009 0.00217 0.00766
O15 -0.00213 -0.00057 0.00603
O16 0.00001 0.00129 0.00588
O17 0.00160 0.00127 0.00494
O18 0.00031 0.00172 0.00229
O19 0.00093 -0.00149 -0.00761
O20 0.00078 -0.00021 0.00046
O21 0.00034 -0.00104 0.00570
O22 0.01604 0.00808 0.02706
O23 -0.00020 -0.00076 0.00247
O24 0.00213 0.00190 -0.00175
Al1 0.06522 0.01703 0.12948
Al2 -0.05022 0.01895 0.20720
Al3 0.00153 0.00270 -0.00939
Al4 0.00221 0.00041 0.00921
Al5 0.00215 -0.00331 -0.00566
Al6 0.00289 -0.01015 -0.00586
Al7 -0.00124 0.00576 0.00254
Al8 0.00099 0.00062 -0.00620
Sc1 0.00274 0.01066 0.00884
Sc2 0.00335 -0.00505 -0.00048
Sc3 -0.00160 0.01005 0.02005
Sc4 -0.00302 0.00557 -0.01651
Sc5 -0.00069 -0.00215 0.00458
Ce1 -0.00316 -0.00131 0.02470
Ce2 -0.00370 -0.01004 -0.00735
Ce3 -0.00158 0.00714 -0.01812

O2 moved by 0.00276 0.00315 -0.01440
O1 0.00836 -0.01614 -0.01729
O2 -0.00864 0.04871 0.47806
O3 -0.00244 0.00748 0.00596
O4 0.00352 -0.00622 0.00966
O5 0.00336 0.00033 0.01049
O6 0.02254 0.01704 -0.02326
O7 0.00172 0.00139 -0.00685
O8 -0.02079 0.02225 -0.02097
O9 0.00660 0.00110 0.00346
O10 0.00136 -0.00363 -0.00077
O11 0.00129 0.01338 0.00072
O12 0.00127 -0.00167 -0.00422
O13 0.00244 -0.01624 -0.03161
O14 0.00341 -0.00373 -0.00848
O15 0.00052 -0.00056 -0.00553
O16 -0.00119 -0.00035 -0.00385
O17 -0.00210 -0.00159 -0.00516
O18 -0.00040 -0.00038 0.00205
O19 -0.00136 0.00018 0.00533
O20 0.00234 -0.00125 -0.00304
O21 0.00069 0.00072 -0.00862
O22 -0.01660 -0.00676 -0.02687
O23 -0.00119 0.00043 -0.00325
O24 -0.00095 0.00087 0.00470
Al1 -0.06030 -0.01731 -0.12793
Al2 0.05619 -0.02430 -0.22610
Al3 0.00018 -0.00097 0.00736
Al4 -0.00103 -0.00046 -0.01021
Al5 -0.00554 0.00292 0.00824
Al6 -0.00248 0.00880 0.00292
Al7 0.00381 -0.00267 0.00069
Al8 0.00047 -0.00006 0.00678
Sc1 -0.00757 -0.01031 -0.01576
Sc2 0.00190 -0.00143 0.00424
Sc3 0.00202 -0.01369 -0.01681
Sc4 -0.00402 -0.00135 0.01284
Sc5 0.00470 -0.00016 0.00020
Ce1 0.00577 0.00030 -0.02987
Ce2 0.00233 0.00942 0.01240
Ce3 -0.00018 -0.00407 0.02037

O3 moved by 0.01500 -0.00001 0.00000
O1 -0.00347 0.00276 -0.00653
O2 -0.00369 -0.00015 -0.00093
O3 -0.33544 0.00946 -0.10059
O4 0.00762 -0.00843 0.01169
O5 0.00403 -0.00107 -0.00247
O6 -0.00085 -0.00991 -0.00654
O7 0.00353 -0.00041 0.00116
O8 0.00064 0.00181 0.00029
O9 0.03598 0.01901 0.01108
O10 0.00762 0.00163 -0.00667
O11 -0.00587 0.00198 0.00062
O12 0.00023 -0.00138 0.00339
O13 -0.00146 0.00166 -0.00046
O14 -0.00150 0.00000 -0.00224
O15 -0.00153 -0.00108 -0.00037
O16 0.00139 0.00108 0.00183
O17 0.00248 -0.00045 0.00252
O18 -0.00372 0.00031 0.00583
O19 0.04304 0.00546 0.00353
O20 0.00936 0.00833 -0.02117
O21 0.00243 0.00011 -0.00120
O22 -0.00107 -0.00008 0.00013
O23 0.00099 0.00262 0.01491
O24 0.03548 -0.02703 0.01759
Al1 0.00501 0.00144 -0.00252
Al2 0.00646 0.00126 -0.00103
Al3 0.00089 0.00072 -0.00024
Al4 -0.01611 0.00070 0.01178
Al5 -0.00040 -0.00730 0.00422
Al6 0.00406 -0.00054 0.00364
Al7 0.13930 0.00106 0.07391
Al8 -0.00353 -0.00107 -0.00356
Sc1 0.05404 -0.00553 -0.00688
Sc2 -0.00505 -0.00228 -0.00761
Sc3 0.02695 0.00397 0.00476
Sc4 -0.00403 0.00231 -0.00371
Sc5 -0.00360 -0.00183 0.00030
Ce1 -0.00533 -0.00693 0.00130
Ce2 -0.00019 0.00483 -0.00653
Ce3 0.00526 0.00298 0.00679

O3 moved by -0.01500 0.00001 0.00000
O1 0.00474 0.00007 -0.00505
O2 0.00386 -0.00437 0.00016
O3 0.33466 -0.00608 0.11246
O4 -0.00737 0.00848 -0.00817
O5 -0.00271 0.00153 0.00093
O6 -0.00117 0.01165 0.00814
O7 0.00065 0.00059 -0.00291
O8 -0.00097 0.00066 -0.00251
O9 -0.02345 -0.02077 -0.01335
O10 -0.00931 -0.00049 0.00770
O11 -0.01047 0.00396 0.00561
O12 0.00029 -0.00279 0.00177
O13 0.00228 -0.00025 0.00110
O14 0.00495 -0.00151 0.00132
O15 -0.00006 -0.00013 0.00083
O16 -0.00270 -0.00017 0.00018
O17 -0.00300 0.00002 -0.00278
O18 0.00351 0.00099 -0.00173
O19 -0.04326 -0.00703 -0.00600
O20 -0.00629 -0.00962 0.01808
O21 -0.00142 -0.00047 -0.00176
O22 0.00071 0.00140 0.00032
O23 -0.00220 -0.00287 -0.01559
O24 -0.03450 0.03028 -0.01498
Al1 -0.00559 -0.00369 -0.00123
Al2 -0.00564 -0.00240 0.00248
Al3 0.00082 0.00100 -0.00178
Al4 0.01728 -0.00079 -0.01280
Al5 -0.00289 0.00677 -0.00163
Al6 -0.00381 -0.00084 -0.00656
Al7 -0.14896 0.00085 -0.08024
Al8 0.00496 0.00168 0.00411
Sc1 -0.05190 0.00355 -0.00133
Sc2 0.01039 -0.00435 0.01115
Sc3 -0.02635 -0.00725 -0.00127
Sc4 -0.00301 0.00193 0.00014
Sc5 0.00752 -0.00033 0.00467
Ce1 0.00838 0.00567 -0.00676
Ce2 -0.00098 -0.00526 0.01162
Ce3 -0.00697 0.00037 -0.00433

O3 moved by -0.00056 0.01499 0.00000
O1 0.00238 0.01486 -0.01433
O2 -0.00161 0.01654 -0.00417
O3 0.01635 -0.12927 -0.02714
O4 -0.00746 0.00448 -0.00806
O5 0.00083 0.00777 -0.00221
O6 -0.00824 0.01280 0.01010
O7 0.00301 -0.00078 0.00014
O8 0.00592 0.02054 0.01342
O9 0.02430 -0.00837 0.00067
O10 0.00063 -0.00358 -0.00205
O11 -0.01072 0.00764 0.00561
O12 0.00087 0.00014 0.00367
O13 -0.00027 0.00179 -0.00269
O14 0.00177 -0.00328 -0.00025
O15 -0.00212 0.00135 0.00295
O16 0.00003 0.00219 0.00251
O17 0.00037 -0.00264 0.00089
O18 0.00158 -0.00649 0.01377
O19 0.00674 0.00380 0.00247
O20 0.00181 -0.01083 0.00247
O21 0.00039 0.00148 0.00270
O22 -0.00098 0.00635 0.00271
O23 0.00331 -0.00588 0.00762
O24 -0.02660 0.01122 -0.01215
Al1 0.00420 -0.01590 0.00874
Al2 0.00124 -0.01835 -0.00424
Al3 0.00102 -0.00059 -0.00445
Al4 0.00269 -0.00730 -0.00263
Al5 -0.00543 0.00391 0.00544
Al6 0.00300 0.00547 0.00063
Al7 -0.00396 0.04161 0.00190
Al8 -0.00094 -0.00094 -0.00313
Sc1 -0.00781 0.02842 0.00137
Sc2 -0.00011 0.00626 0.00215
Sc3 -0.00458 0.03500 0.00168
Sc4 -0.00342 0.00152 -0.01118
Sc5 0.00439 -0.01112 -0.00197
Ce1 -0.00342 -0.01069 0.00529
Ce2 0.00029 -0.00099 0.00865
Ce3 0.00056 0.00184 -0.00690

O3 moved by 0.00056 -0.01499 0.00000
O1 -0.00102 -0.01171 0.00237
O2 0.00170 -0.02122 0.00339
O3 -0.02427 0.12482 0.02430
O4 0.00776 -0.00416 0.01132
O5 0.00053 -0.00726 0.00060
O6 0.00652 -0.01087 -0.00846
O7 0.00121 0.00091 -0.00185
O8 -0.00594 -0.01742 -0.01500
O9 -0.01200 0.00575 -0.00341
O10 -0.00229 0.00473 0.00293
O11 -0.00580 -0.00168 0.00062
O12 -0.00032 -0.00427 0.00156
O13 0.00104 -0.00035 0.00340
O14 0.00169 0.00170 -0.00061
O15 0.00049 -0.00252 -0.00243
O16 -0.00131 -0.00132 -0.00042
O17 -0.00087 0.00218 -0.00114
O18 -0.00169 0.00759 -0.00931
O19 -0.00723 -0.00492 -0.00480
O20 0.00117 0.00921 -0.00497
O21 0.00063 -0.00177 -0.00553
O22 0.00053 -0.00499 -0.00228
O23 -0.00459 0.00566 -0.00816
O24 0.02754 -0.00858 0.01496
Al1 -0.00487 0.01338 -0.01247
Al2 -0.00043 0.01710 0.00584
Al3 0.00071 0.00232 0.00238
Al4 -0.00153 0.00733 0.00173
Al5 0.00195 -0.00416 -0.00281
Al6 -0.00256 -0.00677 -0.00362
Al7 0.00738 -0.03844 0.00195
Al8 0.00235 0.00149 0.00358
Sc1 0.00363 -0.02793 -0.00808
Sc2 0.00530 -0.01277 0.00151
Sc3 0.00569 -0.03375 0.00394
Sc4 -0.00364 0.00275 0.00727
Sc5 -0.00047 0.00873 0.00679
Ce1 0.00666 0.00913 -0.01062
Ce2 -0.00132 0.00069 -0.00359
Ce3 -0.00231 0.00138 0.00915

O3 moved by -0.00276 -0.00315 0.01440
O1 0.00080 -0.00636 -0.00691
O2 0.00085 -0.00669 -0.00525
O3 -0.04420 -0.00293 -0.12731
O4 0.00653 -0.00218 -0.00012
O5 0.00017 -0.00019 -0.00484
O6 -0.00467 0.00736 0.00231
O7 0.00320 0.00082 0.00229
O8 0.00193 0.00476 0.00481
O9 0.01250 -0.00154 -0.01003
O10 -0.00912 -0.00134 0.00709
O11 -0.01055 0.00458 0.00277
O12 0.00009 -0.00077 0.00698
O13 -0.00006 -0.00258 0.00584
O14 0.00131 -0.00235 0.00597
O15 -0.00198 0.00182 0.00350
O16 -0.00089 -0.00114 0.00408
O17 0.00092 -0.00312 0.00707
O18 0.00642 0.00808 0.02362
O19 -0.00873 0.00182 -0.00762
O20 -0.00977 -0.00342 0.00932
O21 0.00134 0.00320 0.00267
O22 0.00047 0.00158 -0.00008
O23 0.01067 0.00267 0.02055
O24 0.01113 -0.00453 -0.00748
Al1 -0.00178 0.00178 -0.00255
Al2 -0.00260 -0.00159 0.00695
Al3 0.00128 -0.00097 -0.00386
Al4 0.00039 0.00017 0.00651
Al5 -0.00096 0.00672 -0.00461
Al6 0.00399 0.00295 -0.01672
Al7 0.05194 0.00124 0.07021
Al8 -0.00267 -0.00174 -0.00855
Sc1 -0.01716 -0.00033 0.02327
Sc2 0.00037 -0.00276 -0.00267
Sc3 -0.00631 -0.00435 0.01850
Sc4 -0.00419 -0.00265 -0.01193
Sc5 0.00335 -0.00344 0.00336
Ce1 0.00605 0.00567 -0.00002
Ce2 -0.00218 0.00515 -0.00404
Ce3 0.00214 -0.00339 -0.01309

O3 moved by 0.00276 0.00315 -0.01440
O1 0.00053 0.00944 -0.00479
O2 -0.00069 0.00213 0.00442
O3 0.04013 0.00387 0.12744
O4 -0.00623 0.00239 0.00334
O5 0.00116 0.00065 0.00327
O6 0.00284 -0.00543 -0.00052
O7 0.00101 -0.00066 -0.00403
O8 -0.00218 -0.00214 -0.00689
O9 -0.00058 -0.00091 0.00723
O10 0.00724 0.00247 -0.00606
O11 -0.00589 0.00136 0.00341
O12 0.00044 -0.00342 -0.00186
O13 0.00087 0.00392 -0.00512
O14 0.00215 0.00083 -0.00684
O15 0.00036 -0.00302 -0.00301
O16 -0.00040 0.00205 -0.00198
O17 -0.00146 0.00270 -0.00738
O18 -0.00635 -0.00654 -0.01888
O19 0.00832 -0.00303 0.00529
O20 0.01318 0.00193 -0.01208
O21 -0.00035 -0.00356 -0.00556
O22 -0.00090 -0.00024 0.00055
O23 -0.01231 -0.00305 -0.02170
O24 -0.00981 0.00720 0.01068
Al1 0.00106 -0.00405 -0.00116
Al2 0.00340 0.00033 -0.00545
Al3 0.00046 0.00270 0.00186
Al4 0.00084 -0.00013 -0.00747
Al5 -0.00247 -0.00719 0.00721
Al6 -0.00357 -0.00426 0.01353
Al7 -0.05115 0.00153 -0.06691
Al8 0.00416 0.00238 0.00915
Sc1 0.01259 0.00049 -0.02980
Sc2 0.00488 -0.00385 0.00641
Sc3 0.00670 0.00103 -0.01530
Sc4 -0.00288 0.00681 0.00821
Sc5 0.00060 0.00111 0.00142
Ce1 -0.00285 -0.00701 -0.00522
Ce2 0.00116 -0.00562 0.00905
Ce3 -0.00398 0.00681 0.01553

O4 moved by 0.01500 -0.00001 0.00000
O1 -0.00012 0.00179 -0.00435
O2 0.03016 0.01084 0.00446
O3 0.00481 -0.00708 0.00670
O4 -0.24010 -0.11059 0.02877
O5 -0.00086 -0.00562 -0.00684
O6 -0.00345 0.00184 0.00368
O7 0.00269 0.00426 0.00199
O8 -0.00231 0.00880 -0.00349
O9 0.00038 0.00083 -0.00276
O10 0.01799 0.01053 0.01067
O11 -0.00588 0.00052 0.00255
O12 0.00213 -0.00335 0.00717
O13 0.03022 0.00535 -0.01642
O14 0.00377 -0.00223 -0.00004
O15 0.00105 -0.00007 0.00055
O16 -0.00159 -0.00002 -0.00010
O17 -0.00416 -0.00119 0.00393
O18 0.00136 -0.00367 -0.00082
O19 0.00945 0.00407 -0.01831
O20 0.00123 -0.00275 0.00130
O21 -0.00115 -0.00036 -0.00281
O22 0.00218 0.00031 0.00155
O23 0.00165 0.00060 -0.00048
O24 0.00289 0.00118 0.00122
Al1 0.11043 0.07296 -0.02670
Al2 0.00054 -0.00233 -0.00631
Al3 -0.00107 0.00084 -0.00206
Al4 0.00040 0.00179 -0.00001
Al5 -0.00062 0.00076 0.00109
Al6 -0.01226 0.00788 -0.00133
Al7 -0.00719 -0.00256 0.00069
Al8 0.00266 0.00087 -0.00132
Sc1 0.01757 0.00259 -0.00702
Sc2 0.02554 0.00309 0.00596
Sc3 0.00063 -0.00117 0.00135
Sc4 -0.00148 0.00142 0.00230
Sc5 0.00390 0.00081 0.00830
Ce1 0.01301 -0.00038 0.00226
Ce2 -0.00177 -0.00048 0.00042
Ce3 -0.00257 -0.00006 0.00427

O4 moved by -0.01500 0.00001 0.00000
O1 0.00144 0.00124 -0.00739
O2 -0.03005 -0.01564 -0.00550
O3 -0.01018 0.00759 -0.00625
O4 0.24395 0.12023 -0.02824
O5 0.00204 0.00590 0.00517
O6 0.00164 0.00024 -0.00186
O7 0.00152 -0.00422 -0.00390
O8 0.00219 -0.00599 0.00149
O9 0.01160 -0.00342 0.00010
O10 -0.01944 -0.00904 -0.00952
O11 -0.01054 0.00527 0.00363
O12 -0.00164 -0.00080 -0.00188
O13 -0.02963 -0.00409 0.01760
O14 -0.00026 0.00067 -0.00075
O15 -0.00264 -0.00106 -0.00002
O16 0.00042 0.00094 0.00211
O17 0.00360 0.00084 -0.00432
O18 -0.00137 0.00503 0.00522
O19 -0.00987 -0.00530 0.01564
O20 0.00187 0.00114 -0.00372
O21 0.00216 0.00005 -0.00009
O22 -0.00253 0.00110 -0.00104
O23 -0.00303 -0.00092 -0.00034
O24 -0.00171 0.00159 0.00167
Al1 -0.11741 -0.08336 0.02557
Al2 0.00017 0.00107 0.00788
Al3 0.00280 0.00095 -0.00008
Al4 0.00089 -0.00170 -0.00098
Al5 -0.00282 -0.00109 0.00151
Al6 0.01259 -0.00925 -0.00173
Al7 0.00973 0.00564 0.00263
Al8 -0.00113 -0.00038 0.00189
Sc1 -0.02230 -0.00220 0.00017
Sc2 -0.02031 -0.00958 -0.00220
Sc3 -0.00037 -0.00219 0.00179
Sc4 -0.00561 0.00280 -0.00600
Sc5 0.00016 -0.00314 -0.00337
Ce1 -0.00710 -0.00195 -0.00748
Ce2 0.00046 -0.00013 0.00471
Ce3 0.00076 0.00317 -0.00213

O4 moved by -0.00056 0.01499 0.00000
O1 -0.00017 0.00541 -0.00349
O2 0.01138 0.00388 0.00981
O3 -0.01146 0.00442 -0.00312
O4 -0.10353 -0.24075 0.01246
O5 -0.00401 0.01075 0.00853
O6 -0.00190 -0.00537 0.00357
O7 0.00568 0.01795 0.00915
O8 0.01033 0.03264 -0.00910
O9 0.00634 0.02430 -0.00809
O10 0.01830 -0.00660 0.00221
O11 -0.00681 0.00873 0.00206
O12 -0.00139 0.00028 -0.00345
O13 0.00574 -0.00877 -0.00657
O14 0.00184 -0.00137 -0.00016
O15 -0.00004 0.00161 -0.00042
O16 -0.00101 0.00312 0.00198
O17 -0.00027 -0.01040 0.00782
O18 -0.00650 0.01037 0.00552
O19 0.00467 -0.00858 -0.00305
O20 0.00186 0.00608 -0.01208
O21 0.00044 -0.00100 -0.00218
O22 -0.00010 0.00163 0.00387
O23 -0.00016 -0.00164 -0.00136
O24 0.00017 0.00479 0.00149
Al1 0.06910 0.09807 -0.02154
Al2 0.00098 -0.00207 -0.01043
Al3 -0.00251 -0.00679 0.00177
Al4 -0.00412 -0.01253 0.00137
Al5 -0.00037 -0.00510 0.00067
Al6 -0.00162 0.00701 -0.00440
Al7 0.00300 0.00289 0.00348
Al8 -0.00052 0.00599 0.00497
Sc1 -0.00391 0.02373 -0.00314
Sc2 0.00663 0.04199 0.01353
Sc3 0.00440 -0.02220 -0.00382
Sc4 -0.00024 -0.00823 0.00451
Sc5 0.00308 0.00279 -0.00414
Ce1 -0.00186 0.02028 -0.00188
Ce2 -0.00164 -0.00267 -0.00265
Ce3 0.00020 0.00537 0.00633

O4 moved by 0.00056 -0.01499 0.00000
O1 0.00145 -0.00234 -0.00826
O2 -0.01136 -0.00823 -0.01053
O3 0.00600 -0.00414 0.00361
O4 0.10913 0.24132 -0.01283
O5 0.00544 -0.01028 -0.01020
O6 0.00004 0.00737 -0.00174
O7 -0.00134 -0.01747 -0.01081
O8 -0.01077 -0.03022 0.00724
O9 0.00573 -0.02619 0.00517
O10 -0.01979 0.00756 -0.00127
O11 -0.00959 -0.00272 0.00413
O12 0.00197 -0.00435 0.00868
O13 -0.00465 0.01021 0.00706
O14 0.00173 -0.00027 -0.00069
O15 -0.00156 -0.00268 0.00096
O16 -0.00019 -0.00218 0.00006
O17 -0.00026 0.00984 -0.00806
O18 0.00627 -0.00903 -0.00108
O19 -0.00528 0.00721 0.00088
O20 0.00123 -0.00758 0.00953
O21 0.00058 0.00072 -0.00066
O22 -0.00028 -0.00020 -0.00328
O23 -0.00126 0.00130 0.00058
O24 0.00103 -0.00204 0.00139
Al1 -0.07666 -0.10507 0.01996
Al2 -0.00021 0.00076 0.01183
Al3 0.00413 0.00847 -0.00383
Al4 0.00521 0.01250 -0.00233
Al5 -0.00303 0.00475 0.00193
Al6 0.00197 -0.00812 0.00140
Al7 -0.00041 0.00030 -0.00020
Al8 0.00197 -0.00544 -0.00442
Sc1 -0.00101 -0.02264 -0.00495
Sc2 -0.00043 -0.04511 -0.00705
Sc3 -0.00390 0.01883 0.00708
Sc4 -0.00672 0.01240 -0.00834
Sc5 0.00094 -0.00521 0.00897
Ce1 0.00560 -0.02178 -0.00360
Ce2 0.00029 0.00207 0.00777
Ce3 -0.00198 -0.00230 -0.00413

O4 moved by -0.00276 -0.00315 0.01440
O1 0.00211 0.00139 -0.00501
O2 0.00445 0.00126 -0.00749
O3 0.00713 -0.00822 -0.00206
O4 0.09790 0.08584 -0.15548
O5 -0.00228 0.00355 -0.00188
O6 0.00322 0.00671 0.01398
O7 0.00398 0.00610 0.00511
O8 -0.00583 -0.01565 -0.00432
O9 0.00608 -0.01389 -0.00862
O10 0.00252 0.00146 -0.00599
O11 -0.00880 0.00318 -0.00068
O12 0.00329 -0.00474 0.00490
O13 -0.02588 -0.00252 0.01101
O14 0.00305 -0.00071 0.00528
O15 -0.00077 0.00001 0.00288
O16 -0.00158 0.00064 0.00580
O17 0.00463 0.00712 0.02484
O18 -0.00273 0.00470 0.00000
O19 -0.02050 -0.00118 0.01269
O20 0.00043 -0.01386 0.02250
O21 -0.00065 -0.00125 0.00466
O22 -0.00066 0.00392 0.00341
O23 -0.00012 -0.00183 0.00701
O24 -0.00010 -0.00125 0.00315
Al1 -0.06457 -0.06448 0.04975
Al2 -0.00436 -0.00525 0.00103
Al3 -0.00199 0.00182 0.00110
Al4 0.00346 0.00139 0.00333
Al5 -0.00380 0.00547 -0.00408
Al6 0.00405 -0.00831 -0.00445
Al7 0.00348 0.00613 -0.00250
Al8 -0.00203 0.00620 -0.01156
Sc1 -0.00511 -0.00024 0.00899
Sc2 0.00170 -0.00103 0.02997
Sc3 -0.00061 0.00702 0.01422
Sc4 -0.00133 0.00272 -0.00948
Sc5 0.00588 -0.00779 -0.00732
Ce1 0.00184 -0.00166 0.01973
Ce2 -0.00259 -0.00386 -0.00839
Ce3 -0.00288 0.00110 -0.01601

O4 moved by 0.00276 0.00315 -0.01440
O1 -0.00085 0.00172 -0.00667
O2 -0.00425 -0.00563 0.00692
O3 -0.01272 0.00867 0.00272
O4 -0.09440 -0.08605 0.16301
O5 0.00356 -0.00312 0.00050
O6 -0.00518 -0.00487 -0.01245
O7 0.00026 -0.00598 -0.00704
O8 0.00560 0.01839 0.00223
O9 0.00595 0.01164 0.00608
O10 -0.00435 -0.00044 0.00680
O11 -0.00760 0.00276 0.00685
O12 -0.00275 0.00063 0.00020
O13 0.02635 0.00386 -0.01034
O14 0.00045 -0.00086 -0.00619
O15 -0.00083 -0.00113 -0.00239
O16 0.00045 0.00036 -0.00381
O17 -0.00503 -0.00725 -0.02472
O18 0.00265 -0.00345 0.00435
O19 0.02058 -0.00017 -0.01527
O20 0.00273 0.01267 -0.02560
O21 0.00170 0.00090 -0.00758
O22 0.00032 -0.00248 -0.00279
O23 -0.00125 0.00149 -0.00783
O24 0.00127 0.00408 -0.00024
Al1 0.06075 0.05908 -0.05383
Al2 0.00521 0.00404 0.00021
Al3 0.00369 -0.00007 -0.00314
Al4 -0.00229 -0.00148 -0.00438
Al5 0.00044 -0.00598 0.00671
Al6 -0.00364 0.00702 0.00159
Al7 -0.00093 -0.00307 0.00580
Al8 0.00343 -0.00560 0.01213
Sc1 -0.00017 0.00288 -0.01914
Sc2 0.00377 -0.00466 -0.02617
Sc3 0.00101 -0.01053 -0.01118
Sc4 -0.00571 0.00152 0.00586
Sc5 -0.00192 0.00559 0.01215
Ce1 0.00140 0.00045 -0.02522
Ce2 0.00112 0.00307 0.01350
Ce3 0.00117 0.00199 0.01837

O5 moved by 0.01500 -0.00001 0.00000
O1 0.01446 0.00591 0.00156
O2 0.01287 -0.00216 -0.00070
O3 0.00065 0.00047 0.00045
O4 -0.00132 -0.00461 -0.00269
O5 -0.10146 0.05148 -0.04116
O6 0.00551 -0.00836 0.00795
O7 -0.00059 -0.00083 -0.00047
O8 0.00569 0.00301 -0.00820
O9 0.00435 0.01083 -0.00662
O10 -0.00230 0.00646 0.00292
O11 -0.00288 -0.00731 0.02210
O12 -0.00078 -0.00227 0.00580
O13 0.00303 0.00050 0.00196
O14 0.00257 -0.00027 0.00173
O15 0.00211 -0.00014 0.00202
O16 -0.00433 0.00060 0.00592
O17 -0.00101 0.00048 -0.00047
O18 0.00142 0.00155 0.00162
O19 -0.00509 0.00196 -0.00415
O20 0.00063 0.00027 -0.00007
O21 0.00000 -0.00021 -0.00223
O22 0.00718 0.00349 -0.00991
O23 0.00041 -0.00033 -0.00110
O24 0.00570 -0.01378 -0.00352
Al1 -0.00901 0.00318 0.00161
Al2 -0.01777 0.00290 -0.00041
Al3 0.00270 0.00080 -0.00667
Al4 0.05245 -0.05850 0.02393
Al5 -0.00159 -0.00498 -0.00661
Al6 -0.00237 -0.00099 -0.00346
Al7 -0.00213 0.00374 0.00216
Al8 0.00261 -0.00048 -0.00007
Sc1 -0.00092 0.00188 -0.00354
Sc2 0.00687 -0.00343 0.00525
Sc3 -0.01346 -0.00681 0.00518
Sc4 -0.00382 0.00165 -0.00046
Sc5 0.02314 0.00750 -0.00618
Ce1 0.02187 0.00403 0.01311
Ce2 -0.00234 0.00124 0.00627
Ce3 -0.00306 0.00154 -0.00285

O5 moved by -0.01500 0.00001 0.00000
O1 -0.01337 -0.00300 -0.01348
O2 -0.01271 -0.00231 -0.00002
O3 -0.00608 -0.00008 0.00007
O4 0.00159 0.00497 0.00601
O5 0.10399 -0.05036 0.03832
O6 -0.00737 0.01052 -0.00634
O7 0.00483 0.00104 -0.00133
O8 -0.00595 -0.00034 0.00638
O9 0.00776 -0.01323 0.00392
O10 0.00060 -0.00533 -0.00203
O11 -0.01359 0.01307 -0.01568
O12 0.00130 -0.00183 -0.00066
O13 -0.00224 0.00087 -0.00125
O14 0.00093 -0.00129 -0.00259
O15 -0.00372 -0.00099 -0.00150
O16 0.00318 0.00039 -0.00377
O17 0.00050 -0.00085 0.00026
O18 -0.00151 -0.00024 0.00277
O19 0.00460 -0.00336 0.00178
O20 0.00251 -0.00177 -0.00256
O21 0.00104 -0.00017 -0.00053
O22 -0.00757 -0.00199 0.01030
O23 -0.00180 -0.00001 0.00030
O24 -0.00457 0.01638 0.00643
Al1 0.00841 -0.00562 -0.00550
Al2 0.01865 -0.00423 0.00205
Al3 -0.00100 0.00091 0.00463
Al4 -0.05218 0.05788 -0.02473
Al5 -0.00192 0.00459 0.00927
Al6 0.00276 -0.00032 0.00046
Al7 0.00473 -0.00060 0.00111
Al8 -0.00113 0.00109 0.00062
Sc1 -0.00397 -0.00153 -0.00322
Sc2 -0.00163 -0.00315 -0.00157
Sc3 0.01388 0.00357 -0.00208
Sc4 -0.00323 0.00257 -0.00336
Sc5 -0.01938 -0.01012 0.01145
Ce1 -0.01869 -0.00485 -0.01787
Ce2 0.00109 -0.00187 -0.00120
Ce3 0.00126 0.00161 0.00513

O5 moved by -0.00056 0.01499 0.00000
O1 0.00695 -0.00224 -0.00048
O2 0.00300 -0.00755 -0.00102
O3 -0.00413 0.00764 0.00121
O4 -0.00561 0.01060 0.00650
O5 0.05151 -0.33588 0.10967
O6 -0.01073 0.00825 -0.00340
O7 0.00260 0.00033 -0.00261
O8 0.00152 -0.00351 -0.00539
O9 0.01648 0.02896 -0.01262
O10 -0.00192 0.01183 0.00357
O11 -0.02107 0.00363 -0.01820
O12 0.00040 -0.00623 0.00493
O13 0.00410 0.00233 0.00398
O14 0.00157 0.00079 0.00154
O15 -0.00112 -0.00246 -0.00323
O16 -0.00143 -0.00888 0.00626
O17 0.00051 0.00312 -0.00002
O18 0.00076 0.00323 -0.00110
O19 0.00656 0.03004 -0.00406
O20 0.00272 0.00532 0.00120
O21 -0.00182 0.00530 -0.01389
O22 0.00999 -0.00830 -0.00303
O23 -0.00056 0.00441 0.00168
O24 -0.01978 0.03201 0.01175
Al1 0.00025 0.00476 -0.00370
Al2 0.00020 0.00909 -0.00010
Al3 -0.00129 0.00454 0.00862
Al4 -0.04915 0.17491 -0.05172
Al5 -0.00474 -0.00307 -0.00912
Al6 -0.00149 -0.00529 -0.00291
Al7 -0.00257 -0.01649 0.00086
Al8 -0.00147 -0.00362 -0.00007
Sc1 0.00295 -0.02022 -0.00870
Sc2 0.00547 -0.01363 0.00667
Sc3 -0.00609 -0.00274 0.00628
Sc4 -0.00279 0.00640 0.00303
Sc5 0.00672 0.05201 -0.03364
Ce1 0.01101 0.02866 0.00793
Ce2 0.00173 0.00350 -0.00770
Ce3 0.00078 -0.00151 0.00103

O5 moved by 0.00056 -0.01499 0.00000
O1 -0.00562 0.00540 -0.01123
O2 -0.00291 0.00298 0.00020
O3 -0.00128 -0.00727 -0.00066
O4 0.00577 -0.01033 -0.00310
O5 -0.05794 0.35153 -0.11704
O6 0.00876 -0.00629 0.00508
O7 0.00167 -0.00009 0.00079
O8 -0.00169 0.00628 0.00336
O9 -0.00459 -0.03174 0.01016
O10 0.00022 -0.01077 -0.00269
O11 0.00467 0.00243 0.02435
O12 0.00010 0.00211 0.00026
O13 -0.00328 -0.00097 -0.00325
O14 0.00195 -0.00235 -0.00238
O15 -0.00048 0.00133 0.00374
O16 0.00026 0.00987 -0.00412
O17 -0.00100 -0.00346 -0.00017
O18 -0.00088 -0.00191 0.00552
O19 -0.00682 -0.03070 0.00160
O20 0.00035 -0.00682 -0.00385
O21 0.00282 -0.00558 0.01098
O22 -0.01042 0.00964 0.00373
O23 -0.00080 -0.00476 -0.00253
O24 0.02132 -0.02947 -0.00895
Al1 -0.00095 -0.00706 0.00004
Al2 0.00056 -0.01028 0.00152
Al3 0.00295 -0.00277 -0.01064
Al4 0.05678 -0.19206 0.05801
Al5 0.00138 0.00259 0.01179
Al6 0.00190 0.00397 -0.00008
Al7 0.00506 0.01962 0.00245
Al8 0.00293 0.00420 0.00065
Sc1 -0.00768 0.02068 0.00198
Sc2 -0.00027 0.00713 -0.00307
Sc3 0.00653 -0.00077 -0.00317
Sc4 -0.00424 -0.00218 -0.00677
Sc5 -0.00244 -0.05323 0.03570
Ce1 -0.00704 -0.02924 -0.01219
Ce2 -0.00310 -0.00428 0.01284
Ce3 -0.00254 0.00464 0.00119

O5 moved by -0.00276 -0.00315 0.01440
O1 0.00131 0.00544 -0.01253
O2 0.00252 -0.00189 -0.01051
O3 -0.00471 -0.00282 -0.00464
O4 -0.00417 0.00759 0.00106
O5 -0.03058 0.16863 -0.21193
O6 0.01004 -0.00902 -0.00138
O7 -0.00052 -0.00027 0.00776
O8 -0.00805 -0.00240 0.01209
O9 0.00045 -0.02185 -0.00160
O10 -0.00183 0.00762 0.00544
O11 0.01503 -0.01337 0.02500
O12 -0.00180 -0.00141 0.01270
O13 0.00350 0.00172 0.00714
O14 0.00260 0.00075 0.00444
O15 0.00147 0.00004 0.00862
O16 0.00435 0.01095 0.02588
O17 -0.00066 -0.00131 0.00690
O18 0.00082 0.00054 0.00691
O19 -0.00495 -0.01634 -0.01635
O20 0.00264 0.00047 -0.00400
O21 0.00379 -0.01000 0.02236
O22 -0.02494 0.00293 0.00963
O23 -0.00141 -0.00187 0.00070
O24 -0.00055 0.00510 -0.00796
Al1 0.00501 -0.00556 -0.00417
Al2 0.00506 -0.00362 0.01512
Al3 0.00297 0.00119 -0.01881
Al4 0.02245 -0.07802 0.06385
Al5 -0.00989 -0.00863 0.00125
Al6 -0.00205 -0.00122 -0.00813
Al7 0.00538 0.00588 0.00472
Al8 0.00686 0.00451 -0.00692
Sc1 -0.00523 0.00927 0.01245
Sc2 0.00522 -0.00233 -0.00836
Sc3 0.00468 0.00521 0.00936
Sc4 -0.00562 0.00269 -0.02403
Sc5 -0.00800 -0.04206 0.07095
Ce1 0.00797 -0.00990 0.02181
Ce2 0.00570 -0.01179 -0.00666
Ce3 -0.00485 0.00514 -0.00817

O5 moved by 0.00276 0.00315 -0.01440
O1 0.00012 -0.00241 0.00096
O2 -0.00247 -0.00269 0.00974
O3 -0.00076 0.00326 0.00517
O4 0.00438 -0.00741 0.00218
O5 0.02917 -0.17088 0.21762
O6 -0.01209 0.01107 0.00327
O7 0.00482 0.00046 -0.00964
O8 0.00773 0.00511 -0.01411
O9 0.01165 0.01944 -0.00121
O10 0.00009 -0.00661 -0.00456
O11 -0.03104 0.01908 -0.01888
O12 0.00237 -0.00265 -0.00761
O13 -0.00272 -0.00037 -0.00649
O14 0.00090 -0.00235 -0.00530
O15 -0.00310 -0.00116 -0.00815
O16 -0.00566 -0.01034 -0.02423
O17 0.00017 0.00100 -0.00716
O18 -0.00092 0.00074 -0.00258
O19 0.00456 0.01524 0.01432
O20 0.00047 -0.00192 0.00146
O21 -0.00284 0.00991 -0.02572
O22 0.02514 -0.00163 -0.00914
O23 0.00001 0.00161 -0.00144
O24 0.00147 -0.00189 0.01102
Al1 -0.00565 0.00315 0.00055
Al2 -0.00440 0.00253 -0.01391
Al3 -0.00132 0.00055 0.01683
Al4 -0.01971 0.07407 -0.06460
Al5 0.00654 0.00827 0.00113
Al6 0.00247 -0.00005 0.00519
Al7 -0.00279 -0.00298 -0.00148
Al8 -0.00551 -0.00405 0.00753
Sc1 0.00041 -0.00898 -0.01933
Sc2 -0.00001 -0.00419 0.01215
Sc3 -0.00432 -0.00861 -0.00607
Sc4 -0.00138 0.00159 0.02050
Sc5 0.01242 0.04537 -0.07338
Ce1 -0.00422 0.00953 -0.02669
Ce2 -0.00712 0.01132 0.01166
Ce3 0.00315 -0.00212 0.01042

O6 moved by 0.01500 -0.00001 0.00000
O1 -0.00253 0.00905 -0.00501
O2 0.01097 0.00647 -0.02051
O3 -0.00248 -0.00717 -0.00522
O4 -0.00248 -0.00094 0.00525
O5 0.00709 -0.00938 0.01006
O6 -0.22971 -0.10529 0.03054
O7 0.00306 0.00032 -0.00049
O8 -0.00275 0.00207 -0.00385
O9 0.00605 0.00225 0.00149
O10 0.00012 0.00074 0.00149
O11 -0.00551 0.00321 0.00425
O12 0.00237 -0.00216 0.00318
O13 0.00015 -0.00087 0.00175
O14 0.00090 -0.00193 -0.00076
O15 -0.00302 0.00102 0.00355
O16 0.00079 -0.00633 -0.00360
O17 0.00091 0.00050 0.00089
O18 -0.00092 0.00033 0.00125
O19 0.02161 0.00960 0.00867
O20 -0.00332 0.00607 -0.00584
O21 0.00829 0.00376 -0.01831
O22 0.05106 0.01180 0.00269
O23 0.00547 -0.00249 0.00100
O24 0.00327 0.00174 0.00033
Al1 0.00716 0.00020 0.00369
Al2 0.10372 0.06700 -0.02773
Al3 -0.00072 0.00071 -0.00235
Al4 -0.00218 0.00325 -0.00207
Al5 0.00418 -0.00027 0.00046
Al6 -0.00059 0.00059 -0.00165
Al7 -0.01011 0.00092 0.00607
Al8 -0.00507 -0.00338 -0.00099
Sc1 0.02413 0.00490 0.00164
Sc2 0.00296 -0.00348 0.00019
Sc3 0.00321 -0.00301 0.00443
Sc4 -0.00031 0.00412 0.00352
Sc5 0.00197 0.00553 0.00672
Ce1 -0.00778 0.00083 -0.00819
Ce2 -0.00471 -0.00254 0.00074
Ce3 0.01474 0.00225 0.00272

O6 moved by -0.01500 0.00001 0.00000
O1 0.00394 -0.00587 -0.00670
O2 -0.01075 -0.01109 0.01988
O3 -0.00281 0.00760 0.00578
O4 0.00264 0.00120 -0.00206
O5 -0.00580 0.00962 -0.01131
O6 0.22967 0.11647 -0.03113
O7 0.00120 -0.00012 -0.00137
O8 0.00253 0.00065 0.00184
O9 0.00597 -0.00483 -0.00430
O10 -0.00182 0.00039 -0.00054
O11 -0.01089 0.00270 0.00198
O12 -0.00179 -0.00195 0.00200
O13 0.00063 0.00224 -0.00098
O14 0.00264 0.00028 -0.00010
O15 0.00144 -0.00209 -0.00297
O16 -0.00208 0.00709 0.00551
O17 -0.00143 -0.00086 -0.00115
O18 0.00082 0.00098 0.00312
O19 -0.02168 -0.01055 -0.01065
O20 0.00632 -0.00772 0.00330
O21 -0.00725 -0.00399 0.01507
O22 -0.05134 -0.01074 -0.00231
O23 -0.00684 0.00223 -0.00187
O24 -0.00208 0.00102 0.00260
Al1 -0.00782 -0.00262 -0.00738
Al2 -0.10898 -0.07584 0.03178
Al3 0.00237 0.00102 0.00030
Al4 0.00342 -0.00313 0.00102
Al5 -0.00752 -0.00003 0.00207
Al6 0.00096 -0.00187 -0.00135
Al7 0.01262 0.00205 -0.00281
Al8 0.00651 0.00390 0.00160
Sc1 -0.02905 -0.00440 -0.00825
Sc2 0.00231 -0.00305 0.00356
Sc3 -0.00289 -0.00036 -0.00122
Sc4 -0.00664 0.00010 -0.00717
Sc5 0.00562 -0.00913 -0.00230
Ce1 0.01100 -0.00220 0.00261
Ce2 0.00332 0.00205 0.00443
Ce3 -0.01647 0.00086 -0.00052

O6 moved by -0.00056 0.01499 0.00000
O1 0.00668 0.03373 -0.00829
O2 0.00960 -0.00558 -0.01508
O3 -0.01357 0.01192 0.00761
O4 0.00098 -0.00623 0.00630
O5 -0.00897 0.00753 -0.01190
O6 -0.10071 -0.24194 0.01763
O7 0.00228 0.00067 0.00183
O8 -0.00090 0.00277 -0.00117
O9 0.00831 0.01584 0.00770
O10 -0.00101 -0.00020 0.00088
O11 -0.00789 0.00516 0.00193
O12 -0.00138 -0.00378 0.00061
O13 0.00099 0.00093 -0.00640
O14 -0.00013 0.00503 0.00152
O15 -0.00032 -0.00477 0.00555
O16 -0.00524 0.01026 0.00703
O17 0.00056 0.00203 0.00076
O18 -0.00028 0.00216 0.00403
O19 0.01034 -0.00809 -0.00036
O20 0.00544 0.03122 -0.01193
O21 0.00456 -0.00776 -0.00131
O22 0.00425 0.00363 0.00446
O23 -0.00506 0.00174 -0.00195
O24 0.00180 0.00720 0.00026
Al1 0.00253 0.00359 0.00538
Al2 0.06491 0.09528 -0.01893
Al3 -0.00058 0.00224 -0.00197
Al4 -0.00266 -0.01067 0.00273
Al5 0.00607 -0.02164 -0.00325
Al6 0.00066 -0.00227 -0.00237
Al7 0.00540 -0.00151 0.00311
Al8 0.00098 0.00197 0.00219
Sc1 0.00677 0.04160 0.00969
Sc2 0.00168 -0.00385 -0.00283
Sc3 0.00293 -0.01434 0.00465
Sc4 -0.00203 0.00400 -0.00737
Sc5 0.00733 0.02095 0.00213
Ce1 -0.00023 0.00752 0.00236
Ce2 -0.00293 -0.01232 -0.00345
Ce3 -0.00114 0.02598 -0.00180

O6 moved by 0.00056 -0.01499 0.00000
O1 -0.00563 -0.03111 -0.00336
O2 -0.00941 0.00123 0.01412
O3 0.00795 -0.01149 -0.00698
O4 -0.00078 0.00635 -0.00301
O5 0.01040 -0.00701 0.01037
O6 0.10387 0.24410 -0.02010
O7 0.00199 -0.00043 -0.00363
O8 0.00067 0.00000 -0.00080
O9 0.00375 -0.01800 -0.01025
O10 -0.00070 0.00131 0.00006
O11 -0.00851 0.00081 0.00430
O12 0.00186 -0.00033 0.00460
O13 -0.00021 0.00041 0.00710
O14 0.00364 -0.00663 -0.00240
O15 -0.00125 0.00372 -0.00496
O16 0.00416 -0.00929 -0.00508
O17 -0.00105 -0.00242 -0.00100
O18 0.00018 -0.00084 0.00039
O19 -0.01079 0.00662 -0.00199
O20 -0.00216 -0.03199 0.00906
O21 -0.00364 0.00739 -0.00140
O22 -0.00459 -0.00206 -0.00388
O23 0.00362 -0.00212 0.00112
O24 -0.00061 -0.00440 0.00266
Al1 -0.00311 -0.00596 -0.00903
Al2 -0.07077 -0.10101 0.02257
Al3 0.00224 -0.00051 -0.00012
Al4 0.00381 0.01058 -0.00376
Al5 -0.00945 0.02118 0.00597
Al6 -0.00027 0.00099 -0.00062
Al7 -0.00280 0.00474 0.00019
Al8 0.00050 -0.00131 -0.00162
Sc1 -0.01045 -0.03785 -0.01362
Sc2 0.00355 -0.00266 0.00645
Sc3 -0.00250 0.01085 -0.00160
Sc4 -0.00498 0.00013 0.00361
Sc5 -0.00278 -0.02331 0.00268
Ce1 0.00342 -0.00887 -0.00777
Ce2 0.00165 0.01162 0.00860
Ce3 -0.00079 -0.02240 0.00313

O6 moved by -0.00276 -0.00315 0.01440
O1 0.00009 -0.00794 -0.01415
O2 -0.02311 -0.01401 0.02471
O3 -0.00752 0.00780 0.00171
O4 0.00311 0.00436 0.01434
O5 0.00830 -0.00331 -0.00239
O6 0.09594 0.09300 -0.15260
O7 0.00226 0.00270 0.00204
O8 0.00111 -0.00042 0.00782
O9 0.00701 0.00379 0.00359
O10 0.00071 0.00174 0.00347
O11 -0.00856 0.00165 0.00859
O12 0.00211 -0.00207 0.00948
O13 -0.00241 -0.00087 0.01538
O14 0.00281 -0.00553 -0.00073
O15 0.00058 0.00657 0.01126
O16 -0.00297 0.00399 -0.00022
O17 -0.00088 -0.00323 0.00369
O18 -0.00085 0.00134 0.00704
O19 0.00301 -0.00008 -0.00751
O20 -0.00125 -0.01192 -0.01456
O21 -0.01724 -0.00093 0.01259
O22 -0.00554 0.00202 -0.00657
O23 0.00324 -0.00308 -0.00576
O24 -0.00015 0.00079 -0.00196
Al1 -0.00076 -0.00111 -0.01969
Al2 -0.06177 -0.06101 0.05566
Al3 -0.00299 -0.00103 -0.00799
Al4 -0.00084 0.00182 -0.00039
Al5 -0.00529 0.00204 0.00774
Al6 -0.00027 0.00058 -0.00669
Al7 0.00424 0.00021 0.00946
Al8 0.00379 0.00611 -0.00162
Sc1 -0.00284 0.00000 0.02640
Sc2 0.00191 -0.00640 -0.00718
Sc3 0.00038 -0.00044 -0.00411
Sc4 0.00128 -0.00407 -0.01304
Sc5 0.00054 -0.00627 0.02786
Ce1 0.00360 -0.00306 -0.01208
Ce2 0.00033 0.00026 0.00681
Ce3 -0.00110 -0.00398 0.01963

O6 moved by 0.00276 0.00315 -0.01440
O1 0.00123 0.01118 0.00234
O2 0.02272 0.00924 -0.02519
O3 0.00211 -0.00743 -0.00124
O4 -0.00284 -0.00402 -0.01090
O5 -0.00700 0.00375 0.00072
O6 -0.09435 -0.09007 0.15694
O7 0.00202 -0.00248 -0.00386
O8 -0.00133 0.00311 -0.00985
O9 0.00501 -0.00628 -0.00635
O10 -0.00242 -0.00061 -0.00258
O11 -0.00789 0.00426 -0.00246
O12 -0.00163 -0.00206 -0.00436
O13 0.00324 0.00228 -0.01482
O14 0.00072 0.00407 -0.00004
O15 -0.00220 -0.00783 -0.01085
O16 0.00182 -0.00298 0.00232
O17 0.00041 0.00296 -0.00386
O18 0.00076 -0.00002 -0.00270
O19 -0.00362 -0.00132 0.00511
O20 0.00439 0.01056 0.01217
O21 0.01874 0.00062 -0.01574
O22 0.00525 -0.00043 0.00722
O23 -0.00470 0.00276 0.00509
O24 0.00132 0.00199 0.00484
Al1 0.00010 -0.00123 0.01596
Al2 0.05924 0.05668 -0.05444
Al3 0.00469 0.00281 0.00596
Al4 0.00207 -0.00184 -0.00057
Al5 0.00189 -0.00253 -0.00526
Al6 0.00067 -0.00194 0.00376
Al7 -0.00166 0.00295 -0.00621
Al8 -0.00235 -0.00560 0.00212
Sc1 -0.00177 0.00115 -0.03304
Sc2 0.00332 -0.00018 0.01088
Sc3 -0.00003 -0.00292 0.00739
Sc4 -0.00835 0.00838 0.00930
Sc5 0.00376 0.00387 -0.02305
Ce1 -0.00028 0.00174 0.00677
Ce2 -0.00174 -0.00111 -0.00181
Ce3 -0.00131 0.00852 -0.01976

O7 moved by 0.01500 -0.00001 0.00000
O1 0.00272 0.00144 -0.00553
O2 0.00323 -0.00207 0.00066
O3 -0.00127 0.00114 0.00188
O4 0.00072 0.00376 0.00456
O5 -0.00206 0.00058 -0.00396
O6 -0.00002 0.00119 0.00124
O7 -0.25489 -0.11445 0.03676
O8 0.00561 -0.00678 0.00876
O9 0.00293 -0.00171 0.00207
O10 0.00059 -0.01178 -0.00824
O11 0.00035 0.01094 -0.01328
O12 -0.00236 0.00762 0.00378
O13 0.00338 0.00079 -0.00021
O14 0.00739 -0.00234 0.00103
O15 0.05278 0.01015 0.00126
O16 0.00832 0.00464 -0.01729
O17 -0.00506 0.00664 -0.00407
O18 0.02039 0.00941 0.01269
O19 -0.00131 -0.00110 -0.00241
O20 0.00252 0.00007 -0.00031
O21 0.00154 -0.00733 -0.00615
O22 -0.00216 0.00253 0.00407
O23 -0.00138 -0.00106 -0.00037
O24 -0.00037 -0.00040 0.00309
Al1 -0.00323 0.00185 -0.00283
Al2 -0.00174 -0.00058 -0.00038
Al3 0.12584 0.08389 -0.03508
Al4 0.00808 0.00130 0.00475
Al5 -0.00719 -0.00414 0.00034
Al6 -0.01195 -0.00208 0.00183
Al7 0.00002 0.00287 0.00157
Al8 0.00717 -0.00007 -0.00092
Sc1 -0.00163 -0.00019 -0.00511
Sc2 0.03034 0.00194 0.00723
Sc3 -0.00647 -0.00074 -0.00573
Sc4 0.00059 0.00549 0.00384
Sc5 0.00554 0.00108 0.00812
Ce1 0.00376 -0.00214 0.00044
Ce2 0.01440 0.00008 0.00323
Ce3 -0.00510 -0.00045 -0.00133

O7 moved by -0.01500 0.00001 0.00000
O1 -0.00147 0.00158 -0.00620
O2 -0.00313 -0.00244 -0.00146
O3 -0.00416 -0.00078 -0.00138
O4 -0.00044 -0.00332 -0.00113
O5 0.00339 -0.00013 0.00243
O6 -0.00185 0.00082 0.00056
O7 0.25630 0.10432 -0.03588
O8 -0.00580 0.00967 -0.01102
O9 0.00920 -0.00071 -0.00468
O10 -0.00249 0.01282 0.00911
O11 -0.01689 -0.00493 0.01936
O12 0.00274 -0.01191 0.00136
O13 -0.00259 0.00059 0.00089
O14 -0.00388 0.00069 -0.00184
O15 -0.05457 -0.01096 -0.00058
O16 -0.00954 -0.00380 0.01971
O17 0.00465 -0.00686 0.00376
O18 -0.02087 -0.00840 -0.00868
O19 0.00088 -0.00017 0.00011
O20 0.00060 -0.00159 -0.00225
O21 -0.00041 0.00722 0.00340
O22 0.00174 -0.00119 -0.00361
O23 -0.00003 0.00079 -0.00046
O24 0.00157 0.00320 -0.00025
Al1 0.00253 -0.00433 -0.00085
Al2 0.00256 -0.00067 0.00185
Al3 -0.11635 -0.07367 0.03005
Al4 -0.00687 -0.00125 -0.00580
Al5 0.00380 0.00381 0.00221
Al6 0.01241 0.00094 -0.00480
Al7 0.00257 0.00025 0.00171
Al8 -0.00580 0.00055 0.00155
Sc1 -0.00324 0.00056 -0.00173
Sc2 -0.02504 -0.00860 -0.00370
Sc3 0.00682 -0.00264 0.00906
Sc4 -0.01182 0.00035 -0.00718
Sc5 -0.00163 -0.00342 -0.00335
Ce1 -0.00052 0.00075 -0.00585
Ce2 -0.01575 -0.00061 0.00206
Ce3 0.00340 0.00348 0.00353

O7 moved by -0.00056 0.01499 0.00000
O1 -0.00059 -0.00007 -0.00738
O2 0.00074 0.00027 -0.00108
O3 -0.00326 -0.00070 0.00069
O4 0.00432 0.01774 0.01247
O5 -0.00018 0.00035 -0.00116
O6 -0.00076 0.00154 0.00371
O7 -0.10009 -0.24374 0.00982
O8 -0.00840 0.00633 -0.01154
O9 0.00738 -0.00699 0.00194
O10 -0.01674 0.01403 0.01061
O11 -0.00031 0.00089 -0.01010
O12 0.00914 0.03524 0.00176
O13 0.00148 0.00622 -0.00109
O14 -0.00158 0.00044 -0.00184
O15 0.00026 0.00141 0.00419
O16 0.00396 -0.00721 0.00060
O17 0.00228 0.02896 -0.01029
O18 0.00837 -0.00688 0.00340
O19 -0.00061 0.00113 0.00044
O20 0.00231 0.00144 0.00009
O21 -0.00427 0.00964 0.00464
O22 0.00047 -0.00421 0.00519
O23 -0.00271 0.00542 0.00191
O24 0.00208 0.00197 -0.00585
Al1 -0.00394 -0.01169 0.00082
Al2 -0.00093 0.00089 -0.00012
Al3 0.07876 0.09774 -0.02329
Al4 0.00277 0.00503 0.00610
Al5 -0.00130 0.00106 0.00274
Al6 0.00553 -0.00273 0.00130
Al7 0.00182 -0.00044 0.00042
Al8 0.00881 -0.02046 -0.00424
Sc1 -0.00305 0.00038 -0.00883
Sc2 0.00971 0.03648 0.01554
Sc3 -0.00132 0.00713 0.00547
Sc4 -0.00202 0.02396 -0.00213
Sc5 0.00340 0.00071 -0.00306
Ce1 0.00420 -0.01398 0.00153
Ce2 -0.00206 0.02255 0.00202
Ce3 -0.00364 -0.00986 -0.00542

O7 moved by 0.00056 -0.01499 0.00000
O1 0.00191 0.00313 -0.00435
O2 -0.00060 -0.00487 0.00028
O3 -0.00216 0.00110 -0.00015
O4 -0.00411 -0.01777 -0.00939
O5 0.00154 0.00011 -0.00043
O6 -0.00110 0.00041 -0.00198
O7 0.09952 0.24483 -0.00739
O8 0.00811 -0.00369 0.00954
O9 0.00469 0.00469 -0.00462
O10 0.01531 -0.01294 -0.00980
O11 -0.01618 0.00491 0.01647
O12 -0.00832 -0.03887 0.00336
O13 -0.00068 -0.00485 0.00177
O14 0.00503 -0.00195 0.00099
O15 -0.00195 -0.00273 -0.00374
O16 -0.00509 0.00820 0.00134
O17 -0.00291 -0.02991 0.01033
O18 -0.00846 0.00835 0.00101
O19 0.00019 -0.00239 -0.00281
O20 0.00079 -0.00295 -0.00273
O21 0.00516 -0.00999 -0.00746
O22 -0.00085 0.00560 -0.00469
O23 0.00137 -0.00571 -0.00264
O24 -0.00089 0.00079 0.00887
Al1 0.00332 0.00943 -0.00455
Al2 0.00173 -0.00210 0.00166
Al3 -0.07069 -0.09256 0.01933
Al4 -0.00160 -0.00506 -0.00720
Al5 -0.00215 -0.00153 -0.00012
Al6 -0.00516 0.00132 -0.00439
Al7 0.00073 0.00358 0.00282
Al8 -0.00736 0.02111 0.00471
Sc1 -0.00178 -0.00005 0.00213
Sc2 -0.00569 -0.04644 -0.01478
Sc3 0.00170 -0.01056 -0.00233
Sc4 -0.00564 -0.01981 -0.00156
Sc5 0.00056 -0.00292 0.00795
Ce1 -0.00113 0.01265 -0.00674
Ce2 0.00102 -0.02374 0.00355
Ce3 0.00184 0.01322 0.00774

O7 moved by -0.00276 -0.00315 0.01440
O1 0.00235 0.00125 0.00064
O2 -0.00033 -0.00331 0.00547
O3 -0.00092 0.00122 0.00364
O4 0.00200 0.00544 0.00752
O5 0.00183 -0.00140 0.00831
O6 -0.00071 0.00346 0.00381
O7 0.10517 0.08160 -0.15336
O8 0.00675 -0.00197 -0.00161
O9 0.00957 0.00187 0.01070
O10 -0.00811 0.01125 0.00185
O11 -0.02603 -0.00745 0.02342
O12 -0.00098 -0.01239 -0.00636
O13 -0.00070 0.00055 -0.00289
O14 0.00472 -0.00368 -0.00613
O15 -0.00658 0.00039 -0.00602
O16 -0.02041 -0.00078 0.01692
O17 -0.00228 -0.01046 -0.01257
O18 0.00316 0.00168 -0.00358
O19 -0.00089 0.00022 0.00351
O20 0.00090 -0.00392 0.00209
O21 -0.00175 0.00350 -0.00272
O22 0.00157 0.00818 0.01159
O23 0.00048 -0.00503 -0.00076
O24 -0.00296 -0.00103 0.01756
Al1 -0.00181 0.00051 -0.00170
Al2 -0.00342 -0.00267 -0.00632
Al3 -0.06484 -0.05834 0.05443
Al4 0.00052 -0.00035 -0.01832
Al5 0.00137 0.00587 -0.00087
Al6 0.00405 -0.00184 0.00724
Al7 0.00029 0.00349 -0.00362
Al8 -0.00301 0.00252 0.00646
Sc1 -0.00242 -0.00236 -0.01261
Sc2 0.00117 -0.00145 0.03061
Sc3 -0.00059 -0.00381 -0.00633
Sc4 -0.00670 -0.00172 0.02255
Sc5 0.00662 -0.00737 -0.00850
Ce1 0.00161 0.00155 -0.00833
Ce2 0.00107 -0.00595 0.01836
Ce3 0.00027 0.00274 0.00591

O7 moved by 0.00276 0.00315 -0.01440
O1 -0.00099 0.00174 -0.01231
O2 0.00053 -0.00122 -0.00621
O3 -0.00450 -0.00085 -0.00307
O4 -0.00169 -0.00511 -0.00422
O5 -0.00048 0.00196 -0.00985
O6 -0.00115 -0.00149 -0.00208
O7 -0.10456 -0.08217 0.14885
O8 -0.00696 0.00468 -0.00027
O9 0.00240 -0.00433 -0.01353
O10 0.00635 -0.01009 -0.00080
O11 0.01000 0.01363 -0.01744
O12 0.00148 0.00799 0.01158
O13 0.00150 0.00084 0.00353
O14 -0.00113 0.00210 0.00512
O15 0.00495 -0.00172 0.00643
O16 0.01865 0.00171 -0.01461
O17 0.00171 0.00988 0.01208
O18 -0.00313 -0.00029 0.00806
O19 0.00047 -0.00146 -0.00583
O20 0.00219 0.00229 -0.00476
O21 0.00274 -0.00390 -0.00028
O22 -0.00198 -0.00668 -0.01103
O23 -0.00183 0.00460 -0.00018
O24 0.00408 0.00383 -0.01448
Al1 0.00108 -0.00285 -0.00206
Al2 0.00416 0.00137 0.00781
Al3 0.07006 0.06295 -0.05611
Al4 0.00071 0.00032 0.01733
Al5 -0.00481 -0.00622 0.00350
Al6 -0.00365 0.00046 -0.01022
Al7 0.00226 -0.00025 0.00679
Al8 0.00447 -0.00182 -0.00580
Sc1 -0.00241 0.00277 0.00583
Sc2 0.00382 -0.00588 -0.02700
Sc3 0.00093 0.00041 0.00937
Sc4 -0.00058 0.00598 -0.02627
Sc5 -0.00261 0.00497 0.01337
Ce1 0.00153 -0.00310 0.00294
Ce2 -0.00155 0.00417 -0.01081
Ce3 -0.00208 0.00080 -0.00337

O8 moved by 0.01500 -0.00001 0.00000
O1 -0.00045 0.00193 -0.00415
O2 0.00805 -0.01709 0.01947
O3 -0.00191 0.00616 0.00387
O4 -0.00216 0.01057 -0.00246
O5 0.00650 0.00210 -0.00757
O6 -0.00358 0.00009 0.00145
O7 0.00781 -0.00802 0.00565
O8 -0.09542 0.05120 -0.02904
O9 0.00521 -0.00965 -0.00694
O10 0.00217 0.00037 0.00047
O11 0.00756 0.00368 0.00413
O12 0.01006 0.00071 0.00791
O13 0.00410 -0.01052 -0.00359
O14 0.00257 -0.00085 -0.00148
O15 0.00426 0.00192 -0.00861
O16 -0.00104 0.00046 0.00033
O17 -0.00096 0.00057 0.00080
O18 -0.00534 0.00720 -0.00104
O19 0.00138 0.00000 -0.00118
O20 0.00086 -0.00034 -0.00185
O21 -0.00230 -0.00012 0.00212
O22 0.00240 0.00136 0.00201
O23 0.00008 0.00023 0.00143
O24 0.00217 0.00092 0.00277
Al1 0.04637 -0.05014 0.01460
Al2 0.00280 -0.00217 -0.00527
Al3 -0.01464 0.00328 -0.00051
Al4 -0.00823 0.00360 0.00152
Al5 -0.00015 -0.00058 0.00158
Al6 -0.00307 0.00080 -0.00048
Al7 -0.00165 0.00221 -0.00049
Al8 0.00070 -0.00322 -0.00541
Sc1 0.00155 0.00059 0.00008
Sc2 0.00382 -0.00159 0.00112
Sc3 0.02215 0.00065 0.00750
Sc4 0.01734 0.00754 -0.00675
Sc5 0.00155 -0.00232 0.00392
Ce1 -0.01639 -0.00440 0.00049
Ce2 -0.00226 0.00000 -0.00041
Ce3 -0.00188 0.00288 0.00400

O8 moved by -0.01500 0.00001 0.00000
O1 0.00178 0.00108 -0.00755
O2 -0.00782 0.01270 -0.02050
O3 -0.00352 -0.00576 -0.00332
O4 0.00236 -0.01032 0.00571
O5 -0.00515 -0.00158 0.00585
O6 0.00172 0.00188 0.00030
O7 -0.00361 0.00804 -0.00727
O8 0.09414 -0.04853 0.02794
O9 0.00678 0.00715 0.00419
O10 -0.00389 0.00076 0.00048
O11 -0.02412 0.00216 0.00202
O12 -0.00940 -0.00480 -0.00264
O13 -0.00326 0.01203 0.00429
O14 0.00089 -0.00067 0.00060
O15 -0.00583 -0.00318 0.00922
O16 -0.00027 0.00049 0.00164
O17 0.00042 -0.00100 -0.00109
O18 0.00533 -0.00578 0.00543
O19 -0.00181 -0.00128 -0.00117
O20 0.00226 -0.00119 -0.00082
O21 0.00326 -0.00027 -0.00509
O22 -0.00282 -0.00001 -0.00157
O23 -0.00146 -0.00053 -0.00226
O24 -0.00097 0.00186 0.00021
Al1 -0.04610 0.04789 -0.01830
Al2 -0.00202 0.00094 0.00677
Al3 0.01627 -0.00149 -0.00167
Al4 0.00944 -0.00354 -0.00239
Al5 -0.00329 0.00015 0.00106
Al6 0.00341 -0.00212 -0.00256
Al7 0.00418 0.00098 0.00371
Al8 0.00084 0.00383 0.00593
Sc1 -0.00638 -0.00020 -0.00684
Sc2 0.00148 -0.00496 0.00257
Sc3 -0.02169 -0.00451 -0.00472
Sc4 -0.02425 -0.00312 0.00273
Sc5 0.00242 0.00001 0.00100
Ce1 0.01943 0.00288 -0.00571
Ce2 0.00121 -0.00044 0.00545
Ce3 0.00003 0.00047 -0.00162

O8 moved by -0.00056 0.01499 0.00000
O1 0.00157 -0.00241 -0.00445
O2 -0.01696 0.00514 -0.02467
O3 -0.00215 0.01892 0.00798
O4 0.00767 0.03161 -0.00767
O5 0.00210 -0.00467 -0.00515
O6 -0.00013 0.00240 -0.00055
O7 -0.00631 0.00513 -0.00510
O8 0.05674 -0.35011 0.09067
O9 -0.00684 0.01402 0.00720
O10 -0.00200 0.00771 0.00099
O11 -0.00517 -0.00277 0.00328
O12 0.00521 -0.00517 0.00730
O13 -0.01629 0.02807 0.00894
O14 0.00226 0.00308 0.00080
O15 0.00712 -0.00812 -0.00248
O16 -0.00217 0.00471 -0.00837
O17 0.00067 0.00523 0.00165
O18 0.00814 0.04004 -0.00844
O19 0.00030 0.00247 -0.00315
O20 0.00186 0.00208 -0.00026
O21 -0.00014 -0.00740 0.00342
O22 -0.00065 -0.00123 -0.00334
O23 -0.00035 0.00139 0.00210
O24 0.00133 0.00054 0.00323
Al1 -0.04587 0.18966 -0.04524
Al2 -0.00239 0.00335 0.01161
Al3 0.00047 0.00919 -0.00090
Al4 0.00440 0.00767 -0.00362
Al5 -0.00320 -0.00254 0.00089
Al6 -0.00541 -0.01867 -0.00081
Al7 -0.00325 -0.00170 -0.00159
Al8 -0.00149 -0.00277 -0.00769
Sc1 0.00213 -0.01323 0.00013
Sc2 0.00857 -0.02338 -0.00143
Sc3 0.00770 0.01747 0.00259
Sc4 -0.00131 0.04397 -0.02030
Sc5 0.00274 0.00165 0.00595
Ce1 -0.00057 -0.00289 0.00138
Ce2 0.00063 -0.00182 0.00298
Ce3 0.00108 0.00337 -0.00788

O8 moved by 0.00056 -0.01499 0.00000
O1 -0.00024 0.00547 -0.00728
O2 0.01708 -0.00987 0.02386
O3 -0.00326 -0.01862 -0.00745
O4 -0.00730 -0.03100 0.01075
O5 -0.00083 0.00508 0.00365
O6 -0.00174 -0.00046 0.00227
O7 0.01057 -0.00486 0.00338
O8 -0.04995 0.33719 -0.08660
O9 0.01908 -0.01650 -0.01005
O10 0.00027 -0.00658 -0.00007
O11 -0.01121 0.00875 0.00298
O12 -0.00469 0.00092 -0.00220
O13 0.01682 -0.02653 -0.00818
O14 0.00117 -0.00459 -0.00162
O15 -0.00863 0.00699 0.00283
O16 0.00089 -0.00378 0.01038
O17 -0.00116 -0.00564 -0.00187
O18 -0.00850 -0.03965 0.01312
O19 -0.00070 -0.00380 0.00078
O20 0.00127 -0.00360 -0.00244
O21 0.00114 0.00699 -0.00637
O22 0.00024 0.00261 0.00381
O23 -0.00102 -0.00172 -0.00294
O24 -0.00014 0.00228 -0.00025
Al1 0.03963 -0.17350 0.03577
Al2 0.00320 -0.00460 -0.01014
Al3 0.00126 -0.00750 -0.00109
Al4 -0.00314 -0.00782 0.00251
Al5 -0.00025 0.00208 0.00173
Al6 0.00588 0.01734 -0.00228
Al7 0.00582 0.00489 0.00486
Al8 0.00292 0.00347 0.00820
Sc1 -0.00699 0.01361 -0.00677
Sc2 -0.00344 0.01670 0.00502
Sc3 -0.00845 -0.02263 -0.00142
Sc4 -0.00583 -0.04025 0.01846
Sc5 0.00122 -0.00392 -0.00109
Ce1 0.00363 0.00172 -0.00661
Ce2 -0.00174 0.00128 0.00207
Ce3 -0.00287 0.00006 0.01025

O8 moved by -0.00276 -0.00315 0.01440
O1 -0.00051 0.00266 0.00387
O2 0.02713 -0.02459 0.02051
O3 -0.00161 0.00886 0.00707
O4 -0.00343 -0.01645 -0.00106
O5 -0.00773 -0.00356 0.01225
O6 -0.00334 0.00060 0.00935
O7 0.01237 -0.00923 -0.00228
O8 -0.01956 0.14924 -0.19016
O9 -0.00094 0.00951 -0.00079
O10 -0.00254 -0.00228 -0.00389
O11 -0.00862 0.00437 -0.00529
O12 0.00120 0.00215 -0.00241
O13 -0.00169 0.00459 -0.00773
O14 0.00100 -0.00243 0.00095
O15 -0.02309 0.00035 0.01000
O16 0.00200 -0.00929 0.02351
O17 0.00077 0.00133 -0.00243
O18 -0.00398 -0.01828 -0.01131
O19 0.00067 -0.00033 0.00283
O20 0.00106 -0.00170 0.00555
O21 0.00467 0.00886 0.01876
O22 0.00164 0.00165 0.00824
O23 0.00000 0.00097 0.00437
O24 0.00089 0.00145 0.00577
Al1 0.01311 -0.06781 0.05478
Al2 0.00175 -0.00092 -0.01693
Al3 0.00565 -0.00157 0.01091
Al4 0.00798 -0.00345 -0.00227
Al5 0.00423 0.00345 -0.00631
Al6 0.00365 0.00305 0.00065
Al7 -0.00227 0.00265 -0.00464
Al8 -0.00612 -0.00697 -0.00107
Sc1 0.00099 0.00046 -0.01316
Sc2 0.00086 0.00466 0.01660
Sc3 0.00092 -0.01636 0.02610
Sc4 -0.01064 -0.02516 0.05405
Sc5 0.00051 -0.00021 -0.01762
Ce1 0.00295 0.00526 0.00809
Ce2 -0.00426 0.00271 -0.00630
Ce3 0.00431 -0.00822 -0.00855

O8 moved by 0.00276 0.00315 -0.01440
O1 0.00180 0.00035 -0.01554
O2 -0.02740 0.02031 -0.02122
O3 -0.00378 -0.00838 -0.00652
O4 0.00362 0.01659 0.00444
O5 0.00913 0.00402 -0.01374
O6 0.00145 0.00142 -0.00753
O7 -0.00796 0.00933 0.00038
O8 0.02107 -0.14395 0.18120
O9 0.01294 -0.01186 -0.00183
O10 0.00086 0.00336 0.00479
O11 -0.00766 0.00160 0.01149
O12 -0.00075 -0.00626 0.00741
O13 0.00267 -0.00351 0.00827
O14 0.00248 0.00081 -0.00188
O15 0.02092 -0.00143 -0.00939
O16 -0.00319 0.00999 -0.02099
O17 -0.00130 -0.00176 0.00210
O18 0.00383 0.01940 0.01540
O19 -0.00110 -0.00094 -0.00509
O20 0.00204 0.00014 -0.00813
O21 -0.00356 -0.00891 -0.02135
O22 -0.00201 -0.00026 -0.00771
O23 -0.00137 -0.00127 -0.00518
O24 0.00031 0.00133 -0.00273
Al1 -0.01471 0.06816 -0.05811
Al2 -0.00093 -0.00036 0.01832
Al3 -0.00384 0.00317 -0.01267
Al4 -0.00675 0.00345 0.00111
Al5 -0.00757 -0.00374 0.00889
Al6 -0.00328 -0.00419 -0.00360
Al7 0.00479 0.00050 0.00783
Al8 0.00750 0.00751 0.00177
Sc1 -0.00581 -0.00010 0.00626
Sc2 0.00438 -0.01114 -0.01277
Sc3 -0.00092 0.01184 -0.02334
Sc4 0.00348 0.02528 -0.05137
Sc5 0.00343 -0.00216 0.02226
Ce1 0.00019 -0.00655 -0.01353
Ce2 0.00304 -0.00312 0.01134
Ce3 -0.00603 0.01132 0.01095

O9 moved by 0.01500 -0.00001 0.00000
O1 0.00373 -0.00191 0.00115
O2 0.00308 -0.00287 -0.00058
O3 0.02674 0.01914 0.01676
O4 -0.00546 0.00033 0.00062
O5 -0.00111 0.01063 -0.00463
O6 -0.00086 0.00336 0.00249
O7 -0.00105 0.00128 0.00248
O8 -0.00081 -0.01155 -0.01113
O9 -0.26108 -0.10445 0.03683
O10 0.00859 -0.00618 0.00827
O11 0.01642 0.01578 0.01105
O12 -0.00046 -0.00177 0.00387
O13 0.00335 0.00031 -0.00006
O14 0.00426 0.00033 -0.00069
O15 0.00225 -0.00143 0.00089
O16 -0.00261 0.00046 -0.00099
O17 -0.00113 -0.00285 0.00287
O18 0.01297 0.00891 -0.02312
O19 0.00210 -0.00475 -0.00400
O20 -0.00277 -0.00188 0.00052
O21 -0.00057 -0.00102 -0.00352
O22 0.00221 0.00105 0.00040
O23 0.00184 -0.00167 0.00033
O24 0.02784 0.00397 -0.01755
Al1 -0.00129 0.00290 -0.00299
Al2 -0.00178 0.00061 0.00017
Al3 0.00023 -0.00097 -0.00866
Al4 0.11334 0.06301 -0.02720
Al5 0.00181 -0.00067 -0.00009
Al6 -0.01051 -0.00633 -0.00130
Al7 -0.01423 0.01068 -0.00070
Al8 0.00160 0.00161 0.00029
Sc1 0.02446 0.00512 -0.00033
Sc2 0.02561 0.00073 -0.00519
Sc3 0.02545 0.00046 0.00595
Sc4 -0.00062 0.00426 0.00713
Sc5 0.00352 -0.00225 0.00757
Ce1 -0.00031 -0.00184 -0.00355
Ce2 -0.00292 -0.00244 0.00641
Ce3 -0.00185 0.00186 0.00023

O9 moved by -0.01500 0.00001 0.00000
O1 -0.00236 0.00496 -0.01302
O2 -0.00294 -0.00160 -0.00023
O3 -0.03270 -0.01943 -0.01669
O4 0.00576 0.00016 0.00259
O5 0.00230 -0.01028 0.00310
O6 -0.00094 -0.00120 -0.00061
O7 0.00522 -0.00118 -0.00431
O8 0.00077 0.01447 0.00932
O9 0.27134 0.09255 -0.03702
O10 -0.01038 0.00722 -0.00720
O11 -0.03286 -0.00956 -0.00466
O12 0.00099 -0.00238 0.00133
O13 -0.00255 0.00109 0.00075
O14 -0.00078 -0.00191 -0.00016
O15 -0.00388 0.00027 -0.00036
O16 0.00132 0.00042 0.00308
O17 0.00062 0.00253 -0.00337
O18 -0.01314 -0.00778 0.02806
O19 -0.00265 0.00341 0.00163
O20 0.00594 0.00034 -0.00294
O21 0.00156 0.00071 0.00067
O22 -0.00265 0.00031 0.00004
O23 -0.00325 0.00136 -0.00124
O24 -0.02647 -0.00105 0.02018
Al1 0.00052 -0.00538 -0.00072
Al2 0.00252 -0.00193 0.00143
Al3 0.00156 0.00272 0.00654
Al4 -0.10453 -0.05537 0.02331
Al5 -0.00532 0.00035 0.00268
Al6 0.01095 0.00508 -0.00178
Al7 0.01688 -0.00746 0.00405
Al8 -0.00008 -0.00106 0.00030
Sc1 -0.02937 -0.00486 -0.00657
Sc2 -0.02042 -0.00739 0.00913
Sc3 -0.03049 -0.00184 -0.00265
Sc4 -0.00651 -0.00007 -0.01096
Sc5 0.00049 -0.00005 -0.00276
Ce1 0.00361 0.00036 -0.00178
Ce2 0.00193 0.00202 -0.00121
Ce3 0.00000 0.00145 0.00206

O9 moved by -0.00056 0.01499 0.00000
O1 -0.00285 0.00408 -0.01346
O2 0.00073 0.00278 -0.00151
O3 0.01596 -0.00673 0.00175
O4 0.00243 0.02518 -0.00555
O5 0.01287 0.03078 -0.01317
O6 0.00257 0.01783 0.01037
O7 0.00174 -0.00580 0.00079
O8 -0.00856 0.01682 0.01228
O9 -0.08442 -0.21728 0.00949
O10 -0.01000 0.00392 -0.00302
O11 0.00143 0.00715 0.00971
O12 -0.00022 0.00090 0.00488
O13 0.00026 0.00441 0.00069
O14 0.00206 -0.00241 -0.00153
O15 -0.00128 -0.00004 0.00341
O16 -0.00057 -0.00081 0.00021
O17 0.00008 0.00606 -0.00991
O18 0.00532 -0.00818 0.00053
O19 -0.00641 0.00789 0.00255
O20 0.00209 -0.00885 0.00767
O21 0.00014 0.00277 -0.00069
O22 0.00079 0.00261 -0.00072
O23 -0.00095 -0.00046 0.00001
O24 0.00367 -0.00706 -0.00157
Al1 -0.00488 -0.01547 0.00056
Al2 -0.00231 -0.00828 0.00328
Al3 0.00138 0.00093 -0.00962
Al4 0.06299 0.08504 -0.01861
Al5 -0.00336 0.00630 0.00628
Al6 0.00278 0.00014 0.00009
Al7 0.00136 0.00649 -0.00112
Al8 0.00193 -0.00453 -0.00030
Sc1 -0.00161 0.02951 -0.00357
Sc2 0.00179 0.01422 0.01052
Sc3 -0.00103 0.03082 0.00361
Sc4 -0.00278 0.00638 -0.00921
Sc5 0.00449 -0.01205 0.00937
Ce1 0.00382 -0.01786 -0.00728
Ce2 0.00050 0.00382 0.00695
Ce3 -0.00194 -0.00104 -0.00414

O9 moved by 0.00056 -0.01499 0.00000
O1 0.00413 -0.00111 0.00174
O2 -0.00063 -0.00735 0.00074
O3 -0.02153 0.00734 -0.00120
O4 -0.00225 -0.02546 0.00906
O5 -0.01133 -0.03003 0.01144
O6 -0.00451 -0.01611 -0.00880
O7 0.00249 0.00599 -0.00264
O8 0.00816 -0.01404 -0.01405
O9 0.09260 0.21604 -0.00928
O10 0.00834 -0.00272 0.00398
O11 -0.01781 -0.00138 -0.00356
O12 0.00076 -0.00507 0.00028
O13 0.00051 -0.00299 0.00003
O14 0.00143 0.00087 0.00064
O15 -0.00034 -0.00114 -0.00294
O16 -0.00066 0.00170 0.00181
O17 -0.00060 -0.00647 0.00966
O18 -0.00525 0.00961 0.00368
O19 0.00612 -0.00922 -0.00493
O20 0.00105 0.00753 -0.01032
O21 0.00087 -0.00310 -0.00223
O22 -0.00116 -0.00127 0.00119
O23 -0.00045 0.00018 -0.00082
O24 -0.00270 0.00982 0.00472
Al1 0.00433 0.01316 -0.00432
Al2 0.00314 0.00711 -0.00179
Al3 0.00034 0.00085 0.00766
Al4 -0.05648 -0.08239 0.01596
Al5 -0.00004 -0.00670 -0.00368
Al6 -0.00242 -0.00153 -0.00310
Al7 0.00118 -0.00349 0.00436
Al8 -0.00048 0.00510 0.00086
Sc1 -0.00388 -0.03226 -0.00546
Sc2 0.00357 -0.02153 -0.00580
Sc3 0.00063 -0.03412 -0.00041
Sc4 -0.00428 -0.00207 0.00553
Sc5 -0.00057 0.00979 -0.00443
Ce1 -0.00074 0.01654 0.00184
Ce2 -0.00169 -0.00432 -0.00190
Ce3 0.00017 0.00425 0.00650

O9 moved by -0.00276 -0.00315 0.01440
O1 0.00506 -0.00266 -0.00184
O2 -0.00050 -0.00258 -0.00476
O3 -0.00051 0.00044 -0.00906
O4 -0.00067 -0.01170 -0.00573
O5 -0.00661 -0.01928 -0.00099
O6 0.00112 0.00576 0.00600
O7 0.00607 0.00443 0.01166
O8 -0.00353 0.00867 -0.00061
O9 0.10948 0.07360 -0.15734
O10 0.00864 -0.00568 -0.00083
O11 -0.00667 0.00561 -0.00342
O12 0.00181 -0.00155 0.00344
O13 -0.00073 -0.00175 0.00145
O14 0.00199 -0.00218 0.00694
O15 -0.00176 0.00252 0.00352
O16 -0.00158 -0.00047 0.00728
O17 -0.00115 -0.01133 0.01973
O18 -0.02404 -0.00258 0.02125
O19 -0.00294 0.00265 -0.00259
O20 0.00566 0.00673 0.02000
O21 -0.00021 0.00001 0.00355
O22 -0.00018 0.00082 0.00282
O23 0.00023 0.00015 0.00440
O24 -0.02099 -0.00052 0.01228
Al1 0.00245 -0.00072 0.00193
Al2 -0.00229 0.00182 0.00338
Al3 -0.00329 -0.00373 -0.00112
Al4 -0.05585 -0.04809 0.04962
Al5 -0.00395 0.00441 -0.01083
Al6 0.00239 0.00492 -0.00631
Al7 0.00589 -0.00535 -0.00007
Al8 -0.00119 0.00487 -0.00485
Sc1 -0.00536 -0.00263 0.02180
Sc2 -0.00216 -0.00078 0.00988
Sc3 -0.00516 -0.00399 0.03310
Sc4 -0.00034 -0.00422 -0.01314
Sc5 0.00376 0.00055 -0.00596
Ce1 0.00188 0.00573 0.00817
Ce2 -0.00204 -0.00020 -0.01383
Ce3 -0.00272 -0.00172 -0.00892

O9 moved by 0.00276 0.00315 -0.01440
O1 -0.00378 0.00572 -0.00985
O2 0.00064 -0.00199 0.00398
O3 -0.00468 0.00009 0.00970
O4 0.00091 0.01181 0.00887
O5 0.00795 0.01979 -0.00046
O6 -0.00295 -0.00370 -0.00419
O7 -0.00177 -0.00412 -0.01322
O8 0.00333 -0.00602 -0.00153
O9 -0.10071 -0.07589 0.15142
O10 -0.01018 0.00676 0.00167
O11 -0.00984 0.00020 0.00950
O12 -0.00126 -0.00262 0.00166
O13 0.00154 0.00309 -0.00079
O14 0.00148 0.00062 -0.00778
O15 0.00015 -0.00367 -0.00305
O16 0.00030 0.00142 -0.00519
O17 0.00057 0.01070 -0.01962
O18 0.02332 0.00387 -0.01651
O19 0.00251 -0.00391 0.00029
O20 -0.00261 -0.00843 -0.02293
O21 0.00121 -0.00038 -0.00643
O22 -0.00022 0.00059 -0.00230
O23 -0.00159 -0.00049 -0.00516
O24 0.02249 0.00332 -0.00929
Al1 -0.00309 -0.00153 -0.00564
Al2 0.00304 -0.00308 -0.00189
Al3 0.00493 0.00540 -0.00075
Al4 0.06031 0.05055 -0.05045
Al5 0.00057 -0.00486 0.01346
Al6 -0.00201 -0.00619 0.00329
Al7 -0.00338 0.00853 0.00322
Al8 0.00261 -0.00417 0.00539
Sc1 0.00041 0.00235 -0.02865
Sc2 0.00783 -0.00755 -0.00366
Sc3 0.00539 0.00062 -0.02989
Sc4 -0.00667 0.00832 0.00945
Sc5 0.00023 -0.00288 0.01074
Ce1 0.00126 -0.00696 -0.01342
Ce2 0.00085 -0.00034 0.01878
Ce3 0.00094 0.00506 0.01125

O10 moved by 0.01500 -0.00001 0.00000
O1 0.00053 0.00223 -0.00473
O2 0.00142 -0.00292 -0.00257
O3 0.00573 0.00196 -0.00628
O4 0.01865 0.01962 0.01298
O5 -0.00074 -0.00082 -0.00219
O6 0.00003 0.00087 0.00267
O7 0.00383 -0.01574 -0.01156
O8 0.00292 0.00036 -0.00242
O9 0.01551 -0.00992 0.00822
O10 -0.39581 0.02887 -0.10793
O11 -0.01202 0.00520 0.00265
O12 -0.00384 -0.00254 0.00383
O13 0.03010 -0.02944 0.00887
O14 0.00520 0.00083 0.01886
O15 -0.00080 -0.00042 0.00057
O16 0.00203 0.00084 0.00057
O17 0.00753 0.01226 -0.02335
O18 0.05025 0.00587 0.00664
O19 -0.00290 -0.00001 0.00001
O20 0.00446 -0.00131 0.00147
O21 0.00270 0.00125 -0.00113
O22 -0.00063 -0.00002 -0.00070
O23 -0.00421 0.00072 -0.00257
O24 -0.00084 0.00212 0.00034
Al1 -0.01517 -0.00200 0.00873
Al2 0.00062 -0.00098 0.00121
Al3 0.00934 0.00277 -0.00360
Al4 0.00572 0.00417 -0.00189
Al5 -0.00651 -0.00165 -0.00313
Al6 0.17676 -0.01211 0.09105
Al7 0.00436 0.00150 0.00705
Al8 0.00372 -0.00845 0.00360
Sc1 -0.00868 0.00137 -0.01302
Sc2 0.08900 -0.00901 -0.00503
Sc3 -0.00900 -0.00699 0.00529
Sc4 -0.01172 0.00173 -0.00398
Sc5 0.00148 -0.00130 0.00249
Ce1 0.02637 0.00414 0.00563
Ce2 0.00622 0.00117 0.01002
Ce3 -0.00157 0.00580 -0.00665

O10 moved by -0.01500 0.00001 0.00000
O1 0.00076 0.00084 -0.00704
O2 -0.00153 -0.00159 0.00180
O3 -0.01121 -0.00159 0.00672
O4 -0.01875 -0.01993 -0.01002
O5 0.00219 0.00142 0.00084
O6 -0.00189 0.00111 -0.00092
O7 0.00074 0.01624 0.00989
O8 -0.00314 0.00239 0.00041
O9 -0.00346 0.00771 -0.01117
O10 0.38971 -0.02912 0.09637
O11 -0.00443 0.00072 0.00355
O12 0.00440 -0.00148 0.00127
O13 -0.02921 0.03037 -0.00785
O14 -0.00189 -0.00247 -0.01993
O15 -0.00084 -0.00065 -0.00004
O16 -0.00321 0.00012 0.00149
O17 -0.00791 -0.01292 0.02366
O18 -0.05055 -0.00417 -0.00215
O19 0.00252 -0.00127 -0.00211
O20 -0.00138 -0.00014 -0.00408
O21 -0.00166 -0.00156 -0.00168
O22 0.00024 0.00148 0.00132
O23 0.00282 -0.00108 0.00182
O24 0.00199 0.00064 0.00261
Al1 0.01465 -0.00027 -0.01243
Al2 0.00016 -0.00027 0.00021
Al3 -0.00774 -0.00101 0.00169
Al4 -0.00469 -0.00421 0.00083
Al5 0.00315 0.00128 0.00577
Al6 -0.16110 0.01049 -0.08351
Al7 -0.00166 0.00165 -0.00388
Al8 -0.00240 0.00913 -0.00302
Sc1 0.00377 -0.00096 0.00645
Sc2 -0.09415 0.00458 0.01020
Sc3 0.00950 0.00345 -0.00195
Sc4 0.00475 0.00233 0.00011
Sc5 0.00252 -0.00104 0.00223
Ce1 -0.02320 -0.00555 -0.01131
Ce2 -0.00774 -0.00188 -0.00493
Ce3 -0.00011 -0.00278 0.00879

O10 moved by -0.00056 0.01499 0.00000
O1 0.00094 0.00331 -0.00495
O2 -0.00659 0.00171 0.00360
O3 -0.00200 -0.00399 -0.00214
O4 0.00911 -0.00724 0.00264
O5 0.00651 0.01167 0.01014
O6 -0.00080 0.00027 0.00189
O7 -0.01034 0.01375 0.01117
O8 -0.00042 0.00849 -0.00234
O9 -0.00106 0.00216 -0.00878
O10 0.04346 -0.11306 -0.01058
O11 -0.00989 0.02892 -0.00183
O12 0.00144 0.00635 -0.00313
O13 -0.02583 0.01435 -0.00826
O14 0.00423 -0.00767 0.00322
O15 -0.00088 0.00504 0.00299
O16 -0.00124 0.00103 0.00457
O17 0.00294 -0.00918 0.00105
O18 0.00922 0.00321 0.00409
O19 0.00134 -0.00526 0.00547
O20 0.00193 -0.00254 -0.00090
O21 0.00087 0.00205 -0.00016
O22 -0.00083 0.00232 0.00287
O23 -0.00059 -0.00195 -0.00067
O24 0.00034 0.00221 -0.00109
Al1 0.00444 -0.00720 -0.00455
Al2 0.00065 -0.00203 -0.00363
Al3 0.00120 -0.01998 -0.00578
Al4 0.00423 -0.01219 0.00911
Al5 -0.00241 -0.00076 -0.00071
Al6 -0.01603 0.03758 -0.00911
Al7 0.00277 0.00646 0.00326
Al8 -0.00215 0.00161 0.00383
Sc1 -0.00417 0.00760 -0.00284
Sc2 -0.00760 0.02471 0.00504
Sc3 -0.00189 -0.00914 0.00801
Sc4 0.00005 -0.00619 -0.00567
Sc5 0.00231 -0.00148 -0.00442
Ce1 -0.00361 0.02410 -0.00380
Ce2 0.00015 0.00165 -0.00445
Ce3 0.00019 -0.00066 0.00685

O10 moved by 0.00056 -0.01499 0.00000
O1 0.00035 -0.00031 -0.00685
O2 0.00688 -0.00622 -0.00444
O3 -0.00347 0.00437 0.00273
O4 -0.00905 0.00768 0.00070
O5 -0.00540 -0.01149 -0.01206
O6 -0.00107 0.00177 -0.00017
O7 0.01437 -0.01349 -0.01283
O8 0.00019 -0.00583 0.00038
O9 0.01304 -0.00465 0.00611
O10 -0.04388 0.11730 0.01399
O11 -0.00649 -0.02283 0.00793
O12 -0.00094 -0.01049 0.00850
O13 0.02707 -0.01302 0.00915
O14 -0.00081 0.00605 -0.00437
O15 -0.00066 -0.00616 -0.00244
O16 0.00004 -0.00014 -0.00261
O17 -0.00333 0.00898 -0.00143
O18 -0.00923 -0.00209 0.00030
O19 -0.00183 0.00408 -0.00784
O20 0.00114 0.00107 -0.00174
O21 0.00014 -0.00232 -0.00273
O22 0.00046 -0.00093 -0.00234
O23 -0.00082 0.00166 -0.00014
O24 0.00085 0.00052 0.00394
Al1 -0.00512 0.00477 0.00074
Al2 0.00010 0.00080 0.00518
Al3 0.00050 0.02171 0.00357
Al4 -0.00299 0.01237 -0.01005
Al5 -0.00094 0.00043 0.00343
Al6 0.01514 -0.03864 0.00534
Al7 -0.00023 -0.00336 -0.00001
Al8 0.00367 -0.00120 -0.00328
Sc1 -0.00064 -0.00729 -0.00393
Sc2 0.01269 -0.03148 -0.00146
Sc3 0.00220 0.00590 -0.00489
Sc4 -0.00706 0.01051 0.00198
Sc5 0.00169 -0.00092 0.00942
Ce1 0.00696 -0.02859 -0.00284
Ce2 -0.00155 -0.00218 0.00975
Ce3 -0.00198 0.00365 -0.00468

O10 moved by -0.00276 -0.00315 0.01440
O1 0.00036 0.00216 -0.00151
O2 -0.00247 -0.00125 0.00010
O3 -0.01131 -0.00191 0.00666
O4 0.00433 -0.00005 -0.00480
O5 0.00208 0.00112 0.00337
O6 -0.00018 0.00162 0.00363
O7 -0.00390 0.00987 0.00036
O8 -0.00065 0.00055 -0.00466
O9 0.01308 -0.00329 -0.00212
O10 -0.03323 0.00333 -0.11334
O11 -0.00789 -0.00205 -0.00080
O12 0.00127 -0.00591 -0.00092
O13 0.00658 -0.00393 -0.01008
O14 0.01554 0.00105 0.02265
O15 -0.00049 0.00079 -0.00072
O16 0.00032 0.00372 0.00444
O17 -0.01332 -0.00463 0.01039
O18 -0.01119 0.00254 -0.00566
O19 0.00345 0.00528 0.01152
O20 0.00271 -0.00355 0.00590
O21 0.00036 -0.00180 0.00077
O22 -0.00090 0.00289 0.00309
O23 -0.00095 -0.00170 0.00522
O24 0.00013 -0.00159 0.00839
Al1 -0.00001 -0.00044 0.00306
Al2 0.00059 -0.00195 -0.00194
Al3 -0.00237 -0.00188 0.00754
Al4 -0.00286 0.00575 -0.00492
Al5 -0.00491 -0.00228 -0.00796
Al6 0.06176 -0.00765 0.06773
Al7 0.00423 0.00324 -0.01327
Al8 0.00018 0.00782 -0.00441
Sc1 -0.00398 -0.00080 -0.00852
Sc2 -0.02384 -0.00453 0.02830
Sc3 0.00471 0.00469 0.00441
Sc4 -0.00133 0.00021 0.00052
Sc5 0.00163 -0.00499 -0.00560
Ce1 0.00161 -0.00230 0.00985
Ce2 0.00296 -0.00513 -0.01296
Ce3 -0.00210 0.00701 -0.00370

O10 moved by 0.00276 0.00315 -0.01440
O1 0.00094 0.00092 -0.01020
O2 0.00254 -0.00327 -0.00083
O3 0.00606 0.00232 -0.00621
O4 -0.00406 0.00034 0.00818
O5 -0.00075 -0.00066 -0.00482
O6 -0.00168 0.00040 -0.00188
O7 0.00815 -0.00958 -0.00229
O8 0.00042 0.00219 0.00269
O9 -0.00111 0.00092 -0.00053
O10 0.03032 -0.00287 0.11488
O11 -0.00853 0.00801 0.00705
O12 -0.00075 0.00178 0.00606
O13 -0.00588 0.00542 0.01069
O14 -0.01170 -0.00259 -0.02314
O15 -0.00110 -0.00190 0.00122
O16 -0.00147 -0.00273 -0.00244
O17 0.01252 0.00423 -0.01050
O18 0.01106 -0.00131 0.01006
O19 -0.00399 -0.00675 -0.01402
O20 0.00040 0.00205 -0.00848
O21 0.00066 0.00147 -0.00367
O22 0.00055 -0.00144 -0.00251
O23 -0.00043 0.00135 -0.00603
O24 0.00104 0.00443 -0.00557
Al1 -0.00061 -0.00198 -0.00684
Al2 0.00017 0.00070 0.00337
Al3 0.00403 0.00368 -0.00958
Al4 0.00411 -0.00586 0.00390
Al5 0.00150 0.00188 0.01054
Al6 -0.05985 0.00661 -0.07117
Al7 -0.00170 -0.00012 0.01675
Al8 0.00128 -0.00721 0.00498
Sc1 -0.00085 0.00122 0.00171
Sc2 0.02888 -0.00183 -0.02503
Sc3 -0.00439 -0.00814 -0.00135
Sc4 -0.00569 0.00404 -0.00418
Sc5 0.00239 0.00271 0.01046
Ce1 0.00156 0.00113 -0.01527
Ce2 -0.00434 0.00436 0.01802
Ce3 0.00031 -0.00390 0.00595

O11 moved by 0.01500 -0.00001 0.00000
O1 0.00214 0.00153 -0.00786
O2 0.00389 0.00864 -0.00728
O3 -0.00043 -0.00223 -0.00228
O4 0.00248 0.00160 0.00178
O5 0.00605 -0.01238 0.02138
O6 0.00176 0.00138 0.00111
O7 0.01077 0.00831 -0.01609
O8 0.01585 0.00505 0.00241
O9 0.03064 0.00922 0.00725
O10 -0.00465 -0.00127 -0.00035
O11 -0.15437 -0.02551 -0.05087
O12 -0.00165 -0.00965 -0.00733
O13 -0.00103 0.00234 0.00161
O14 0.00093 -0.00122 0.00037
O15 0.00151 0.00165 0.01575
O16 0.00154 0.00079 0.00251
O17 0.00077 0.00013 -0.00039
O18 0.00815 -0.00439 0.00625
O19 -0.00083 -0.00250 -0.00069
O20 0.00205 -0.00065 -0.00048
O21 0.00263 0.00013 0.00046
O22 -0.00310 0.00056 -0.00045
O23 -0.00109 -0.00072 -0.00211
O24 -0.00544 0.00027 -0.00381
Al1 -0.00644 -0.00684 -0.00308
Al2 -0.00061 -0.00043 0.00553
Al3 0.04518 -0.00279 -0.03617
Al4 0.08348 0.01216 0.06504
Al5 -0.00355 -0.00018 0.00040
Al6 0.00330 0.00343 -0.00341
Al7 0.00315 0.00304 0.00327
Al8 -0.00224 0.00136 0.00230
Sc1 -0.00564 -0.00284 -0.00543
Sc2 -0.00249 -0.01082 0.00237
Sc3 -0.03595 0.01368 0.01574
Sc4 -0.01605 0.00369 -0.00728
Sc5 0.00226 0.00242 -0.00412
Ce1 0.01500 0.00624 -0.00173
Ce2 0.00147 -0.00209 0.00620
Ce3 0.00059 -0.00110 -0.00053

O11 moved by -0.01500 0.00001 0.00000
O1 -0.00082 0.00150 -0.00391
O2 -0.00378 -0.01303 0.00640
O3 -0.00503 0.00252 0.00274
O4 -0.00218 -0.00135 0.00150
O5 -0.00465 0.01298 -0.02312
O6 -0.00361 0.00057 0.00061
O7 -0.00648 -0.00820 0.01449
O8 -0.01584 -0.00220 -0.00425
O9 -0.01865 -0.01189 -0.01011
O10 0.00295 0.00244 0.00126
O11 0.13878 0.03288 0.06284
O12 0.00233 0.00541 0.01236
O13 0.00179 -0.00093 -0.00092
O14 0.00252 -0.00032 -0.00125
O15 -0.00326 -0.00284 -0.01524
O16 -0.00281 0.00011 -0.00044
O17 -0.00127 -0.00058 0.00012
O18 -0.00815 0.00559 -0.00173
O19 0.00043 0.00119 -0.00162
O20 0.00108 -0.00088 -0.00221
O21 -0.00162 -0.00046 -0.00336
O22 0.00268 0.00080 0.00089
O23 -0.00031 0.00041 0.00126
O24 0.00662 0.00258 0.00694
Al1 0.00579 0.00437 -0.00064
Al2 0.00141 -0.00083 -0.00399
Al3 -0.04264 0.00446 0.03404
Al4 -0.08452 -0.01366 -0.07143
Al5 0.00011 -0.00023 0.00226
Al6 -0.00282 -0.00471 0.00037
Al7 -0.00053 0.00009 0.00000
Al8 0.00365 -0.00073 -0.00170
Sc1 0.00075 0.00329 -0.00126
Sc2 0.00762 0.00430 0.00123
Sc3 0.03654 -0.01704 -0.01258
Sc4 0.00903 0.00053 0.00338
Sc5 0.00170 -0.00472 0.00896
Ce1 -0.01190 -0.00749 -0.00366
Ce2 -0.00256 0.00164 -0.00113
Ce3 -0.00235 0.00445 0.00294

O11 moved by -0.00056 0.01499 0.00000
O1 -0.00011 -0.00131 -0.00592
O2 0.00978 0.00290 -0.00805
O3 -0.00378 0.00492 0.00285
O4 -0.00237 0.00573 0.00264
O5 -0.00977 0.00080 -0.02046
O6 -0.00078 0.00316 0.00003
O7 0.00974 -0.00184 -0.01020
O8 0.00003 -0.00456 -0.00077
O9 0.01774 0.00319 0.00461
O10 0.00151 0.02652 0.00144
O11 -0.03200 -0.09559 -0.03474
O12 -0.00741 0.00730 0.02295
O13 0.00163 0.00575 0.00294
O14 0.00118 0.00032 -0.00117
O15 0.00029 -0.00788 -0.00058
O16 0.00014 -0.00113 -0.00107
O17 -0.00029 0.00389 -0.00118
O18 -0.00459 0.00344 -0.00186
O19 -0.00107 0.00571 -0.00508
O20 0.00216 0.00079 0.00020
O21 -0.00110 -0.00092 -0.00205
O22 0.00064 -0.00132 -0.00181
O23 -0.00126 0.00305 0.00320
O24 0.00119 0.00283 0.02103
Al1 -0.00485 -0.00278 -0.00489
Al2 -0.00037 0.00176 0.00609
Al3 -0.00418 0.03453 0.01036
Al4 0.01310 0.04192 0.02234
Al5 -0.00148 0.00083 0.00147
Al6 0.00332 -0.00920 0.00223
Al7 0.00132 -0.00703 -0.00179
Al8 0.00536 -0.00426 -0.00409
Sc1 -0.00090 -0.00853 -0.00623
Sc2 -0.00273 -0.01374 0.00509
Sc3 0.01365 0.00825 -0.00205
Sc4 -0.00491 0.00817 0.00032
Sc5 0.00148 -0.00262 0.00886
Ce1 0.00325 -0.01414 -0.00393
Ce2 -0.00012 0.00137 0.00180
Ce3 -0.00341 -0.00028 -0.00253

O11 moved by 0.00056 -0.01499 0.00000
O1 0.00140 0.00434 -0.00585
O2 -0.00951 -0.00741 0.00714
O3 -0.00163 -0.00451 -0.00233
O4 0.00248 -0.00545 0.00068
O5 0.01102 -0.00055 0.01881
O6 -0.00108 -0.00117 0.00170
O7 -0.00543 0.00221 0.00831
O8 -0.00026 0.00722 -0.00120
O9 -0.00574 -0.00549 -0.00732
O10 -0.00326 -0.02551 -0.00033
O11 0.01532 0.09972 0.04236
O12 0.00784 -0.01141 -0.01744
O13 -0.00079 -0.00436 -0.00217
O14 0.00237 -0.00190 0.00035
O15 -0.00195 0.00672 0.00093
O16 -0.00133 0.00208 0.00305
O17 -0.00020 -0.00422 0.00099
O18 0.00456 -0.00209 0.00628
O19 0.00056 -0.00693 0.00264
O20 0.00093 -0.00228 -0.00279
O21 0.00211 0.00059 -0.00081
O22 -0.00102 0.00272 0.00234
O23 -0.00016 -0.00335 -0.00400
O24 -0.00004 0.00007 -0.01817
Al1 0.00416 0.00048 0.00113
Al2 0.00114 -0.00298 -0.00457
Al3 0.00619 -0.03292 -0.01353
Al4 -0.01176 -0.04129 -0.02326
Al5 -0.00194 -0.00124 0.00112
Al6 -0.00299 0.00786 -0.00530
Al7 0.00125 0.01007 0.00512
Al8 -0.00388 0.00483 0.00464
Sc1 -0.00391 0.00884 -0.00050
Sc2 0.00805 0.00708 -0.00149
Sc3 -0.01314 -0.01179 0.00512
Sc4 -0.00209 -0.00397 -0.00404
Sc5 0.00254 0.00035 -0.00397
Ce1 -0.00023 0.01420 -0.00170
Ce2 -0.00120 -0.00204 0.00338
Ce3 0.00163 0.00346 0.00469

O11 moved by -0.00276 -0.00315 0.01440
O1 -0.00041 0.00194 -0.00114
O2 -0.00927 -0.01425 0.00168
O3 -0.00531 0.00198 -0.00005
O4 -0.00032 -0.00235 -0.00267
O5 0.01976 -0.01720 0.02016
O6 -0.00039 -0.00061 0.00652
O7 -0.01697 -0.01450 0.01862
O8 -0.00220 0.00206 -0.00987
O9 0.00649 0.00259 -0.00777
O10 -0.00106 -0.00928 -0.00468
O11 -0.02476 -0.01030 -0.42143
O12 -0.00764 0.01642 0.01570
O13 0.00101 0.00108 -0.00318
O14 0.00201 -0.00141 0.00220
O15 0.01492 0.00475 0.02532
O16 -0.00037 -0.00050 0.00850
O17 -0.00097 0.00050 0.00160
O18 0.00142 -0.00076 -0.00304
O19 0.00008 0.00076 -0.00054
O20 0.00370 0.00101 0.00326
O21 0.00096 0.00070 0.00386
O22 -0.00191 0.00054 0.00601
O23 -0.00267 0.00303 0.00728
O24 0.00117 0.01722 0.03319
Al1 0.00183 -0.00129 0.00748
Al2 0.00180 0.00086 -0.00766
Al3 -0.04751 0.00719 0.20131
Al4 0.04741 0.01412 0.10925
Al5 -0.00205 0.00000 -0.00485
Al6 -0.00207 0.00347 -0.00102
Al7 0.00546 -0.00775 -0.00206
Al8 0.00483 -0.00336 -0.00655
Sc1 -0.00263 -0.00057 -0.00487
Sc2 0.00688 0.00646 0.01212
Sc3 0.01676 -0.00804 0.01459
Sc4 -0.00663 0.00173 -0.00053
Sc5 0.00259 0.00346 -0.01279
Ce1 0.00040 0.00275 0.02109
Ce2 -0.00041 0.00514 -0.01635
Ce3 -0.00386 -0.00758 -0.00866

O11 moved by 0.00276 0.00315 -0.01440
O1 0.00172 0.00109 -0.01057
O2 0.00948 0.00990 -0.00241
O3 -0.00008 -0.00158 0.00062
O4 0.00058 0.00260 0.00596
O5 -0.01882 0.01775 -0.02173
O6 -0.00147 0.00264 -0.00474
O7 0.02087 0.01451 -0.02014
O8 0.00193 0.00064 0.00782
O9 0.00578 -0.00486 0.00518
O10 -0.00064 0.01037 0.00548
O11 0.01811 0.01609 0.41242
O12 0.00811 -0.02034 -0.01049
O13 -0.00022 0.00029 0.00385
O14 0.00152 -0.00018 -0.00308
O15 -0.01629 -0.00579 -0.02443
O16 -0.00084 0.00143 -0.00644
O17 0.00046 -0.00087 -0.00186
O18 -0.00154 0.00208 0.00735
O19 -0.00052 -0.00208 -0.00171
O20 -0.00059 -0.00252 -0.00583
O21 0.00006 -0.00100 -0.00672
O22 0.00152 0.00088 -0.00544
O23 0.00128 -0.00337 -0.00808
O24 -0.00010 -0.01477 -0.03067
Al1 -0.00247 -0.00104 -0.01123
Al2 -0.00104 -0.00213 0.00911
Al3 0.04444 -0.00351 -0.18392
Al4 -0.05091 -0.01620 -0.11476
Al5 -0.00136 -0.00038 0.00744
Al6 0.00246 -0.00474 -0.00191
Al7 -0.00291 0.01092 0.00527
Al8 -0.00337 0.00393 0.00713
Sc1 -0.00222 0.00089 -0.00198
Sc2 -0.00166 -0.01296 -0.00828
Sc3 -0.01626 0.00462 -0.01159
Sc4 -0.00042 0.00248 -0.00310
Sc5 0.00140 -0.00580 0.01759
Ce1 0.00281 -0.00396 -0.02643
Ce2 -0.00089 -0.00571 0.02144
Ce3 0.00206 0.01066 0.01088

O12 moved by 0.01500 -0.00001 0.00000
O1 -0.00002 0.00142 -0.00553
O2 0.00111 -0.00265 -0.00133
O3 -0.00275 0.00078 0.00020
O4 0.00203 -0.00147 0.00478
O5 -0.00036 0.00039 -0.00309
O6 0.00114 -0.00057 0.00292
O7 -0.00038 0.00878 -0.00077
O8 0.00958 0.00664 0.00299
O9 0.00531 -0.00171 0.00001
O10 -0.00498 0.00161 0.00098
O11 -0.01027 -0.00473 -0.00714
O12 -0.20882 0.11606 0.10704
O13 0.01474 0.00959 -0.00660
O14 0.00058 0.00036 0.00026
O15 0.02839 -0.02727 0.00747
O16 0.00216 0.00080 0.00073
O17 0.00586 -0.01965 -0.00391
O18 0.00278 0.00164 0.00173
O19 -0.00033 0.00015 -0.00377
O20 0.00417 0.00298 0.00294
O21 0.03136 0.00539 -0.02123
O22 -0.00223 0.00048 -0.00055
O23 -0.00699 -0.00131 -0.00495
O24 0.00117 0.00099 -0.00076
Al1 -0.01029 0.00314 -0.00199
Al2 0.00165 -0.00028 0.00029
Al3 0.04852 -0.04008 -0.00914
Al4 0.00373 0.00017 0.00159
Al5 -0.00315 -0.00086 0.00078
Al6 0.00085 -0.00489 -0.00087
Al7 0.00053 0.00184 0.00348
Al8 0.09254 -0.04264 -0.06136
Sc1 -0.00243 0.00103 -0.00634
Sc2 0.00339 0.00018 -0.00619
Sc3 -0.00250 -0.00388 0.00037
Sc4 -0.02437 -0.00621 -0.00037
Sc5 0.00135 -0.00452 0.00931
Ce1 0.01468 -0.00283 -0.00273
Ce2 0.00355 0.00306 0.00747
Ce3 -0.00130 -0.00193 -0.00671

O12 moved by -0.01500 0.00001 0.00000
O1 0.00132 0.00162 -0.00618
O2 -0.00106 -0.00188 0.00054
O3 -0.00270 -0.00040 0.00032
O4 -0.00174 0.00176 -0.00152
O5 0.00170 0.00010 0.00161
O6 -0.00302 0.00253 -0.00110
O7 0.00474 -0.00843 -0.00103
O8 -0.00988 -0.00401 -0.00510
O9 0.00675 -0.00068 -0.00269
O10 0.00326 -0.00048 -0.00005
O11 -0.00628 0.01067 0.01340
O12 0.21255 -0.12324 -0.10842
O13 -0.01374 -0.00797 0.00714
O14 0.00289 -0.00190 -0.00111
O15 -0.02974 0.02561 -0.00677
O16 -0.00336 0.00012 0.00133
O17 -0.00634 0.01948 0.00373
O18 -0.00287 -0.00032 0.00264
O19 -0.00006 -0.00146 0.00150
O20 -0.00102 -0.00437 -0.00545
O21 -0.03072 -0.00583 0.01880
O22 0.00185 0.00093 0.00104
O23 0.00560 0.00089 0.00394
O24 0.00003 0.00179 0.00372
Al1 0.00965 -0.00549 -0.00163
Al2 -0.00083 -0.00095 0.00119
Al3 -0.04716 0.04079 0.00688
Al4 -0.00257 -0.00020 -0.00266
Al5 -0.00025 0.00043 0.00182
Al6 -0.00040 0.00354 -0.00212
Al7 0.00203 0.00130 -0.00018
Al8 -0.09494 0.04718 0.06764
Sc1 -0.00243 -0.00065 -0.00048
Sc2 0.00180 -0.00681 0.00986
Sc3 0.00291 0.00050 0.00282
Sc4 0.01728 0.01059 -0.00332
Sc5 0.00258 0.00225 -0.00456
Ce1 -0.01156 0.00145 -0.00271
Ce2 -0.00478 -0.00363 -0.00237
Ce3 0.00051 0.00522 0.00954

O12 moved by -0.00056 0.01499 0.00000
O1 0.00050 0.00246 -0.00563
O2 0.00240 -0.00546 -0.00100
O3 -0.00199 0.00239 0.00226
O4 -0.00123 0.00244 -0.00104
O5 0.00045 -0.00395 -0.00099
O6 -0.00110 -0.00065 0.00037
O7 0.01188 0.03684 -0.00141
O8 0.00230 -0.00173 0.00313
O9 0.00634 0.00181 -0.00015
O10 -0.00121 0.00896 -0.00187
O11 -0.01559 0.01228 0.02303
O12 0.12593 -0.29735 -0.08867
O13 0.00810 -0.00090 -0.00326
O14 0.00299 0.00403 0.00151
O15 -0.03163 0.01352 -0.00799
O16 -0.00105 0.00381 -0.00147
O17 -0.01526 0.02773 0.00469
O18 -0.00008 0.00595 0.00307
O19 -0.00160 -0.00047 -0.00275
O20 0.00133 0.00082 0.00027
O21 0.00447 -0.00972 -0.00530
O22 0.00076 0.00168 -0.00292
O23 -0.00202 0.00260 0.01761
O24 0.00025 0.00427 0.00530
Al1 0.00044 0.00632 0.00019
Al2 0.00143 0.00008 0.00299
Al3 -0.03616 0.13455 0.01705
Al4 -0.00426 -0.00150 -0.00857
Al5 -0.00185 -0.00400 0.00033
Al6 -0.00308 -0.00952 -0.00050
Al7 0.00194 -0.00036 -0.00326
Al8 -0.05015 0.06803 0.05224
Sc1 -0.00169 -0.00112 -0.00324
Sc2 0.00312 -0.02292 0.00411
Sc3 0.00317 -0.00569 -0.00268
Sc4 -0.00392 -0.00039 -0.00126
Sc5 0.00105 0.00120 0.00553
Ce1 0.00112 0.01904 -0.00431
Ce2 -0.00158 -0.01489 0.00307
Ce3 -0.00451 0.01982 0.00152

O12 moved by 0.00056 -0.01499 0.00000
O1 0.00082 0.00057 -0.00608
O2 -0.00225 0.00095 0.00022
O3 -0.00342 -0.00202 -0.00175
O4 0.00144 -0.00226 0.00427
O5 0.00086 0.00444 -0.00061
O6 -0.00075 0.00269 0.00134
O7 -0.00784 -0.03731 -0.00034
O8 -0.00247 0.00452 -0.00510
O9 0.00568 -0.00421 -0.00258
O10 -0.00048 -0.00780 0.00271
O11 -0.00072 -0.00642 -0.01705
O12 -0.12891 0.30868 0.09490
O13 -0.00729 0.00215 0.00396
O14 0.00055 -0.00559 -0.00230
O15 0.03046 -0.01471 0.00868
O16 -0.00020 -0.00286 0.00355
O17 0.01441 -0.02790 -0.00479
O18 -0.00003 -0.00462 0.00130
O19 0.00116 -0.00085 0.00044
O20 0.00178 -0.00233 -0.00291
O21 -0.00319 0.00951 0.00229
O22 -0.00118 -0.00026 0.00343
O23 0.00060 -0.00308 -0.01841
O24 0.00094 -0.00151 -0.00236
Al1 -0.00110 -0.00868 -0.00395
Al2 -0.00066 -0.00135 -0.00149
Al3 0.04353 -0.14785 -0.02241
Al4 0.00549 0.00148 0.00761
Al5 -0.00157 0.00362 0.00225
Al6 0.00339 0.00823 -0.00249
Al7 0.00061 0.00353 0.00657
Al8 0.04917 -0.06701 -0.04914
Sc1 -0.00316 0.00153 -0.00346
Sc2 0.00218 0.01642 -0.00033
Sc3 -0.00282 0.00227 0.00586
Sc4 -0.00305 0.00447 -0.00253
Sc5 0.00295 -0.00360 -0.00061
Ce1 0.00209 -0.02043 -0.00116
Ce2 0.00038 0.01439 0.00189
Ce3 0.00264 -0.01677 0.00059

O12 moved by -0.00276 -0.00315 0.01440
O1 0.00110 0.00219 -0.00243
O2 -0.00731 -0.00003 0.00568
O3 -0.00207 0.00068 0.00466
O4 0.00435 -0.00565 0.00359
O5 0.00393 0.00335 0.01095
O6 -0.00075 -0.00022 0.00718
O7 0.00171 -0.00993 -0.00975
O8 0.00258 0.00572 -0.00546
O9 0.00731 0.00051 -0.00021
O10 0.00121 -0.00686 -0.00359
O11 -0.01565 0.02140 0.01628
O12 0.11998 -0.04915 -0.19673
O13 -0.01041 -0.00419 -0.00482
O14 0.00269 0.00030 -0.00372
O15 0.00875 -0.00736 -0.00957
O16 -0.00115 -0.00034 0.00281
O17 -0.00220 0.00552 -0.00889
O18 -0.00144 -0.00137 -0.00146
O19 0.00144 -0.00734 0.01308
O20 0.00267 0.00176 0.00520
O21 -0.02192 -0.00561 0.00780
O22 -0.00096 -0.00282 0.00753
O23 -0.00389 0.01709 0.02740
O24 -0.00137 0.00418 0.00946
Al1 0.00033 -0.00268 -0.00104
Al2 -0.00084 0.00034 -0.00801
Al3 -0.00779 0.00113 0.04069
Al4 -0.00308 -0.00406 -0.00881
Al5 -0.00139 -0.00163 -0.00019
Al6 0.00235 0.00399 0.00507
Al7 0.00565 0.00296 -0.01246
Al8 -0.07005 0.03692 0.10068
Sc1 -0.00467 0.00215 -0.01206
Sc2 -0.00120 0.00151 0.01127
Sc3 0.00365 -0.00560 -0.00148
Sc4 -0.00117 0.00906 0.01029
Sc5 0.00425 0.00306 -0.01382
Ce1 -0.00619 -0.00108 0.00498
Ce2 -0.00022 -0.00241 0.00101
Ce3 -0.00823 -0.00550 0.00886

O12 moved by 0.00276 0.00315 -0.01440
O1 0.00022 0.00084 -0.00932
O2 0.00755 -0.00457 -0.00651
O3 -0.00333 -0.00026 -0.00412
O4 -0.00422 0.00602 -0.00024
O5 -0.00271 -0.00301 -0.01260
O6 -0.00111 0.00227 -0.00550
O7 0.00257 0.01040 0.00792
O8 -0.00275 -0.00302 0.00361
O9 0.00471 -0.00291 -0.00246
O10 -0.00293 0.00816 0.00463
O11 -0.00066 -0.01579 -0.01013
O12 -0.11427 0.03822 0.20017
O13 0.01130 0.00561 0.00571
O14 0.00079 -0.00184 0.00287
O15 -0.01064 0.00647 0.00998
O16 -0.00007 0.00126 -0.00084
O17 0.00179 -0.00608 0.00859
O18 0.00137 0.00271 0.00590
O19 -0.00198 0.00618 -0.01563
O20 0.00043 -0.00326 -0.00788
O21 0.02267 0.00529 -0.01075
O22 0.00059 0.00416 -0.00702
O23 0.00250 -0.01709 -0.02795
O24 0.00256 -0.00138 -0.00654
Al1 -0.00102 0.00036 -0.00282
Al2 0.00157 -0.00157 0.00956
Al3 0.00928 0.00139 -0.04277
Al4 0.00430 0.00411 0.00777
Al5 -0.00202 0.00123 0.00286
Al6 -0.00199 -0.00531 -0.00814
Al7 -0.00313 0.00013 0.01575
Al8 0.06603 -0.03184 -0.09596
Sc1 -0.00012 -0.00182 0.00535
Sc2 0.00649 -0.00815 -0.00781
Sc3 -0.00332 0.00218 0.00458
Sc4 -0.00587 -0.00489 -0.01403
Sc5 -0.00020 -0.00535 0.01885
Ce1 0.01000 0.00055 -0.01299
Ce2 -0.00101 0.00182 0.00421
Ce3 0.00667 0.00877 -0.00635

O13 moved by 0.01500 -0.00001 0.00000
O1 0.00122 0.00127 -0.00762
O2 -0.00721 -0.00296 -0.00392
O3 -0.00458 -0.00053 -0.00073
O4 0.03023 0.00654 -0.01865
O5 0.00326 0.00398 0.00377
O6 -0.00118 0.00161 -0.00202
O7 0.00510 0.00128 -0.00121
O8 0.00355 -0.01516 -0.00618
O9 0.00895 -0.00121 -0.00198
O10 0.02869 -0.02452 0.00703
O11 -0.00960 0.00408 0.00372
O12 0.01439 0.00605 -0.00414
O13 -0.20293 0.11520 0.10417
O14 -0.00067 -0.00853 -0.01116
O15 -0.00430 0.00026 0.00063
O16 -0.00139 -0.00013 0.00225
O17 0.01403 0.00668 0.00530
O18 -0.00306 0.00705 0.00220
O19 0.00203 -0.00215 0.00062
O20 0.00055 -0.00052 -0.00384
O21 0.00236 -0.00227 0.00194
O22 -0.00041 0.00120 0.00001
O23 0.00065 -0.00075 -0.00092
O24 0.00008 0.00148 0.00210
Al1 0.08664 -0.04431 -0.06521
Al2 -0.00015 -0.00036 0.00235
Al3 0.00149 -0.00333 -0.00048
Al4 -0.00116 -0.00090 -0.00099
Al5 0.00088 -0.00014 0.00356
Al6 0.04810 -0.04129 -0.00883
Al7 0.00281 0.00174 0.00113
Al8 -0.00904 0.00560 0.00002
Sc1 -0.00332 -0.00313 0.00380
Sc2 -0.01748 -0.01286 0.00389
Sc3 0.00326 0.00246 0.00692
Sc4 -0.00320 0.00541 -0.00862
Sc5 0.00192 0.00001 -0.00040
Ce1 0.00103 -0.00435 -0.01149
Ce2 -0.00391 -0.00186 0.00155
Ce3 0.01240 -0.00059 0.00144

O13 moved by -0.01500 0.00001 0.00000
O1 0.00009 0.00177 -0.00411
O2 0.00729 -0.00146 0.00337
O3 -0.00084 0.00091 0.00128
O4 -0.02966 -0.00615 0.02151
O5 -0.00199 -0.00357 -0.00541
O6 -0.00073 0.00039 0.00372
O7 -0.00087 -0.00109 -0.00057
O8 -0.00380 0.01772 0.00413
O9 0.00306 -0.00118 -0.00073
O10 -0.03065 0.02621 -0.00624
O11 -0.00678 0.00185 0.00250
O12 -0.01409 -0.01045 0.00950
O13 0.20098 -0.11111 -0.09742
O14 0.00433 0.00692 0.01023
O15 0.00272 -0.00138 -0.00011
O16 0.00014 0.00104 -0.00023
O17 -0.01439 -0.00695 -0.00539
O18 0.00287 -0.00588 0.00221
O19 -0.00248 0.00092 -0.00301
O20 0.00253 -0.00099 0.00116
O21 -0.00139 0.00192 -0.00477
O22 0.00004 0.00019 0.00051
O23 -0.00199 0.00043 0.00012
O24 0.00112 0.00130 0.00083
Al1 -0.08399 0.03833 0.05621
Al2 0.00093 -0.00088 -0.00091
Al3 0.00014 0.00511 -0.00157
Al4 0.00237 0.00092 -0.00001
Al5 -0.00424 -0.00024 -0.00089
Al6 -0.04734 0.04096 0.00600
Al7 -0.00029 0.00139 0.00214
Al8 0.01049 -0.00504 0.00044
Sc1 -0.00146 0.00347 -0.01047
Sc2 0.02278 0.00616 -0.00025
Sc3 -0.00288 -0.00583 -0.00377
Sc4 -0.00378 -0.00112 0.00491
Sc5 0.00208 -0.00231 0.00531
Ce1 0.00121 0.00269 0.00539
Ce2 0.00264 0.00130 0.00355
Ce3 -0.01412 0.00373 0.00086

O13 moved by -0.00056 0.01499 0.00000
O1 0.00027 0.00441 -0.00244
O2 -0.00113 -0.00146 0.01744
O3 -0.00168 0.00130 -0.00267
O4 0.00359 -0.00950 -0.00200
O5 0.00038 0.00174 0.00046
O6 -0.00249 0.00119 -0.00093
O7 0.00212 0.00558 0.00021
O8 -0.01136 0.02873 0.00704
O9 0.00554 0.00247 -0.00313
O10 -0.03207 0.01408 -0.00772
O11 -0.00655 0.00804 0.00489
O12 0.00849 -0.00351 -0.00084
O13 0.12290 -0.30758 -0.09258
O14 -0.00627 0.01035 0.02272
O15 -0.00070 0.00783 -0.00204
O16 -0.00017 0.00382 0.00207
O17 0.00369 -0.00495 0.00456
O18 0.00763 0.03482 -0.00150
O19 -0.00044 -0.00242 -0.00178
O20 0.00133 -0.00518 -0.00128
O21 -0.00152 0.00222 -0.00473
O22 0.00058 0.00274 0.00190
O23 0.00127 -0.00334 -0.00052
O24 0.00022 0.00208 0.00206
Al1 -0.04396 0.06457 0.04550
Al2 0.00137 -0.00302 -0.00363
Al3 -0.00299 -0.00792 -0.00044
Al4 0.00057 -0.00365 -0.00151
Al5 -0.00665 -0.00183 -0.00682
Al6 -0.04409 0.15178 0.01664
Al7 0.00211 0.00257 0.00386
Al8 0.00161 0.00834 0.00191
Sc1 -0.00323 0.00258 -0.00034
Sc2 0.00249 -0.00631 0.00238
Sc3 -0.00139 -0.01752 0.00344
Sc4 -0.00212 -0.01574 -0.00095
Sc5 0.00251 -0.00256 0.00286
Ce1 -0.00179 0.01799 -0.00093
Ce2 0.00294 -0.00424 -0.00218
Ce3 -0.00097 0.02151 0.00100

O13 moved by 0.00056 -0.01499 0.00000
O1 0.00102 -0.00134 -0.00928
O2 0.00124 -0.00283 -0.01816
O3 -0.00373 -0.00097 0.00317
O4 -0.00365 0.00959 0.00543
O5 0.00096 -0.00125 -0.00201
O6 0.00059 0.00085 0.00267
O7 0.00218 -0.00536 -0.00202
O8 0.01143 -0.02623 -0.00922
O9 0.00653 -0.00491 0.00040
O10 0.02993 -0.01293 0.00850
O11 -0.00993 -0.00208 0.00125
O12 -0.00799 -0.00046 0.00607
O13 -0.11831 0.29303 0.09266
O14 0.00972 -0.01183 -0.02326
O15 -0.00090 -0.00893 0.00270
O16 -0.00102 -0.00287 -0.00003
O17 -0.00424 0.00449 -0.00482
O18 -0.00759 -0.03292 0.00582
O19 -0.00004 0.00109 -0.00048
O20 0.00179 0.00373 -0.00125
O21 0.00257 -0.00248 0.00194
O22 -0.00098 -0.00133 -0.00133
O23 -0.00276 0.00301 -0.00030
O24 0.00095 0.00068 0.00083
Al1 0.04570 -0.06745 -0.05179
Al2 -0.00058 0.00174 0.00502
Al3 0.00475 0.00967 -0.00165
Al4 0.00062 0.00363 0.00054
Al5 0.00323 0.00144 0.00938
Al6 0.03872 -0.13751 -0.01672
Al7 0.00048 0.00060 -0.00059
Al8 -0.00016 -0.00777 -0.00130
Sc1 -0.00162 -0.00208 -0.00648
Sc2 0.00267 -0.00010 0.00133
Sc3 0.00177 0.01411 -0.00013
Sc4 -0.00497 0.01992 -0.00289
Sc5 0.00149 0.00021 0.00194
Ce1 0.00513 -0.01922 -0.00438
Ce2 -0.00420 0.00365 0.00737
Ce3 -0.00077 -0.01859 0.00105

O13 moved by -0.00276 -0.00315 0.01440
O1 -0.00132 0.00447 0.00182
O2 -0.00335 0.01545 0.03155
O3 -0.00332 -0.00283 0.00579
O4 -0.02257 -0.00624 0.01228
O5 0.00175 0.00270 0.00604
O6 0.00080 -0.00564 0.01586
O7 0.00101 -0.00271 -0.00470
O8 -0.00224 0.00691 -0.00862
O9 0.00517 -0.00166 0.00029
O10 0.00813 -0.00559 -0.00968
O11 -0.00707 0.00417 -0.00014
O12 -0.01086 -0.00705 -0.00283
O13 0.10810 -0.03998 -0.20188
O14 -0.00570 0.01909 0.01452
O15 0.00074 -0.00812 -0.00357
O16 0.00087 0.00234 0.00239
O17 0.00395 0.00508 -0.00594
O18 -0.00076 -0.01022 -0.00517
O19 -0.00008 -0.00212 0.00505
O20 0.00497 0.00257 0.01006
O21 0.00569 -0.00590 0.00079
O22 0.00060 0.00094 0.00550
O23 -0.00706 0.00205 0.00498
O24 0.00086 0.00185 0.00520
Al1 -0.06056 0.02883 0.09412
Al2 0.00539 0.00047 -0.01388
Al3 0.00297 0.00578 0.00569
Al4 0.00098 -0.00169 -0.00203
Al5 -0.00480 -0.00418 -0.00699
Al6 -0.00775 -0.00308 0.03958
Al7 0.00032 0.00303 -0.00666
Al8 0.00135 -0.00172 0.00098
Sc1 -0.00078 0.00488 -0.01992
Sc2 0.00563 0.00348 0.01400
Sc3 0.00089 -0.00284 -0.00061
Sc4 -0.00732 0.00752 0.00879
Sc5 -0.00042 0.00070 -0.00652
Ce1 -0.00624 -0.00758 0.00526
Ce2 0.00291 -0.00420 -0.00106
Ce3 -0.01086 0.00105 0.00969

O13 moved by 0.00276 0.00315 -0.01440
O1 0.00261 -0.00143 -0.01354
O2 0.00343 -0.02035 -0.03267
O3 -0.00211 0.00328 -0.00522
O4 0.02307 0.00648 -0.00892
O5 -0.00042 -0.00226 -0.00750
O6 -0.00256 0.00753 -0.01387
O7 0.00325 0.00290 0.00281
O8 0.00195 -0.00404 0.00672
O9 0.00687 -0.00073 -0.00291
O10 -0.00953 0.00648 0.01070
O11 -0.00934 0.00175 0.00634
O12 0.01126 0.00291 0.00787
O13 -0.11236 0.04822 0.20460
O14 0.00915 -0.02036 -0.01530
O15 -0.00230 0.00687 0.00399
O16 -0.00202 -0.00138 -0.00040
O17 -0.00453 -0.00541 0.00558
O18 0.00063 0.01130 0.00962
O19 -0.00037 0.00079 -0.00729
O20 -0.00179 -0.00393 -0.01251
O21 -0.00454 0.00552 -0.00369
O22 -0.00100 0.00046 -0.00493
O23 0.00551 -0.00232 -0.00575
O24 0.00031 0.00094 -0.00227
Al1 0.06522 -0.03572 -0.10218
Al2 -0.00458 -0.00168 0.01530
Al3 -0.00128 -0.00402 -0.00766
Al4 0.00023 0.00170 0.00096
Al5 0.00139 0.00375 0.00962
Al6 0.00836 0.00093 -0.04247
Al7 0.00228 0.00008 0.00987
Al8 0.00015 0.00221 -0.00030
Sc1 -0.00409 -0.00452 0.01298
Sc2 -0.00041 -0.00995 -0.01032
Sc3 -0.00055 -0.00057 0.00359
Sc4 0.00025 -0.00322 -0.01231
Sc5 0.00439 -0.00299 0.01132
Ce1 0.00927 0.00608 -0.01101
Ce2 -0.00426 0.00353 0.00627
Ce3 0.00848 0.00115 -0.00508

O14 moved by 0.01500 -0.00001 0.00000
O1 -0.00515 0.00036 -0.01079
O2 -0.00050 -0.00298 -0.00241
O3 -0.00592 0.00011 -0.00080
O4 0.00217 0.00028 0.00342
O5 0.00143 0.00002 0.00029
O6 -0.00182 -0.00089 0.00136
O7 0.00770 -0.00300 0.00248
O8 0.00070 0.00193 -0.00147
O9 0.00853 -0.00080 -0.00050
O10 0.00275 0.00323 0.01586
O11 -0.00900 0.00234 0.00306
O12 -0.00086 -0.00087 0.00353
O13 -0.00215 -0.00734 -0.00953
O14 -0.15220 -0.01803 -0.04669
O15 -0.00506 -0.00290 -0.00008
O16 0.02656 0.01467 0.01337
O17 0.01177 0.00181 0.00328
O18 0.00527 0.00835 -0.01331
O19 0.00285 0.00039 -0.00070
O20 0.00773 -0.01472 0.02397
O21 0.00273 0.00106 -0.00111
O22 0.00100 -0.00465 -0.00274
O23 0.00401 0.00965 -0.00734
O24 0.00227 0.00366 -0.00484
Al1 -0.00293 -0.00018 0.00049
Al2 0.00289 0.00081 0.00226
Al3 0.00314 0.00422 -0.00241
Al4 -0.00233 0.00094 -0.00017
Al5 0.06541 0.01088 0.05318
Al6 0.03708 -0.00251 -0.02083
Al7 0.00160 0.00029 0.00615
Al8 -0.00539 -0.00349 -0.00206
Sc1 -0.00258 0.00387 -0.01014
Sc2 -0.00906 -0.00253 -0.00073
Sc3 0.00200 -0.00393 0.00652
Sc4 -0.00812 -0.00620 0.00015
Sc5 -0.00269 -0.00448 -0.00052
Ce1 0.00300 -0.00350 -0.00391
Ce2 0.00077 0.00586 0.00223
Ce3 0.01242 0.00828 0.00145

O14 moved by -0.01500 0.00001 0.00000
O1 0.00655 0.00261 -0.00098
O2 0.00068 -0.00158 0.00165
O3 0.00052 0.00027 0.00135
O4 -0.00190 -0.00002 -0.00017
O5 -0.00013 0.00042 -0.00179
O6 -0.00005 0.00294 0.00034
O7 -0.00352 0.00322 -0.00441
O8 -0.00094 0.00079 -0.00051
O9 0.00349 -0.00161 -0.00219
O10 -0.00433 -0.00211 -0.01496
O11 -0.00741 0.00356 0.00315
O12 0.00143 -0.00326 0.00154
O13 0.00281 0.00878 0.01037
O14 0.15683 0.01481 0.03988
O15 0.00344 0.00170 0.00063
O16 -0.02781 -0.01341 -0.01117
O17 -0.01238 -0.00235 -0.00371
O18 -0.00547 -0.00702 0.01761
O19 -0.00326 -0.00169 -0.00162
O20 -0.00472 0.01311 -0.02645
O21 -0.00178 -0.00140 -0.00180
O22 -0.00135 0.00615 0.00323
O23 -0.00537 -0.01016 0.00657
O24 -0.00109 -0.00089 0.00794
Al1 0.00234 -0.00220 -0.00427
Al2 -0.00219 -0.00204 -0.00080
Al3 -0.00152 -0.00254 0.00039
Al4 0.00357 -0.00098 -0.00091
Al5 -0.06744 -0.01004 -0.04637
Al6 -0.03727 0.00125 0.01831
Al7 0.00094 0.00292 -0.00297
Al8 0.00683 0.00421 0.00262
Sc1 -0.00226 -0.00349 0.00341
Sc2 0.01426 -0.00406 0.00458
Sc3 -0.00164 0.00053 -0.00339
Sc4 0.00121 0.01037 -0.00380
Sc5 0.00673 0.00209 0.00532
Ce1 0.00000 0.00220 -0.00136
Ce2 -0.00361 -0.00584 0.00384
Ce3 -0.01417 -0.00525 0.00091

O14 moved by -0.00056 0.01499 0.00000
O1 0.00022 0.00211 0.00956
O2 -0.00047 0.00084 0.00333
O3 -0.00184 -0.00226 -0.00173
O4 -0.00138 -0.00047 0.00121
O5 0.00115 0.00182 0.00122
O6 -0.00196 0.00681 -0.00303
O7 0.00038 0.00133 -0.00407
O8 -0.00021 0.00515 -0.00186
O9 0.00704 -0.00281 -0.00298
O10 0.00070 -0.00632 0.00067
O11 -0.00864 0.00403 0.00259
O12 0.00142 0.00272 0.00487
O13 -0.00716 0.01177 0.02192
O14 -0.00894 -0.10575 -0.04356
O15 0.00163 0.02752 0.00066
O16 0.01352 0.00924 0.00937
O17 -0.00157 -0.00536 -0.00064
O18 0.00608 -0.00038 -0.00810
O19 -0.00032 0.00133 -0.00163
O20 -0.00970 0.00014 -0.02242
O21 -0.00221 0.00552 -0.00061
O22 -0.00048 0.00519 0.00186
O23 0.00880 0.00250 -0.00798
O24 -0.00006 -0.00178 0.00359
Al1 0.00442 -0.00590 -0.00668
Al2 0.00011 -0.00814 -0.00212
Al3 0.00457 -0.00636 0.00254
Al4 0.00116 0.00056 -0.00096
Al5 0.00883 0.04069 0.02206
Al6 -0.00325 0.03298 0.01058
Al7 0.00078 0.00428 0.00616
Al8 -0.00280 -0.00149 -0.00176
Sc1 -0.00303 -0.00102 0.00301
Sc2 0.00119 0.00251 0.00315
Sc3 0.00025 -0.00072 0.00170
Sc4 -0.01038 -0.00871 0.00302
Sc5 0.00305 -0.01018 -0.00124
Ce1 -0.00116 -0.00279 -0.00662
Ce2 -0.00051 0.01332 0.00461
Ce3 0.00079 -0.01193 0.00030

O14 moved by 0.00056 -0.01499 0.00000
O1 0.00110 0.00083 -0.02124
O2 0.00061 -0.00542 -0.00413
O3 -0.00358 0.00267 0.00228
O4 0.00167 0.00077 0.00207
O5 0.00014 -0.00143 -0.00276
O6 0.00015 -0.00488 0.00491
O7 0.00384 -0.00117 0.00224
O8 -0.00001 -0.00247 -0.00015
O9 0.00500 0.00040 0.00029
O10 -0.00232 0.00749 0.00038
O11 -0.00778 0.00184 0.00355
O12 -0.00093 -0.00686 0.00016
O13 0.00810 -0.01039 -0.02154
O14 0.01234 0.10604 0.04107
O15 -0.00323 -0.02857 -0.00039
O16 -0.01456 -0.00839 -0.00728
O17 0.00105 0.00509 0.00044
O18 -0.00619 0.00157 0.01254
O19 -0.00009 -0.00263 -0.00070
O20 0.01288 -0.00150 0.01983
O21 0.00332 -0.00589 -0.00231
O22 0.00012 -0.00380 -0.00130
O23 -0.01027 -0.00283 0.00730
O24 0.00124 0.00457 -0.00067
Al1 -0.00508 0.00354 0.00295
Al2 0.00068 0.00697 0.00357
Al3 -0.00280 0.00811 -0.00450
Al4 0.00005 -0.00055 -0.00005
Al5 -0.01222 -0.04155 -0.01924
Al6 0.00341 -0.03416 -0.01260
Al7 0.00179 -0.00118 -0.00292
Al8 0.00430 0.00198 0.00232
Sc1 -0.00184 0.00132 -0.00978
Sc2 0.00401 -0.00904 0.00054
Sc3 0.00011 -0.00263 0.00146
Sc4 0.00323 0.01302 -0.00669
Sc5 0.00092 0.00792 0.00608
Ce1 0.00429 0.00151 0.00138
Ce2 -0.00101 -0.01399 0.00050
Ce3 -0.00240 0.01368 0.00239

O14 moved by -0.00276 -0.00315 0.01440
O1 -0.00142 0.01533 0.02070
O2 -0.00203 0.00134 0.00773
O3 -0.00398 0.00082 0.00698
O4 0.00039 0.00049 0.00724
O5 0.00247 0.00190 0.00429
O6 -0.00086 0.00202 0.00158
O7 0.00278 -0.00088 -0.00650
O8 -0.00123 0.00159 0.00077
O9 0.00508 -0.00199 0.00590
O10 0.01665 0.00582 0.02472
O11 -0.00720 0.00216 0.00586
O12 0.00091 -0.00144 -0.00085
O13 -0.00777 0.02152 0.01537
O14 -0.01161 -0.01781 -0.39802
O15 -0.00111 -0.01087 -0.00503
O16 -0.00242 0.00632 -0.00668
O17 -0.00315 0.00066 -0.00963
O18 -0.01624 -0.01487 0.02529
O19 0.00065 -0.00237 0.00497
O20 0.02267 -0.02043 0.02377
O21 0.00022 -0.00212 -0.00600
O22 -0.00186 0.00437 0.00122
O23 -0.01056 -0.01027 0.00131
O24 -0.00048 0.00113 0.00752
Al1 0.00438 -0.00485 -0.00939
Al2 0.00340 -0.00951 -0.00314
Al3 -0.00175 0.00472 -0.00035
Al4 0.00067 -0.00001 -0.00736
Al5 0.03751 0.01427 0.10684
Al6 -0.02916 0.00405 0.16739
Al7 0.00155 0.00359 -0.00665
Al8 0.00217 0.00006 0.00990
Sc1 -0.00127 0.00555 -0.01996
Sc2 -0.00116 -0.00324 0.00375
Sc3 -0.00033 0.00405 -0.01788
Sc4 0.00229 0.01175 0.00936
Sc5 0.00237 -0.00235 0.00012
Ce1 -0.00145 -0.00971 -0.01317
Ce2 0.00245 -0.00431 0.02257
Ce3 -0.00153 0.00357 0.02546

O14 moved by 0.00276 0.00315 -0.01440
O1 0.00277 -0.01200 -0.03206
O2 0.00215 -0.00586 -0.00852
O3 -0.00144 -0.00046 -0.00647
O4 -0.00015 -0.00026 -0.00397
O5 -0.00115 -0.00141 -0.00588
O6 -0.00101 0.00001 0.00010
O7 0.00146 0.00109 0.00478
O8 0.00103 0.00114 -0.00272
O9 0.00699 -0.00041 -0.00862
O10 -0.01859 -0.00477 -0.02410
O11 -0.00924 0.00378 0.00037
O12 -0.00039 -0.00267 0.00606
O13 0.00860 -0.02037 -0.01468
O14 0.00774 0.01626 0.41135
O15 -0.00050 0.00979 0.00570
O16 0.00092 -0.00558 0.00859
O17 0.00264 -0.00106 0.00944
O18 0.01646 0.01640 -0.02127
O19 -0.00109 0.00105 -0.00733
O20 -0.01909 0.01880 -0.02628
O21 0.00076 0.00181 0.00313
O22 0.00143 -0.00299 -0.00075
O23 0.00901 0.00979 -0.00219
O24 0.00166 0.00167 -0.00459
Al1 -0.00502 0.00248 0.00564
Al2 -0.00260 0.00821 0.00470
Al3 0.00344 -0.00303 -0.00176
Al4 0.00054 -0.00002 0.00637
Al5 -0.03663 -0.01248 -0.09917
Al6 0.03269 -0.00725 -0.18931
Al7 0.00102 -0.00042 0.00991
Al8 -0.00073 0.00051 -0.00930
Sc1 -0.00357 -0.00513 0.01325
Sc2 0.00641 -0.00330 -0.00017
Sc3 0.00070 -0.00749 0.02109
Sc4 -0.00931 -0.00759 -0.01327
Sc5 0.00163 0.00010 0.00482
Ce1 0.00464 0.00839 0.00780
Ce2 -0.00394 0.00390 -0.01734
Ce3 -0.00022 -0.00065 -0.02336

O15 moved by 0.01500 -0.00001 0.00000
O1 -0.00126 0.00240 -0.00691
O2 -0.00347 -0.00133 -0.00227
O3 -0.00344 -0.00116 -0.00141
O4 0.00196 0.00096 0.00219
O5 0.00358 0.00002 0.00214
O6 -0.00321 0.00135 0.00189
O7 0.05591 0.00303 0.00400
O8 0.00488 0.00953 -0.02139
O9 0.00910 -0.00157 -0.00186
O10 -0.00081 0.00045 0.00076
O11 -0.00570 0.00423 0.02020
O12 0.02929 -0.03182 0.01158
O13 -0.00312 0.00063 0.00131
O14 -0.00248 0.00149 -0.00107
O15 -0.37186 0.03477 -0.10168
O16 0.00954 -0.00943 0.01450
O17 0.00296 -0.00135 -0.00137
O18 0.00060 -0.01208 -0.00805
O19 0.00087 -0.00087 0.00047
O20 0.00027 -0.00188 -0.00243
O21 0.02037 0.02000 0.01018
O22 0.00935 0.00143 -0.00806
O23 0.00031 -0.00054 -0.00231
O24 0.00087 0.00228 0.00265
Al1 0.00172 -0.00887 0.00060
Al2 0.00410 -0.00077 0.00555
Al3 0.15262 -0.01090 0.08449
Al4 -0.00464 -0.00132 -0.00442
Al5 0.00425 0.00446 0.00012
Al6 0.00772 0.00110 -0.00416
Al7 0.00199 0.00121 0.00225
Al8 -0.01425 -0.00049 0.01080
Sc1 -0.00318 0.00057 -0.00349
Sc2 -0.00396 -0.00332 -0.00028
Sc3 0.00524 0.00097 0.00962
Sc4 0.08471 -0.00221 -0.01290
Sc5 -0.00556 -0.00121 -0.00731
Ce1 0.00142 0.00327 -0.01007
Ce2 -0.01039 -0.00825 0.00783
Ce3 0.02373 0.00524 0.00831

O15 moved by -0.01500 0.00001 0.00000
O1 0.00259 0.00064 -0.00485
O2 0.00359 -0.00319 0.00145
O3 -0.00197 0.00151 0.00190
O4 -0.00172 -0.00070 0.00103
O5 -0.00224 0.00043 -0.00365
O6 0.00126 0.00062 -0.00032
O7 -0.05143 -0.00323 -0.00594
O8 -0.00520 -0.00660 0.01899
O9 0.00297 -0.00085 -0.00090
O10 -0.00084 0.00065 0.00017
O11 -0.01047 0.00174 -0.01374
O12 -0.02885 0.02814 -0.00674
O13 0.00387 0.00065 -0.00050
O14 0.00598 -0.00300 0.00021
O15 0.37326 -0.03487 0.11497
O16 -0.01079 0.01012 -0.01211
O17 -0.00349 0.00092 0.00112
O18 -0.00094 0.01318 0.01228
O19 -0.00131 -0.00040 -0.00280
O20 0.00271 0.00026 -0.00037
O21 -0.01905 -0.01974 -0.01269
O22 -0.00967 -0.00005 0.00861
O23 -0.00158 0.00023 0.00149
O24 0.00032 0.00050 0.00036
Al1 -0.00225 0.00640 -0.00436
Al2 -0.00342 -0.00050 -0.00391
Al3 -0.16431 0.01304 -0.09710
Al4 0.00579 0.00128 0.00337
Al5 -0.00750 -0.00480 0.00257
Al6 -0.00729 -0.00241 0.00098
Al7 0.00055 0.00195 0.00101
Al8 0.01559 0.00099 -0.01024
Sc1 -0.00165 -0.00017 -0.00314
Sc2 0.00917 -0.00308 0.00409
Sc3 -0.00478 -0.00432 -0.00634
Sc4 -0.08192 0.00453 0.00725
Sc5 0.00959 -0.00113 0.01198
Ce1 0.00165 -0.00458 0.00473
Ce2 0.00910 0.00792 -0.00293
Ce3 -0.02531 -0.00205 -0.00594

O15 moved by -0.00056 0.01499 0.00000
O1 0.00047 0.00220 -0.00866
O2 0.00017 -0.00393 -0.00070
O3 -0.00316 0.00217 0.00320
O4 0.00054 0.00227 0.00283
O5 0.00096 -0.00169 -0.00053
O6 0.00069 -0.00319 0.00775
O7 0.01061 0.00256 0.00258
O8 0.00219 -0.00645 -0.00037
O9 0.00506 -0.00065 0.00188
O10 -0.00076 0.00619 0.00306
O11 -0.00599 -0.00427 0.00695
O12 -0.02750 0.01229 -0.00721
O13 0.00135 0.00910 -0.00551
O14 -0.00033 0.02701 -0.00535
O15 0.04740 -0.11165 -0.00970
O16 -0.00896 0.00329 -0.00815
O17 -0.00061 0.00716 -0.00148
O18 -0.01005 0.01118 0.01461
O19 0.00005 -0.00120 -0.00028
O20 0.00739 0.01117 0.00909
O21 0.01120 -0.00710 -0.00014
O22 0.00037 -0.00381 -0.00126
O23 -0.00647 0.00438 0.00333
O24 0.00104 0.00319 0.00175
Al1 -0.00307 0.00032 0.00203
Al2 0.00170 0.00415 0.00222
Al3 -0.01483 0.04025 -0.01009
Al4 -0.00013 -0.00031 -0.00252
Al5 0.00197 -0.01194 0.01060
Al6 0.00138 -0.02092 -0.00655
Al7 0.00133 0.00013 -0.00249
Al8 0.00539 -0.00575 -0.00287
Sc1 -0.00195 -0.00051 -0.01019
Sc2 0.00483 -0.01241 -0.00113
Sc3 0.00085 0.00087 -0.00497
Sc4 -0.01278 0.02816 0.00288
Sc5 0.00052 0.00649 0.00283
Ce1 0.00271 -0.00269 0.00310
Ce2 -0.00624 -0.01023 0.01080
Ce3 -0.00730 0.02420 -0.00137

O15 moved by 0.00056 -0.01499 0.00000
O1 0.00078 0.00092 -0.00307
O2 -0.00012 -0.00060 -0.00005
O3 -0.00227 -0.00175 -0.00263
O4 -0.00035 -0.00204 0.00053
O5 0.00037 0.00210 -0.00096
O6 -0.00254 0.00513 -0.00592
O7 -0.00640 -0.00207 -0.00443
O8 -0.00250 0.00907 -0.00146
O9 0.00699 -0.00170 -0.00453
O10 -0.00097 -0.00504 -0.00217
O11 -0.01029 0.01023 -0.00044
O12 0.02755 -0.01631 0.01230
O13 -0.00054 -0.00772 0.00610
O14 0.00392 -0.02884 0.00465
O15 -0.05016 0.10762 0.00785
O16 0.00790 -0.00220 0.01008
O17 0.00014 -0.00742 0.00126
O18 0.01013 -0.00985 -0.01038
O19 -0.00054 -0.00013 -0.00198
O20 -0.00409 -0.01233 -0.01128
O21 -0.00996 0.00663 -0.00271
O22 -0.00067 0.00528 0.00181
O23 0.00483 -0.00471 -0.00404
O24 0.00012 -0.00038 0.00116
Al1 0.00239 -0.00256 -0.00573
Al2 -0.00090 -0.00539 -0.00075
Al3 0.01765 -0.03878 0.00882
Al4 0.00126 0.00028 0.00140
Al5 -0.00542 0.01139 -0.00807
Al6 -0.00102 0.01963 0.00378
Al7 0.00127 0.00295 0.00571
Al8 -0.00391 0.00635 0.00350
Sc1 -0.00287 0.00096 0.00328
Sc2 0.00038 0.00577 0.00477
Sc3 -0.00044 -0.00438 0.00801
Sc4 0.00590 -0.02369 -0.00652
Sc5 0.00348 -0.00877 0.00203
Ce1 0.00067 0.00139 -0.00868
Ce2 0.00481 0.00928 -0.00557
Ce3 0.00545 -0.01831 0.00435

O15 moved by -0.00276 -0.00315 0.01440
O1 0.00060 -0.00118 0.00050
O2 -0.00018 -0.00374 0.00528
O3 -0.00305 0.00260 0.00368
O4 -0.00005 -0.00112 0.00385
O5 0.00171 -0.00262 0.00663
O6 0.00232 0.00706 0.01209
O7 -0.00907 0.00288 -0.00778
O8 -0.01002 -0.00141 0.01014
O9 0.00623 0.00182 0.00215
O10 -0.00059 0.00203 -0.00049
O11 0.00562 0.00406 0.02657
O12 0.00734 -0.00711 -0.00724
O13 0.00122 -0.00331 -0.00279
O14 0.00266 -0.00660 -0.00459
O15 -0.04248 0.00371 -0.12975
O16 0.00821 -0.00180 0.00058
O17 -0.00060 -0.00077 -0.00391
O18 -0.00557 0.00957 0.00489
O19 0.00040 0.00022 0.00175
O20 0.00288 -0.00005 0.00242
O21 0.00383 -0.00096 -0.00864
O22 -0.01051 -0.00007 0.00885
O23 -0.00280 0.00032 -0.00019
O24 0.00009 0.00197 0.00650
Al1 -0.00021 0.00602 -0.00614
Al2 0.00226 0.00047 -0.01409
Al3 0.06698 -0.00761 0.07858
Al4 -0.00296 -0.00166 -0.00979
Al5 -0.00519 0.00577 -0.00324
Al6 -0.00258 -0.00376 0.00724
Al7 0.00119 0.00023 -0.00121
Al8 0.00104 0.00112 0.00517
Sc1 -0.00240 -0.00371 -0.01117
Sc2 0.00446 -0.00603 0.00381
Sc3 0.00261 -0.00660 -0.01157
Sc4 -0.03048 0.00091 0.02514
Sc5 0.00216 -0.00289 -0.00249
Ce1 0.00016 0.00450 -0.00773
Ce2 0.00651 0.00878 0.00297
Ce3 -0.00174 -0.00104 0.01402

O15 moved by 0.00276 0.00315 -0.01440
O1 0.00071 0.00416 -0.01216
O2 0.00028 -0.00077 -0.00604
O3 -0.00237 -0.00222 -0.00315
O4 0.00028 0.00139 -0.00054
O5 -0.00040 0.00309 -0.00819
O6 -0.00412 -0.00491 -0.01020
O7 0.01336 -0.00259 0.00599
O8 0.01003 0.00417 -0.01223
O9 0.00580 -0.00424 -0.00484
O10 -0.00112 -0.00089 0.00144
O11 -0.02233 0.00181 -0.02074
O12 -0.00671 0.00286 0.01254
O13 -0.00044 0.00472 0.00352
O14 0.00086 0.00496 0.00367
O15 0.04282 -0.00411 0.13019
O16 -0.00934 0.00270 0.00142
O17 0.00009 0.00036 0.00366
O18 0.00552 -0.00832 -0.00044
O19 -0.00084 -0.00151 -0.00406
O20 0.00019 -0.00149 -0.00511
O21 -0.00289 0.00062 0.00569
O22 0.00992 0.00148 -0.00822
O23 0.00142 -0.00066 -0.00066
O24 0.00109 0.00079 -0.00359
Al1 -0.00045 -0.00843 0.00238
Al2 -0.00145 -0.00173 0.01541
Al3 -0.06776 0.00909 -0.08063
Al4 0.00418 0.00167 0.00879
Al5 0.00171 -0.00606 0.00587
Al6 0.00298 0.00239 -0.01028
Al7 0.00138 0.00292 0.00450
Al8 0.00041 -0.00049 -0.00456
Sc1 -0.00245 0.00404 0.00442
Sc2 0.00078 -0.00057 -0.00020
Sc3 -0.00227 0.00326 0.01473
Sc4 0.02390 0.00306 -0.02845
Sc5 0.00184 0.00054 0.00739
Ce1 0.00307 -0.00590 0.00226
Ce2 -0.00768 -0.00926 0.00222
Ce3 0.00002 0.00407 -0.01178

O16 moved by 0.01500 -0.00001 0.00000
O1 0.02469 0.00623 -0.02094
O2 0.00222 -0.00373 0.00035
O3 -0.00065 0.00094 0.00057
O4 -0.00091 -0.00032 0.00033
O5 -0.00315 -0.00076 0.00345
O6 0.00054 -0.00362 -0.00235
O7 0.01109 0.00504 -0.01870
O8 -0.00050 -0.00020 0.00140
O9 0.00405 -0.00124 -0.00272
O10 0.00176 0.00003 0.00176
O11 -0.00603 0.00383 0.00393
O12 0.00303 -0.00237 0.00251
O13 -0.00038 0.00110 0.00181
O14 0.02900 0.01410 0.00621
O15 0.00939 -0.00851 0.00952
O16 -0.23942 -0.11120 0.03400
O17 -0.00196 -0.00565 -0.00538
O18 -0.00213 0.00132 0.00427
O19 0.00015 0.00318 0.00187
O20 -0.00127 0.00676 -0.00421
O21 -0.00535 0.00231 -0.00354
O22 0.01892 0.01176 0.01048
O23 0.00187 -0.00316 -0.00086
O24 0.00187 -0.00087 0.00733
Al1 0.00063 -0.00020 -0.00196
Al2 -0.01241 0.00764 0.00003
Al3 -0.00857 -0.00305 -0.00219
Al4 0.00288 0.00031 -0.00225
Al5 0.11015 0.07569 -0.03030
Al6 0.00009 -0.00211 -0.00887
Al7 -0.00108 0.00194 0.00061
Al8 0.00009 0.00185 0.00096
Sc1 -0.00038 -0.00063 0.00067
Sc2 0.00441 -0.00093 0.00788
Sc3 -0.00067 -0.00373 0.00444
Sc4 0.01878 0.00407 -0.00591
Sc5 0.02675 0.00478 0.00533
Ce1 0.00050 -0.00086 -0.00496
Ce2 0.01406 -0.00078 0.00447
Ce3 -0.00207 0.00105 0.00098

O16 moved by -0.01500 0.00001 0.00000
O1 -0.02353 -0.00328 0.00959
O2 -0.00207 -0.00080 -0.00105
O3 -0.00476 -0.00057 -0.00003
O4 0.00116 0.00054 0.00292
O5 0.00444 0.00128 -0.00520
O6 -0.00230 0.00564 0.00413
O7 -0.00680 -0.00470 0.01650
O8 0.00030 0.00284 -0.00320
O9 0.00799 -0.00116 0.00000
O10 -0.00351 0.00110 -0.00083
O11 -0.01040 0.00218 0.00227
O12 -0.00252 -0.00179 0.00268
O13 0.00120 0.00027 -0.00117
O14 -0.02543 -0.01603 -0.00735
O15 -0.01097 0.00746 -0.00920
O16 0.24151 0.12135 -0.03514
O17 0.00136 0.00527 0.00511
O18 0.00207 0.00004 0.00018
O19 -0.00063 -0.00454 -0.00430
O20 0.00447 -0.00820 0.00155
O21 0.00628 -0.00284 0.00070
O22 -0.01901 -0.00989 -0.00960
O23 -0.00322 0.00272 0.00008
O24 -0.00078 0.00358 -0.00428
Al1 -0.00136 -0.00211 -0.00178
Al2 0.01311 -0.00896 0.00135
Al3 0.01024 0.00476 0.00019
Al4 -0.00161 -0.00039 0.00126
Al5 -0.11974 -0.08398 0.03606
Al6 0.00025 0.00076 0.00592
Al7 0.00370 0.00126 0.00260
Al8 0.00148 -0.00123 -0.00040
Sc1 -0.00450 0.00099 -0.00739
Sc2 0.00089 -0.00557 -0.00414
Sc3 0.00101 0.00033 -0.00138
Sc4 -0.02576 0.00014 0.00202
Sc5 -0.02272 -0.00699 -0.00032
Ce1 0.00273 -0.00064 -0.00036
Ce2 -0.01272 -0.00114 0.00070
Ce3 0.00016 0.00232 0.00134

O16 moved by -0.00056 0.01499 0.00000
O1 0.00499 -0.00675 -0.01195
O2 0.00007 -0.00274 0.00034
O3 -0.00216 0.00196 -0.00088
O4 -0.00034 0.00277 0.00235
O5 0.00087 -0.00919 0.00812
O6 -0.00776 0.01070 0.00545
O7 0.00593 -0.00767 -0.00231
O8 -0.00010 0.00567 -0.01016
O9 0.00611 -0.00245 -0.00254
O10 -0.00059 0.00121 0.00399
O11 -0.00796 0.00135 0.00180
O12 0.00053 0.00127 0.00255
O13 -0.00018 0.00402 0.00285
O14 0.01471 0.00806 0.01025
O15 -0.01095 0.00207 -0.00379
O16 -0.10522 -0.24428 0.02457
O17 -0.00437 0.01064 0.00793
O18 -0.00076 -0.00467 0.00377
O19 0.00282 0.01618 0.00865
O20 0.01241 0.02990 -0.01329
O21 0.00334 0.03008 -0.01065
O22 0.01701 -0.00718 0.00122
O23 0.00037 0.00558 -0.00127
O24 -0.00102 0.00417 -0.00541
Al1 0.00058 -0.00553 -0.00281
Al2 -0.00055 0.00687 -0.00247
Al3 0.00293 0.00185 0.00073
Al4 -0.00073 0.00619 0.00425
Al5 0.07063 0.10283 -0.02441
Al6 0.00051 -0.00087 -0.01227
Al7 -0.00147 -0.00627 0.00428
Al8 -0.00489 -0.01267 0.00215
Sc1 0.00018 -0.01170 0.00378
Sc2 0.00367 0.00034 -0.00402
Sc3 0.00111 0.00224 0.00619
Sc4 -0.00374 0.02568 0.00064
Sc5 0.00592 0.03932 0.00873
Ce1 0.00067 -0.00316 -0.00805
Ce2 -0.00485 0.02174 0.00473
Ce3 0.00232 -0.01757 -0.00305

O16 moved by 0.00056 -0.01499 0.00000
O1 -0.00345 0.00983 0.00004
O2 0.00006 -0.00183 -0.00111
O3 -0.00327 -0.00153 0.00145
O4 0.00056 -0.00254 0.00096
O5 0.00043 0.00949 -0.00969
O6 0.00576 -0.00870 -0.00364
O7 -0.00184 0.00778 0.00067
O8 -0.00010 -0.00296 0.00822
O9 0.00592 0.00008 -0.00013
O10 -0.00112 -0.00004 -0.00301
O11 -0.00847 0.00459 0.00444
O12 0.00003 -0.00546 0.00261
O13 0.00096 -0.00262 -0.00217
O14 -0.01131 -0.00949 -0.01110
O15 0.00935 -0.00333 0.00429
O16 0.10932 0.24557 -0.02657
O17 0.00395 -0.01103 -0.00832
O18 0.00068 0.00599 0.00066
O19 -0.00319 -0.01722 -0.01081
O20 -0.00953 -0.03172 0.01084
O21 -0.00225 -0.02972 0.00747
O22 -0.01723 0.00839 -0.00075
O23 -0.00174 -0.00584 0.00044
O24 0.00226 -0.00134 0.00836
Al1 -0.00124 0.00321 -0.00092
Al2 0.00129 -0.00795 0.00397
Al3 -0.00122 -0.00005 -0.00277
Al4 0.00194 -0.00621 -0.00526
Al5 -0.08085 -0.10768 0.02961
Al6 -0.00013 -0.00049 0.00918
Al7 0.00398 0.00936 -0.00104
Al8 0.00625 0.01322 -0.00155
Sc1 -0.00495 0.01204 -0.01064
Sc2 0.00158 -0.00700 0.00766
Sc3 -0.00074 -0.00569 -0.00300
Sc4 -0.00337 -0.02089 -0.00552
Sc5 -0.00096 -0.03840 -0.00131
Ce1 0.00251 0.00175 0.00261
Ce2 0.00415 -0.02234 0.00045
Ce3 -0.00400 0.02080 0.00541

O16 moved by -0.00276 -0.00315 0.01440
O1 -0.02128 -0.00172 0.00414
O2 0.00127 -0.00216 0.00443
O3 -0.00243 0.00110 0.00391
O4 -0.00066 0.00054 0.00652
O5 0.00605 0.00762 0.02373
O6 -0.00413 0.00551 -0.00036
O7 -0.01786 -0.00021 0.01473
O8 -0.00064 -0.00819 0.02043
O9 0.00443 -0.00178 0.00481
O10 -0.00184 0.00393 0.00359
O11 -0.00726 0.00118 0.01050
O12 -0.00062 -0.00509 0.00386
O13 0.00185 0.00094 0.00141
O14 0.00565 0.00297 -0.00740
O15 0.01205 -0.00784 -0.00040
O16 0.10335 0.10033 -0.15810
O17 -0.00296 0.00322 -0.00076
O18 0.00315 0.00464 0.01309
O19 0.00183 0.00431 0.00419
O20 -0.00488 -0.01930 -0.00214
O21 -0.00107 -0.01652 -0.00924
O22 0.00228 0.00090 -0.00674
O23 -0.00098 -0.00024 -0.00455
O24 0.00378 -0.00210 0.00326
Al1 -0.00183 0.00393 -0.00686
Al2 0.00531 -0.00794 -0.00142
Al3 0.00261 0.00584 -0.00596
Al4 -0.00187 0.00581 -0.01257
Al5 -0.07361 -0.07029 0.06015
Al6 -0.00360 -0.00521 -0.00193
Al7 -0.00171 0.00326 0.00390
Al8 0.00434 0.00231 0.00369
Sc1 -0.00027 0.00125 -0.01188
Sc2 0.00552 -0.01063 -0.00847
Sc3 -0.00112 -0.00294 -0.01497
Sc4 -0.00917 0.00125 0.00771
Sc5 -0.00008 -0.00147 0.03108
Ce1 -0.00071 -0.00426 -0.01332
Ce2 -0.00167 -0.00183 0.02544
Ce3 -0.00116 0.00886 0.01248

O16 moved by 0.00276 0.00315 -0.01440
O1 0.02230 0.00470 -0.01591
O2 -0.00115 -0.00236 -0.00529
O3 -0.00299 -0.00076 -0.00344
O4 0.00092 -0.00026 -0.00328
O5 -0.00464 -0.00701 -0.02500
O6 0.00229 -0.00356 0.00206
O7 0.02264 0.00036 -0.01686
O8 0.00045 0.01110 -0.02285
O9 0.00763 -0.00066 -0.00756
O10 0.00013 -0.00284 -0.00265
O11 -0.00915 0.00473 -0.00436
O12 0.00115 0.00102 0.00129
O13 -0.00106 0.00046 -0.00066
O14 -0.00204 -0.00436 0.00673
O15 -0.01389 0.00674 0.00104
O16 -0.10054 -0.09886 0.16385
O17 0.00245 -0.00361 0.00064
O18 -0.00332 -0.00347 -0.00886
O19 -0.00228 -0.00573 -0.00662
O20 0.00800 0.01778 -0.00061
O21 0.00208 0.01640 0.00655
O22 -0.00283 0.00038 0.00715
O23 -0.00039 -0.00004 0.00371
O24 -0.00254 0.00488 -0.00039
Al1 0.00122 -0.00641 0.00315
Al2 -0.00451 0.00668 0.00302
Al3 -0.00092 -0.00417 0.00393
Al4 0.00303 -0.00578 0.01159
Al5 0.06622 0.06621 -0.05758
Al6 0.00407 0.00396 -0.00127
Al7 0.00431 -0.00008 -0.00062
Al8 -0.00291 -0.00181 -0.00318
Sc1 -0.00460 -0.00084 0.00524
Sc2 -0.00033 0.00421 0.01215
Sc3 0.00153 -0.00038 0.01832
Sc4 0.00175 0.00498 -0.01481
Sc5 0.00426 -0.00010 -0.02612
Ce1 0.00383 0.00291 0.00806
Ce2 0.00046 0.00134 -0.02028
Ce3 -0.00059 -0.00576 -0.01026

O17 moved by 0.01500 -0.00001 0.00000
O1 0.00289 0.00140 -0.00473
O2 0.00091 -0.00165 0.00182
O3 0.00004 0.00092 0.00219
O4 -0.00373 0.00001 0.00596
O5 -0.00012 0.00092 -0.00118
O6 0.00025 0.00185 0.00063
O7 -0.00277 0.00246 -0.00340
O8 -0.00080 0.00225 0.00015
O9 0.00516 -0.00093 -0.00228
O10 0.00685 0.00404 -0.01086
O11 -0.00720 0.00294 0.00254
O12 0.00635 -0.01677 -0.00155
O13 0.01451 0.00514 0.00838
O14 0.01379 -0.00160 -0.00128
O15 0.00242 -0.00082 0.00045
O16 -0.00225 -0.00373 -0.00303
O17 -0.09800 0.05514 -0.03682
O18 0.00426 -0.00643 0.00902
O19 -0.00303 -0.00175 -0.00067
O20 0.00625 0.00069 -0.00853
O21 -0.00224 0.01155 -0.00641
O22 -0.00111 0.00679 0.00294
O23 0.00644 -0.01040 0.02036
O24 -0.00094 0.00080 0.00475
Al1 0.00009 -0.00567 -0.00934
Al2 -0.00211 -0.00075 -0.00118
Al3 -0.00202 0.00346 -0.00026
Al4 0.00256 -0.00092 -0.00085
Al5 -0.00863 0.00379 0.00520
Al6 -0.01761 0.00354 -0.00418
Al7 0.00266 0.00117 -0.00395
Al8 0.05460 -0.06021 0.02593
Sc1 -0.00243 -0.00053 -0.00195
Sc2 0.02502 0.00475 -0.00652
Sc3 -0.00113 -0.00156 -0.00257
Sc4 -0.00274 0.00348 -0.00274
Sc5 0.00615 -0.00109 0.00596
Ce1 -0.00047 0.00110 0.00079
Ce2 0.01735 0.00037 0.01199
Ce3 -0.01923 -0.00376 0.00524

O17 moved by -0.01500 0.00001 0.00000
O1 -0.00160 0.00166 -0.00699
O2 -0.00079 -0.00287 -0.00260
O3 -0.00545 -0.00053 -0.00166
O4 0.00400 0.00029 -0.00254
O5 0.00141 -0.00051 -0.00036
O6 -0.00210 0.00016 0.00114
O7 0.00698 -0.00232 0.00153
O8 0.00059 0.00047 -0.00214
O9 0.00690 -0.00154 -0.00030
O10 -0.00858 -0.00283 0.01160
O11 -0.00923 0.00296 0.00365
O12 -0.00587 0.01249 0.00669
O13 -0.01392 -0.00390 -0.00787
O14 -0.01030 0.00008 0.00050
O15 -0.00402 -0.00029 0.00006
O16 0.00110 0.00476 0.00508
O17 0.09867 -0.05460 0.03536
O18 -0.00434 0.00784 -0.00474
O19 0.00256 0.00043 -0.00164
O20 -0.00316 -0.00221 0.00606
O21 0.00333 -0.01182 0.00352
O22 0.00075 -0.00532 -0.00237
O23 -0.00790 0.00994 -0.02089
O24 0.00211 0.00196 -0.00183
Al1 -0.00082 0.00330 0.00565
Al2 0.00287 -0.00051 0.00264
Al3 0.00374 -0.00173 -0.00180
Al4 -0.00132 0.00094 -0.00017
Al5 0.00524 -0.00424 -0.00273
Al6 0.01811 -0.00492 0.00135
Al7 -0.00009 0.00195 0.00726
Al8 -0.05404 0.06002 -0.02510
Sc1 -0.00241 0.00092 -0.00489
Sc2 -0.02002 -0.01155 0.01061
Sc3 0.00146 -0.00183 0.00575
Sc4 -0.00434 0.00070 -0.00100
Sc5 -0.00215 -0.00126 -0.00109
Ce1 0.00375 -0.00239 -0.00618
Ce2 -0.01864 -0.00071 -0.00640
Ce3 0.01752 0.00703 -0.00311

O17 moved by -0.00056 0.01499 0.00000
O1 0.00364 0.00275 -0.00304
O2 -0.00013 -0.00097 0.00125
O3 -0.00304 -0.00227 -0.00341
O4 -0.00073 -0.00999 0.00660
O5 0.00132 0.00348 -0.00106
O6 -0.00030 0.00324 -0.00171
O7 0.00913 0.02998 -0.00364
O8 0.00068 0.00680 0.00190
O9 0.00336 0.00495 -0.01196
O10 0.01140 -0.00823 -0.00314
O11 -0.00788 0.00700 0.00475
O12 -0.01932 0.02549 0.01085
O13 0.00669 -0.00387 0.00587
O14 0.00328 -0.00589 -0.00025
O15 -0.00208 0.00667 0.00103
O16 -0.00606 0.01124 0.00605
O17 0.05433 -0.32629 0.11987
O18 -0.00794 0.00711 -0.00192
O19 0.00030 -0.00072 -0.00323
O20 0.00266 -0.00559 -0.00568
O21 0.00880 0.03251 -0.01268
O22 -0.00115 0.01192 0.00334
O23 -0.01408 -0.00115 -0.02249
O24 0.00054 -0.00302 0.00405
Al1 -0.00290 -0.00372 -0.01131
Al2 -0.00107 -0.00444 -0.00067
Al3 -0.00358 -0.01669 -0.00270
Al4 -0.00141 -0.00363 -0.00051
Al5 -0.00038 0.00509 -0.00071
Al6 -0.00010 0.00763 -0.00251
Al7 -0.00092 0.00546 0.01138
Al8 -0.04999 0.17790 -0.05304
Sc1 -0.00211 0.00402 0.00150
Sc2 0.00630 0.04905 -0.03500
Sc3 0.00272 -0.00494 0.00258
Sc4 0.00167 -0.01839 -0.00866
Sc5 0.00459 -0.01157 0.00865
Ce1 0.00362 0.00288 -0.01151
Ce2 0.00557 0.02526 0.00476
Ce3 -0.00543 0.00092 0.00641

O17 moved by 0.00056 -0.01499 0.00000
O1 -0.00233 0.00034 -0.00866
O2 0.00026 -0.00355 -0.00201
O3 -0.00238 0.00263 0.00393
O4 0.00098 0.01027 -0.00319
O5 -0.00001 -0.00304 -0.00047
O6 -0.00157 -0.00121 0.00348
O7 -0.00470 -0.02916 0.00172
O8 -0.00093 -0.00409 -0.00393
O9 0.00867 -0.00733 0.00924
O10 -0.01317 0.00924 0.00420
O11 -0.00852 -0.00111 0.00139
O12 0.02017 -0.02978 -0.00576
O13 -0.00584 0.00536 -0.00513
O14 0.00017 0.00426 -0.00065
O15 0.00047 -0.00783 -0.00051
O16 0.00481 -0.01029 -0.00389
O17 -0.06267 0.34110 -0.12585
O18 0.00776 -0.00584 0.00625
O19 -0.00073 -0.00056 0.00091
O20 0.00050 0.00411 0.00298
O21 -0.00791 -0.03324 0.01002
O22 0.00082 -0.01048 -0.00274
O23 0.01273 0.00097 0.02168
O24 0.00062 0.00572 -0.00108
Al1 0.00229 0.00124 0.00762
Al2 0.00184 0.00319 0.00213
Al3 0.00521 0.01842 0.00069
Al4 0.00262 0.00364 -0.00049
Al5 -0.00307 -0.00537 0.00340
Al6 0.00048 -0.00886 -0.00055
Al7 0.00346 -0.00230 -0.00804
Al8 0.05808 -0.19440 0.06102
Sc1 -0.00273 -0.00364 -0.00826
Sc2 -0.00080 -0.05446 0.03587
Sc3 -0.00234 0.00159 0.00062
Sc4 -0.00859 0.02266 0.00497
Sc5 -0.00061 0.00927 -0.00390
Ce1 -0.00046 -0.00429 0.00618
Ce2 -0.00630 -0.02525 0.00091
Ce3 0.00371 0.00213 -0.00414

O17 moved by -0.00276 -0.00315 0.01440
O1 0.00293 0.00253 0.00003
O2 0.00062 -0.00065 0.00445
O3 -0.00063 0.00164 0.00860
O4 0.00494 0.00991 0.02686
O5 0.00030 -0.00053 0.00635
O6 -0.00031 0.00124 0.00558
O7 -0.00213 -0.01650 -0.01496
O8 0.00077 0.00182 -0.00349
O9 0.00969 -0.01173 0.01908
O10 -0.02718 0.00203 0.00955
O11 -0.00872 0.00109 0.00432
O12 -0.00054 -0.00043 -0.00680
O13 0.00154 0.00549 -0.00601
O14 0.00241 0.00002 -0.00928
O15 -0.00238 -0.00335 -0.00424
O16 -0.00417 0.00661 0.00070
O17 -0.02967 0.17479 -0.21289
O18 0.00847 -0.00792 0.00135
O19 -0.00260 -0.00143 0.00752
O20 -0.00698 -0.00461 0.01345
O21 -0.00369 -0.02180 -0.00235
O22 -0.00051 0.00719 0.00505
O23 0.02474 -0.01547 0.02460
O24 -0.00160 0.00192 0.01105
Al1 -0.00818 -0.00911 -0.00229
Al2 -0.00176 -0.00119 -0.00553
Al3 0.00493 0.00591 0.00193
Al4 0.00627 0.00310 -0.00806
Al5 0.00359 -0.00452 -0.00140
Al6 0.00562 -0.00298 0.01240
Al7 0.00295 0.00151 -0.01580
Al8 0.02263 -0.08046 0.06402
Sc1 -0.00327 0.00280 -0.02553
Sc2 -0.00680 -0.04402 0.07445
Sc3 -0.00491 0.00152 -0.00695
Sc4 -0.00616 0.01139 0.01385
Sc5 0.00466 0.00033 -0.00822
Ce1 0.00781 -0.01147 -0.01214
Ce2 0.00345 -0.01325 0.02091
Ce3 0.00388 0.00861 0.00987

O17 moved by 0.00276 0.00315 -0.01440
O1 -0.00168 0.00054 -0.01183
O2 -0.00056 -0.00388 -0.00523
O3 -0.00483 -0.00125 -0.00812
O4 -0.00486 -0.01000 -0.02393
O5 0.00101 0.00099 -0.00794
O6 -0.00155 0.00075 -0.00391
O7 0.00648 0.01699 0.01339
O8 -0.00099 0.00095 0.00158
O9 0.00227 0.00956 -0.02219
O10 0.02609 -0.00103 -0.00869
O11 -0.00770 0.00488 0.00191
O12 0.00079 -0.00324 0.01212
O13 -0.00061 -0.00415 0.00691
O14 0.00110 -0.00169 0.00845
O15 0.00074 0.00233 0.00480
O16 0.00307 -0.00569 0.00126
O17 0.02632 -0.17752 0.22003
O18 -0.00873 0.00929 0.00314
O19 0.00216 0.00008 -0.00988
O20 0.00998 0.00314 -0.01605
O21 0.00478 0.02153 -0.00066
O22 0.00015 -0.00578 -0.00447
O23 -0.02569 0.01491 -0.02538
O24 0.00279 0.00089 -0.00827
Al1 0.00761 0.00676 -0.00165
Al2 0.00255 -0.00004 0.00702
Al3 -0.00327 -0.00440 -0.00408
Al4 -0.00518 -0.00319 0.00712
Al5 -0.00700 0.00413 0.00411
Al6 -0.00535 0.00184 -0.01562
Al7 -0.00037 0.00161 0.01921
Al8 -0.01954 0.07700 -0.06324
Sc1 -0.00156 -0.00236 0.01899
Sc2 0.01243 0.04314 -0.07809
Sc3 0.00538 -0.00502 0.01015
Sc4 -0.00083 -0.00728 -0.01774
Sc5 -0.00067 -0.00265 0.01321
Ce1 -0.00460 0.01033 0.00657
Ce2 -0.00454 0.01316 -0.01541
Ce3 -0.00561 -0.00562 -0.00757

O18 moved by 0.01500 -0.00001 0.00000
O1 0.00079 0.00064 -0.00589
O2 -0.00122 -0.00215 -0.00024
O3 -0.00628 0.00174 0.00662
O4 0.00143 -0.00631 -0.00234
O5 0.00212 0.00111 0.00058
O6 -0.00180 0.00072 -0.00019
O7 0.02294 0.00946 0.00851
O8 -0.00551 0.00935 -0.00427
O9 0.01911 0.00465 -0.02247
O10 0.04958 0.01153 0.00091
O11 -0.00008 -0.00125 0.00525
O12 0.00309 -0.00200 0.00170
O13 -0.00251 0.00823 0.00070
O14 0.00718 0.00553 -0.01499
O15 0.00004 -0.01060 -0.00755
O16 -0.00274 -0.00032 0.00378
O17 0.00404 -0.00798 0.00810
O18 -0.23453 -0.10905 0.04721
O19 0.00067 -0.00041 -0.00059
O20 -0.00083 -0.00065 -0.00399
O21 0.00107 0.00318 0.00128
O22 0.00071 0.00108 0.00099
O23 0.00189 -0.00014 0.00087
O24 0.00257 0.00124 0.00217
Al1 0.00489 -0.00136 -0.00314
Al2 -0.00012 -0.00011 0.00082
Al3 -0.01103 -0.00003 0.00373
Al4 -0.00630 -0.00410 -0.00280
Al5 0.00373 0.00145 0.00569
Al6 0.10524 0.07273 -0.03624
Al7 -0.00089 0.00158 -0.00016
Al8 -0.00199 0.00275 -0.00084
Sc1 0.00078 0.00249 0.00199
Sc2 0.00236 0.00192 0.00638
Sc3 0.02448 0.00147 -0.00082
Sc4 0.02267 0.00557 0.00177
Sc5 0.00225 -0.00144 0.00077
Ce1 -0.00189 -0.00226 -0.00489
Ce2 -0.00702 0.00120 -0.00210
Ce3 0.00114 0.00057 0.00371

O18 moved by -0.01500 0.00001 0.00000
O1 0.00052 0.00236 -0.00575
O2 0.00138 -0.00242 -0.00055
O3 0.00094 -0.00126 -0.00594
O4 -0.00128 0.00639 0.00550
O5 -0.00082 -0.00064 -0.00217
O6 -0.00007 0.00125 0.00193
O7 -0.01834 -0.00897 -0.00995
O8 0.00516 -0.00686 0.00234
O9 -0.00701 -0.00691 0.01931
O10 -0.05123 -0.01073 -0.00011
O11 -0.01638 0.00728 0.00090
O12 -0.00254 -0.00216 0.00347
O13 0.00342 -0.00673 0.00000
O14 -0.00359 -0.00712 0.01421
O15 -0.00151 0.00952 0.00811
O16 0.00144 0.00126 -0.00178
O17 -0.00458 0.00740 -0.00811
O18 0.23601 0.11942 -0.04610
O19 -0.00110 -0.00089 -0.00178
O20 0.00393 -0.00087 0.00134
O21 -0.00010 -0.00368 -0.00428
O22 -0.00110 0.00032 -0.00049
O23 -0.00325 -0.00019 -0.00165
O24 -0.00134 0.00153 0.00080
Al1 -0.00549 -0.00090 -0.00065
Al2 0.00088 -0.00111 0.00069
Al3 0.01268 0.00160 -0.00579
Al4 0.00753 0.00407 0.00184
Al5 -0.00713 -0.00189 -0.00306
Al6 -0.11047 -0.08148 0.03646
Al7 0.00337 0.00157 0.00341
Al8 0.00348 -0.00204 0.00135
Sc1 -0.00553 -0.00212 -0.00869
Sc2 0.00630 -0.00989 -0.00278
Sc3 -0.02406 -0.00495 0.00390
Sc4 -0.02974 -0.00129 -0.00531
Sc5 0.00175 -0.00088 0.00414
Ce1 0.00500 0.00101 -0.00039
Ce2 0.00583 -0.00172 0.00704
Ce3 -0.00297 0.00273 -0.00136

O18 moved by -0.00056 0.01499 0.00000
O1 0.00095 0.00215 -0.01222
O2 -0.00231 0.00275 0.00130
O3 -0.00291 -0.00690 0.00608
O4 -0.00421 0.00991 0.00723
O5 0.00151 0.00279 -0.00021
O6 -0.00122 0.00248 0.00189
O7 0.01020 -0.00762 -0.00010
O8 0.00674 0.04160 -0.01062
O9 0.01380 -0.01005 -0.00413
O10 0.00230 0.00305 0.00405
O11 -0.01352 0.00568 0.00115
O12 0.00114 0.00323 0.00184
O13 0.00687 0.03428 -0.00214
O14 0.00922 -0.00163 -0.01491
O15 -0.01356 0.00982 0.00966
O16 0.00007 -0.00486 0.00412
O17 -0.00750 0.00629 -0.00941
O18 -0.10298 -0.25400 0.02778
O19 -0.00012 -0.00023 0.00116
O20 0.00064 -0.00063 -0.00254
O21 0.00402 0.01560 0.00717
O22 -0.00065 0.00004 0.00069
O23 -0.00009 0.00176 -0.00168
O24 0.00086 0.00016 -0.00011
Al1 0.00769 -0.02213 -0.00652
Al2 0.00088 -0.00248 -0.00042
Al3 0.00541 -0.00122 -0.00016
Al4 -0.00017 0.00067 0.00229
Al5 0.00029 0.00467 0.00799
Al6 0.06923 0.09746 -0.03028
Al7 0.00047 0.00251 0.00116
Al8 -0.00205 -0.00935 0.00318
Sc1 -0.00111 0.00293 -0.00767
Sc2 0.00775 0.01790 -0.00040
Sc3 -0.00038 0.03162 0.00445
Sc4 0.00268 0.03890 0.00812
Sc5 0.00143 -0.00136 -0.00147
Ce1 -0.00098 -0.01228 -0.00925
Ce2 -0.00158 0.00698 0.00702
Ce3 0.00123 -0.01050 0.00591

O18 moved by 0.00056 -0.01499 0.00000
O1 0.00039 0.00085 0.00048
O2 0.00243 -0.00728 -0.00214
O3 -0.00250 0.00733 -0.00543
O4 0.00458 -0.00964 -0.00405
O5 -0.00018 -0.00234 -0.00136
O6 -0.00064 -0.00051 -0.00012
O7 -0.00603 0.00763 -0.00169
O8 -0.00667 -0.03796 0.00834
O9 -0.00190 0.00754 0.00157
O10 -0.00394 -0.00178 -0.00308
O11 -0.00294 0.00021 0.00505
O12 -0.00060 -0.00740 0.00331
O13 -0.00631 -0.03338 0.00290
O14 -0.00574 0.00023 0.01391
O15 0.01173 -0.01101 -0.00908
O16 -0.00137 0.00569 -0.00204
O17 0.00707 -0.00669 0.00914
O18 0.10790 0.25569 -0.02743
O19 -0.00029 -0.00103 -0.00349
O20 0.00247 -0.00089 -0.00010
O21 -0.00300 -0.01575 -0.00998
O22 0.00023 0.00130 -0.00025
O23 -0.00127 -0.00204 0.00088
O24 0.00034 0.00261 0.00313
Al1 -0.00834 0.01974 0.00288
Al2 -0.00009 0.00125 0.00197
Al3 -0.00368 0.00304 -0.00184
Al4 0.00142 -0.00062 -0.00331
Al5 -0.00368 -0.00506 -0.00531
Al6 -0.07534 -0.10304 0.03000
Al7 0.00203 0.00065 0.00203
Al8 0.00348 0.00991 -0.00263
Sc1 -0.00369 -0.00265 0.00090
Sc2 -0.00192 -0.02458 0.00408
Sc3 0.00064 -0.03413 -0.00266
Sc4 -0.00874 -0.03218 -0.00928
Sc5 0.00252 -0.00093 0.00628
Ce1 0.00413 0.01083 0.00396
Ce2 0.00050 -0.00739 -0.00193
Ce3 -0.00299 0.01378 -0.00362

O18 moved by -0.00276 -0.00315 0.01440
O1 -0.00086 -0.00112 0.00845
O2 0.00149 -0.00417 -0.00069
O3 0.00161 0.01246 0.02207
O4 -0.00212 0.00239 -0.00080
O5 -0.00034 -0.00363 0.00279
O6 -0.00159 0.00244 0.00592
O7 0.00662 0.00140 -0.00639
O8 -0.00358 -0.01892 -0.01447
O9 -0.02233 -0.00291 0.01671
O10 -0.00696 -0.00002 -0.00696
O11 -0.00484 -0.00055 -0.00213
O12 -0.00089 -0.00238 -0.00068
O13 -0.00040 -0.01124 -0.00741
O14 -0.01589 -0.01238 0.02366
O15 -0.00807 0.01080 0.00308
O16 0.00160 0.00331 0.01157
O17 0.00705 -0.00377 -0.00024
O18 0.11406 0.10455 -0.17335
O19 0.00006 0.00215 0.00143
O20 0.00246 -0.00256 0.00887
O21 0.00286 0.00630 0.00519
O22 0.00121 0.00147 0.00339
O23 -0.00066 -0.00080 0.00667
O24 0.00082 -0.00034 0.00788
Al1 -0.00529 0.00369 0.00352
Al2 -0.00069 0.00121 -0.00303
Al3 0.00489 -0.00105 0.00852
Al4 0.00625 0.00697 -0.00273
Al5 -0.00207 -0.00081 -0.01642
Al6 -0.06828 -0.06986 0.06081
Al7 -0.00591 -0.00041 -0.00663
Al8 -0.00119 0.00166 -0.00023
Sc1 0.00487 -0.00840 -0.01469
Sc2 -0.00093 -0.00864 0.02829
Sc3 -0.00189 -0.00619 0.01971
Sc4 -0.00578 -0.00032 0.02607
Sc5 0.00171 -0.00340 -0.00695
Ce1 0.00314 0.00139 0.00291
Ce2 0.00045 -0.00194 -0.00794
Ce3 -0.00056 0.00365 -0.00578

O18 moved by 0.00276 0.00315 -0.01440
O1 0.00221 0.00418 -0.02035
O2 -0.00138 -0.00030 -0.00004
O3 -0.00714 -0.01242 -0.02191
O4 0.00235 -0.00207 0.00419
O5 0.00169 0.00417 -0.00432
O6 -0.00026 -0.00047 -0.00421
O7 -0.00256 -0.00133 0.00452
O8 0.00340 0.02185 0.01276
O9 0.03513 0.00050 -0.01977
O10 0.00526 0.00130 0.00796
O11 -0.01160 0.00649 0.00845
O12 0.00143 -0.00178 0.00582
O13 0.00124 0.01288 0.00800
O14 0.01901 0.01060 -0.02430
O15 0.00643 -0.01197 -0.00266
O16 -0.00283 -0.00235 -0.00945
O17 -0.00756 0.00336 -0.00017
O18 -0.11010 -0.10274 0.18162
O19 -0.00049 -0.00346 -0.00374
O20 0.00067 0.00099 -0.01159
O21 -0.00189 -0.00671 -0.00813
O22 -0.00164 -0.00010 -0.00297
O23 -0.00076 0.00047 -0.00758
O24 0.00037 0.00314 -0.00494
Al1 0.00465 -0.00618 -0.00735
Al2 0.00150 -0.00251 0.00457
Al3 -0.00316 0.00284 -0.01059
Al4 -0.00508 -0.00707 0.00166
Al5 -0.00139 0.00042 0.01908
Al6 0.06437 0.06453 -0.06354
Al7 0.00855 0.00361 0.00990
Al8 0.00270 -0.00108 0.00085
Sc1 -0.00979 0.00891 0.00791
Sc2 0.00642 0.00204 -0.02469
Sc3 0.00172 0.00539 -0.02041
Sc4 -0.00097 0.00551 -0.02952
Sc5 0.00224 0.00106 0.01182
Ce1 0.00003 -0.00292 -0.00838
Ce2 -0.00148 0.00149 0.01318
Ce3 -0.00126 -0.00027 0.00829

O19 moved by 0.01500 -0.00001 0.00000
O1 0.00365 0.00150 -0.00689
O2 0.00772 -0.00581 0.00157
O3 0.04036 0.00899 0.00162
O4 0.00974 0.00542 -0.01653
O5 -0.00414 0.00678 -0.00526
O6 0.02053 0.01223 0.01078
O7 0.00105 -0.00031 -0.00193
O8 0.00150 0.00193 0.00038
O9 0.00844 -0.00730 -0.00504
O10 -0.00355 0.00201 0.00410
O11 -0.00885 0.00211 0.00310
O12 0.00013 -0.00344 0.00398
O13 0.00261 0.00054 0.00091
O14 0.00478 -0.00078 0.00106
O15 0.00029 -0.00024 0.00117
O16 -0.00014 0.00360 0.00397
O17 -0.00305 0.00023 -0.00302
O18 0.00084 0.00077 0.00270
O19 -0.23726 -0.11868 0.03396
O20 0.00770 -0.01109 0.00997
O21 -0.00186 -0.00099 0.00175
O22 0.00121 -0.00877 -0.00656
O23 0.00786 0.00890 -0.01995
O24 -0.00294 0.00947 0.00186
Al1 -0.00676 -0.00553 -0.00342
Al2 -0.01145 -0.00214 0.00501
Al3 0.00018 0.00191 -0.00119
Al4 0.00624 -0.00059 -0.00117
Al5 -0.00466 0.00343 -0.00009
Al6 -0.00150 -0.00075 -0.00296
Al7 0.11783 0.08375 -0.02898
Al8 0.00782 0.00212 0.00546
Sc1 -0.00093 0.01050 0.00214
Sc2 0.00593 -0.00054 0.00755
Sc3 -0.00441 -0.00367 -0.00095
Sc4 -0.00318 0.00195 -0.00375
Sc5 0.02894 0.00149 0.00568
Ce1 0.01723 0.00061 -0.00135
Ce2 0.00168 -0.00241 0.00510
Ce3 -0.00960 0.00279 -0.00480

O19 moved by -0.01500 0.00001 0.00000
O1 -0.00236 0.00156 -0.00485
O2 -0.00764 0.00118 -0.00227
O3 -0.04595 -0.00823 -0.00093
O4 -0.00957 -0.00526 0.02023
O5 0.00554 -0.00620 0.00366
O6 -0.02279 -0.01060 -0.00939
O7 0.00320 0.00052 0.00015
O8 -0.00170 0.00080 -0.00231
O9 0.00370 0.00506 0.00244
O10 0.00182 -0.00095 -0.00325
O11 -0.00759 0.00387 0.00309
O12 0.00041 -0.00068 0.00111
O13 -0.00187 0.00083 -0.00019
O14 -0.00132 -0.00076 -0.00195
O15 -0.00190 -0.00090 -0.00068
O16 -0.00102 -0.00248 -0.00180
O17 0.00255 -0.00059 0.00281
O18 -0.00094 0.00054 0.00174
O19 0.23489 0.10774 -0.03384
O20 -0.00457 0.00981 -0.01290
O21 0.00293 0.00066 -0.00455
O22 -0.00174 0.01012 0.00704
O23 -0.00938 -0.00916 0.01902
O24 0.00399 -0.00687 0.00106
Al1 0.00614 0.00320 -0.00037
Al2 0.01230 0.00105 -0.00351
Al3 0.00152 -0.00021 -0.00084
Al4 -0.00511 0.00051 0.00023
Al5 0.00121 -0.00394 0.00276
Al6 0.00194 -0.00054 -0.00004
Al7 -0.10867 -0.07247 0.02967
Al8 -0.00636 -0.00150 -0.00495
Sc1 -0.00774 -0.00880 -0.00853
Sc2 -0.00078 -0.00603 -0.00395
Sc3 0.00481 0.00013 0.00403
Sc4 -0.00389 0.00226 -0.00007
Sc5 -0.02495 -0.00393 -0.00099
Ce1 -0.01403 -0.00190 -0.00403
Ce2 -0.00293 0.00177 -0.00008
Ce3 0.00784 0.00040 0.00723

O19 moved by -0.00056 0.01499 0.00000
O1 0.00190 0.00744 -0.00709
O2 -0.00515 -0.00041 -0.00190
O3 0.00190 0.00438 0.00492
O4 0.00449 -0.00776 0.00095
O5 0.00344 0.03011 -0.00977
O6 0.00830 -0.00634 0.00156
O7 0.00169 0.00185 0.00028
O8 0.00046 0.00449 0.00008
O9 0.00181 0.00742 0.00329
O10 -0.00015 -0.00418 0.00564
O11 -0.01002 0.00927 0.00561
O12 0.00107 -0.00178 -0.00428
O13 -0.00118 -0.00111 -0.00188
O14 0.00268 0.00122 -0.00165
O15 -0.00109 -0.00111 0.00096
O16 0.00321 0.01708 0.01049
O17 -0.00123 -0.00034 -0.00106
O18 0.00015 0.00105 0.00522
O19 -0.10739 -0.24836 0.02517
O20 -0.00784 0.00584 -0.01193
O21 0.00163 -0.00531 0.00277
O22 -0.01336 0.01308 0.00920
O23 0.00779 -0.00216 -0.01504
O24 0.00822 0.03913 -0.00376
Al1 0.00043 -0.00029 0.00073
Al2 0.00498 -0.00439 0.00218
Al3 0.00117 -0.00118 -0.00205
Al4 0.00871 -0.02106 -0.00618
Al5 -0.00463 -0.01066 0.00455
Al6 -0.00113 0.00106 -0.00229
Al7 0.07962 0.10892 -0.02091
Al8 0.00292 0.00588 0.00647
Sc1 0.00077 0.02178 -0.00411
Sc2 0.00421 -0.00132 -0.00269
Sc3 -0.00143 -0.01265 -0.00509
Sc4 -0.00414 0.00152 -0.00682
Sc5 0.00645 0.03034 0.00918
Ce1 0.00148 0.02276 -0.00498
Ce2 0.00130 -0.01393 0.00867
Ce3 -0.00203 0.00976 0.00556

O19 moved by 0.00056 -0.01499 0.00000
O1 -0.00061 -0.00443 -0.00465
O2 0.00527 -0.00403 0.00115
O3 -0.00732 -0.00415 -0.00444
O4 -0.00421 0.00807 0.00223
O5 -0.00228 -0.03034 0.00843
O6 -0.01018 0.00848 0.00021
O7 0.00258 -0.00165 -0.00211
O8 -0.00068 -0.00174 -0.00207
O9 0.01012 -0.00986 -0.00594
O10 -0.00158 0.00524 -0.00479
O11 -0.00639 -0.00330 0.00063
O12 -0.00053 -0.00232 0.00954
O13 0.00200 0.00248 0.00258
O14 0.00084 -0.00285 0.00076
O15 -0.00049 0.00002 -0.00044
O16 -0.00447 -0.01638 -0.00864
O17 0.00075 -0.00006 0.00081
O18 -0.00026 0.00024 -0.00084
O19 0.10128 0.24645 -0.02359
O20 0.01083 -0.00740 0.00931
O21 -0.00060 0.00511 -0.00564
O22 0.01320 -0.01173 -0.00877
O23 -0.00929 0.00167 0.01442
O24 -0.00675 -0.03582 0.00655
Al1 -0.00109 -0.00216 -0.00447
Al2 -0.00423 0.00306 -0.00075
Al3 0.00050 0.00292 -0.00002
Al4 -0.00753 0.02114 0.00507
Al5 0.00128 0.01035 -0.00194
Al6 0.00155 -0.00234 -0.00067
Al7 -0.07013 -0.10135 0.02209
Al8 -0.00150 -0.00533 -0.00599
Sc1 -0.00617 -0.02137 -0.00260
Sc2 0.00101 -0.00515 0.00639
Sc3 0.00182 0.00935 0.00826
Sc4 -0.00288 0.00267 0.00315
Sc5 -0.00347 -0.03559 -0.00681
Ce1 0.00198 -0.02468 0.00039
Ce2 -0.00264 0.01345 -0.00340
Ce3 0.00029 -0.00668 -0.00341

O19 moved by -0.00276 -0.00315 0.01440
O1 -0.00036 0.00091 -0.00917
O2 0.00476 -0.00535 -0.00674
O3 -0.00740 0.00124 -0.00577
O4 -0.01920 -0.00173 0.01576
O5 -0.00190 -0.01027 -0.01459
O6 0.00230 0.00155 -0.00544
O7 0.00121 0.00133 0.00383
O8 -0.00056 -0.00132 0.00206
O9 0.00373 0.00163 -0.00284
O10 0.00055 0.00779 0.01310
O11 -0.00725 -0.00194 0.00240
O12 -0.00243 -0.00348 0.01736
O13 0.00207 0.00056 0.00716
O14 0.00144 -0.00163 0.00571
O15 0.00063 0.00038 0.00335
O16 0.00148 0.00586 0.00651
O17 0.00097 -0.00216 0.00903
O18 0.00031 0.00281 0.00463
O19 0.09782 0.09735 -0.15601
O20 0.00958 -0.00427 -0.00236
O21 0.00299 0.00299 0.00911
O22 -0.00683 0.00998 0.00179
O23 -0.02094 -0.01293 0.02466
O24 -0.00002 -0.00933 -0.00671
Al1 0.00258 0.00458 -0.00383
Al2 0.00386 -0.00149 0.00956
Al3 0.00031 0.00214 -0.00619
Al4 -0.00259 0.00254 0.00621
Al5 -0.00319 0.00129 0.00152
Al6 -0.00426 -0.00271 -0.00861
Al7 -0.06090 -0.05924 0.05554
Al8 0.00017 -0.00043 -0.01723
Sc1 -0.00550 -0.00554 0.02272
Sc2 0.00806 -0.00966 -0.00906
Sc3 0.00152 -0.00094 0.00532
Sc4 -0.00392 -0.00021 -0.01087
Sc5 -0.00061 -0.00313 0.02943
Ce1 0.00150 -0.00873 0.02043
Ce2 -0.00054 0.00259 -0.00335
Ce3 0.00055 -0.00100 -0.00841

O19 moved by 0.00276 0.00315 -0.01440
O1 0.00166 0.00212 -0.00256
O2 -0.00460 0.00082 0.00585
O3 0.00196 -0.00100 0.00624
O4 0.01892 0.00198 -0.01220
O5 0.00317 0.01060 0.01284
O6 -0.00403 0.00054 0.00727
O7 0.00303 -0.00113 -0.00560
O8 0.00033 0.00398 -0.00407
O9 0.00830 -0.00408 0.00005
O10 -0.00222 -0.00651 -0.01203
O11 -0.00916 0.00773 0.00374
O12 0.00292 -0.00068 -0.01201
O13 -0.00124 0.00084 -0.00637
O14 0.00210 0.00007 -0.00650
O15 -0.00221 -0.00151 -0.00281
O16 -0.00266 -0.00487 -0.00443
O17 -0.00148 0.00183 -0.00923
O18 -0.00040 -0.00148 -0.00028
O19 -0.10167 -0.09929 0.15095
O20 -0.00648 0.00276 -0.00012
O21 -0.00203 -0.00336 -0.01207
O22 0.00645 -0.00858 -0.00120
O23 0.01998 0.01288 -0.02578
O24 0.00118 0.01189 0.00973
Al1 -0.00322 -0.00690 0.00013
Al2 -0.00309 0.00021 -0.00802
Al3 0.00136 -0.00034 0.00410
Al4 0.00379 -0.00241 -0.00709
Al5 -0.00026 -0.00166 0.00104
Al6 0.00460 0.00137 0.00559
Al7 0.06669 0.06528 -0.05184
Al8 0.00132 0.00098 0.01780
Sc1 0.00039 0.00600 -0.02942
Sc2 -0.00278 0.00302 0.01273
Sc3 -0.00116 -0.00232 -0.00202
Sc4 -0.00311 0.00447 0.00712
Sc5 0.00436 0.00004 -0.02476
Ce1 0.00239 0.00580 -0.02357
Ce2 -0.00071 -0.00322 0.00834
Ce3 -0.00239 0.00412 0.01049

O20 moved by 0.01500 -0.00001 0.00000
O1 0.00647 -0.01272 -0.01044
O2 0.00134 -0.00262 -0.00102
O3 0.00513 0.00078 -0.00996
O4 -0.00023 0.00046 0.00039
O5 -0.00030 0.00135 0.00043
O6 -0.00571 0.00466 -0.00218
O7 0.00311 0.00092 -0.00125
O8 -0.00081 0.00163 -0.00159
O9 0.00165 -0.00086 0.00214
O10 0.00207 0.00105 0.00233
O11 -0.00773 0.00357 0.00556
O12 0.00286 -0.00216 0.00421
O13 -0.00060 0.00041 0.00362
O14 0.00804 -0.01179 0.01999
O15 -0.00201 0.00512 0.00268
O16 -0.00347 0.01133 -0.00386
O17 0.00446 0.00111 -0.00781
O18 -0.00242 -0.00035 0.00244
O19 0.00591 -0.00985 0.00646
O20 -0.09915 0.05555 -0.03658
O21 -0.00150 -0.00437 -0.00576
O22 0.00284 0.00056 0.00031
O23 0.01206 -0.00066 -0.00082
O24 0.01561 0.00656 0.00962
Al1 0.00127 -0.00183 -0.00231
Al2 -0.00276 0.00169 0.00122
Al3 -0.00150 0.00066 -0.00312
Al4 0.00171 -0.00431 -0.00805
Al5 0.05147 -0.06082 0.02370
Al6 0.00154 -0.00101 -0.00702
Al7 -0.01585 0.00476 0.00027
Al8 -0.00733 0.00469 0.00421
Sc1 0.01752 0.00943 -0.01378
Sc2 0.00246 -0.00428 0.00376
Sc3 -0.00016 0.00041 0.00461
Sc4 0.00066 0.00213 0.00175
Sc5 0.00316 0.00069 0.00227
Ce1 -0.00036 -0.00041 -0.00651
Ce2 -0.01804 -0.00533 0.00729
Ce3 0.01857 0.00386 0.01281

O20 moved by -0.01500 0.00001 0.00000
O1 -0.00513 0.01595 -0.00125
O2 -0.00124 -0.00189 0.00025
O3 -0.01052 -0.00045 0.01066
O4 0.00043 -0.00013 0.00277
O5 0.00158 -0.00094 -0.00197
O6 0.00392 -0.00256 0.00397
O7 0.00115 -0.00069 -0.00060
O8 0.00059 0.00109 -0.00041
O9 0.01037 -0.00159 -0.00495
O10 -0.00378 0.00006 -0.00142
O11 -0.00870 0.00234 0.00064
O12 -0.00233 -0.00193 0.00096
O13 0.00141 0.00096 -0.00291
O14 -0.00442 0.01033 -0.02108
O15 0.00041 -0.00625 -0.00214
O16 0.00224 -0.01040 0.00589
O17 -0.00495 -0.00141 0.00747
O18 0.00234 0.00166 0.00193
O19 -0.00637 0.00840 -0.00865
O20 0.10091 -0.05772 0.03523
O21 0.00250 0.00399 0.00286
O22 -0.00320 0.00088 0.00028
O23 -0.01347 0.00025 -0.00004
O24 -0.01422 -0.00364 -0.00651
Al1 -0.00195 -0.00057 -0.00142
Al2 0.00349 -0.00294 0.00025
Al3 0.00318 0.00107 0.00106
Al4 -0.00042 0.00431 0.00700
Al5 -0.05390 0.06102 -0.02129
Al6 -0.00115 -0.00028 0.00403
Al7 0.01835 -0.00158 0.00288
Al8 0.00875 -0.00405 -0.00351
Sc1 -0.02207 -0.00876 0.00658
Sc2 0.00279 -0.00225 0.00001
Sc3 0.00045 -0.00380 -0.00145
Sc4 -0.00769 0.00211 -0.00549
Sc5 0.00090 -0.00299 0.00259
Ce1 0.00362 -0.00088 0.00108
Ce2 0.01657 0.00447 -0.00211
Ce3 -0.02043 -0.00120 -0.01118

O20 moved by -0.00056 0.01499 0.00000
O1 -0.01897 0.02930 0.00327
O2 0.00030 0.00240 0.00128
O3 0.00601 -0.00949 -0.00259
O4 -0.00183 0.00686 -0.01099
O5 0.00172 0.00630 0.00201
O6 0.00604 0.03245 -0.00232
O7 0.00294 0.00230 -0.00348
O8 0.00034 0.00421 -0.00123
O9 0.00507 -0.00947 0.00436
O10 -0.00155 -0.00126 -0.00303
O11 -0.00811 0.00449 0.00522
O12 0.00379 -0.00027 0.00626
O13 0.00064 -0.00376 0.00272
O14 -0.01235 -0.00012 -0.02410
O15 -0.00175 0.01100 0.00336
O16 0.00702 0.03135 -0.01002
O17 0.00101 -0.00504 -0.00459
O18 0.00014 0.00082 0.00037
O19 -0.01088 0.00597 -0.00569
O20 0.06589 -0.35719 0.11720
O21 -0.00476 0.01044 0.00358
O22 -0.00112 0.00792 0.00093
O23 0.00117 -0.00570 -0.00080
O24 0.00771 -0.00266 0.00752
Al1 -0.00279 -0.00513 -0.00223
Al2 -0.00406 -0.01888 0.00031
Al3 -0.00053 -0.00321 -0.00257
Al4 -0.00180 -0.00288 -0.01016
Al5 -0.05943 0.20329 -0.05450
Al6 -0.00179 0.00300 0.00834
Al7 0.00135 0.01129 0.00096
Al8 0.00179 0.00554 -0.00138
Sc1 0.00316 0.05080 -0.03936
Sc2 0.00338 0.00111 0.00647
Sc3 0.00170 0.00228 -0.00567
Sc4 -0.00089 -0.00790 0.00420
Sc5 0.00706 -0.02138 -0.00350
Ce1 0.00348 -0.00375 -0.00300
Ce2 -0.00542 -0.00168 0.00798
Ce3 0.00635 0.02667 0.00489

O20 moved by 0.00056 -0.01499 0.00000
O1 0.01991 -0.02606 -0.01493
O2 -0.00027 -0.00687 -0.00198
O3 -0.01134 0.00993 0.00298
O4 0.00202 -0.00665 0.01432
O5 -0.00038 -0.00583 -0.00349
O6 -0.00812 -0.03107 0.00425
O7 0.00137 -0.00205 0.00160
O8 -0.00056 -0.00150 -0.00077
O9 0.00697 0.00702 -0.00714
O10 -0.00014 0.00241 0.00397
O11 -0.00830 0.00143 0.00100
O12 -0.00332 -0.00378 -0.00101
O13 0.00015 0.00512 -0.00197
O14 0.01593 -0.00164 0.02336
O15 0.00020 -0.01195 -0.00274
O16 -0.00806 -0.03000 0.01178
O17 -0.00155 0.00467 0.00445
O18 -0.00025 0.00047 0.00400
O19 0.01049 -0.00721 0.00348
O20 -0.05478 0.33941 -0.11438
O21 0.00589 -0.01073 -0.00650
O22 0.00074 -0.00646 -0.00035
O23 -0.00264 0.00541 0.00007
O24 -0.00658 0.00530 -0.00467
Al1 0.00214 0.00272 -0.00154
Al2 0.00490 0.01762 0.00110
Al3 0.00217 0.00499 0.00050
Al4 0.00295 0.00299 0.00910
Al5 0.04936 -0.18536 0.05020
Al6 0.00218 -0.00433 -0.01133
Al7 0.00123 -0.00824 0.00237
Al8 -0.00028 -0.00507 0.00187
Sc1 -0.00827 -0.05130 0.03534
Sc2 0.00186 -0.00762 -0.00278
Sc3 -0.00133 -0.00556 0.00882
Sc4 -0.00607 0.01210 -0.00782
Sc5 -0.00315 0.01898 0.00831
Ce1 -0.00014 0.00228 -0.00261
Ce2 0.00391 0.00109 -0.00275
Ce3 -0.00881 -0.02467 -0.00410

O20 moved by -0.00276 -0.00315 0.01440
O1 -0.00066 0.00453 -0.01484
O2 -0.00101 -0.00431 0.00070
O3 -0.02513 0.00506 0.01058
O4 0.00304 -0.01176 0.02706
O5 0.00179 0.00117 -0.00356
O6 -0.00594 -0.01674 -0.01444
O7 0.00268 0.00087 0.00366
O8 -0.00058 0.00173 0.00617
O9 0.00877 0.00933 0.02062
O10 0.00140 0.00137 0.00866
O11 -0.00748 0.00401 0.00721
O12 0.00307 -0.00070 0.00922
O13 -0.00188 0.00158 0.01009
O14 0.02748 -0.01804 0.02605
O15 -0.00133 0.00569 0.00488
O16 -0.00449 -0.01979 0.00044
O17 -0.00838 -0.00383 0.01476
O18 -0.00221 -0.00044 0.01202
O19 0.01193 -0.01008 -0.00288
O20 -0.02498 0.17290 -0.22389
O21 -0.00352 0.00661 -0.00131
O22 -0.00172 -0.00206 -0.00420
O23 0.00034 0.00061 -0.00938
O24 0.00152 0.00593 -0.00623
Al1 0.00643 0.00247 -0.00850
Al2 0.00473 0.00388 0.00311
Al3 -0.00133 0.00019 -0.00725
Al4 -0.00710 -0.00696 -0.00056
Al5 0.01631 -0.07382 0.06000
Al6 0.00251 -0.00033 -0.01930
Al7 0.00564 -0.00119 0.01497
Al8 0.00621 -0.00383 -0.00214
Sc1 -0.01544 -0.04748 0.07958
Sc2 0.00013 -0.00233 -0.01905
Sc3 0.00588 -0.01309 -0.00856
Sc4 -0.00083 0.00286 -0.01321
Sc5 -0.00054 0.00787 0.01798
Ce1 -0.00264 0.00237 -0.01162
Ce2 0.00381 0.00653 0.01131
Ce3 0.00354 -0.01078 0.02187

O20 moved by 0.00276 0.00315 -0.01440
O1 0.00224 -0.00193 0.00299
O2 0.00117 -0.00032 -0.00155
O3 0.01920 -0.00451 -0.00997
O4 -0.00271 0.01175 -0.02328
O5 -0.00048 -0.00076 0.00193
O6 0.00400 0.01849 0.01588
O7 0.00154 -0.00067 -0.00535
O8 0.00035 0.00096 -0.00809
O9 0.00335 -0.01140 -0.02300
O10 -0.00308 -0.00023 -0.00768
O11 -0.00893 0.00191 -0.00099
O12 -0.00251 -0.00341 -0.00401
O13 0.00263 -0.00025 -0.00931
O14 -0.02450 0.01677 -0.02692
O15 -0.00024 -0.00674 -0.00433
O16 0.00316 0.02068 0.00175
O17 0.00795 0.00340 -0.01501
O18 0.00209 0.00178 -0.00756
O19 -0.01213 0.00872 0.00040
O20 0.03081 -0.17117 0.21334
O21 0.00453 -0.00689 -0.00152
O22 0.00134 0.00335 0.00464
O23 -0.00168 -0.00087 0.00855
O24 -0.00046 -0.00311 0.00906
Al1 -0.00696 -0.00472 0.00473
Al2 -0.00393 -0.00490 -0.00155
Al3 0.00303 0.00150 0.00517
Al4 0.00825 0.00692 -0.00026
Al5 -0.02104 0.07683 -0.05727
Al6 -0.00211 -0.00099 0.01618
Al7 -0.00301 0.00421 -0.01151
Al8 -0.00476 0.00448 0.00259
Sc1 0.01005 0.04213 -0.07858
Sc2 0.00508 -0.00434 0.02252
Sc3 -0.00543 0.00950 0.01181
Sc4 -0.00620 0.00134 0.00934
Sc5 0.00447 -0.01007 -0.01299
Ce1 0.00566 -0.00361 0.00629
Ce2 -0.00494 -0.00693 -0.00639
Ce3 -0.00580 0.01313 -0.02005

O21 moved by 0.01500 -0.00001 0.00000
O1 0.00307 0.00106 -0.00605
O2 0.00259 -0.00151 0.00008
O3 -0.00078 0.00016 0.00153
O4 -0.00155 -0.00001 0.00011
O5 0.00013 -0.00207 0.00199
O6 0.00683 0.00537 -0.01524
O7 0.00307 -0.00460 -0.00410
O8 -0.00287 0.00062 0.00267
O9 0.00495 -0.00160 -0.00237
O10 0.00131 0.00102 0.00082
O11 -0.00609 0.00145 0.00362
O12 0.03141 0.00301 -0.01379
O13 0.00229 -0.00126 0.00555
O14 0.00404 -0.00343 -0.00084
O15 0.01879 0.01057 0.00990
O16 -0.00636 0.00315 -0.00123
O17 -0.00309 0.00800 -0.00321
O18 0.00056 0.00425 0.00559
O19 -0.00265 0.00036 0.00120
O20 -0.00040 -0.00610 -0.00697
O21 -0.25742 -0.12816 0.03205
O22 0.00936 -0.00673 0.00817
O23 0.02438 0.01181 0.00464
O24 -0.00032 0.00154 0.00251
Al1 0.00186 -0.00074 -0.00367
Al2 -0.00819 -0.00459 -0.00019
Al3 -0.01150 0.00982 -0.00158
Al4 0.00151 0.00111 -0.00063
Al5 -0.00235 0.00152 0.00221
Al6 -0.00170 -0.00059 -0.00260
Al7 0.00108 0.00008 -0.00456
Al8 0.12850 0.09158 -0.02992
Sc1 -0.00031 0.00200 0.00233
Sc2 0.00433 -0.00403 0.00599
Sc3 -0.00058 -0.00178 -0.00048
Sc4 0.02137 0.00903 0.00200
Sc5 0.02288 0.00216 -0.00165
Ce1 -0.00021 -0.00258 0.00025
Ce2 -0.00181 -0.00026 0.00262
Ce3 0.01390 0.00037 0.00329

O21 moved by -0.01500 0.00001 0.00000
O1 -0.00176 0.00200 -0.00567
O2 -0.00249 -0.00303 -0.00084
O3 -0.00464 0.00025 -0.00095
O4 0.00177 0.00025 0.00322
O5 0.00119 0.00263 -0.00373
O6 -0.00870 -0.00344 0.01731
O7 0.00110 0.00477 0.00226
O8 0.00270 0.00210 -0.00450
O9 0.00708 -0.00078 -0.00031
O10 -0.00304 0.00012 0.00011
O11 -0.01034 0.00448 0.00254
O12 -0.03067 -0.00701 0.01854
O13 -0.00146 0.00267 -0.00498
O14 -0.00049 0.00196 0.00001
O15 -0.02064 -0.01208 -0.00962
O16 0.00526 -0.00198 0.00319
O17 0.00246 -0.00851 0.00303
O18 -0.00061 -0.00279 -0.00111
O19 0.00215 -0.00171 -0.00357
O20 0.00362 0.00475 0.00452
O21 0.25434 0.11780 -0.03206
O22 -0.00977 0.00803 -0.00749
O23 -0.02589 -0.01189 -0.00523
O24 0.00148 0.00125 0.00042
Al1 -0.00258 -0.00155 -0.00008
Al2 0.00898 0.00338 0.00163
Al3 0.01324 -0.00800 -0.00039
Al4 -0.00026 -0.00115 -0.00036
Al5 -0.00115 -0.00201 0.00037
Al6 0.00204 -0.00079 -0.00031
Al7 0.00154 0.00306 0.00775
Al8 -0.11995 -0.08227 0.02775
Sc1 -0.00458 -0.00162 -0.00916
Sc2 0.00095 -0.00252 -0.00237
Sc3 0.00092 -0.00165 0.00358
Sc4 -0.02839 -0.00488 -0.00586
Sc5 -0.01896 -0.00450 0.00664
Ce1 0.00352 0.00121 -0.00560
Ce2 0.00061 -0.00043 0.00255
Ce3 -0.01859 0.00387 -0.00124

O21 moved by -0.00056 0.01499 0.00000
O1 0.00098 0.00470 -0.00601
O2 0.00050 -0.00392 -0.00160
O3 -0.00250 0.00182 0.00413
O4 -0.00002 -0.00075 0.00035
O5 0.00066 0.00578 -0.01008
O6 0.00271 -0.00657 -0.00027
O7 -0.00511 0.00979 0.00374
O8 0.00008 -0.00572 0.00655
O9 0.00520 0.00172 -0.00065
O10 0.00047 0.00277 -0.00051
O11 -0.00800 0.00232 0.00385
O12 0.00455 -0.01168 -0.00335
O13 -0.00179 0.00302 -0.00568
O14 0.00289 0.00504 -0.00096
O15 0.01819 -0.00702 0.00155
O16 0.00214 0.03003 -0.00884
O17 0.01167 0.03300 -0.01312
O18 0.00333 0.01621 0.01285
O19 -0.00097 -0.00592 0.00072
O20 -0.00260 0.00987 0.00748
O21 -0.11567 -0.25533 0.01653
O22 -0.00896 0.00347 -0.00302
O23 0.00910 0.00741 0.00955
O24 -0.00024 0.00460 0.00371
Al1 -0.00097 0.00465 0.00336
Al2 0.00216 0.00032 0.00254
Al3 -0.00069 0.00823 -0.00422
Al4 0.00181 -0.00426 -0.00124
Al5 -0.00710 -0.01309 0.00337
Al6 -0.00241 -0.00845 0.00113
Al7 0.00162 0.00078 -0.00824
Al8 0.08686 0.11104 -0.02406
Sc1 -0.00113 0.00351 -0.00941
Sc2 0.00469 -0.01581 0.00935
Sc3 -0.00049 -0.00389 -0.00420
Sc4 -0.00028 0.04430 0.00561
Sc5 0.00155 0.02042 0.00556
Ce1 0.00229 0.00317 0.00242
Ce2 0.00225 -0.01902 -0.00140
Ce3 -0.00677 0.02348 0.00250

O21 moved by 0.00056 -0.01499 0.00000
O1 0.00030 -0.00163 -0.00570
O2 -0.00041 -0.00058 0.00080
O3 -0.00293 -0.00146 -0.00363
O4 0.00024 0.00096 0.00292
O5 0.00067 -0.00527 0.00846
O6 -0.00444 0.00863 0.00188
O7 0.00951 -0.00962 -0.00560
O8 -0.00026 0.00860 -0.00855
O9 0.00684 -0.00411 -0.00208
O10 -0.00216 -0.00168 0.00142
O11 -0.00844 0.00366 0.00235
O12 -0.00433 0.00750 0.00875
O13 0.00253 -0.00170 0.00639
O14 0.00060 -0.00668 0.00011
O15 -0.02001 0.00607 -0.00102
O16 -0.00343 -0.02976 0.01118
O17 -0.01194 -0.03303 0.01269
O18 -0.00349 -0.01513 -0.00865
O19 0.00051 0.00461 -0.00309
O20 0.00560 -0.01138 -0.00997
O21 0.11111 0.25480 -0.01548
O22 0.00856 -0.00197 0.00355
O23 -0.01043 -0.00785 -0.01039
O24 0.00143 -0.00184 -0.00078
Al1 0.00033 -0.00700 -0.00711
Al2 -0.00139 -0.00163 -0.00105
Al3 0.00241 -0.00667 0.00217
Al4 -0.00061 0.00422 0.00023
Al5 0.00378 0.01273 -0.00080
Al6 0.00284 0.00723 -0.00414
Al7 0.00095 0.00241 0.01156
Al8 -0.07818 -0.10595 0.02252
Sc1 -0.00372 -0.00303 0.00269
Sc2 0.00050 0.00930 -0.00557
Sc3 0.00087 0.00044 0.00742
Sc4 -0.00775 -0.04353 -0.01217
Sc5 0.00252 -0.02329 0.00041
Ce1 0.00096 -0.00454 -0.00789
Ce2 -0.00362 0.01843 0.00643
Ce3 0.00448 -0.02027 -0.00026

O21 moved by -0.00276 -0.00315 0.01440
O1 -0.00014 -0.00086 -0.00469
O2 0.00026 -0.00368 0.00675
O3 -0.00286 0.00383 0.00424
O4 -0.00085 -0.00042 0.00796
O5 -0.00010 -0.01262 0.02214
O6 -0.01946 0.00123 0.01534
O7 -0.00110 0.00464 -0.00214
O8 0.00381 0.00777 0.01842
O9 0.00438 -0.00110 0.00347
O10 -0.00129 0.00127 0.00315
O11 -0.00681 0.00287 0.00840
O12 -0.02570 -0.00532 0.01166
O13 0.00370 -0.00249 0.00286
O14 0.00144 -0.00070 -0.00453
O15 0.00246 0.00036 -0.00652
O16 -0.00209 -0.01515 -0.00678
O17 -0.00695 -0.01975 -0.00089
O18 0.00180 0.00507 0.00833
O19 0.00345 0.00450 0.01015
O20 -0.00134 0.00275 -0.00174
O21 0.10244 0.09362 -0.15423
O22 0.01132 -0.00652 -0.00088
O23 0.00303 0.00342 -0.00672
O24 0.00181 0.00136 0.00180
Al1 -0.00284 0.00355 -0.01403
Al2 0.00198 0.00415 -0.00389
Al3 0.00488 -0.00602 -0.00404
Al4 -0.00116 0.00566 -0.00616
Al5 0.00166 0.00146 0.00465
Al6 -0.00227 0.00054 0.00114
Al7 -0.00312 -0.00262 0.00106
Al8 -0.06705 -0.06460 0.05491
Sc1 0.00124 -0.00655 -0.01368
Sc2 0.00452 -0.00228 -0.00664
Sc3 -0.00106 -0.00632 -0.00916
Sc4 -0.00515 0.00435 0.02555
Sc5 -0.00039 -0.00071 0.01623
Ce1 -0.00024 -0.00169 -0.01943
Ce2 -0.00100 0.00627 0.01407
Ce3 -0.00120 0.00075 0.02390

O21 moved by 0.00276 0.00315 -0.01440
O1 0.00143 0.00384 -0.00709
O2 -0.00020 -0.00083 -0.00748
O3 -0.00257 -0.00344 -0.00372
O4 0.00103 0.00069 -0.00460
O5 0.00138 0.01284 -0.02323
O6 0.01710 0.00079 -0.01331
O7 0.00535 -0.00437 0.00037
O8 -0.00409 -0.00519 -0.02058
O9 0.00765 -0.00134 -0.00614
O10 -0.00043 -0.00009 -0.00215
O11 -0.00959 0.00308 -0.00210
O12 0.02654 0.00121 -0.00631
O13 -0.00296 0.00390 -0.00209
O14 0.00211 -0.00094 0.00368
O15 -0.00390 -0.00136 0.00712
O16 0.00089 0.01593 0.00860
O17 0.00646 0.01938 0.00078
O18 -0.00187 -0.00367 -0.00385
O19 -0.00385 -0.00560 -0.01229
O20 0.00443 -0.00426 -0.00096
O21 -0.10490 -0.09378 0.14698
O22 -0.01153 0.00787 0.00130
O23 -0.00454 -0.00389 0.00573
O24 -0.00061 0.00139 0.00105
Al1 0.00223 -0.00597 0.01030
Al2 -0.00119 -0.00534 0.00536
Al3 -0.00321 0.00777 0.00189
Al4 0.00232 -0.00553 0.00513
Al5 -0.00505 -0.00176 -0.00201
Al6 0.00263 -0.00186 -0.00417
Al7 0.00561 0.00570 0.00238
Al8 0.07173 0.06807 -0.05377
Sc1 -0.00602 0.00679 0.00693
Sc2 0.00073 -0.00428 0.01021
Sc3 0.00144 0.00300 0.01230
Sc4 -0.00210 -0.00089 -0.02941
Sc5 0.00489 -0.00353 -0.00802
Ce1 0.00352 0.00013 0.01371
Ce2 -0.00030 -0.00674 -0.00877
Ce3 -0.00056 0.00230 -0.02173

O22 moved by 0.01500 -0.00001 0.00000
O1 0.02548 -0.02408 0.00492
O2 0.00094 0.00021 0.01720
O3 -0.00362 -0.00059 0.00064
O4 0.00247 0.00032 0.00166
O5 0.00806 0.01057 -0.02288
O6 0.05019 0.00753 0.00655
O7 0.00021 0.00068 0.00081
O8 0.00250 0.00104 0.00132
O9 0.00846 -0.00014 -0.00061
O10 -0.00130 -0.00008 -0.00050
O11 -0.01109 0.00366 0.00092
O12 -0.00177 -0.00119 0.00159
O13 0.00017 0.00146 0.00130
O14 0.00282 -0.00103 -0.00199
O15 0.00867 0.00029 -0.00842
O16 0.01817 0.01804 0.01103
O17 -0.00112 -0.00115 -0.00078
O18 0.00087 0.00024 0.00376
O19 0.00137 -0.01378 -0.01063
O20 0.00457 -0.00156 -0.00253
O21 0.01005 -0.00847 0.01027
O22 -0.33944 0.02940 -0.11137
O23 -0.00460 0.00163 -0.00077
O24 -0.00295 0.00149 0.00242
Al1 -0.00500 -0.00204 -0.00581
Al2 0.15300 -0.01563 0.08742
Al3 0.00460 0.00086 0.00384
Al4 0.00258 -0.00819 0.00257
Al5 -0.01596 -0.00092 0.01141
Al6 0.00063 -0.00080 -0.00112
Al7 0.00843 0.00368 -0.00001
Al8 0.00593 0.00497 -0.00164
Sc1 -0.00902 -0.00101 -0.00590
Sc2 0.00191 -0.00334 0.00120
Sc3 -0.00044 0.00177 -0.00553
Sc4 -0.01141 0.00202 -0.01091
Sc5 0.06406 -0.00407 -0.00009
Ce1 0.00885 0.00116 0.00435
Ce2 0.02222 0.00376 0.00944
Ce3 -0.00948 -0.00670 0.00687

O22 moved by -0.01500 0.00001 0.00000
O1 -0.02415 0.02676 -0.01635
O2 -0.00106 -0.00479 -0.01824
O3 -0.00185 0.00099 -0.00011
O4 -0.00224 -0.00006 0.00169
O5 -0.00667 -0.01041 0.02182
O6 -0.05221 -0.00517 -0.00460
O7 0.00413 -0.00047 -0.00242
O8 -0.00273 0.00170 -0.00334
O9 0.00360 -0.00227 -0.00204
O10 -0.00043 0.00123 0.00146
O11 -0.00531 0.00223 0.00530
O12 0.00229 -0.00296 0.00363
O13 0.00064 -0.00008 -0.00062
O14 0.00054 -0.00054 0.00112
O15 -0.01035 -0.00145 0.00884
O16 -0.01970 -0.01765 -0.00933
O17 0.00075 0.00091 0.00072
O18 -0.00095 0.00105 0.00063
O19 -0.00156 0.01270 0.00844
O20 -0.00146 0.00007 -0.00013
O21 -0.00907 0.00835 -0.01345
O22 0.33577 -0.02894 0.10010
O23 0.00320 -0.00195 -0.00004
O24 0.00420 0.00138 0.00038
Al1 0.00441 -0.00033 0.00211
Al2 -0.13967 0.01364 -0.07596
Al3 -0.00279 0.00090 -0.00601
Al4 -0.00150 0.00831 -0.00356
Al5 0.01266 0.00065 -0.00880
Al6 -0.00024 -0.00049 -0.00191
Al7 -0.00592 -0.00056 0.00342
Al8 -0.00463 -0.00446 0.00214
Sc1 0.00421 0.00123 -0.00098
Sc2 0.00332 -0.00323 0.00235
Sc3 0.00086 -0.00518 0.00868
Sc4 0.00431 0.00223 0.00735
Sc5 -0.06875 0.00368 0.00636
Ce1 -0.00581 -0.00253 -0.00979
Ce2 -0.02367 -0.00424 -0.00443
Ce3 0.00787 0.00978 -0.00442

O22 moved by -0.00056 0.01499 0.00000
O1 -0.02280 0.01322 -0.01634
O2 0.00304 -0.00922 0.00559
O3 -0.00339 0.00585 0.00231
O4 -0.00040 0.00099 0.00510
O5 0.00317 -0.00895 0.00097
O6 0.00843 0.00392 0.00480
O7 0.00404 -0.00467 0.00604
O8 0.00047 -0.00048 -0.00039
O9 0.00629 0.00071 -0.00077
O10 -0.00160 0.00219 0.00296
O11 -0.00822 0.00097 0.00254
O12 0.00014 -0.00117 -0.00084
O13 0.00089 0.00272 0.00108
O14 -0.00364 0.00350 0.00333
O15 -0.00044 -0.00510 -0.00104
O16 0.00940 -0.00749 0.00136
O17 0.00577 0.01126 0.01021
O18 0.00029 0.00007 0.00288
O19 -0.00984 0.01194 0.00975
O20 0.00125 0.00644 -0.00251
O21 -0.00726 0.00256 -0.01026
O22 0.04228 -0.11830 -0.00839
O23 -0.00309 0.02664 -0.00494
O24 0.00295 0.01035 -0.00647
Al1 -0.00136 -0.00177 -0.00405
Al2 -0.01903 0.04165 -0.01030
Al3 0.00213 0.00598 0.00030
Al4 -0.00256 0.00250 0.00355
Al5 0.00346 -0.00550 -0.00164
Al6 0.00038 -0.00189 -0.00545
Al7 0.00162 -0.01785 -0.00235
Al8 0.00454 -0.01288 0.00963
Sc1 0.00088 -0.00969 -0.00711
Sc2 0.00281 -0.00397 -0.00462
Sc3 0.00051 -0.00374 0.00643
Sc4 -0.00494 0.00962 -0.00116
Sc5 -0.00400 0.02603 0.00480
Ce1 0.00264 0.00086 -0.00930
Ce2 -0.00845 0.03145 0.00529
Ce3 -0.00636 -0.00877 0.00903

O22 moved by 0.00056 -0.01499 0.00000
O1 0.02441 -0.01011 0.00482
O2 -0.00304 0.00463 -0.00668
O3 -0.00199 -0.00549 -0.00175
O4 0.00060 -0.00081 -0.00186
O5 -0.00171 0.00957 -0.00270
O6 -0.01022 -0.00215 -0.00308
O7 0.00018 0.00505 -0.00789
O8 -0.00069 0.00324 -0.00164
O9 0.00573 -0.00309 -0.00194
O10 -0.00012 -0.00109 -0.00204
O11 -0.00820 0.00504 0.00366
O12 0.00041 -0.00302 0.00600
O13 -0.00010 -0.00137 -0.00047
O14 0.00725 -0.00512 -0.00425
O15 -0.00123 0.00393 0.00160
O16 -0.01075 0.00862 0.00075
O17 -0.00643 -0.01171 -0.01067
O18 -0.00039 0.00127 0.00149
O19 0.00919 -0.01320 -0.01194
O20 0.00183 -0.00804 -0.00008
O21 0.00822 -0.00296 0.00740
O22 -0.04127 0.12329 0.01158
O23 0.00176 -0.02680 0.00416
O24 -0.00184 -0.00771 0.00967
Al1 0.00075 -0.00054 0.00044
Al2 0.01887 -0.04253 0.01111
Al3 -0.00048 -0.00426 -0.00238
Al4 0.00385 -0.00268 -0.00459
Al5 -0.00690 0.00507 0.00418
Al6 -0.00001 0.00059 0.00249
Al7 0.00095 0.02101 0.00549
Al8 -0.00300 0.01358 -0.00898
Sc1 -0.00570 0.01018 0.00038
Sc2 0.00245 -0.00260 0.00842
Sc3 -0.00016 0.00026 -0.00328
Sc4 -0.00205 -0.00548 -0.00258
Sc5 0.00769 -0.02847 0.00001
Ce1 0.00053 -0.00221 0.00403
Ce2 0.00714 -0.03609 -0.00215
Ce3 0.00449 0.01222 -0.00671

O22 moved by -0.00276 -0.00315 0.01440
O1 0.00842 -0.00420 -0.01501
O2 0.01350 0.00088 0.02523
O3 -0.00247 0.00154 -0.00005
O4 0.00102 0.00341 0.00504
O5 -0.01113 -0.00348 0.00995
O6 -0.01036 0.00319 -0.00657
O7 0.00573 0.00583 0.01036
O8 0.00098 -0.00155 0.00601
O9 0.00566 -0.00274 0.00077
O10 -0.00160 0.00283 0.00328
O11 -0.00830 0.00126 0.00879
O12 -0.00007 -0.00547 0.00991
O13 0.00010 0.00171 0.00555
O14 -0.00025 -0.00021 -0.00017
O15 -0.01063 -0.00154 0.00875
O16 0.00327 0.00002 -0.00581
O17 0.00124 0.00072 0.00381
O18 0.00041 0.00133 0.00516
O19 -0.00507 0.00770 0.00043
O20 0.00104 -0.00148 -0.00511
O21 0.00777 -0.00197 -0.00215
O22 -0.04669 0.00674 -0.12805
O23 -0.00011 -0.00462 -0.00430
O24 0.00152 -0.00309 -0.00242
Al1 -0.00413 -0.00263 -0.01098
Al2 0.06268 -0.00999 0.07824
Al3 0.00292 0.00190 -0.01579
Al4 0.00046 0.00756 -0.00521
Al5 -0.00162 0.00055 0.00714
Al6 0.00042 -0.00230 -0.00418
Al7 -0.00178 -0.00112 0.00937
Al8 -0.00288 0.00630 -0.00353
Sc1 -0.00050 -0.00231 -0.00154
Sc2 0.00238 -0.00710 -0.00562
Sc3 -0.00060 0.00204 -0.00289
Sc4 -0.00348 0.00062 -0.00678
Sc5 -0.01807 -0.00301 0.02875
Ce1 0.00583 -0.00560 -0.01812
Ce2 -0.00175 -0.00178 0.01595
Ce3 0.00615 0.01007 0.00181

O22 moved by 0.00276 0.00315 -0.01440
O1 -0.00720 0.00735 0.00318
O2 -0.01306 -0.00533 -0.02560
O3 -0.00294 -0.00117 0.00056
O4 -0.00078 -0.00315 -0.00176
O5 0.01221 0.00394 -0.01144
O6 0.00845 -0.00131 0.00831
O7 -0.00158 -0.00575 -0.01227
O8 -0.00118 0.00425 -0.00798
O9 0.00637 0.00031 -0.00350
O10 -0.00014 -0.00168 -0.00231
O11 -0.00813 0.00470 -0.00258
O12 0.00059 0.00138 -0.00478
O13 0.00070 -0.00028 -0.00485
O14 0.00367 -0.00136 -0.00067
O15 0.00922 0.00037 -0.00838
O16 -0.00445 0.00091 0.00795
O17 -0.00167 -0.00095 -0.00393
O18 -0.00050 -0.00003 -0.00078
O19 0.00459 -0.00891 -0.00282
O20 0.00206 -0.00005 0.00249
O21 -0.00682 0.00169 -0.00070
O22 0.04414 -0.00590 0.12850
O23 -0.00128 0.00438 0.00361
O24 -0.00034 0.00578 0.00539
Al1 0.00344 0.00025 0.00724
Al2 -0.05942 0.00894 -0.07657
Al3 -0.00125 -0.00014 0.01393
Al4 0.00078 -0.00752 0.00422
Al5 -0.00179 -0.00097 -0.00456
Al6 -0.00004 0.00099 0.00110
Al7 0.00432 0.00431 -0.00608
Al8 0.00443 -0.00584 0.00409
Sc1 -0.00433 0.00272 -0.00515
Sc2 0.00289 0.00061 0.00928
Sc3 0.00095 -0.00541 0.00612
Sc4 -0.00357 0.00362 0.00301
Sc5 0.02177 0.00090 -0.02419
Ce1 -0.00256 0.00401 0.01265
Ce2 0.00049 0.00123 -0.01113
Ce3 -0.00801 -0.00686 0.00044

O23 moved by 0.01500 -0.00001 0.00000
O1 -0.00052 0.00304 -0.00483
O2 -0.00109 -0.00272 -0.00017
O3 -0.00118 0.00421 0.01340
O4 0.00239 0.00075 0.00286
O5 0.00179 0.00040 -0.00128
O6 0.00528 -0.00317 0.00534
O7 0.00151 -0.00191 -0.00032
O8 0.00068 0.00174 -0.00008
O9 0.00857 -0.00135 0.00004
O10 -0.00437 0.00055 -0.00048
O11 -0.00861 0.00241 0.00083
O12 -0.00605 -0.00364 -0.00216
O13 0.00170 0.00280 -0.00558
O14 0.00649 0.00893 -0.00766
O15 0.00012 -0.00623 -0.00305
O16 0.00207 0.00165 0.00142
O17 0.00700 -0.01320 0.02461
O18 0.00254 0.00134 0.00287
O19 0.00840 0.00822 -0.01878
O20 0.01435 0.00169 0.00281
O21 0.02569 0.01045 0.00959
O22 -0.00408 -0.00179 -0.00035
O23 -0.16575 -0.01455 -0.03117
O24 -0.00041 -0.00801 -0.00990
Al1 -0.00297 -0.00087 -0.00151
Al2 0.00342 0.00250 -0.00060
Al3 0.00343 0.00209 0.00081
Al4 -0.00261 0.00114 0.00221
Al5 -0.00774 -0.00473 -0.00082
Al6 0.00043 -0.00164 0.00325
Al7 0.04023 -0.00154 -0.02025
Al8 0.06986 0.01166 0.05115
Sc1 -0.01404 0.00177 -0.00792
Sc2 0.00277 0.00073 -0.00468
Sc3 0.00032 -0.00508 -0.00030
Sc4 -0.00837 -0.00063 -0.00434
Sc5 -0.00339 -0.00948 0.00329
Ce1 0.00455 -0.00275 0.00139
Ce2 0.01183 0.00752 0.00281
Ce3 0.00577 0.00771 -0.00243

O23 moved by -0.01500 0.00001 0.00000
O1 0.00176 0.00002 -0.00692
O2 0.00115 -0.00179 -0.00062
O3 -0.00437 -0.00383 -0.01288
O4 -0.00218 -0.00051 0.00045
O5 -0.00045 0.00005 -0.00028
O6 -0.00706 0.00502 -0.00348
O7 0.00277 0.00212 -0.00147
O8 -0.00088 0.00097 -0.00195
O9 0.00348 -0.00105 -0.00275
O10 0.00263 0.00059 0.00140
O11 -0.00783 0.00354 0.00534
O12 0.00653 -0.00051 0.00748
O13 -0.00089 -0.00130 0.00610
O14 -0.00297 -0.01039 0.00667
O15 -0.00180 0.00488 0.00343
O16 -0.00318 -0.00071 0.00061
O17 -0.00737 0.01300 -0.02496
O18 -0.00262 -0.00003 0.00147
O19 -0.00876 -0.00952 0.01660
O20 -0.01115 -0.00320 -0.00531
O21 -0.02462 -0.01104 -0.01264
O22 0.00370 0.00326 0.00090
O23 0.16337 0.01622 0.03657
O24 0.00175 0.01069 0.01267
Al1 0.00227 -0.00148 -0.00217
Al2 -0.00255 -0.00370 0.00207
Al3 -0.00167 -0.00037 -0.00281
Al4 0.00376 -0.00109 -0.00314
Al5 0.00431 0.00424 0.00339
Al6 -0.00003 0.00030 -0.00622
Al7 -0.03702 0.00459 0.02329
Al8 -0.07009 -0.01259 -0.05518
Sc1 0.00918 -0.00140 0.00100
Sc2 0.00247 -0.00725 0.00834
Sc3 0.00008 0.00174 0.00354
Sc4 0.00126 0.00490 0.00066
Sc5 0.00727 0.00720 0.00149
Ce1 -0.00119 0.00128 -0.00687
Ce2 -0.01326 -0.00807 0.00218
Ce3 -0.00580 -0.00478 0.00400

O23 moved by -0.00056 0.01499 0.00000
O1 0.00218 0.00598 -0.00375
O2 -0.00053 -0.00103 -0.00084
O3 -0.00007 -0.00567 0.00195
O4 0.00077 -0.00134 -0.00028
O5 0.00044 0.00478 -0.00159
O6 -0.00351 0.00304 -0.00237
O7 0.00125 0.00577 -0.00501
O8 0.00023 0.00290 0.00054
O9 0.00440 -0.00158 -0.00144
O10 0.00019 -0.00123 -0.00133
O11 -0.00875 0.00616 0.00710
O12 -0.00062 0.00088 0.02093
O13 -0.00023 -0.00260 0.00206
O14 0.01160 0.00185 -0.00807
O15 -0.00121 0.00424 0.00182
O16 -0.00362 0.00607 0.00155
O17 -0.01071 -0.00120 -0.01910
O18 -0.00012 0.00252 0.00191
O19 0.00849 -0.00250 -0.01256
O20 0.00062 -0.00642 -0.00196
O21 0.01136 0.00758 0.00599
O22 0.00177 0.02758 0.00196
O23 -0.00984 -0.11234 -0.05501
O24 -0.00939 0.01279 0.02443
Al1 0.00036 -0.00060 -0.00218
Al2 0.00308 -0.00812 0.00372
Al3 0.00074 -0.00709 -0.00376
Al4 0.00532 -0.00455 -0.00582
Al5 -0.00530 -0.00157 -0.00075
Al6 -0.00027 0.00165 0.00309
Al7 -0.00342 0.03676 0.01639
Al8 0.01367 0.04324 0.02335
Sc1 -0.00469 0.00654 -0.00155
Sc2 0.00203 -0.00442 0.00757
Sc3 -0.00151 -0.00364 -0.00158
Sc4 -0.00238 -0.00669 -0.00511
Sc5 -0.00365 -0.01278 0.00684
Ce1 0.00180 -0.00003 -0.00336
Ce2 0.00040 -0.01006 0.00191
Ce3 -0.00086 0.01515 0.00435

O23 moved by 0.00056 -0.01499 0.00000
O1 -0.00085 -0.00289 -0.00794
O2 0.00060 -0.00345 0.00011
O3 -0.00542 0.00597 -0.00156
O4 -0.00057 0.00161 0.00360
O5 0.00085 -0.00435 0.00009
O6 0.00168 -0.00095 0.00413
O7 0.00303 -0.00546 0.00300
O8 -0.00046 -0.00018 -0.00254
O9 0.00762 -0.00085 -0.00126
O10 -0.00188 0.00233 0.00221
O11 -0.00766 -0.00023 -0.00090
O12 0.00112 -0.00485 -0.01580
O13 0.00102 0.00395 -0.00132
O14 -0.00786 -0.00349 0.00714
O15 -0.00036 -0.00526 -0.00128
O16 0.00241 -0.00505 0.00043
O17 0.01018 0.00068 0.01892
O18 0.00002 -0.00122 0.00244
O19 -0.00893 0.00133 0.01020
O20 0.00248 0.00490 -0.00059
O21 -0.01044 -0.00778 -0.00890
O22 -0.00213 -0.02620 -0.00115
O23 0.00856 0.10999 0.05572
O24 0.01041 -0.01000 -0.02125
Al1 -0.00100 -0.00180 -0.00157
Al2 -0.00238 0.00683 -0.00235
Al3 0.00090 0.00875 0.00171
Al4 -0.00413 0.00458 0.00481
Al5 0.00186 0.00128 0.00332
Al6 0.00066 -0.00292 -0.00599
Al7 0.00623 -0.03389 -0.01385
Al8 -0.01235 -0.04218 -0.02310
Sc1 -0.00013 -0.00615 -0.00520
Sc2 0.00321 -0.00203 -0.00387
Sc3 0.00189 0.00033 0.00475
Sc4 -0.00460 0.01085 0.00141
Sc5 0.00779 0.01032 -0.00207
Ce1 0.00152 -0.00131 -0.00214
Ce2 -0.00219 0.01101 0.00302
Ce3 -0.00068 -0.01221 -0.00236

O23 moved by -0.00276 -0.00315 0.01440
O1 0.00166 0.00282 -0.00929
O2 0.00053 -0.00308 0.00240
O3 0.01116 0.00885 0.02323
O4 -0.00055 -0.00062 0.00906
O5 -0.00020 0.00123 0.00088
O6 -0.00020 -0.00007 -0.00479
O7 0.00248 0.00151 0.00008
O8 0.00144 0.00346 0.00419
O9 0.00663 -0.00067 0.00343
O10 -0.00251 0.00062 0.00618
O11 -0.00963 0.00580 0.01080
O12 -0.00263 0.01462 0.03010
O13 -0.00022 0.00086 0.00639
O14 -0.00784 -0.01073 0.00138
O15 -0.00270 0.00300 0.00122
O16 -0.00090 -0.00177 -0.00359
O17 0.02017 -0.01782 0.02342
O18 0.00068 -0.00104 0.00924
O19 -0.02265 -0.01691 0.02321
O20 -0.00108 -0.00045 -0.01111
O21 -0.00176 0.00601 -0.00825
O22 -0.00019 -0.00882 -0.00493
O23 0.00408 -0.02867 -0.40230
O24 -0.00883 0.02199 0.01490
Al1 -0.00013 -0.00180 -0.00783
Al2 -0.00146 0.00246 0.00107
Al3 0.00398 -0.00762 -0.00531
Al4 0.00472 -0.00361 -0.00807
Al5 -0.00026 -0.00016 0.01094
Al6 0.00076 0.00157 -0.00961
Al7 -0.03364 0.01134 0.17757
Al8 0.03825 0.01406 0.10183
Sc1 -0.00275 -0.00007 -0.00241
Sc2 0.00353 0.00183 -0.01352
Sc3 -0.00347 -0.01164 -0.00943
Sc4 -0.00335 0.00049 -0.00475
Sc5 0.00682 0.00896 0.01436
Ce1 0.00088 0.00419 -0.02106
Ce2 -0.00194 0.00145 0.02652
Ce3 0.00113 -0.00157 0.02389

O23 moved by 0.00276 0.00315 -0.01440
O1 -0.00038 0.00023 -0.00246
O2 -0.00041 -0.00146 -0.00319
O3 -0.01640 -0.00834 -0.02239
O4 0.00076 0.00086 -0.00574
O5 0.00152 -0.00076 -0.00247
O6 -0.00167 0.00204 0.00649
O7 0.00175 -0.00131 -0.00178
O8 -0.00165 -0.00074 -0.00613
O9 0.00543 -0.00172 -0.00611
O10 0.00079 0.00053 -0.00520
O11 -0.00678 0.00012 -0.00459
O12 0.00310 -0.01910 -0.02525
O13 0.00102 0.00050 -0.00566
O14 0.01144 0.00931 -0.00218
O15 0.00114 -0.00412 -0.00068
O16 -0.00029 0.00269 0.00564
O17 -0.02107 0.01763 -0.02371
O18 -0.00077 0.00238 -0.00481
O19 0.02176 0.01540 -0.02514
O20 0.00419 -0.00103 0.00843
O21 0.00300 -0.00617 0.00552
O22 -0.00018 0.01024 0.00537
O23 0.00211 0.02803 0.38794
O24 0.00996 -0.01905 -0.01194
Al1 -0.00053 -0.00055 0.00407
Al2 0.00225 -0.00365 0.00048
Al3 -0.00229 0.00940 0.00322
Al4 -0.00351 0.00360 0.00708
Al5 -0.00315 -0.00022 -0.00834
Al6 -0.00039 -0.00289 0.00657
Al7 0.03287 -0.00575 -0.15651
Al8 -0.04098 -0.01569 -0.10579
Sc1 -0.00209 0.00042 -0.00428
Sc2 0.00173 -0.00840 0.01713
Sc3 0.00381 0.00816 0.01256
Sc4 -0.00371 0.00366 0.00093
Sc5 -0.00286 -0.01121 -0.00934
Ce1 0.00233 -0.00558 0.01562
Ce2 0.00070 -0.00199 -0.02156
Ce3 -0.00254 0.00455 -0.02180

O24 moved by 0.01500 -0.00001 0.00000
O1 0.01827 0.01008 -0.01223
O2 -0.00081 -0.00173 0.00117
O3 0.03248 -0.02589 0.01238
O4 0.00245 -0.00022 0.00128
O5 0.00582 -0.02005 -0.00527
O6 0.00176 0.00230 0.00089
O7 0.00117 0.00154 -0.00441
O8 0.00147 0.00216 -0.00020
O9 0.03301 0.00297 -0.01766
O10 -0.00226 0.00025 -0.00035
O11 -0.01423 0.00328 0.00257
O12 0.00083 -0.00239 0.00054
O13 -0.00012 0.00029 0.00045
O14 0.00339 -0.00136 -0.00136
O15 -0.00055 -0.00014 -0.00013
O16 0.00076 -0.00110 0.00422
O17 -0.00178 -0.00029 -0.00269
O18 0.00191 0.00098 0.00291
O19 -0.00361 0.00675 -0.00086
O20 0.01640 0.00686 0.00416
O21 -0.00039 -0.00104 -0.00054
O22 -0.00377 0.00295 0.00103
O23 -0.00181 -0.01012 -0.01256
O24 -0.20312 0.15595 0.13172
Al1 -0.00185 -0.00059 -0.00254
Al2 0.00049 -0.00629 0.00060
Al3 -0.00018 0.00090 0.00043
Al4 0.09640 -0.05141 -0.08215
Al5 -0.01265 0.00523 0.00081
Al6 0.00097 -0.00056 -0.00183
Al7 0.05495 -0.06284 -0.00765
Al8 0.00418 0.00108 0.00311
Sc1 -0.02078 -0.00783 0.00025
Sc2 0.00250 -0.00612 0.00767
Sc3 -0.02509 -0.00746 -0.01849
Sc4 -0.00319 0.00231 -0.00285
Sc5 0.00327 0.00233 -0.00541
Ce1 0.00559 0.00255 0.00219
Ce2 0.01324 -0.00383 0.00035
Ce3 -0.00510 0.00048 0.00048

O24 moved by -0.01500 0.00001 0.00000
O1 -0.01667 -0.00678 0.00034
O2 0.00089 -0.00281 -0.00195
O3 -0.03751 0.02566 -0.01160
O4 -0.00218 0.00047 0.00203
O5 -0.00448 0.02069 0.00381
O6 -0.00361 -0.00029 0.00084
O7 0.00314 -0.00132 0.00261
O8 -0.00168 0.00059 -0.00175
O9 -0.02129 -0.00545 0.01536
O10 0.00057 0.00088 0.00125
O11 -0.00217 0.00253 0.00341
O12 -0.00030 -0.00172 0.00460
O13 0.00092 0.00108 0.00029
O14 0.00008 -0.00022 0.00050
O15 -0.00109 -0.00100 0.00063
O16 -0.00187 0.00209 -0.00225
O17 0.00130 -0.00004 0.00255
O18 -0.00202 0.00031 0.00154
O19 0.00328 -0.00791 -0.00148
O20 -0.01346 -0.00852 -0.00695
O21 0.00142 0.00073 -0.00234
O22 0.00340 -0.00154 -0.00047
O23 0.00028 0.00977 0.01179
O24 0.20753 -0.15483 -0.13463
Al1 0.00121 -0.00179 -0.00120
Al2 0.00035 0.00500 0.00088
Al3 0.00187 0.00081 -0.00243
Al4 -0.09806 0.05507 0.08700
Al5 0.00926 -0.00561 0.00192
Al6 -0.00055 -0.00074 -0.00117
Al7 -0.05289 0.06422 0.01073
Al8 -0.00276 -0.00053 -0.00260
Sc1 0.01589 0.00838 -0.00698
Sc2 0.00269 -0.00038 -0.00407
Sc3 0.02550 0.00401 0.02148
Sc4 -0.00385 0.00189 -0.00091
Sc5 0.00067 -0.00472 0.01025
Ce1 -0.00240 -0.00385 -0.00757
Ce2 -0.01476 0.00317 0.00475
Ce3 0.00337 0.00268 0.00180

O24 moved by -0.00056 0.01499 0.00000
O1 0.00921 -0.00056 -0.00906
O2 0.00107 0.00236 0.00131
O3 -0.03252 0.01001 -0.00977
O4 -0.00019 0.00355 -0.00041
O5 -0.01476 0.03135 0.00682
O6 -0.00068 0.00674 0.00159
O7 0.00035 0.00053 -0.00349
O8 -0.00062 0.00042 -0.00125
O9 0.00763 -0.00967 -0.00414
O10 -0.00008 0.00146 -0.00229
O11 -0.00913 0.00421 0.01979
O12 -0.00014 0.00077 0.00610
O13 0.00052 0.00142 0.00097
O14 0.00395 -0.00383 -0.00094
O15 0.00008 0.00118 0.00141
O16 -0.00294 0.00315 -0.00257
O17 -0.00079 -0.00459 -0.00059
O18 -0.00025 -0.00057 0.00004
O19 0.00801 0.03653 -0.00236
O20 0.00611 -0.00481 0.00333
O21 0.00067 0.00309 -0.00078
O22 0.00001 0.00966 -0.00248
O23 -0.00989 0.01121 0.02189
O24 0.16059 -0.34153 -0.10037
Al1 -0.00085 -0.00404 -0.00354
Al2 -0.00389 -0.00891 0.00147
Al3 0.00136 -0.00075 -0.00450
Al4 -0.05894 0.07292 0.06824
Al5 -0.00039 0.00793 0.00347
Al6 0.00062 -0.00036 0.00089
Al7 -0.05750 0.18137 0.01563
Al8 -0.00381 -0.00153 -0.00773
Sc1 -0.00521 -0.00422 -0.00302
Sc2 0.00221 -0.00140 0.00534
Sc3 -0.00367 0.01504 0.00343
Sc4 -0.00288 0.00075 -0.00024
Sc5 0.00279 -0.02125 0.00487
Ce1 0.00064 -0.01519 -0.00301
Ce2 0.00087 0.01993 -0.00097
Ce3 0.00246 -0.00237 -0.00307

O24 moved by 0.00056 -0.01499 0.00000
O1 -0.00793 0.00353 -0.00264
O2 -0.00094 -0.00688 -0.00204
O3 0.02739 -0.00957 0.01044
O4 0.00038 -0.00327 0.00374
O5 0.01571 -0.03058 -0.00818
O6 -0.00121 -0.00475 0.00016
O7 0.00392 -0.00033 0.00174
O8 0.00041 0.00226 -0.00074
O9 0.00465 0.00734 0.00131
O10 -0.00165 -0.00030 0.00323
O11 -0.00728 0.00156 -0.01367
O12 0.00068 -0.00494 -0.00093
O13 0.00030 -0.00002 -0.00026
O14 -0.00047 0.00227 0.00008
O15 -0.00168 -0.00234 -0.00094
O16 0.00170 -0.00227 0.00458
O17 0.00029 0.00431 0.00037
O18 0.00017 0.00190 0.00432
O19 -0.00863 -0.03849 0.00010
O20 -0.00296 0.00339 -0.00593
O21 0.00033 -0.00340 -0.00214
O22 -0.00033 -0.00816 0.00296
O23 0.00866 -0.01166 -0.02293
O24 -0.16525 0.36281 0.10297
Al1 0.00019 0.00169 -0.00023
Al2 0.00458 0.00771 0.00002
Al3 0.00032 0.00250 0.00254
Al4 0.05774 -0.07284 -0.06640
Al5 -0.00304 -0.00831 -0.00089
Al6 -0.00024 -0.00097 -0.00391
Al7 0.06794 -0.19626 -0.01473
Al8 0.00531 0.00209 0.00836
Sc1 0.00047 0.00445 -0.00378
Sc2 0.00305 -0.00522 -0.00164
Sc3 0.00416 -0.01840 -0.00018
Sc4 -0.00416 0.00349 -0.00345
Sc5 0.00127 0.01901 0.00011
Ce1 0.00258 0.01385 -0.00255
Ce2 -0.00213 -0.02077 0.00576
Ce3 -0.00429 0.00557 0.00537

O24 moved by -0.00276 -0.00315 0.01440
O1 -0.00966 -0.00244 -0.01172
O2 0.00153 -0.00213 -0.00369
O3 0.01231 -0.00924 -0.00882
O4 -0.00049 -0.00052 0.00373
O5 -0.00182 0.00730 -0.00984
O6 -0.00257 -0.00165 -0.00313
O7 0.00425 -0.00718 0.01498
O8 0.00093 0.00311 0.00373
O9 -0.01775 -0.00390 0.00887
O10 -0.00183 -0.00206 0.00744
O11 -0.01201 0.02141 0.03480
O12 -0.00191 0.00100 0.01061
O13 0.00109 0.00119 0.00412
O14 -0.00507 0.00173 0.00510
O15 0.00008 -0.00072 0.00538
O16 0.00517 -0.00613 0.00270
O17 0.00324 0.00322 0.01121
O18 0.00029 -0.00067 0.00867
O19 -0.00089 -0.01475 -0.01022
O20 0.00555 0.00474 -0.00808
O21 0.00165 0.00152 -0.00067
O22 0.00141 -0.00922 -0.00467
O23 -0.00926 0.02072 0.01326
O24 0.13688 -0.05186 -0.22808
Al1 -0.00021 -0.00240 -0.00343
Al2 0.00318 0.00419 0.00757
Al3 0.00587 0.00300 -0.01635
Al4 -0.08475 0.05024 0.12664
Al5 -0.00133 -0.00226 0.00316
Al6 -0.00110 0.00083 -0.01046
Al7 -0.00650 -0.00315 0.04211
Al8 -0.00227 -0.00411 -0.00741
Sc1 0.00080 0.00741 0.00846
Sc2 0.00465 0.00043 -0.01411
Sc3 -0.01182 -0.00942 0.00016
Sc4 -0.00646 0.00364 -0.01049
Sc5 -0.00234 0.00473 0.01417
Ce1 0.00163 -0.00360 -0.00533
Ce2 -0.01347 -0.00088 0.02156
Ce3 0.00300 -0.00207 -0.00194

O24 moved by 0.00276 0.00315 -0.01440
O1 0.01102 0.00545 0.00020
O2 -0.00140 -0.00242 0.00289
O3 -0.01807 0.00985 0.00914
O4 0.00073 0.00075 -0.00055
O5 0.00324 -0.00711 0.00820
O6 0.00073 0.00366 0.00494
O7 -0.00012 0.00751 -0.01708
O8 -0.00116 -0.00040 -0.00579
O9 0.02953 0.00152 -0.01162
O10 0.00012 0.00312 -0.00654
O11 -0.00440 -0.01516 -0.02838
O12 0.00246 -0.00511 -0.00549
O13 -0.00028 0.00017 -0.00348
O14 0.00876 -0.00337 -0.00601
O15 -0.00168 -0.00041 -0.00490
O16 -0.00654 0.00717 -0.00063
O17 -0.00385 -0.00378 -0.01159
O18 -0.00039 0.00200 -0.00437
O19 0.00050 0.01374 0.00782
O20 -0.00232 -0.00627 0.00562
O21 -0.00066 -0.00185 -0.00218
O22 -0.00182 0.01081 0.00528
O23 0.00799 -0.02139 -0.01413
O24 -0.12927 0.04597 0.22834
Al1 -0.00045 0.00003 -0.00024
Al2 -0.00245 -0.00543 -0.00617
Al3 -0.00422 -0.00134 0.01438
Al4 0.07921 -0.04444 -0.12159
Al5 -0.00214 0.00195 -0.00073
Al6 0.00145 -0.00213 0.00754
Al7 0.00871 0.00756 -0.03906
Al8 0.00373 0.00476 0.00792
Sc1 -0.00564 -0.00711 -0.01519
Sc2 0.00064 -0.00695 0.01798
Sc3 0.01236 0.00614 0.00336
Sc4 -0.00054 0.00052 0.00680
Sc5 0.00638 -0.00714 -0.00958
Ce1 0.00156 0.00229 0.00022
Ce2 0.01311 0.00145 -0.01953
Ce3 -0.00483 0.00535 0.00421

Al1 moved by 0.01500 -0.00001 0.00000
O1 0.00417 -0.00329 -0.00976
O2 0.08829 0.01382 0.08288
O3 0.00258 0.00492 0.00083
O4 0.11730 0.08129 -0.02622
O5 -0.00809 0.00057 0.00329
O6 0.00657 0.00408 0.00254
O7 -0.00075 -0.00366 -0.00375
O8 0.04573 -0.03964 0.01341
O9 0.00514 -0.00581 0.00034
O10 -0.01575 0.00478 -0.00117
O11 -0.01431 -0.00172 0.00315
O12 -0.00973 -0.00167 0.00136
O13 0.08400 -0.03931 -0.05545
O14 -0.00093 0.00392 0.00500
O15 0.00114 -0.00324 0.00015
O16 0.00036 0.00140 -0.00014
O17 0.00021 -0.00282 -0.00884
O18 0.00513 0.00886 -0.00018
O19 -0.00665 -0.00015 0.00073
O20 0.00318 -0.00317 0.00542
O21 0.00274 -0.00073 -0.00378
O22 -0.00493 -0.00056 -0.00492
O23 -0.00331 0.00041 -0.00060
O24 -0.00094 0.00085 0.00121
Al1 -0.41189 -0.02592 -0.00934
Al2 -0.00721 0.00075 0.01851
Al3 0.00752 0.00247 -0.00435
Al4 0.00839 -0.00070 0.00106
Al5 -0.00583 0.00036 -0.00028
Al6 0.00936 -0.02538 -0.00540
Al7 0.00312 0.00031 0.00197
Al8 0.00515 -0.00121 0.00937
Sc1 -0.00753 0.01147 -0.02774
Sc2 0.01143 0.01966 0.01786
Sc3 -0.01158 0.00063 -0.00632
Sc4 -0.00885 -0.00192 0.00751
Sc5 0.00483 -0.00062 -0.00159
Ce1 0.09887 -0.00745 0.00361
Ce2 0.00359 0.00187 0.00593
Ce3 -0.00051 0.00657 -0.01633

Al1 moved by -0.01500 0.00001 0.00000
O1 -0.00286 0.00634 -0.00198
O2 -0.09088 -0.01953 -0.08941
O3 -0.00804 -0.00457 -0.00032
O4 -0.11057 -0.07310 0.02694
O5 0.00933 0.00000 -0.00461
O6 -0.00840 -0.00210 -0.00079
O7 0.00505 0.00390 0.00193
O8 -0.04675 0.04238 -0.01543
O9 0.00696 0.00346 -0.00305
O10 0.01408 -0.00369 0.00208
O11 -0.00208 0.00776 0.00309
O12 0.01019 -0.00242 0.00366
O13 -0.08661 0.04412 0.06109
O14 0.00441 -0.00545 -0.00580
O15 -0.00283 0.00213 0.00034
O16 -0.00154 -0.00046 0.00222
O17 -0.00069 0.00239 0.00859
O18 -0.00525 -0.00760 0.00459
O19 0.00623 -0.00120 -0.00304
O20 -0.00005 0.00167 -0.00804
O21 -0.00168 0.00042 0.00095
O22 0.00450 0.00197 0.00540
O23 0.00191 -0.00075 -0.00023
O24 0.00209 0.00196 0.00173
Al1 0.41236 0.01269 0.00915
Al2 0.00796 -0.00198 -0.01695
Al3 -0.00582 -0.00086 0.00240
Al4 -0.00721 0.00056 -0.00210
Al5 0.00239 -0.00075 0.00287
Al6 -0.00892 0.02412 0.00251
Al7 -0.00051 0.00282 0.00131
Al8 -0.00377 0.00181 -0.00869
Sc1 0.00263 -0.01113 0.02110
Sc2 -0.00629 -0.02617 -0.01428
Sc3 0.01206 -0.00384 0.00959
Sc4 0.00179 0.00622 -0.01141
Sc5 -0.00082 -0.00164 0.00630
Ce1 -0.09629 0.00636 -0.00943
Ce2 -0.00488 -0.00248 -0.00085
Ce3 -0.00119 -0.00334 0.01858

Al1 moved by -0.00056 0.01499 0.00000
O1 0.00021 -0.00016 -0.01004
O2 0.00903 0.03575 0.02548
O3 -0.00034 -0.01457 0.00066
O4 0.07724 0.10397 -0.02487
O5 0.00536 0.00625 -0.00328
O6 0.00021 0.00572 0.00219
O7 0.00531 -0.01021 -0.00073
O8 -0.04816 0.17332 -0.03980
O9 0.01017 -0.01517 -0.00329
O10 -0.00115 -0.00559 -0.00016
O11 -0.01355 0.00128 0.00150
O12 0.00494 0.00555 0.00353
O13 -0.04508 0.06694 0.04340
O14 0.00284 -0.00561 -0.00526
O15 -0.00850 0.00067 0.00653
O16 0.00030 -0.00391 0.00570
O17 -0.00477 -0.00274 -0.00952
O18 -0.00049 -0.02066 0.00277
O19 -0.00432 0.00010 0.00405
O20 0.00087 -0.00460 0.00120
O21 0.00083 0.00568 0.00495
O22 -0.00088 0.00009 -0.00139
O23 -0.00028 0.00044 -0.00084
O24 0.00126 -0.00145 -0.00026
Al1 -0.00975 -0.43866 -0.00885
Al2 -0.00012 -0.00367 0.00801
Al3 0.00286 0.00097 -0.00544
Al4 -0.00183 0.00484 0.00575
Al5 -0.00153 0.00540 0.00419
Al6 -0.00929 0.02459 0.01039
Al7 0.00076 0.00331 0.00042
Al8 -0.00021 -0.00931 0.00119
Sc1 0.00137 0.01829 -0.02683
Sc2 0.01323 0.03334 0.01556
Sc3 0.00886 0.05278 0.02759
Sc4 -0.00322 0.02638 -0.03623
Sc5 0.00296 -0.00587 0.00017
Ce1 0.00481 -0.02948 -0.01205
Ce2 -0.00050 0.00649 0.00601
Ce3 0.00054 -0.01049 0.00757

Al1 moved by 0.00056 -0.01499 0.00000
O1 0.00112 0.00314 -0.00168
O2 -0.00805 -0.03978 -0.02499
O3 -0.00505 0.01487 0.00002
O4 -0.07047 -0.09923 0.02620
O5 -0.00409 -0.00586 0.00175
O6 -0.00205 -0.00371 -0.00047
O7 -0.00108 0.01039 -0.00105
O8 0.05332 -0.18923 0.04334
O9 0.00184 0.01280 0.00059
O10 -0.00053 0.00679 0.00109
O11 -0.00280 0.00463 0.00473
O12 -0.00443 -0.00975 0.00163
O13 0.04377 -0.06508 -0.04036
O14 0.00064 0.00411 0.00443
O15 0.00691 -0.00183 -0.00609
O16 -0.00155 0.00482 -0.00365
O17 0.00423 0.00237 0.00922
O18 0.00037 0.02185 0.00156
O19 0.00390 -0.00138 -0.00642
O20 0.00224 0.00310 -0.00382
O21 0.00018 -0.00604 -0.00786
O22 0.00047 0.00128 0.00182
O23 -0.00111 -0.00074 0.00005
O24 -0.00004 0.00421 0.00325
Al1 -0.00201 0.45002 -0.00218
Al2 0.00094 0.00249 -0.00641
Al3 -0.00118 0.00078 0.00344
Al4 0.00307 -0.00484 -0.00681
Al5 -0.00190 -0.00581 -0.00159
Al6 0.00942 -0.02590 -0.01316
Al7 0.00170 -0.00018 0.00277
Al8 0.00164 0.00989 -0.00069
Sc1 -0.00599 -0.01795 0.01994
Sc2 -0.00769 -0.03978 -0.01187
Sc3 -0.00851 -0.05664 -0.02456
Sc4 -0.00374 -0.02229 0.03266
Sc5 0.00102 0.00358 0.00469
Ce1 -0.00153 0.02812 0.00677
Ce2 -0.00067 -0.00699 -0.00094
Ce3 -0.00231 0.01379 -0.00537

Al1 moved by -0.00276 -0.00315 0.01440
O1 0.00272 -0.00538 -0.01427
O2 0.05291 0.01133 0.12367
O3 -0.00483 0.01248 0.00147
O4 -0.06094 -0.05548 0.05463
O5 0.00467 -0.00276 -0.00310
O6 0.00271 0.00652 -0.01491
O7 0.00109 0.00556 0.00017
O8 0.01779 -0.06804 0.05583
O9 0.00424 0.00493 0.00278
O10 0.01225 -0.00109 0.00733
O11 -0.00708 0.00129 0.01192
O12 0.00101 -0.00175 0.00394
O13 -0.06756 0.04155 0.10163
O14 0.00434 -0.00520 -0.00846
O15 0.00283 0.00356 -0.00401
O16 -0.00105 0.00032 -0.00495
O17 -0.00662 -0.00857 -0.00018
O18 -0.00216 -0.00103 0.00676
O19 0.00040 0.00152 -0.00438
O20 0.00096 0.00017 -0.00990
O21 -0.00173 0.00373 -0.01378
O22 -0.00295 -0.00120 -0.00876
O23 0.00003 -0.00070 -0.00622
O24 0.00009 0.00047 -0.00022
Al1 0.07438 0.09045 -0.35389
Al2 0.00481 0.00657 0.03915
Al3 -0.00280 -0.00407 -0.00343
Al4 0.00132 0.00524 -0.00617
Al5 -0.00245 0.00145 0.00922
Al6 -0.00993 0.02091 -0.00039
Al7 0.00251 -0.00187 0.00704
Al8 0.00888 0.00294 0.01102
Sc1 -0.00995 -0.02462 0.01638
Sc2 0.00264 -0.01411 -0.01798
Sc3 -0.00466 -0.00549 -0.02160
Sc4 0.00015 -0.01629 0.01461
Sc5 0.00044 -0.00295 0.01736
Ce1 -0.01017 -0.00332 -0.03475
Ce2 -0.00015 0.00422 0.01168
Ce3 -0.00815 -0.00124 0.03478

Al1 moved by 0.00276 0.00315 -0.01440
O1 -0.00138 0.00845 0.00253
O2 -0.05825 -0.01782 -0.12987
O3 -0.00057 -0.01223 -0.00098
O4 0.06399 0.05852 -0.05115
O5 -0.00351 0.00326 0.00150
O6 -0.00458 -0.00457 0.01679
O7 0.00318 -0.00534 -0.00192
O8 -0.01729 0.06869 -0.05829
O9 0.00782 -0.00734 -0.00554
O10 -0.01393 0.00227 -0.00640
O11 -0.00935 0.00462 -0.00571
O12 -0.00049 -0.00239 0.00128
O13 0.06309 -0.03594 -0.09658
O14 -0.00085 0.00368 0.00770
O15 -0.00442 -0.00462 0.00453
O16 -0.00017 0.00064 0.00702
O17 0.00604 0.00806 0.00000
O18 0.00205 0.00232 -0.00232
O19 -0.00086 -0.00284 0.00198
O20 0.00216 -0.00170 0.00725
O21 0.00269 -0.00397 0.01079
O22 0.00255 0.00263 0.00921
O23 -0.00141 0.00035 0.00540
O24 0.00109 0.00231 0.00313
Al1 -0.06771 -0.09584 0.35158
Al2 -0.00439 -0.00803 -0.03794
Al3 0.00442 0.00576 0.00132
Al4 -0.00012 -0.00529 0.00523
Al5 -0.00098 -0.00184 -0.00664
Al6 0.01027 -0.02227 -0.00265
Al7 0.00003 0.00502 -0.00374
Al8 -0.00726 -0.00230 -0.01044
Sc1 0.00531 0.02539 -0.02311
Sc2 0.00253 0.00745 0.02147
Sc3 0.00507 0.00232 0.02497
Sc4 -0.00709 0.02024 -0.01852
Sc5 0.00367 0.00058 -0.01247
Ce1 0.01363 0.00202 0.02952
Ce2 -0.00112 -0.00480 -0.00660
Ce3 0.00615 0.00456 -0.03235

Al2 moved by 0.01500 -0.00001 0.00000
O1 0.04846 -0.04328 -0.01210
O2 0.04191 -0.00977 -0.04970
O3 0.00332 0.00127 -0.00146
O4 0.00032 0.00071 -0.00318
O5 -0.01764 -0.00061 0.00039
O6 0.10843 0.07655 -0.02736
O7 -0.00003 -0.00132 -0.00556
O8 0.00233 -0.00136 0.00028
O9 0.00390 -0.00398 -0.00515
O10 -0.00064 0.00084 0.00079
O11 -0.00925 0.00218 0.00419
O12 0.00150 -0.00098 0.00181
O13 -0.00014 0.00166 0.00566
O14 0.00429 -0.00098 0.00311
O15 0.00296 0.00086 0.00321
O16 -0.01341 -0.00092 0.00344
O17 -0.00275 -0.00174 -0.00319
O18 -0.00054 0.00112 0.00107
O19 -0.01205 0.00349 0.00110
O20 -0.00154 -0.00534 0.00159
O21 -0.00808 0.00129 -0.00112
O22 0.13996 -0.01238 0.08418
O23 0.00228 0.00268 -0.00114
O24 0.00064 -0.00280 0.00350
Al1 -0.00801 -0.00200 0.00126
Al2 -0.39518 -0.03672 -0.00432
Al3 -0.00269 0.00044 0.00172
Al4 0.00849 0.00155 -0.00210
Al5 0.00804 -0.01149 -0.01047
Al6 -0.00028 -0.00124 -0.00275
Al7 -0.00122 -0.00574 -0.00105
Al8 0.00369 -0.00200 0.00331
Sc1 0.00590 0.02192 0.01267
Sc2 0.00419 -0.00208 0.00610
Sc3 -0.00664 -0.00130 0.00968
Sc4 0.00102 0.00245 -0.00344
Sc5 0.08173 -0.00751 -0.00731
Ce1 0.01393 -0.00346 -0.01228
Ce2 0.00198 0.03198 0.02071
Ce3 -0.00918 0.00800 -0.01608

Al2 moved by -0.01500 0.00001 0.00000
O1 -0.04772 0.04565 0.00024
O2 -0.04105 0.00524 0.04837
O3 -0.00877 -0.00087 0.00200
O4 -0.00006 -0.00049 0.00647
O5 0.01877 0.00111 -0.00207
O6 -0.10428 -0.06715 0.02651
O7 0.00430 0.00153 0.00373
O8 -0.00249 0.00407 -0.00225
O9 0.00820 0.00162 0.00245
O10 -0.00108 0.00028 0.00012
O11 -0.00723 0.00377 0.00196
O12 -0.00099 -0.00314 0.00338
O13 0.00093 -0.00026 -0.00490
O14 -0.00076 -0.00063 -0.00401
O15 -0.00454 -0.00198 -0.00271
O16 0.01217 0.00190 -0.00133
O17 0.00226 0.00140 0.00298
O18 0.00045 0.00018 0.00334
O19 0.01167 -0.00485 -0.00340
O20 0.00470 0.00387 -0.00419
O21 0.00910 -0.00160 -0.00177
O22 -0.15270 0.01457 -0.09338
O23 -0.00372 -0.00303 0.00036
O24 0.00048 0.00567 -0.00058
Al1 0.00719 -0.00038 -0.00506
Al2 0.40213 0.02775 0.01939
Al3 0.00437 0.00130 -0.00374
Al4 -0.00730 -0.00177 0.00121
Al5 -0.01162 0.01095 0.01305
Al6 0.00069 -0.00008 -0.00023
Al7 0.00390 0.00890 0.00433
Al8 -0.00224 0.00255 -0.00274
Sc1 -0.01085 -0.02151 -0.01952
Sc2 0.00104 -0.00445 -0.00241
Sc3 0.00697 -0.00199 -0.00666
Sc4 -0.00806 0.00179 -0.00032
Sc5 -0.07753 0.00549 0.01165
Ce1 -0.01055 0.00220 0.00709
Ce2 -0.00316 -0.03269 -0.01574
Ce3 0.00742 -0.00494 0.01840

Al2 moved by -0.00056 0.01499 0.00000
O1 -0.04311 0.15386 0.00917
O2 -0.00838 0.03186 0.02917
O3 -0.00115 -0.01760 -0.00424
O4 -0.00160 -0.00135 -0.00365
O5 0.00489 0.01005 -0.00119
O6 0.06965 0.10132 -0.02468
O7 0.00227 0.00166 -0.00250
O8 -0.00173 0.00534 -0.00076
O9 0.00736 -0.00875 -0.00010
O10 -0.00121 -0.00086 -0.00129
O11 -0.00798 0.00535 0.00517
O12 0.00055 -0.00137 0.00388
O13 0.00067 -0.00169 0.00084
O14 0.00308 -0.00829 -0.01112
O15 -0.00105 0.00416 0.00229
O16 0.00815 0.00822 -0.00339
O17 -0.00027 -0.00393 -0.00143
O18 0.00047 -0.00122 0.00385
O19 -0.00134 -0.00454 -0.00325
O20 0.00399 -0.01876 -0.00036
O21 -0.00314 0.00063 0.00289
O22 -0.01952 0.04250 -0.00619
O23 0.00231 -0.00764 0.00186
O24 -0.00501 -0.00696 0.00343
Al1 0.00130 -0.00423 0.00513
Al2 -0.02431 -0.38607 -0.01599
Al3 0.00039 -0.00127 -0.00249
Al4 0.00162 -0.00060 -0.00647
Al5 -0.02848 0.02390 0.02645
Al6 0.00019 0.00147 0.00290
Al7 -0.00491 0.02274 0.00256
Al8 -0.00003 0.00252 -0.00213
Sc1 0.00888 0.03626 0.00880
Sc2 0.00245 0.00043 0.00369
Sc3 0.00028 0.01883 -0.02846
Sc4 -0.00288 -0.00313 -0.00188
Sc5 0.01264 -0.02037 0.00019
Ce1 -0.00195 -0.00406 0.00194
Ce2 0.02516 0.01143 0.02837
Ce3 0.00176 0.02014 -0.02098

Al2 moved by 0.00056 -0.01499 0.00000
O1 0.05051 -0.16778 -0.02312
O2 0.00886 -0.03715 -0.03147
O3 -0.00433 0.01779 0.00465
O4 0.00181 0.00165 0.00695
O5 -0.00361 -0.00967 -0.00034
O6 -0.06517 -0.09493 0.02441
O7 0.00199 -0.00147 0.00066
O8 0.00154 -0.00269 -0.00120
O9 0.00467 0.00634 -0.00262
O10 -0.00048 0.00202 0.00224
O11 -0.00845 0.00054 0.00102
O12 -0.00003 -0.00274 0.00136
O13 0.00012 0.00312 -0.00007
O14 0.00045 0.00672 0.01033
O15 -0.00051 -0.00526 -0.00181
O16 -0.00942 -0.00734 0.00543
O17 -0.00022 0.00357 0.00124
O18 -0.00057 0.00252 0.00051
O19 0.00097 0.00335 0.00096
O20 -0.00086 0.01723 -0.00223
O21 0.00417 -0.00091 -0.00580
O22 0.02070 -0.04162 0.00765
O23 -0.00366 0.00728 -0.00256
O24 0.00629 0.00978 -0.00054
Al1 -0.00197 0.00176 -0.00899
Al2 0.01025 0.39916 0.02264
Al3 0.00130 0.00302 0.00047
Al4 -0.00045 0.00070 0.00553
Al5 0.02526 -0.02457 -0.02395
Al6 0.00020 -0.00279 -0.00591
Al7 0.00728 -0.01950 0.00074
Al8 0.00144 -0.00201 0.00263
Sc1 -0.01339 -0.03579 -0.01559
Sc2 0.00281 -0.00698 -0.00001
Sc3 0.00016 -0.02226 0.03198
Sc4 -0.00416 0.00738 -0.00184
Sc5 -0.00866 0.01800 0.00467
Ce1 0.00532 0.00254 -0.00747
Ce2 -0.02676 -0.01199 -0.02354
Ce3 -0.00337 -0.01703 0.02299

Al2 moved by -0.00276 -0.00315 0.01440
O1 -0.00458 -0.01092 0.03639
O2 -0.04621 0.01870 0.22789
O3 -0.00591 -0.00118 0.00636
O4 -0.00644 -0.01066 0.00041
O5 0.00212 -0.00252 0.01322
O6 -0.06258 -0.05291 0.05630
O7 0.00149 -0.00078 -0.00719
O8 -0.00602 0.01129 -0.01782
O9 0.00555 0.00336 0.00219
O10 -0.00033 -0.00341 -0.00270
O11 -0.00346 0.00790 -0.00389
O12 -0.00047 -0.00028 -0.00590
O13 0.00201 -0.00310 -0.01589
O14 0.00249 -0.00188 -0.00309
O15 0.00304 -0.00023 -0.01412
O16 -0.00059 -0.00398 -0.00158
O17 -0.00160 -0.00050 -0.00617
O18 0.00000 -0.00018 -0.00196
O19 0.00639 0.00093 0.00881
O20 0.00211 0.00356 0.00027
O21 0.00205 0.00110 -0.00686
O22 0.05312 -0.01287 0.07550
O23 -0.00314 0.00370 -0.00004
O24 0.00160 0.00463 0.00763
Al1 0.01779 0.00727 0.03973
Al2 0.07184 0.06464 -0.43565
Al3 0.00445 -0.00025 0.01172
Al4 -0.00441 -0.00479 -0.00343
Al5 -0.00198 0.00954 -0.00045
Al6 -0.00055 0.00376 0.00507
Al7 0.00119 -0.00042 -0.00667
Al8 0.00081 -0.00178 0.00641
Sc1 -0.00039 -0.00962 -0.02600
Sc2 0.00217 0.00076 0.00884
Sc3 0.00719 -0.03089 0.00791
Sc4 -0.00954 0.00152 0.01427
Sc5 -0.00446 0.00067 -0.01210
Ce1 -0.02635 0.00975 0.00966
Ce2 0.00684 0.02130 0.00723
Ce3 -0.00522 -0.02122 0.02570

Al2 moved by 0.00276 0.00315 -0.01440
O1 0.00535 0.01545 -0.04787
O2 0.04112 -0.01928 -0.20796
O3 0.00047 0.00160 -0.00577
O4 0.00658 0.01085 0.00291
O5 -0.00076 0.00294 -0.01466
O6 0.06365 0.05783 -0.05430
O7 0.00280 0.00106 0.00534
O8 0.00576 -0.00852 0.01576
O9 0.00650 -0.00572 -0.00483
O10 -0.00138 0.00455 0.00364
O11 -0.01289 -0.00195 0.01011
O12 0.00102 -0.00387 0.01110
O13 -0.00121 0.00450 0.01670
O14 0.00104 0.00031 0.00220
O15 -0.00473 -0.00092 0.01493
O16 -0.00066 0.00495 0.00350
O17 0.00110 0.00014 0.00593
O18 -0.00010 0.00152 0.00638
O19 -0.00683 -0.00221 -0.01106
O20 0.00100 -0.00506 -0.00294
O21 -0.00107 -0.00142 0.00390
O22 -0.05584 0.01417 -0.07507
O23 0.00176 -0.00406 -0.00080
O24 -0.00044 -0.00184 -0.00469
Al1 -0.01847 -0.00945 -0.04304
Al2 -0.06602 -0.07415 0.41503
Al3 -0.00292 0.00199 -0.01386
Al4 0.00554 0.00476 0.00235
Al5 -0.00144 -0.00999 0.00323
Al6 0.00094 -0.00510 -0.00805
Al7 0.00143 0.00345 0.00997
Al8 0.00063 0.00237 -0.00581
Sc1 -0.00450 0.00985 0.01910
Sc2 0.00307 -0.00731 -0.00517
Sc3 -0.00673 0.02708 -0.00475
Sc4 0.00271 0.00264 -0.01798
Sc5 0.00855 -0.00298 0.01705
Ce1 0.02958 -0.01103 -0.01511
Ce2 -0.00821 -0.02194 -0.00185
Ce3 0.00361 0.02479 -0.02356

Al3 moved by 0.01500 -0.00001 0.00000
O1 0.00176 0.00235 -0.00679
O2 0.00016 -0.00291 0.00023
O3 -0.00267 0.00037 0.00075
O4 -0.00185 -0.00329 -0.00243
O5 0.00248 -0.00185 0.00134
O6 -0.00246 -0.00044 -0.00374
O7 0.11937 0.07535 -0.02913
O8 -0.01550 0.00036 0.00083
O9 0.00532 -0.00068 -0.00563
O10 0.00771 0.00121 -0.00109
O11 0.03539 -0.00063 -0.03683
O12 0.04831 -0.03978 -0.00537
O13 0.00110 -0.00323 0.00184
O14 0.00410 0.00299 -0.00186
O15 0.16425 -0.01106 0.10387
O16 -0.00995 0.00221 0.00146
O17 -0.00316 -0.00469 0.00262
O18 -0.01194 0.00480 0.00500
O19 -0.00089 -0.00038 -0.00177
O20 -0.00079 -0.00218 -0.00434
O21 -0.01183 -0.00219 -0.00007
O22 0.00351 0.00218 0.00350
O23 0.00190 -0.00014 0.00340
O24 -0.00046 0.00184 0.00659
Al1 0.00634 0.00118 -0.00388
Al2 -0.00316 -0.00121 0.00376
Al3 -0.42971 -0.04864 -0.03591
Al4 -0.00583 -0.00203 0.00206
Al5 0.00096 -0.00222 0.00461
Al6 -0.00114 -0.01091 -0.00453
Al7 0.00103 0.00135 0.00023
Al8 0.01066 -0.00898 -0.01063
Sc1 -0.00130 0.00130 0.00071
Sc2 0.01074 0.02077 0.01891
Sc3 0.00839 -0.00279 -0.00475
Sc4 0.08123 -0.00620 -0.01040
Sc5 0.00661 -0.00083 0.00062
Ce1 -0.00898 0.00112 0.00459
Ce2 -0.00834 0.00669 -0.01535
Ce3 -0.00133 0.03119 0.01760

Al3 moved by -0.01500 0.00001 0.00000
O1 -0.00046 0.00071 -0.00492
O2 0.00000 -0.00163 -0.00096
O3 -0.00273 0.00005 -0.00019
O4 0.00202 0.00351 0.00575
O5 -0.00124 0.00225 -0.00290
O6 0.00060 0.00249 0.00550
O7 -0.12283 -0.08334 0.03031
O8 0.01540 0.00234 -0.00269
O9 0.00666 -0.00169 0.00298
O10 -0.00939 -0.00013 0.00199
O11 -0.05243 0.00653 0.04350
O12 -0.04735 0.03631 0.01071
O13 -0.00024 0.00450 -0.00112
O14 -0.00054 -0.00455 0.00100
O15 -0.15269 0.00954 -0.09295
O16 0.00880 -0.00125 0.00058
O17 0.00262 0.00435 -0.00281
O18 0.01175 -0.00341 -0.00063
O19 0.00042 -0.00095 -0.00055
O20 0.00389 0.00070 0.00174
O21 0.01291 0.00186 -0.00288
O22 -0.00388 -0.00073 -0.00291
O23 -0.00329 -0.00019 -0.00414
O24 0.00162 0.00091 -0.00375
Al1 -0.00697 -0.00336 0.00005
Al2 0.00392 -0.00005 -0.00233
Al3 0.42615 0.05876 0.01910
Al4 0.00718 0.00205 -0.00302
Al5 -0.00435 0.00185 -0.00200
Al6 0.00143 0.00955 0.00157
Al7 0.00153 0.00178 0.00306
Al8 -0.00906 0.00967 0.01120
Sc1 -0.00353 -0.00092 -0.00749
Sc2 -0.00541 -0.02737 -0.01516
Sc3 -0.00809 -0.00074 0.00767
Sc4 -0.08839 0.01015 0.00717
Sc5 -0.00259 -0.00154 0.00426
Ce1 0.01224 -0.00254 -0.00981
Ce2 0.00693 -0.00733 0.02035
Ce3 -0.00058 -0.02811 -0.01530

Al3 moved by -0.00056 0.01499 0.00000
O1 0.00071 0.00222 -0.00440
O2 -0.00177 0.00004 0.00165
O3 -0.00286 -0.00129 -0.00201
O4 0.00015 -0.00737 0.00113
O5 0.00052 0.00398 0.00028
O6 -0.00103 0.00245 -0.00066
O7 0.07324 0.09358 -0.02550
O8 0.00286 0.00986 -0.00125
O9 0.00421 -0.00129 -0.00629
O10 0.00076 -0.02007 -0.00649
O11 -0.01366 0.03688 0.01752
O12 -0.04478 0.14680 0.02722
O13 -0.00389 -0.00811 0.00266
O14 0.00503 -0.00803 0.00270
O15 -0.01961 0.03918 -0.00641
O16 -0.00413 0.00120 0.00566
O17 0.00244 -0.01741 0.00184
O18 -0.00047 -0.00172 -0.00058
O19 0.00086 -0.00267 -0.00005
O20 0.00143 -0.00480 -0.00281
O21 0.00993 0.00775 -0.00525
O22 -0.00035 0.00578 0.00238
O23 0.00042 -0.00806 -0.01090
O24 0.00067 -0.00028 0.00313
Al1 0.00112 -0.00117 -0.00658
Al2 0.00008 -0.00277 -0.00114
Al3 -0.02963 -0.37799 0.00518
Al4 0.00082 -0.00320 0.00551
Al5 -0.00261 0.00203 -0.00180
Al6 -0.01002 0.02119 -0.00161
Al7 0.00120 0.00352 0.00643
Al8 -0.02475 0.02392 0.02321
Sc1 -0.00282 0.00338 -0.00089
Sc2 0.01724 0.03036 0.01311
Sc3 0.00001 -0.00614 0.00582
Sc4 0.00657 -0.01694 -0.00520
Sc5 0.00243 -0.00614 0.00209
Ce1 0.00160 0.02949 -0.04324
Ce2 0.00287 0.01727 -0.02071
Ce3 0.02524 0.01456 0.02628

Al3 moved by 0.00056 -0.01499 0.00000
O1 0.00060 0.00080 -0.00735
O2 0.00184 -0.00449 -0.00240
O3 -0.00257 0.00164 0.00254
O4 0.00010 0.00763 0.00220
O5 0.00078 -0.00344 -0.00182
O6 -0.00082 -0.00041 0.00243
O7 -0.07512 -0.09669 0.02552
O8 -0.00305 -0.00706 -0.00078
O9 0.00783 -0.00119 0.00359
O10 -0.00235 0.02153 0.00758
O11 -0.00316 -0.03056 -0.00971
O12 0.03971 -0.13547 -0.01866
O13 0.00457 0.00948 -0.00193
O14 -0.00158 0.00648 -0.00367
O15 0.01624 -0.03975 0.00591
O16 0.00293 -0.00029 -0.00357
O17 -0.00297 0.01710 -0.00209
O18 0.00028 0.00292 0.00494
O19 -0.00131 0.00137 -0.00220
O20 0.00166 0.00330 0.00018
O21 -0.00883 -0.00798 0.00237
O22 -0.00006 -0.00437 -0.00178
O23 -0.00181 0.00771 0.01006
O24 0.00050 0.00301 -0.00028
Al1 -0.00173 -0.00132 0.00281
Al2 0.00068 0.00152 0.00256
Al3 0.04556 0.36587 -0.01325
Al4 0.00044 0.00331 -0.00636
Al5 -0.00074 -0.00234 0.00447
Al6 0.01071 -0.02263 -0.00136
Al7 0.00138 -0.00036 -0.00315
Al8 0.02607 -0.02309 -0.02254
Sc1 -0.00204 -0.00298 -0.00588
Sc2 -0.01245 -0.03691 -0.00936
Sc3 0.00028 0.00285 -0.00260
Sc4 -0.01358 0.02118 0.00146
Sc5 0.00159 0.00376 0.00273
Ce1 0.00158 -0.03072 0.03716
Ce2 -0.00437 -0.01787 0.02602
Ce3 -0.02675 -0.01150 -0.02378

Al3 moved by -0.00276 -0.00315 0.01440
O1 0.00004 0.00262 -0.01265
O2 0.00492 0.00206 -0.00741
O3 -0.00196 -0.00279 -0.00279
O4 -0.00048 0.00499 0.00505
O5 -0.00509 0.00885 -0.01826
O6 -0.00189 0.00005 -0.00533
O7 -0.06949 -0.05804 0.05446
O8 0.00276 -0.00011 0.01058
O9 -0.00073 -0.00984 -0.00295
O10 -0.00534 0.00016 0.00924
O11 -0.04695 0.00599 0.18640
O12 -0.00752 -0.00633 0.04345
O13 0.00169 0.00385 0.00648
O14 -0.00069 0.00331 0.00040
O15 0.06076 -0.01250 0.07771
O16 0.00091 0.00167 -0.00481
O17 0.00048 0.00276 0.00183
O18 0.00687 0.00133 0.01284
O19 -0.00050 -0.00132 -0.00665
O20 0.00002 -0.00114 -0.00729
O21 0.00039 -0.00451 -0.00458
O22 0.00394 0.00090 -0.01449
O23 0.00032 -0.00110 -0.00336
O24 0.00210 -0.00173 -0.01582
Al1 -0.00511 -0.00602 -0.00442
Al2 0.00380 -0.00139 0.01357
Al3 0.06254 0.09963 -0.39655
Al4 0.01955 0.00830 0.04059
Al5 -0.00122 -0.00226 0.00756
Al6 -0.00002 -0.00262 -0.01112
Al7 0.00002 0.00559 0.00830
Al8 0.00010 0.00902 0.00044
Sc1 -0.00257 0.00379 0.00372
Sc2 0.00544 -0.01317 -0.02019
Sc3 -0.02020 0.00639 0.00815
Sc4 -0.01070 0.00338 -0.01639
Sc5 -0.00410 -0.00177 0.01892
Ce1 0.00871 -0.04427 0.01098
Ce2 -0.00665 -0.02500 0.02859
Ce3 0.00584 0.02126 0.00581

Al3 moved by 0.00276 0.00315 -0.01440
O1 0.00121 0.00049 0.00088
O2 -0.00491 -0.00657 0.00662
O3 -0.00346 0.00316 0.00330
O4 0.00067 -0.00479 -0.00177
O5 0.00642 -0.00844 0.01677
O6 0.00000 0.00193 0.00710
O7 0.07062 0.05556 -0.05669
O8 -0.00304 0.00286 -0.01266
O9 0.01286 0.00748 0.00024
O10 0.00366 0.00088 -0.00842
O11 0.03523 -0.00180 -0.20007
O12 0.00853 0.00094 -0.03865
O13 -0.00089 -0.00250 -0.00580
O14 0.00424 -0.00491 -0.00118
O15 -0.06005 0.01165 -0.07721
O16 -0.00200 -0.00068 0.00689
O17 -0.00098 -0.00305 -0.00194
O18 -0.00700 -0.00003 -0.00852
O19 0.00002 -0.00004 0.00435
O20 0.00308 -0.00031 0.00476
O21 0.00070 0.00421 0.00183
O22 -0.00420 0.00060 0.01481
O23 -0.00174 0.00075 0.00264
O24 -0.00097 0.00447 0.01858
Al1 0.00454 0.00367 0.00075
Al2 -0.00290 0.00013 -0.01205
Al3 -0.06507 -0.09256 0.41621
Al4 -0.01831 -0.00843 -0.04202
Al5 -0.00216 0.00186 -0.00501
Al6 0.00036 0.00144 0.00814
Al7 0.00258 -0.00245 -0.00499
Al8 0.00137 -0.00843 -0.00005
Sc1 -0.00228 -0.00338 -0.01047
Sc2 -0.00015 0.00684 0.02401
Sc3 0.02059 -0.00982 -0.00498
Sc4 0.00361 0.00083 0.01257
Sc5 0.00793 -0.00051 -0.01409
Ce1 -0.00548 0.04353 -0.01660
Ce2 0.00499 0.02374 -0.02331
Ce3 -0.00760 -0.01830 -0.00395

Al4 moved by 0.01500 -0.00001 0.00000
O1 -0.01053 0.00290 -0.00873
O2 -0.00619 -0.00686 -0.00090
O3 -0.01943 0.00170 -0.00284
O4 -0.00016 -0.00458 0.00357
O5 0.05340 -0.05050 0.01997
O6 -0.00376 -0.00236 -0.00189
O7 0.00959 0.00258 0.00098
O8 -0.00889 0.00477 0.00566
O9 0.11114 0.05900 -0.02562
O10 0.00436 0.00438 -0.00132
O11 0.07704 0.01927 0.07638
O12 0.00340 -0.00684 -0.00166
O13 -0.00136 0.00058 0.00037
O14 -0.00118 -0.00035 -0.00082
O15 -0.00598 -0.00145 -0.00463
O16 0.00162 -0.00080 -0.00139
O17 0.00168 -0.00214 0.00577
O18 -0.00697 -0.00038 0.00654
O19 0.00545 0.00773 -0.00157
O20 0.00261 -0.00307 -0.00957
O21 0.00139 0.00110 -0.00282
O22 0.00188 -0.00245 -0.00019
O23 -0.00386 0.00443 0.00426
O24 0.09931 -0.05517 -0.08004
Al1 0.00747 -0.00329 -0.00007
Al2 0.00828 0.00078 -0.00267
Al3 -0.00564 0.00083 0.01740
Al4 -0.38970 0.01543 0.02079
Al5 0.00233 -0.00096 0.01174
Al6 0.00368 -0.00136 -0.00098
Al7 0.01306 -0.02392 -0.00345
Al8 -0.00355 0.00036 -0.00117
Sc1 0.00324 0.02311 0.01206
Sc2 -0.00533 0.00820 -0.02036
Sc3 0.07447 -0.00680 0.00228
Sc4 -0.00092 0.00271 -0.00716
Sc5 -0.00334 -0.00679 0.01238
Ce1 -0.01291 0.01063 -0.00848
Ce2 0.00077 0.00612 -0.01630
Ce3 0.00353 0.00344 0.00448

Al4 moved by -0.01500 0.00001 0.00000
O1 0.01189 0.00008 -0.00286
O2 0.00628 0.00223 0.00009
O3 0.01396 -0.00127 0.00338
O4 0.00033 0.00478 -0.00027
O5 -0.05126 0.05148 -0.02173
O6 0.00184 0.00433 0.00366
O7 -0.00536 -0.00236 -0.00280
O8 0.00878 -0.00210 -0.00780
O9 -0.10674 -0.06877 0.02571
O10 -0.00605 -0.00324 0.00227
O11 -0.09096 -0.01197 -0.06503
O12 -0.00289 0.00269 0.00689
O13 0.00217 0.00078 0.00031
O14 0.00473 -0.00123 -0.00001
O15 0.00444 0.00034 0.00520
O16 -0.00288 0.00172 0.00336
O17 -0.00219 0.00176 -0.00602
O18 0.00685 0.00173 -0.00214
O19 -0.00591 -0.00896 -0.00075
O20 0.00047 0.00162 0.00702
O21 -0.00039 -0.00139 -0.00010
O22 -0.00219 0.00381 0.00073
O23 0.00248 -0.00480 -0.00513
O24 -0.09514 0.05446 0.07736
Al1 -0.00811 0.00103 -0.00362
Al2 -0.00750 -0.00189 0.00406
Al3 0.00736 0.00092 -0.01951
Al4 0.39214 -0.00557 -0.02391
Al5 -0.00567 0.00055 -0.00929
Al6 -0.00331 0.00007 -0.00204
Al7 -0.01056 0.02696 0.00658
Al8 0.00503 0.00022 0.00175
Sc1 -0.00799 -0.02280 -0.01875
Sc2 0.01061 -0.01471 0.02398
Sc3 -0.07406 0.00303 0.00114
Sc4 -0.00613 0.00146 0.00354
Sc5 0.00735 0.00439 -0.00737
Ce1 0.01601 -0.01232 0.00289
Ce2 -0.00210 -0.00675 0.02149
Ce3 -0.00534 -0.00030 -0.00228

Al4 moved by -0.00056 0.01499 0.00000
O1 0.00611 0.01034 -0.00561
O2 -0.00508 -0.00487 -0.00156
O3 -0.00137 -0.00720 -0.00092
O4 0.00187 -0.01216 0.00070
O5 -0.06263 0.19208 -0.05596
O6 0.00234 -0.00936 0.00120
O7 0.00313 0.00510 0.00002
O8 0.00381 0.00915 -0.00244
O9 0.05862 0.08101 -0.02091
O10 0.00311 -0.01168 0.00460
O11 0.00128 0.04425 0.02742
O12 0.00033 -0.00331 -0.00179
O13 -0.00046 -0.00297 -0.00238
O14 0.00286 -0.00024 -0.00011
O15 -0.00190 -0.00083 -0.00157
O16 -0.00032 0.00675 0.00855
O17 -0.00124 -0.00375 0.00197
O18 -0.00388 0.00116 0.00869
O19 -0.00100 -0.02202 -0.00322
O20 -0.00279 -0.00377 -0.00969
O21 0.00160 -0.00438 0.00374
O22 -0.00850 0.00312 0.00711
O23 0.00051 -0.00490 -0.00513
O24 -0.05512 0.07429 0.05749
Al1 -0.00124 0.00369 0.00449
Al2 0.00177 -0.00128 -0.00396
Al3 -0.00098 -0.00248 0.00578
Al4 0.03056 -0.45995 -0.01921
Al5 -0.00330 -0.01037 0.00147
Al6 -0.00183 0.00201 -0.00339
Al7 -0.01026 0.02775 0.01569
Al8 0.00107 0.00609 0.00293
Sc1 0.00704 0.03493 0.00866
Sc2 0.00727 0.01202 -0.01820
Sc3 0.01161 -0.02676 -0.00805
Sc4 -0.00233 -0.00257 -0.00530
Sc5 0.00396 0.02697 -0.03350
Ce1 0.01558 0.05989 0.02825
Ce2 0.00076 -0.01429 0.00976
Ce3 -0.00094 0.00854 0.00436

Al4 moved by 0.00056 -0.01499 0.00000
O1 -0.00479 -0.00725 -0.00613
O2 0.00509 0.00038 0.00078
O3 -0.00410 0.00748 0.00144
O4 -0.00161 0.01238 0.00259
O5 0.05771 -0.17433 0.04725
O6 -0.00422 0.01138 0.00055
O7 0.00112 -0.00492 -0.00183
O8 -0.00398 -0.00635 0.00043
O9 -0.05149 -0.08606 0.01963
O10 -0.00486 0.01285 -0.00390
O11 -0.01818 -0.03878 -0.02201
O12 0.00020 -0.00075 0.00694
O13 0.00122 0.00436 0.00306
O14 0.00067 -0.00137 -0.00079
O15 0.00031 -0.00028 0.00213
O16 -0.00087 -0.00578 -0.00650
O17 0.00074 0.00338 -0.00223
O18 0.00377 0.00010 -0.00425
O19 0.00056 0.02082 0.00103
O20 0.00591 0.00222 0.00711
O21 -0.00059 0.00409 -0.00663
O22 0.00811 -0.00169 -0.00650
O23 -0.00190 0.00451 0.00428
O24 0.05844 -0.07158 -0.05729
Al1 0.00058 -0.00610 -0.00819
Al2 -0.00096 0.00000 0.00538
Al3 0.00264 0.00417 -0.00796
Al4 -0.01972 0.44485 0.02730
Al5 -0.00008 0.01001 0.00122
Al6 0.00235 -0.00325 0.00046
Al7 0.01313 -0.02460 -0.01269
Al8 0.00039 -0.00552 -0.00234
Sc1 -0.01223 -0.03468 -0.01548
Sc2 -0.00228 -0.01850 0.02203
Sc3 -0.01123 0.02339 0.01117
Sc4 -0.00470 0.00677 0.00156
Sc5 -0.00004 -0.02921 0.03817
Ce1 -0.01215 -0.06033 -0.03322
Ce2 -0.00212 0.01360 -0.00446
Ce3 -0.00083 -0.00541 -0.00210

Al4 moved by -0.00276 -0.00315 0.01440
O1 0.00251 0.00175 -0.00523
O2 0.00051 -0.00316 0.00880
O3 0.01199 -0.00021 0.00999
O4 0.00024 0.00540 0.00587
O5 0.02592 -0.07853 0.06344
O6 -0.00259 0.00688 0.00179
O7 0.00558 0.00520 -0.01698
O8 0.00270 -0.00381 -0.00390
O9 -0.05215 -0.04969 0.04938
O10 -0.00402 0.01164 -0.00275
O11 0.04145 0.01671 0.11653
O12 0.00167 -0.00858 -0.00521
O13 0.00044 0.00049 -0.00085
O14 0.00248 -0.00144 -0.00731
O15 -0.00329 -0.00233 -0.00882
O16 -0.00273 0.00387 -0.01153
O17 -0.00073 0.00096 -0.00932
O18 -0.00014 0.00335 -0.00201
O19 -0.00183 -0.00317 0.00469
O20 -0.00495 -0.00913 -0.00156
O21 -0.00001 -0.00021 -0.00809
O22 0.00411 0.00480 -0.00431
O23 0.00221 -0.00511 -0.00854
O24 -0.08408 0.05562 0.12350
Al1 -0.00011 0.00429 -0.00764
Al2 -0.00297 -0.00656 -0.00210
Al3 0.00507 0.00750 0.03715
Al4 0.08826 0.07246 -0.37928
Al5 0.00735 0.00293 0.01346
Al6 0.00302 -0.00456 0.00563
Al7 -0.01088 0.02363 0.00045
Al8 0.00016 0.00165 0.00844
Sc1 0.00003 -0.01032 -0.02423
Sc2 -0.00628 -0.02658 0.02116
Sc3 -0.01635 -0.00296 -0.02054
Sc4 -0.00499 0.00115 0.01452
Sc5 0.00457 -0.02062 0.02243
Ce1 -0.00302 0.00458 -0.02740
Ce2 -0.00883 -0.00380 0.03971
Ce3 -0.00032 0.00589 0.01067

Al4 moved by 0.00276 0.00315 -0.01440
O1 -0.00122 0.00131 -0.00658
O2 -0.00042 -0.00135 -0.00959
O3 -0.01746 0.00057 -0.00948
O4 -0.00005 -0.00515 -0.00250
O5 -0.02591 0.08221 -0.06499
O6 0.00069 -0.00489 -0.00010
O7 -0.00128 -0.00492 0.01501
O8 -0.00279 0.00652 0.00199
O9 0.06124 0.04491 -0.05212
O10 0.00226 -0.01036 0.00368
O11 -0.05329 -0.00876 -0.10573
O12 -0.00118 0.00444 0.01045
O13 0.00035 0.00091 0.00159
O14 0.00106 -0.00015 0.00646
O15 0.00173 0.00121 0.00940
O16 0.00160 -0.00300 0.01359
O17 0.00023 -0.00128 0.00912
O18 0.00006 -0.00205 0.00648
O19 0.00139 0.00189 -0.00703
O20 0.00810 0.00774 -0.00107
O21 0.00104 -0.00010 0.00520
O22 -0.00450 -0.00345 0.00487
O23 -0.00360 0.00473 0.00765
O24 0.09181 -0.05824 -0.12659
Al1 -0.00054 -0.00665 0.00386
Al2 0.00382 0.00534 0.00361
Al3 -0.00306 -0.00553 -0.03895
Al4 -0.09417 -0.06974 0.37971
Al5 -0.01093 -0.00335 -0.01090
Al6 -0.00257 0.00326 -0.00863
Al7 0.01349 -0.02048 0.00287
Al8 0.00132 -0.00110 -0.00786
Sc1 -0.00480 0.01083 0.01764
Sc2 0.01129 0.01969 -0.01747
Sc3 0.01667 -0.00050 0.02357
Sc4 -0.00216 0.00311 -0.01828
Sc5 -0.00067 0.01849 -0.01739
Ce1 0.00625 -0.00630 0.02168
Ce2 0.00766 0.00301 -0.03468
Ce3 -0.00147 -0.00280 -0.00848

Al5 moved by 0.01500 -0.00001 0.00000
O1 0.08663 -0.03477 -0.06459
O2 -0.00340 0.00297 0.00410
O3 -0.00151 -0.00344 0.00048
O4 0.00124 0.00149 -0.00004
O5 0.00084 -0.00285 -0.00999
O6 0.00491 0.00894 0.00001
O7 -0.00338 0.00026 0.00136
O8 0.00147 -0.00005 0.00514
O9 0.00960 -0.00273 -0.00334
O10 -0.00572 -0.00035 -0.00401
O11 -0.01005 0.00312 0.00241
O12 -0.00119 -0.00227 0.00258
O13 0.00297 -0.00414 -0.00347
O14 0.06737 0.01175 0.05181
O15 0.00504 0.00330 -0.00137
O16 0.11743 0.08440 -0.03381
O17 -0.00722 0.00092 0.00438
O18 0.00539 0.00284 0.00336
O19 -0.00312 -0.00368 -0.00394
O20 0.05381 -0.05346 0.01686
O21 -0.00009 -0.00560 0.00072
O22 -0.01450 0.00527 -0.00144
O23 -0.00671 -0.00390 -0.00087
O24 -0.01039 0.00234 -0.00006
Al1 -0.00445 -0.00115 -0.00342
Al2 0.01026 -0.02712 -0.00336
Al3 0.00354 0.00002 -0.00020
Al4 0.00457 -0.00145 0.00953
Al5 -0.39577 -0.01966 0.02941
Al6 -0.00403 -0.00053 0.01539
Al7 0.00884 0.00274 -0.00122
Al8 0.00753 -0.00046 0.00174
Sc1 -0.00802 -0.00535 0.00747
Sc2 0.00476 -0.00264 -0.00245
Sc3 -0.00022 0.00480 -0.01488
Sc4 -0.01103 0.01197 -0.02515
Sc5 0.01082 0.02164 0.01731
Ce1 0.00628 0.00144 0.00062
Ce2 0.09137 -0.00698 0.00771
Ce3 -0.01386 0.01236 -0.00478

Al5 moved by -0.01500 0.00001 0.00000
O1 -0.08883 0.04083 0.05819
O2 0.00349 -0.00744 -0.00485
O3 -0.00401 0.00386 0.00002
O4 -0.00098 -0.00126 0.00337
O5 0.00051 0.00325 0.00838
O6 -0.00679 -0.00703 0.00175
O7 0.00763 -0.00014 -0.00310
O8 -0.00167 0.00277 -0.00713
O9 0.00248 0.00034 0.00068
O10 0.00395 0.00148 0.00490
O11 -0.00638 0.00280 0.00377
O12 0.00169 -0.00187 0.00259
O13 -0.00215 0.00553 0.00413
O14 -0.06544 -0.01436 -0.05650
O15 -0.00670 -0.00449 0.00187
O16 -0.11241 -0.07575 0.03274
O17 0.00666 -0.00124 -0.00447
O18 -0.00546 -0.00154 0.00102
O19 0.00274 0.00242 0.00159
O20 -0.05157 0.05142 -0.01936
O21 0.00113 0.00533 -0.00362
O22 0.01413 -0.00400 0.00188
O23 0.00533 0.00371 0.00009
O24 0.01151 0.00051 0.00285
Al1 0.00377 -0.00121 -0.00032
Al2 -0.00940 0.02594 0.00502
Al3 -0.00179 0.00171 -0.00183
Al4 -0.00344 0.00147 -0.01039
Al5 0.39260 0.00932 -0.02516
Al6 0.00438 -0.00079 -0.01835
Al7 -0.00627 0.00027 0.00455
Al8 -0.00609 0.00095 -0.00121
Sc1 0.00316 0.00582 -0.01439
Sc2 0.00050 -0.00389 0.00601
Sc3 0.00065 -0.00815 0.01804
Sc4 0.00393 -0.00780 0.02151
Sc5 -0.00698 -0.02390 -0.01255
Ce1 -0.00307 -0.00281 -0.00596
Ce2 -0.09301 0.00682 -0.00301
Ce3 0.01223 -0.00885 0.00724

Al5 moved by -0.00056 0.01499 0.00000
O1 -0.04039 0.06131 0.03171
O2 0.00128 -0.00710 -0.00461
O3 -0.00977 0.00409 0.00694
O4 0.00100 -0.00482 0.00678
O5 -0.00415 -0.00265 -0.01081
O6 -0.00129 -0.02078 -0.00148
O7 -0.00164 0.00125 0.00478
O8 -0.00053 -0.00090 0.00196
O9 0.00538 0.00532 0.00487
O10 -0.00215 -0.00005 -0.00198
O11 -0.00811 0.00400 0.00358
O12 -0.00031 -0.00590 0.00014
O13 0.00035 -0.00078 -0.00396
O14 0.00985 0.04041 0.02272
O15 0.00361 -0.01221 0.00495
O16 0.07814 0.10788 -0.03104
O17 0.00400 0.00512 -0.00282
O18 0.00142 0.00552 0.00290
O19 0.00357 -0.01091 -0.00109
O20 -0.05810 0.18403 -0.04691
O21 0.00226 -0.01279 -0.00233
O22 -0.00042 -0.00475 -0.00021
O23 -0.00493 -0.00163 -0.00157
O24 0.00642 0.00966 0.00220
Al1 0.00040 0.00444 0.00122
Al2 -0.01132 0.02418 0.01425
Al3 -0.00134 0.00298 -0.00317
Al4 -0.00032 -0.01019 -0.00004
Al5 -0.00751 -0.46019 0.01138
Al6 -0.00149 -0.00279 0.00561
Al7 0.00237 0.00158 -0.00228
Al8 -0.00047 0.00630 0.00553
Sc1 -0.00084 0.02941 -0.03987
Sc2 0.00339 -0.00858 -0.00085
Sc3 0.00181 -0.01553 0.00689
Sc4 0.00033 0.01673 -0.02545
Sc5 0.01322 0.03502 0.01610
Ce1 0.00136 0.00656 0.00148
Ce2 0.00316 -0.02974 -0.00478
Ce3 0.01180 0.05653 0.02928

Al5 moved by 0.00056 -0.01499 0.00000
O1 0.04030 -0.05836 -0.04173
O2 -0.00116 0.00263 0.00385
O3 0.00438 -0.00372 -0.00648
O4 -0.00076 0.00504 -0.00351
O5 0.00545 0.00317 0.00919
O6 -0.00059 0.02261 0.00313
O7 0.00588 -0.00104 -0.00659
O8 0.00033 0.00363 -0.00391
O9 0.00667 -0.00775 -0.00759
O10 0.00040 0.00118 0.00288
O11 -0.00831 0.00196 0.00267
O12 0.00088 0.00172 0.00506
O13 0.00046 0.00213 0.00465
O14 -0.00606 -0.04165 -0.02309
O15 -0.00519 0.01096 -0.00428
O16 -0.07286 -0.10263 0.03072
O17 -0.00456 -0.00560 0.00259
O18 -0.00150 -0.00417 0.00147
O19 -0.00399 0.00961 -0.00125
O20 0.06769 -0.20407 0.05098
O21 -0.00132 0.01248 -0.00056
O22 0.00006 0.00620 0.00069
O23 0.00362 0.00130 0.00076
O24 -0.00525 -0.00694 0.00078
Al1 -0.00106 -0.00680 -0.00497
Al2 0.01181 -0.02542 -0.01245
Al3 0.00295 -0.00128 0.00108
Al4 0.00151 0.01015 -0.00104
Al5 -0.00804 0.47451 -0.01528
Al6 0.00188 0.00151 -0.00855
Al7 0.00015 0.00161 0.00557
Al8 0.00197 -0.00569 -0.00500
Sc1 -0.00392 -0.02914 0.03332
Sc2 0.00186 0.00202 0.00452
Sc3 -0.00143 0.01219 -0.00381
Sc4 -0.00716 -0.01258 0.02160
Sc5 -0.00892 -0.03719 -0.01123
Ce1 0.00184 -0.00794 -0.00685
Ce2 -0.00421 0.02922 0.00994
Ce3 -0.01375 -0.05387 -0.02728

Al5 moved by -0.00276 -0.00315 0.01440
O1 -0.07279 0.03791 0.10372
O2 0.00319 -0.00712 -0.00782
O3 0.00136 0.00419 -0.00567
O4 -0.00046 0.00029 -0.00469
O5 -0.00603 -0.00897 -0.00056
O6 -0.00275 -0.00045 0.00691
O7 0.00305 0.00114 -0.00460
O8 -0.00007 0.00168 -0.01043
O9 0.00412 0.00250 -0.01369
O10 -0.00395 -0.00128 -0.00874
O11 -0.00878 0.00282 -0.00315
O12 0.00017 -0.00219 0.00121
O13 0.00207 -0.00577 -0.00763
O14 0.03303 0.00878 0.09866
O15 -0.00401 0.00993 -0.00325
O16 -0.06858 -0.06242 0.06067
O17 0.00391 -0.00336 -0.00287
O18 0.00281 0.00575 -0.01366
O19 -0.00178 0.00515 0.00001
O20 0.02675 -0.08212 0.05725
O21 0.00113 0.00557 0.00222
O22 0.01232 -0.00147 0.00782
O23 -0.00062 -0.00115 0.00874
O24 0.00093 0.00154 0.00395
Al1 -0.00123 0.00036 0.00601
Al2 -0.01037 0.02303 -0.00006
Al3 0.00396 -0.00232 0.00555
Al4 0.01022 0.00293 0.01172
Al5 0.10284 0.11270 -0.33943
Al6 0.00236 0.00427 0.03390
Al7 -0.00258 -0.00423 -0.00136
Al8 0.00079 0.00412 -0.00504
Sc1 0.00068 -0.02089 0.01546
Sc2 0.00240 -0.00502 0.01645
Sc3 -0.00583 -0.00461 0.03409
Sc4 -0.01226 -0.01945 0.02050
Sc5 0.00150 -0.01277 -0.01987
Ce1 0.00201 0.00379 0.00685
Ce2 -0.01410 -0.00020 -0.02801
Ce3 -0.00540 0.00736 -0.02118

Al5 moved by 0.00276 0.00315 -0.01440
O1 0.06807 -0.03068 -0.11014
O2 -0.00308 0.00263 0.00712
O3 -0.00676 -0.00372 0.00620
O4 0.00071 -0.00002 0.00800
O5 0.00725 0.00928 -0.00094
O6 0.00088 0.00244 -0.00513
O7 0.00119 -0.00093 0.00271
O8 -0.00015 0.00099 0.00844
O9 0.00788 -0.00482 0.01089
O10 0.00221 0.00242 0.00960
O11 -0.00764 0.00307 0.00935
O12 0.00036 -0.00195 0.00390
O13 -0.00124 0.00717 0.00831
O14 -0.03369 -0.01244 -0.10471
O15 0.00244 -0.01122 0.00375
O16 0.07099 0.06679 -0.05879
O17 -0.00454 0.00306 0.00261
O18 -0.00290 -0.00447 0.01812
O19 0.00138 -0.00645 -0.00229
O20 -0.02258 0.07793 -0.06023
O21 -0.00011 -0.00589 -0.00518
O22 -0.01265 0.00292 -0.00727
O23 -0.00074 0.00082 -0.00954
O24 0.00023 0.00122 -0.00097
Al1 0.00056 -0.00272 -0.00977
Al2 0.01111 -0.02433 0.00150
Al3 -0.00230 0.00405 -0.00759
Al4 -0.00883 -0.00290 -0.01269
Al5 -0.10077 -0.11603 0.34248
Al6 -0.00224 -0.00576 -0.03710
Al7 0.00506 0.00734 0.00459
Al8 0.00067 -0.00358 0.00565
Sc1 -0.00540 0.02103 -0.02241
Sc2 0.00293 -0.00157 -0.01275
Sc3 0.00602 0.00133 -0.03079
Sc4 0.00543 0.02401 -0.02427
Sc5 0.00242 0.01033 0.02456
Ce1 0.00118 -0.00507 -0.01222
Ce2 0.01299 -0.00040 0.03328
Ce3 0.00367 -0.00388 0.02372

Al6 moved by 0.01500 -0.00001 0.00000
O1 0.00030 0.00154 -0.00150
O2 0.00321 -0.00184 0.00308
O3 0.00123 0.00312 0.00559
O4 -0.01235 -0.00212 0.00283
O5 -0.00190 -0.00155 -0.00400
O6 -0.00170 0.00143 0.00034
O7 -0.01000 0.00496 0.00183
O8 -0.00333 -0.00439 0.00073
O9 -0.00470 0.00099 -0.00065
O10 0.16056 -0.00850 0.08911
O11 -0.00517 0.00623 0.00205
O12 0.00086 -0.00523 0.00429
O13 0.04786 -0.03924 -0.00761
O14 0.03916 -0.00277 -0.02641
O15 0.00670 0.00095 -0.00087
O16 -0.00065 0.00078 -0.00295
O17 -0.01821 -0.00111 0.00190
O18 0.11061 0.08062 -0.03113
O19 -0.00195 -0.00206 -0.00641
O20 0.00292 -0.00269 0.00096
O21 -0.00134 -0.00283 -0.00494
O22 0.00023 0.00091 0.00063
O23 -0.00052 -0.00061 0.00011
O24 0.00135 0.00185 0.00036
Al1 0.00874 -0.01028 -0.01262
Al2 -0.00009 -0.00066 -0.00014
Al3 -0.00039 -0.00952 -0.00375
Al4 0.00409 -0.00196 0.00265
Al5 -0.00599 -0.00204 0.00246
Al6 -0.41812 -0.05906 -0.02174
Al7 -0.00364 0.00085 0.00471
Al8 0.00672 0.00150 -0.00147
Sc1 0.00337 -0.00033 -0.00520
Sc2 0.08716 -0.00895 -0.00769
Sc3 -0.00294 0.00759 -0.02078
Sc4 0.00496 0.02345 0.01474
Sc5 0.00329 -0.00004 0.00632
Ce1 0.00123 0.03046 0.01501
Ce2 0.00882 -0.00215 -0.00718
Ce3 -0.01042 0.00268 0.00734

Al6 moved by -0.01500 0.00001 0.00000
O1 0.00101 0.00150 -0.01020
O2 -0.00310 -0.00269 -0.00392
O3 -0.00664 -0.00275 -0.00507
O4 0.01252 0.00238 0.00054
O5 0.00325 0.00205 0.00244
O6 -0.00015 0.00053 0.00143
O7 0.01432 -0.00486 -0.00360
O8 0.00317 0.00714 -0.00272
O9 0.01676 -0.00340 -0.00207
O10 -0.17732 0.00996 -0.09854
O11 -0.01129 -0.00031 0.00419
O12 -0.00039 0.00115 0.00092
O13 -0.04757 0.03998 0.00814
O14 -0.03524 0.00118 0.02448
O15 -0.00832 -0.00207 0.00137
O16 -0.00056 0.00011 0.00496
O17 0.01750 0.00077 -0.00231
O18 -0.10509 -0.07210 0.03230
O19 0.00150 0.00077 0.00408
O20 0.00024 0.00116 -0.00355
O21 0.00240 0.00254 0.00205
O22 -0.00067 0.00043 -0.00018
O23 -0.00096 0.00032 -0.00100
O24 -0.00016 0.00094 0.00258
Al1 -0.00957 0.00779 0.00888
Al2 0.00089 -0.00060 0.00166
Al3 0.00220 0.01134 0.00171
Al4 -0.00289 0.00195 -0.00366
Al5 0.00242 0.00163 0.00011
Al6 0.42793 0.05048 0.03415
Al7 0.00622 0.00230 -0.00144
Al8 -0.00524 -0.00113 0.00215
Sc1 -0.00822 0.00075 -0.00158
Sc2 -0.08163 0.00264 0.01084
Sc3 0.00330 -0.01101 0.02405
Sc4 -0.01214 -0.01916 -0.01855
Sc5 0.00067 -0.00226 -0.00145
Ce1 0.00217 -0.03197 -0.02058
Ce2 -0.00987 0.00179 0.01262
Ce3 0.00861 0.00073 -0.00525

Al6 moved by -0.00056 0.01499 0.00000
O1 0.00102 -0.00032 -0.00468
O2 0.00129 -0.00927 -0.01162
O3 -0.00269 0.00621 0.00517
O4 0.00908 0.00805 -0.00299
O5 0.00044 -0.00432 -0.00232
O6 0.00031 -0.00062 0.00208
O7 0.00111 -0.00212 -0.00291
O8 0.00147 -0.01638 -0.00092
O9 0.00075 -0.00065 0.00342
O10 -0.01757 0.03837 -0.00394
O11 -0.00422 -0.00553 0.00643
O12 -0.00391 -0.01099 0.00462
O13 -0.03969 0.13731 0.02047
O14 -0.00135 0.03260 0.01250
O15 0.00063 -0.02099 -0.00708
O16 -0.00207 0.00024 -0.00395
O17 0.00464 0.00820 -0.00005
O18 0.07617 0.10302 -0.03059
O19 -0.00028 0.00111 -0.00273
O20 0.00113 0.00291 -0.00031
O21 0.00065 -0.00790 -0.00177
O22 -0.00037 -0.00056 -0.00178
O23 -0.00169 0.00208 0.00218
O24 0.00066 0.00170 0.00315
Al1 -0.02531 0.02333 0.02153
Al2 -0.00016 0.00147 0.00573
Al3 -0.00947 0.02287 -0.00029
Al4 -0.00027 0.00264 -0.00430
Al5 -0.00145 -0.00233 0.00596
Al6 -0.04596 -0.37420 0.01281
Al7 -0.00009 -0.00094 -0.00076
Al8 0.00192 0.00109 -0.00459
Sc1 -0.00087 -0.00594 -0.00374
Sc2 0.01181 -0.02393 0.00107
Sc3 0.00523 0.01694 -0.02313
Sc4 0.01222 0.03507 0.01137
Sc5 0.00194 0.00177 0.00464
Ce1 0.02865 0.01439 0.02310
Ce2 -0.00280 -0.00455 0.00683
Ce3 -0.00085 0.03017 -0.03860

Al6 moved by 0.00056 -0.01499 0.00000
O1 0.00028 0.00341 -0.00702
O2 -0.00122 0.00480 0.01090
O3 -0.00270 -0.00582 -0.00468
O4 -0.00896 -0.00789 0.00631
O5 0.00091 0.00481 0.00080
O6 -0.00219 0.00259 -0.00038
O7 0.00322 0.00244 0.00115
O8 -0.00167 0.01907 -0.00104
O9 0.01134 -0.00172 -0.00618
O10 0.01772 -0.03771 0.00585
O11 -0.01212 0.01143 -0.00009
O12 0.00455 0.00685 0.00060
O13 0.04616 -0.15189 -0.02272
O14 0.00516 -0.03456 -0.01489
O15 -0.00230 0.01953 0.00741
O16 0.00084 0.00077 0.00597
O17 -0.00517 -0.00868 -0.00016
O18 -0.06989 -0.09754 0.03232
O19 -0.00019 -0.00242 0.00041
O20 0.00197 -0.00452 -0.00229
O21 0.00033 0.00757 -0.00113
O22 -0.00002 0.00198 0.00230
O23 0.00029 -0.00245 -0.00301
O24 0.00052 0.00110 -0.00021
Al1 0.02482 -0.02598 -0.02535
Al2 0.00094 -0.00275 -0.00425
Al3 0.01086 -0.02097 -0.00177
Al4 0.00141 -0.00271 0.00322
Al5 -0.00202 0.00184 -0.00348
Al6 0.03179 0.38634 -0.00952
Al7 0.00268 0.00408 0.00408
Al8 -0.00049 -0.00040 0.00520
Sc1 -0.00399 0.00638 -0.00298
Sc2 -0.00659 0.01735 0.00259
Sc3 -0.00469 -0.02040 0.02622
Sc4 -0.01879 -0.03077 -0.01514
Sc5 0.00207 -0.00409 0.00024
Ce1 -0.02564 -0.01582 -0.02892
Ce2 0.00164 0.00386 -0.00173
Ce3 -0.00085 -0.02709 0.04141

Al6 moved by -0.00276 -0.00315 0.01440
O1 0.00201 -0.00134 -0.02116
O2 0.00116 -0.00423 -0.00348
O3 0.00137 0.00054 -0.01535
O4 0.00074 -0.00389 -0.00122
O5 -0.00070 0.00011 -0.00717
O6 -0.00120 0.00042 -0.00472
O7 0.00788 0.00250 0.00900
O8 0.00119 0.00694 0.00110
O9 0.00941 -0.00021 -0.00696
O10 0.05342 -0.00951 0.06846
O11 -0.01143 0.00767 0.00347
O12 0.00164 0.00141 0.00883
O13 -0.00714 -0.00560 0.04063
O14 -0.02506 0.00393 0.18825
O15 -0.00501 -0.00162 0.00922
O16 -0.00746 -0.01015 -0.00123
O17 -0.00048 -0.00283 0.01280
O18 -0.06901 -0.06336 0.06363
O19 -0.00130 -0.00154 -0.00738
O20 -0.00394 0.00808 -0.01869
O21 -0.00027 0.00450 0.00231
O22 0.00012 -0.00289 -0.00279
O23 0.00399 0.00399 -0.00728
O24 0.00014 0.00353 -0.00724
Al1 -0.00061 0.00652 -0.00181
Al2 -0.00061 0.00311 0.00710
Al3 0.00031 -0.00202 -0.01091
Al4 0.00061 -0.00201 0.00652
Al5 0.01522 0.00805 0.04051
Al6 0.06337 0.09608 -0.39750
Al7 0.00594 0.00063 0.01537
Al8 -0.00362 -0.00374 -0.00257
Sc1 -0.00903 0.00012 0.01354
Sc2 -0.00672 -0.00002 -0.01227
Sc3 -0.00709 -0.02455 0.02648
Sc4 0.00002 -0.00653 -0.02752
Sc5 0.00190 0.00261 0.00986
Ce1 0.00874 0.01789 0.00154
Ce2 -0.02439 0.00931 0.01424
Ce3 0.00587 -0.04191 0.01440

Al6 moved by 0.00276 0.00315 -0.01440
O1 -0.00070 0.00438 0.00950
O2 -0.00105 -0.00026 0.00264
O3 -0.00693 -0.00026 0.01616
O4 -0.00060 0.00414 0.00441
O5 0.00202 0.00036 0.00556
O6 -0.00067 0.00161 0.00647
O7 -0.00362 -0.00228 -0.01072
O8 -0.00139 -0.00423 -0.00317
O9 0.00261 -0.00222 0.00417
O10 -0.05649 0.01043 -0.06695
O11 -0.00498 -0.00175 0.00270
O12 -0.00113 -0.00554 -0.00356
O13 0.00744 0.00833 -0.03956
O14 0.02547 -0.00377 -0.16984
O15 0.00341 0.00056 -0.00861
O16 0.00614 0.01101 0.00326
O17 0.00001 0.00239 -0.01296
O18 0.07287 0.06857 -0.05948
O19 0.00086 0.00031 0.00505
O20 0.00703 -0.00957 0.01605
O21 0.00129 -0.00477 -0.00512
O22 -0.00055 0.00426 0.00328
O23 -0.00537 -0.00429 0.00648
O24 0.00108 -0.00078 0.01019
Al1 -0.00007 -0.00893 -0.00176
Al2 0.00138 -0.00439 -0.00559
Al3 0.00142 0.00365 0.00888
Al4 0.00058 0.00204 -0.00748
Al5 -0.01870 -0.00836 -0.03752
Al6 -0.06203 -0.10376 0.37340
Al7 -0.00352 0.00251 -0.01223
Al8 0.00502 0.00431 0.00307
Sc1 0.00437 0.00020 -0.02028
Sc2 0.01203 -0.00653 0.01603
Sc3 0.00768 0.02159 -0.02322
Sc4 -0.00712 0.01056 0.02362
Sc5 0.00209 -0.00494 -0.00502
Ce1 -0.00548 -0.01929 -0.00672
Ce2 0.02318 -0.00975 -0.00903
Ce3 -0.00757 0.04446 -0.01209

Al7 moved by 0.01500 -0.00001 0.00000
O1 0.00146 -0.00396 -0.00354
O2 0.00344 0.00137 -0.00160
O3 0.14749 0.00056 0.08631
O4 -0.00836 0.00153 0.00264
O5 -0.00282 -0.00374 0.00198
O6 -0.01234 0.00474 0.00257
O7 0.00086 0.00061 -0.00210
O8 -0.00303 -0.00329 -0.00624
O9 -0.00949 -0.00171 0.00035
O10 0.00215 0.00218 0.00447
O11 -0.00637 0.00308 0.00785
O12 -0.00048 -0.00141 0.00714
O13 0.00195 0.00157 -0.00015
O14 0.00215 -0.00130 -0.00016
O15 -0.00007 -0.00047 0.00033
O16 -0.00299 -0.00235 -0.00322
O17 0.00110 -0.00230 0.00144
O18 -0.00219 -0.00021 -0.00592
O19 0.10973 0.07459 -0.02730
O20 -0.01549 -0.00135 -0.00014
O21 0.00026 0.00019 -0.00594
O22 0.00701 0.00132 -0.00137
O23 0.03767 -0.00356 -0.02792
O24 0.05480 -0.05863 -0.00931
Al1 0.00151 -0.00160 -0.00032
Al2 -0.00223 -0.00685 -0.00125
Al3 0.00058 0.00077 -0.00245
Al4 0.01249 -0.01120 -0.01338
Al5 0.00585 0.00131 -0.00098
Al6 -0.00474 -0.00221 0.00213
Al7 -0.40593 -0.03336 -0.02442
Al8 -0.00435 -0.00158 0.00232
Sc1 0.07515 -0.00915 -0.01205
Sc2 0.00881 -0.00400 0.00068
Sc3 0.00761 0.02984 0.02236
Sc4 -0.00212 0.00334 0.00380
Sc5 0.01001 0.02017 0.01913
Ce1 -0.00607 0.00705 -0.02009
Ce2 -0.01175 0.00081 0.01229
Ce3 0.00878 -0.00080 -0.00795

Al7 moved by -0.01500 0.00001 0.00000
O1 -0.00011 0.00690 -0.00822
O2 -0.00332 -0.00585 0.00080
O3 -0.14078 0.00101 -0.07642
O4 0.00855 -0.00127 0.00067
O5 0.00407 0.00419 -0.00352
O6 0.01039 -0.00264 -0.00082
O7 0.00340 -0.00038 0.00025
O8 0.00282 0.00600 0.00425
O9 0.02162 -0.00071 -0.00313
O10 -0.00388 -0.00105 -0.00352
O11 -0.01006 0.00288 -0.00160
O12 0.00102 -0.00273 -0.00197
O13 -0.00115 -0.00019 0.00088
O14 0.00146 -0.00032 -0.00063
O15 -0.00150 -0.00062 0.00021
O16 0.00177 0.00327 0.00524
O17 -0.00166 0.00196 -0.00167
O18 0.00209 0.00152 0.01033
O19 -0.11677 -0.08373 0.02759
O20 0.01873 -0.00021 -0.00233
O21 0.00071 -0.00048 0.00310
O22 -0.00736 0.00009 0.00194
O23 -0.03956 0.00326 0.02793
O24 -0.05305 0.06273 0.01240
Al1 -0.00215 -0.00078 -0.00341
Al2 0.00288 0.00556 0.00272
Al3 0.00108 0.00099 0.00037
Al4 -0.01114 0.01136 0.01243
Al5 -0.00926 -0.00149 0.00346
Al6 0.00512 0.00092 -0.00515
Al7 0.40276 0.04209 0.01409
Al8 0.00597 0.00215 -0.00171
Sc1 -0.08014 0.00927 0.00580
Sc2 -0.00356 -0.00254 0.00303
Sc3 -0.00731 -0.03322 -0.01907
Sc4 -0.00490 0.00086 -0.00756
Sc5 -0.00589 -0.02255 -0.01420
Ce1 0.00936 -0.00839 0.01451
Ce2 0.01042 -0.00166 -0.00692
Ce3 -0.01066 0.00380 0.00987

Al7 moved by -0.00056 0.01499 0.00000
O1 -0.00515 -0.00744 -0.00409
O2 0.00396 -0.01103 0.00286
O3 -0.00890 0.04030 0.00532
O4 -0.00367 0.00119 0.00587
O5 0.00294 -0.01758 0.00020
O6 -0.00112 -0.00234 -0.00143
O7 0.00349 -0.00187 0.00093
O8 0.00061 -0.00173 -0.00028
O9 0.01572 0.00418 -0.00575
O10 -0.00105 0.00538 0.00313
O11 -0.00680 -0.00558 -0.00841
O12 0.00055 -0.00404 0.00347
O13 0.00052 0.00162 0.00213
O14 0.00041 0.00193 0.00199
O15 -0.00121 -0.00202 -0.00153
O16 -0.00014 -0.00721 0.00131
O17 -0.00071 0.00378 0.00055
O18 0.00005 0.00163 0.00064
O19 0.07024 0.10225 -0.02540
O20 0.00540 0.00919 -0.00142
O21 -0.00097 -0.00108 -0.00607
O22 0.00169 -0.01854 -0.00625
O23 -0.00529 0.03539 0.01723
O24 -0.06889 0.19930 0.02602
Al1 -0.00161 0.00056 -0.00532
Al2 -0.00671 0.02041 0.00197
Al3 0.00064 0.00281 0.00361
Al4 -0.02536 0.02578 0.02363
Al5 -0.00074 -0.00027 -0.00443
Al6 -0.00034 -0.00313 -0.00332
Al7 -0.01266 -0.42928 0.00068
Al8 0.00163 -0.00154 0.00677
Sc1 0.01079 -0.02175 -0.00599
Sc2 0.00344 -0.00871 0.00100
Sc3 0.01781 0.00431 0.01758
Sc4 -0.00379 0.00571 -0.00069
Sc5 0.01397 0.03216 0.01460
Ce1 0.00509 0.01889 -0.02501
Ce2 -0.00008 0.03046 -0.04211
Ce3 -0.00377 -0.00209 0.00604

Al7 moved by 0.00056 -0.01499 0.00000
O1 0.00632 0.01048 -0.00762
O2 -0.00394 0.00658 -0.00379
O3 0.00178 -0.03978 -0.00574
O4 0.00387 -0.00097 -0.00252
O5 -0.00166 0.01807 -0.00174
O6 -0.00086 0.00424 0.00315
O7 0.00079 0.00209 -0.00271
O8 -0.00085 0.00448 -0.00172
O9 -0.00357 -0.00653 0.00303
O10 -0.00068 -0.00429 -0.00218
O11 -0.00959 0.01146 0.01452
O12 -0.00002 -0.00013 0.00163
O13 0.00029 -0.00026 -0.00145
O14 0.00309 -0.00347 -0.00282
O15 -0.00041 0.00087 0.00205
O16 -0.00101 0.00818 0.00074
O17 0.00019 -0.00404 -0.00075
O18 -0.00013 -0.00030 0.00379
O19 -0.07745 -0.10789 0.02505
O20 -0.00226 -0.01060 -0.00123
O21 0.00198 0.00070 0.00319
O22 -0.00198 0.02022 0.00696
O23 0.00362 -0.03529 -0.01667
O24 0.06223 -0.17811 -0.02074
Al1 0.00105 -0.00287 0.00168
Al2 0.00772 -0.02176 -0.00052
Al3 0.00104 -0.00107 -0.00565
Al4 0.02634 -0.02552 -0.02454
Al5 -0.00263 -0.00022 0.00698
Al6 0.00072 0.00184 0.00029
Al7 0.03234 0.41707 -0.00214
Al8 -0.00012 0.00221 -0.00609
Sc1 -0.01558 0.02219 -0.00075
Sc2 0.00180 0.00213 0.00265
Sc3 -0.01725 -0.00789 -0.01424
Sc4 -0.00325 -0.00149 -0.00307
Sc5 -0.01034 -0.03452 -0.00969
Ce1 -0.00208 -0.02017 0.01981
Ce2 -0.00139 -0.03099 0.04658
Ce3 0.00192 0.00535 -0.00373

Al7 moved by -0.00276 -0.00315 0.01440
O1 0.00229 0.00454 0.00036
O2 -0.00315 0.00312 0.00069
O3 0.04550 -0.00519 0.06679
O4 0.00158 0.00137 -0.00329
O5 0.00132 0.00397 0.00159
O6 0.00552 0.00253 0.00999
O7 0.00205 -0.00073 -0.00655
O8 -0.00171 -0.00024 -0.00742
O9 0.00474 -0.00496 -0.00338
O10 0.00391 0.00103 -0.01464
O11 -0.00728 0.00148 0.00055
O12 0.00211 -0.00645 -0.01328
O13 -0.00042 0.00248 -0.00779
O14 0.00634 0.00323 -0.00745
O15 -0.00027 -0.00417 -0.00299
O16 -0.00117 0.00513 0.00431
O17 -0.00577 0.00859 -0.01702
O18 -0.00139 0.00010 -0.00459
O19 -0.06710 -0.06096 0.05272
O20 0.00274 -0.00342 0.01129
O21 -0.00503 -0.00973 -0.00355
O22 -0.00357 0.00084 0.00856
O23 -0.02652 0.00578 0.15837
O24 -0.00450 -0.01319 0.04046
Al1 -0.00004 -0.00260 0.00374
Al2 -0.00020 -0.00305 -0.00784
Al3 -0.00044 0.00505 0.00562
Al4 -0.00105 0.01026 -0.00237
Al5 -0.00609 -0.00432 -0.00138
Al6 0.00427 -0.00202 0.01211
Al7 0.06397 0.10117 -0.35770
Al8 0.01851 0.00951 0.03819
Sc1 -0.01110 0.00180 -0.01844
Sc2 -0.00398 -0.00397 0.01749
Sc3 0.00692 0.01593 0.00891
Sc4 -0.00356 0.00581 0.00611
Sc5 0.00522 -0.01020 -0.01952
Ce1 -0.00321 -0.02443 0.02053
Ce2 0.00641 -0.04610 0.01798
Ce3 -0.02582 0.01198 0.01287

Al7 moved by 0.00276 0.00315 -0.01440
O1 -0.00100 -0.00150 -0.01216
O2 0.00322 -0.00760 -0.00140
O3 -0.04921 0.00596 -0.06635
O4 -0.00135 -0.00111 0.00668
O5 -0.00001 -0.00352 -0.00308
O6 -0.00741 -0.00059 -0.00831
O7 0.00224 0.00092 0.00473
O8 0.00151 0.00300 0.00549
O9 0.00738 0.00255 0.00078
O10 -0.00551 0.00013 0.01526
O11 -0.00914 0.00445 0.00570
O12 -0.00157 0.00228 0.01840
O13 0.00121 -0.00104 0.00848
O14 -0.00288 -0.00486 0.00653
O15 -0.00135 0.00299 0.00345
O16 -0.00001 -0.00423 -0.00234
O17 0.00530 -0.00890 0.01687
O18 0.00127 0.00115 0.00902
O19 0.06373 0.05690 -0.05551
O20 0.00031 0.00188 -0.01404
O21 0.00609 0.00947 0.00064
O22 0.00323 0.00055 -0.00805
O23 0.02842 -0.00834 -0.17730
O24 0.00637 0.01414 -0.03784
Al1 -0.00058 0.00020 -0.00751
Al2 0.00094 0.00189 0.00929
Al3 0.00213 -0.00327 -0.00768
Al4 0.00225 -0.01020 0.00119
Al5 0.00273 0.00397 0.00405
Al6 -0.00372 0.00073 -0.01502
Al7 -0.06406 -0.09191 0.38106
Al8 -0.01698 -0.00908 -0.03800
Sc1 0.00618 -0.00143 0.01161
Sc2 0.00901 -0.00251 -0.01385
Sc3 -0.00656 -0.01940 -0.00599
Sc4 -0.00349 -0.00159 -0.00984
Sc5 -0.00118 0.00805 0.02455
Ce1 0.00631 0.02262 -0.02592
Ce2 -0.00789 0.04603 -0.01309
Ce3 0.02407 -0.00876 -0.01051

Al8 moved by 0.01500 -0.00001 0.00000
O1 -0.00098 0.00141 -0.00573
O2 -0.00300 -0.00174 -0.00059
O3 -0.00693 -0.00161 -0.00447
O4 0.00200 -0.00106 -0.00114
O5 0.00253 -0.00189 0.00554
O6 -0.00673 0.00103 0.00295
O7 0.00861 0.00845 -0.00171
O8 -0.00018 -0.00083 -0.00856
O9 0.00685 0.00005 -0.00292
O10 0.00224 -0.00224 -0.00012
O11 -0.01114 0.00746 0.00777
O12 0.09597 -0.05021 -0.06314
O13 -0.00933 0.00118 -0.00072
O14 -0.00438 -0.00461 -0.00094
O15 -0.01575 0.00357 -0.00137
O16 -0.00135 -0.00517 0.00347
O17 0.05445 -0.05188 0.02076
O18 -0.00281 -0.00222 -0.00098
O19 0.00687 0.00184 0.00014
O20 -0.00645 -0.00007 0.00291
O21 0.12112 0.08280 -0.02951
O22 0.00509 0.00466 -0.00169
O23 0.07023 0.01614 0.05975
O24 0.00405 -0.00304 -0.00193
Al1 0.00417 -0.00194 0.00717
Al2 0.00334 -0.00125 0.00129
Al3 0.01070 -0.02422 -0.00532
Al4 -0.00367 0.00017 -0.00189
Al5 0.00510 -0.00111 0.00248
Al6 0.00617 0.00083 -0.00460
Al7 -0.00386 0.00228 0.01922
Al8 -0.41732 -0.01499 0.01513
Sc1 -0.00050 0.00085 -0.00704
Sc2 -0.00253 -0.00981 0.01267
Sc3 0.00401 0.00046 0.00519
Sc4 0.00528 0.02544 0.01466
Sc5 -0.00537 0.01053 -0.02171
Ce1 0.00227 0.00487 -0.01989
Ce2 -0.01400 0.01059 -0.00352
Ce3 0.09526 -0.00471 0.00841

Al8 moved by -0.01500 0.00001 0.00000
O1 0.00232 0.00158 -0.00601
O2 0.00313 -0.00278 -0.00017
O3 0.00156 0.00200 0.00506
O4 -0.00182 0.00129 0.00436
O5 -0.00121 0.00239 -0.00711
O6 0.00485 0.00098 -0.00123
O7 -0.00436 -0.00822 -0.00006
O8 -0.00004 0.00360 0.00660
O9 0.00517 -0.00243 0.00017
O10 -0.00387 0.00336 0.00110
O11 -0.00525 -0.00155 -0.00160
O12 -0.09150 0.04227 0.06290
O13 0.01017 0.00016 0.00154
O14 0.00788 0.00293 0.00004
O15 0.01411 -0.00465 0.00190
O16 0.00005 0.00602 -0.00141
O17 -0.05419 0.05211 -0.02129
O18 0.00267 0.00352 0.00537
O19 -0.00735 -0.00309 -0.00246
O20 0.00962 -0.00156 -0.00574
O21 -0.12732 -0.09165 0.02930
O22 -0.00548 -0.00328 0.00217
O23 -0.06974 -0.01518 -0.05639
O24 -0.00288 0.00583 0.00490
Al1 -0.00476 -0.00045 -0.01102
Al2 -0.00259 0.00000 0.00022
Al3 -0.00903 0.02592 0.00316
Al4 0.00491 -0.00017 0.00090
Al5 -0.00851 0.00082 0.00016
Al6 -0.00580 -0.00201 0.00148
Al7 0.00646 0.00089 -0.01604
Al8 0.41871 0.02668 -0.01579
Sc1 -0.00435 -0.00052 0.00042
Sc2 0.00778 0.00316 -0.00886
Sc3 -0.00366 -0.00389 -0.00202
Sc4 -0.01222 -0.02126 -0.01832
Sc5 0.00942 -0.01279 0.02646
Ce1 0.00088 -0.00638 0.01449
Ce2 0.01271 -0.01129 0.00857
Ce3 -0.09648 0.00766 -0.00575

Al8 moved by -0.00056 0.01499 0.00000
O1 0.00031 -0.00224 -0.00770
O2 0.00105 -0.00129 0.00036
O3 -0.00392 -0.00099 -0.00222
O4 0.00067 0.00592 0.00927
O5 -0.00020 -0.00365 0.00240
O6 -0.00435 0.00250 0.00653
O7 0.00159 -0.02094 -0.00318
O8 -0.00362 -0.00183 -0.00962
O9 0.00732 -0.00600 0.00262
O10 -0.00974 0.00174 0.00689
O11 -0.00706 -0.00177 -0.00168
O12 -0.04698 0.06532 0.04527
O13 0.00609 0.00892 0.00116
O14 -0.00189 -0.00253 -0.00179
O15 -0.00100 -0.00685 -0.00031
O16 0.00103 -0.01220 0.00056
O17 -0.06565 0.19426 -0.05797
O18 0.00244 -0.00877 0.00211
O19 0.00131 0.00489 -0.00035
O20 0.00625 0.00472 -0.00377
O21 0.07930 0.10614 -0.02738
O22 0.00430 -0.01244 0.00463
O23 0.00870 0.04223 0.02441
O24 0.00124 -0.00022 -0.00329
Al1 -0.00200 -0.01081 -0.00184
Al2 -0.00195 0.00160 -0.00136
Al3 -0.00871 0.02498 0.01137
Al4 0.00083 0.00581 0.00228
Al5 -0.00268 0.00581 0.00644
Al6 0.00132 0.00009 -0.00515
Al7 -0.00038 -0.00044 0.00983
Al8 0.00137 -0.47631 0.00916
Sc1 -0.00146 -0.00458 -0.00611
Sc2 0.00486 0.02541 -0.03225
Sc3 -0.00021 0.00594 0.00499
Sc4 0.00719 0.03735 0.01306
Sc5 0.00712 0.01495 -0.02264
Ce1 0.00340 -0.01342 0.00284
Ce2 0.01159 0.05745 0.03064
Ce3 0.00252 -0.02874 -0.00822

Al8 moved by 0.00056 -0.01499 0.00000
O1 0.00094 0.00533 -0.00406
O2 -0.00096 -0.00326 -0.00118
O3 -0.00149 0.00140 0.00279
O4 -0.00045 -0.00563 -0.00594
O5 0.00149 0.00405 -0.00397
O6 0.00247 -0.00051 -0.00475
O7 0.00271 0.02128 0.00144
O8 0.00341 0.00452 0.00766
O9 0.00472 0.00361 -0.00533
O10 0.00804 -0.00061 -0.00592
O11 -0.00935 0.00761 0.00782
O12 0.04968 -0.06981 -0.04246
O13 -0.00527 -0.00751 -0.00044
O14 0.00535 0.00095 0.00094
O15 -0.00065 0.00565 0.00084
O16 -0.00211 0.01314 0.00146
O17 0.05868 -0.17738 0.05052
O18 -0.00255 0.01009 0.00228
O19 -0.00179 -0.00624 -0.00196
O20 -0.00309 -0.00614 0.00114
O21 -0.08515 -0.11082 0.02638
O22 -0.00470 0.01398 -0.00423
O23 -0.01030 -0.04293 -0.02559
O24 -0.00008 0.00304 0.00614
Al1 0.00140 0.00844 -0.00183
Al2 0.00283 -0.00281 0.00289
Al3 0.01064 -0.02322 -0.01368
Al4 0.00036 -0.00580 -0.00326
Al5 -0.00075 -0.00620 -0.00381
Al6 -0.00088 -0.00140 0.00213
Al7 0.00296 0.00351 -0.00662
Al8 0.01176 0.46389 -0.00056
Sc1 -0.00339 0.00495 -0.00064
Sc2 0.00027 -0.03182 0.03575
Sc3 0.00058 -0.00936 -0.00181
Sc4 -0.01454 -0.03326 -0.01683
Sc5 -0.00335 -0.01723 0.02766
Ce1 -0.00020 0.01210 -0.00813
Ce2 -0.01287 -0.05744 -0.02517
Ce3 -0.00437 0.03185 0.01035

Al8 moved by -0.00276 -0.00315 0.01440
O1 0.00030 0.00091 -0.00711
O2 0.00104 -0.00295 -0.00698
O3 -0.00531 -0.00259 -0.00856
O4 -0.00185 0.00356 -0.01058
O5 0.00014 0.00108 -0.01002
O6 -0.00032 0.00246 -0.00240
O7 -0.00020 -0.00143 0.00470
O8 -0.00478 -0.00536 -0.00192
O9 0.00558 -0.00100 -0.00715
O10 0.00360 0.00433 -0.00411
O11 -0.00596 -0.00109 -0.00423
O12 -0.06680 0.03698 0.09991
O13 0.00090 0.00041 0.00129
O14 0.00140 -0.00171 0.00866
O15 0.01217 -0.00279 0.00689
O16 -0.00016 0.00600 0.00467
O17 0.02613 -0.08129 0.06379
O18 -0.00111 0.00594 0.00265
O19 0.00313 0.00387 -0.01687
O20 0.00590 -0.00353 -0.00360
O21 -0.06973 -0.06444 0.05354
O22 -0.00399 0.01165 -0.00254
O23 0.03707 0.01326 0.10443
O24 0.00251 -0.00505 -0.00565
Al1 0.00777 0.00219 0.00903
Al2 0.00325 -0.00315 0.00729
Al3 -0.00944 0.02221 0.00015
Al4 -0.00001 0.00121 0.00761
Al5 -0.00140 0.00385 -0.00398
Al6 -0.00288 -0.00585 -0.00433
Al7 0.00471 0.00824 0.03643
Al8 0.09426 0.10874 -0.33806
Sc1 -0.00454 -0.00153 0.01189
Sc2 0.00477 -0.02305 0.02169
Sc3 0.00101 0.00303 0.01039
Sc4 -0.00319 -0.00894 -0.02140
Sc5 -0.00825 -0.02602 0.02400
Ce1 -0.00609 -0.00272 0.03135
Ce2 -0.00499 0.00480 -0.02115
Ce3 -0.01463 -0.00026 -0.02972

Al8 moved by 0.00276 0.00315 -0.01440
O1 0.00101 0.00215 -0.00458
O2 -0.00093 -0.00157 0.00619
O3 -0.00008 0.00296 0.00915
O4 0.00213 -0.00339 0.01393
O5 0.00116 -0.00062 0.00849
O6 -0.00151 -0.00046 0.00421
O7 0.00448 0.00165 -0.00657
O8 0.00461 0.00816 -0.00010
O9 0.00646 -0.00142 0.00442
O10 -0.00531 -0.00330 0.00500
O11 -0.01045 0.00695 0.01033
O12 0.07271 -0.04527 -0.09894
O13 -0.00009 0.00098 -0.00066
O14 0.00211 0.00013 -0.00954
O15 -0.01382 0.00160 -0.00639
O16 -0.00102 -0.00505 -0.00257
O17 -0.02803 0.08427 -0.06398
O18 0.00099 -0.00464 0.00167
O19 -0.00355 -0.00517 0.01441
O20 -0.00266 0.00195 0.00102
O21 0.06785 0.06143 -0.05684
O22 0.00357 -0.01007 0.00309
O23 -0.03425 -0.01146 -0.10055
O24 -0.00137 0.00782 0.00858
Al1 -0.00857 -0.00461 -0.01280
Al2 -0.00243 0.00189 -0.00583
Al3 0.01118 -0.02045 -0.00217
Al4 0.00123 -0.00122 -0.00859
Al5 -0.00202 -0.00420 0.00652
Al6 0.00335 0.00458 0.00139
Al7 -0.00184 -0.00489 -0.03297
Al8 -0.09806 -0.10654 0.33851
Sc1 -0.00042 0.00196 -0.01865
Sc2 0.00035 0.01672 -0.01781
Sc3 -0.00066 -0.00645 -0.00720
Sc4 -0.00378 0.01329 0.01784
Sc5 0.01200 0.02326 -0.01909
Ce1 0.00948 0.00133 -0.03687
Ce2 0.00359 -0.00573 0.02606
Ce3 0.01259 0.00345 0.03189

Sc1 moved by 0.01500 -0.00001 0.00000
O1 0.00130 0.00370 -0.00995
O2 -0.00656 -0.00854 0.00232
O3 0.04648 -0.00246 -0.00514
O4 0.02000 -0.00051 0.00257
O5 0.00224 0.00567 -0.00226
O6 0.02576 0.01053 0.00751
O7 0.00293 -0.00050 -0.00087
O8 0.00384 0.00606 0.00432
O9 0.03279 0.00083 0.00120
O10 -0.00707 -0.00144 -0.00285
O11 -0.01139 0.00438 0.00257
O12 0.00026 -0.00134 0.00040
O13 -0.00056 -0.00013 0.00167
O14 0.00156 -0.00136 0.00054
O15 -0.00156 -0.00017 0.00020
O16 0.00146 0.00316 0.00424
O17 -0.00023 0.00011 -0.00093
O18 0.00308 0.00206 0.01071
O19 0.00526 0.00230 -0.00297
O20 0.02115 0.00552 -0.00915
O21 0.00268 0.00121 0.00306
O22 -0.00685 0.00374 0.00166
O23 -0.01234 -0.00288 -0.00343
O24 -0.01776 -0.00230 0.00056
Al1 -0.00532 0.00233 -0.01001
Al2 0.00888 0.01082 0.00693
Al3 0.00197 0.00053 -0.00101
Al4 0.00609 0.00988 0.00530
Al5 -0.00726 0.00096 0.00376
Al6 0.00600 0.00112 -0.00692
Al7 0.07893 0.01784 0.01084
Al8 0.00261 0.00133 -0.00131
Sc1 -0.18852 0.02224 -0.00872
Sc2 -0.00646 -0.00109 0.01346
Sc3 -0.00932 -0.04271 -0.02410
Sc4 -0.00545 0.00039 -0.00703
Sc5 -0.00387 -0.03429 -0.02217
Ce1 0.01791 -0.01532 0.01818
Ce2 0.00256 -0.00111 0.00176
Ce3 -0.00528 -0.00056 0.01507

Sc1 moved by -0.01500 0.00001 0.00000
O1 -0.00013 -0.00069 -0.00171
O2 0.00659 0.00417 -0.00310
O3 -0.05949 0.00512 0.00725
O4 -0.01987 0.00091 0.00040
O5 -0.00081 -0.00509 0.00069
O6 -0.02742 -0.00863 -0.00576
O7 0.00133 0.00071 -0.00089
O8 -0.00410 -0.00338 -0.00635
O9 -0.02104 -0.00342 -0.00404
O10 0.00540 0.00257 0.00367
O11 -0.00501 0.00159 0.00361
O12 0.00026 -0.00281 0.00479
O13 0.00129 0.00154 -0.00105
O14 0.00187 -0.00016 -0.00153
O15 -0.00003 -0.00102 0.00025
O16 -0.00265 -0.00214 -0.00220
O17 -0.00022 -0.00052 0.00071
O18 -0.00323 -0.00077 -0.00640
O19 -0.00154 -0.00485 0.00032
O20 -0.01844 -0.00733 0.00694
O21 -0.00158 -0.00154 -0.00592
O22 0.00638 -0.00236 -0.00114
O23 0.01090 0.00257 0.00290
O24 0.01891 0.00476 0.00245
Al1 0.00484 -0.00463 0.00630
Al2 -0.00786 -0.01206 -0.00557
Al3 -0.00026 0.00121 -0.00099
Al4 -0.00512 -0.00979 -0.00619
Al5 0.00392 -0.00169 -0.00102
Al6 -0.00560 -0.00244 0.00403
Al7 -0.07638 -0.01443 -0.00799
Al8 -0.00124 -0.00075 0.00178
Sc1 0.18755 -0.02243 0.00076
Sc2 0.01151 -0.00552 -0.01007
Sc3 0.01001 0.03978 0.02757
Sc4 -0.00161 0.00384 0.00335
Sc5 0.00752 0.03161 0.02672
Ce1 -0.01467 0.01354 -0.02329
Ce2 -0.00376 0.00065 0.00325
Ce3 0.00379 0.00389 -0.01250

Sc1 moved by -0.00056 0.01499 0.00000
O1 0.00478 -0.01859 -0.00325
O2 -0.00874 -0.01265 0.00626
O3 -0.00937 0.02845 0.00538
O4 0.00181 0.02309 0.00606
O5 0.00224 -0.02033 0.00463
O6 0.00228 0.03876 0.00826
O7 0.00172 0.00033 -0.00357
O8 0.00013 -0.01221 -0.00377
O9 0.01035 0.03153 0.00492
O10 0.00054 0.00813 0.00142
O11 -0.01116 -0.00588 -0.00017
O12 0.00110 -0.00340 0.00462
O13 -0.00288 0.00291 0.00503
O14 0.00543 -0.00177 0.00558
O15 -0.00039 -0.00133 -0.00387
O16 -0.00152 -0.01152 -0.00076
O17 -0.00097 0.00361 0.00330
O18 0.00215 0.00351 -0.00605
O19 0.00939 0.02103 -0.00050
O20 0.01003 0.05092 -0.03604
O21 0.00223 0.00310 -0.00746
O22 -0.00106 -0.00939 -0.00479
O23 0.00131 0.00635 0.00112
O24 -0.00691 -0.00306 0.00650
Al1 0.01115 0.01723 -0.02123
Al2 0.02163 0.03565 0.00251
Al3 0.00191 0.00410 0.00363
Al4 0.02350 0.03539 0.00056
Al5 -0.00704 0.02878 -0.01545
Al6 -0.00057 -0.00689 -0.00282
Al7 -0.01081 -0.02142 -0.00363
Al8 0.00134 -0.00447 -0.00236
Sc1 0.02689 -0.23564 -0.01140
Sc2 0.00402 -0.03622 0.01471
Sc3 -0.03294 0.03581 0.02392
Sc4 -0.00477 0.00763 0.00439
Sc5 -0.03025 0.03133 0.02457
Ce1 -0.01346 0.00787 -0.01693
Ce2 0.00028 0.00910 -0.00112
Ce3 -0.00332 -0.02988 0.00783

Sc1 moved by 0.00056 -0.01499 0.00000
O1 -0.00341 0.02162 -0.00838
O2 0.00905 0.00818 -0.00719
O3 0.00359 -0.02785 -0.00474
O4 -0.00147 -0.02353 -0.00176
O5 -0.00103 0.02085 -0.00622
O6 -0.00507 -0.04034 -0.00932
O7 0.00251 -0.00014 0.00182
O8 -0.00034 0.01495 0.00175
O9 0.00235 -0.03047 -0.00524
O10 -0.00227 -0.00700 -0.00045
O11 -0.00527 0.01183 0.00633
O12 -0.00058 -0.00077 0.00054
O13 0.00366 -0.00157 -0.00436
O14 -0.00197 0.00027 -0.00644
O15 -0.00121 0.00017 0.00437
O16 0.00025 0.01248 0.00285
O17 0.00047 -0.00399 -0.00357
O18 -0.00221 -0.00214 0.01045
O19 -0.00969 -0.02259 -0.00190
O20 -0.00671 -0.05135 0.03058
O21 -0.00123 -0.00348 0.00461
O22 0.00067 0.01076 0.00532
O23 -0.00274 -0.00666 -0.00203
O24 0.00793 0.00596 -0.00350
Al1 -0.01184 -0.01959 0.01778
Al2 -0.02117 -0.03716 -0.00117
Al3 -0.00021 -0.00237 -0.00564
Al4 -0.02198 -0.03520 -0.00141
Al5 0.00366 -0.02925 0.01781
Al6 0.00096 0.00559 -0.00024
Al7 0.01346 0.02444 0.00698
Al8 0.00012 0.00511 0.00297
Sc1 -0.03153 0.23561 0.00681
Sc2 0.00117 0.02947 -0.01126
Sc3 0.03271 -0.03904 -0.02038
Sc4 -0.00227 -0.00343 -0.00812
Sc5 0.03475 -0.03385 -0.02016
Ce1 0.01676 -0.00912 0.01168
Ce2 -0.00145 -0.00969 0.00616
Ce3 0.00158 0.03330 -0.00533

Sc1 moved by -0.00276 -0.00315 0.01440
O1 -0.00724 0.00724 0.00441
O2 0.00429 0.00624 0.01136
O3 -0.01428 -0.00041 0.02733
O4 -0.00738 -0.00505 0.01608
O5 -0.00012 -0.00156 0.01313
O6 -0.00213 0.00193 0.03064
O7 0.00043 -0.00518 -0.01105
O8 0.00242 0.00679 -0.00973
O9 0.00304 -0.00698 0.02317
O10 -0.00934 -0.00046 -0.00592
O11 -0.00897 0.00177 0.00148
O12 -0.00273 -0.00194 -0.00660
O13 0.00814 0.00360 -0.01535
O14 -0.00546 0.00540 -0.01844
O15 -0.00089 -0.00693 -0.00811
O16 0.00304 0.00950 -0.00553
O17 0.00128 0.00367 -0.02168
O18 0.00404 -0.00419 -0.00887
O19 0.00222 -0.00643 0.02592
O20 -0.01342 -0.04609 0.07227
O21 0.00524 -0.00666 -0.01150
O22 -0.00112 -0.00151 0.00157
O23 -0.00319 0.00062 0.00025
O24 0.00908 0.00355 0.01312
Al1 -0.02534 -0.02932 0.01405
Al2 0.00982 0.00195 -0.01778
Al3 0.00434 0.00282 0.00638
Al4 0.00951 0.00279 -0.01725
Al5 0.01091 -0.04101 0.01757
Al6 -0.00252 -0.00009 0.01629
Al7 -0.01960 0.00037 -0.01623
Al8 -0.00330 -0.00169 0.01512
Sc1 0.02261 0.03470 -0.27727
Sc2 0.01820 0.02103 0.06471
Sc3 -0.01303 0.01817 -0.00381
Sc4 -0.00660 0.00636 0.01853
Sc5 -0.01352 0.01824 -0.00489
Ce1 0.02236 -0.01305 -0.00770
Ce2 -0.00249 -0.00373 0.01049
Ce3 0.02171 0.02555 0.06384

Sc1 moved by 0.00276 0.00315 -0.01440
O1 0.00860 -0.00436 -0.01620
O2 -0.00410 -0.01068 -0.01200
O3 0.00859 0.00108 -0.02692
O4 0.00787 0.00303 -0.00901
O5 0.00146 0.00209 -0.01463
O6 0.00012 -0.00051 -0.02935
O7 0.00379 0.00532 0.00923
O8 -0.00261 -0.00398 0.00781
O9 0.00905 0.00483 -0.02574
O10 0.00754 0.00159 0.00694
O11 -0.00743 0.00423 0.00480
O12 0.00326 -0.00221 0.01185
O13 -0.00729 -0.00218 0.01601
O14 0.00901 -0.00703 0.01761
O15 -0.00069 0.00582 0.00862
O16 -0.00431 -0.00868 0.00751
O17 -0.00185 -0.00409 0.02135
O18 -0.00409 0.00540 0.01330
O19 -0.00271 0.00515 -0.02831
O20 0.01731 0.05042 -0.08343
O21 -0.00425 0.00644 0.00862
O22 0.00070 0.00279 -0.00114
O23 0.00178 -0.00088 -0.00123
O24 -0.00800 -0.00069 -0.01031
Al1 0.02445 0.02646 -0.01756
Al2 -0.00889 -0.00295 0.01919
Al3 -0.00264 -0.00106 -0.00847
Al4 -0.00838 -0.00292 0.01625
Al5 -0.01445 0.04121 -0.01518
Al6 0.00286 -0.00118 -0.01933
Al7 0.02227 0.00264 0.01972
Al8 0.00486 0.00223 -0.01454
Sc1 -0.02807 -0.03797 0.27585
Sc2 -0.01257 -0.02712 -0.06016
Sc3 0.01343 -0.02174 0.00664
Sc4 -0.00044 -0.00214 -0.02226
Sc5 0.01737 -0.02043 0.01006
Ce1 -0.01895 0.01150 0.00198
Ce2 0.00135 0.00331 -0.00522
Ce3 -0.02393 -0.02273 -0.06231

Sc2 moved by 0.01500 -0.00001 0.00000
O1 0.00040 0.00234 -0.00836
O2 -0.00544 -0.00207 -0.00061
O3 -0.01045 -0.00280 -0.00415
O4 0.02317 0.00453 0.00592
O5 0.00496 0.00332 0.00344
O6 -0.00062 0.00003 -0.00001
O7 0.02977 0.00876 0.00489
O8 0.00102 0.00737 -0.00128
O9 0.02905 -0.00127 -0.00205
O10 0.09638 -0.00726 -0.01182
O11 -0.01324 -0.00265 0.00537
O12 0.00112 -0.00160 -0.00116
O13 -0.01973 0.00001 -0.00058
O14 -0.00992 -0.00264 -0.00717
O15 -0.00733 0.00139 0.00132
O16 0.00107 0.00156 0.00465
O17 0.02246 0.00425 -0.00502
O18 -0.00388 0.00600 -0.00094
O19 0.00315 0.00112 0.00555
O20 0.00136 -0.00001 -0.00378
O21 0.00216 0.00195 0.00133
O22 -0.00092 0.00085 -0.00011
O23 -0.00050 -0.00076 0.00049
O24 0.00052 0.00095 0.00351
Al1 0.00866 0.00960 0.00220
Al2 0.00197 -0.00074 0.00055
Al3 0.00881 0.01607 0.00684
Al4 -0.00745 0.00446 -0.01021
Al5 0.00046 0.00064 0.00167
Al6 0.08463 0.01162 0.00783
Al7 0.00746 0.00264 -0.00380
Al8 -0.00445 0.00255 0.00200
Sc1 -0.01131 0.00129 0.01130
Sc2 -0.23695 0.02069 -0.00261
Sc3 0.01310 -0.01804 0.02802
Sc4 -0.00849 -0.02863 -0.02634
Sc5 -0.00007 -0.00251 -0.00125
Ce1 0.00259 -0.04137 -0.02457
Ce2 -0.00593 -0.00224 0.01697
Ce3 0.00244 0.00058 0.00196

Sc2 moved by -0.01500 0.00001 0.00000
O1 0.00092 0.00067 -0.00335
O2 0.00549 -0.00245 -0.00012
O3 0.00499 0.00321 0.00482
O4 -0.02267 -0.00418 -0.00260
O5 -0.00357 -0.00279 -0.00495
O6 -0.00127 0.00192 0.00173
O7 -0.02560 -0.00867 -0.00680
O8 -0.00133 -0.00475 -0.00069
O9 -0.01698 -0.00121 -0.00043
O10 -0.08679 0.00625 0.01099
O11 -0.00313 0.00849 0.00085
O12 -0.00046 -0.00258 0.00630
O13 0.02054 0.00169 0.00126
O14 0.01343 0.00108 0.00602
O15 0.00579 -0.00256 -0.00085
O16 -0.00241 -0.00064 -0.00263
O17 -0.02257 -0.00446 0.00446
O18 0.00005 -0.00347 0.00541
O19 -0.00355 -0.00236 -0.00779
O20 0.00169 -0.00150 0.00111
O21 -0.00122 -0.00238 -0.00422
O22 0.00051 0.00056 0.00065
O23 -0.00081 0.00039 -0.00118
O24 0.00070 0.00181 -0.00048
Al1 -0.00903 -0.01198 -0.00605
Al2 -0.00119 -0.00049 0.00091
Al3 -0.00733 -0.01424 -0.00872
Al4 0.00849 -0.00449 0.00916
Al5 -0.00379 -0.00104 0.00104
Al6 -0.08420 -0.01317 -0.01041
Al7 -0.00492 0.00051 0.00691
Al8 0.00584 -0.00164 -0.00156
Sc1 0.00665 -0.00092 -0.01775
Sc2 0.23392 -0.02665 0.00807
Sc3 -0.01268 0.01496 -0.02525
Sc4 0.00176 0.03321 0.02291
Sc5 0.00407 0.00019 0.00606
Ce1 0.00041 0.03947 0.01887
Ce2 0.00447 0.00161 -0.01212
Ce3 -0.00421 0.00260 0.00043

Sc2 moved by -0.00056 0.01499 0.00000
O1 0.00182 0.00000 -0.00408
O2 -0.00259 -0.01077 -0.00465
O3 -0.00136 0.00987 0.00328
O4 0.00509 0.04183 0.01270
O5 0.00033 -0.01030 -0.00221
O6 -0.00116 0.00042 -0.00251
O7 0.00685 0.04318 0.01271
O8 0.00158 -0.01886 0.00323
O9 0.00914 0.01717 0.00654
O10 -0.01099 0.02863 0.00427
O11 -0.01566 -0.00754 0.00938
O12 0.00370 -0.02164 0.00411
O13 -0.00825 -0.00279 0.00479
O14 0.00298 0.00509 0.00132
O15 -0.00068 -0.00973 -0.00466
O16 0.00166 0.00421 -0.00562
O17 0.00697 0.05110 -0.03081
O18 0.00587 0.02205 0.00257
O19 0.00237 0.00129 -0.00706
O20 0.00053 0.00354 0.00060
O21 -0.00032 -0.01286 -0.00343
O22 -0.00021 0.00003 -0.00387
O23 0.00328 -0.00122 0.00543
O24 -0.00227 0.00324 0.00507
Al1 0.02214 0.03575 -0.00075
Al2 0.00153 0.00313 0.00596
Al3 0.02481 0.03497 0.00049
Al4 0.01240 0.01550 -0.01873
Al5 -0.00117 -0.00553 -0.00154
Al6 -0.00890 -0.02193 -0.00421
Al7 0.00031 -0.00392 -0.00025
Al8 -0.00556 0.02863 -0.01540
Sc1 0.00014 -0.03255 0.01449
Sc2 0.03525 -0.25402 -0.02640
Sc3 -0.01993 0.00756 -0.01374
Sc4 -0.03884 0.03594 0.02179
Sc5 0.00055 0.00456 0.00810
Ce1 -0.02918 0.03581 0.01481
Ce2 -0.00261 -0.03056 0.00977
Ce3 0.00040 0.01072 -0.00150

Sc2 moved by 0.00056 -0.01499 0.00000
O1 -0.00051 0.00306 -0.00763
O2 0.00270 0.00620 0.00392
O3 -0.00402 -0.00947 -0.00277
O4 -0.00591 -0.04547 -0.01241
O5 0.00099 0.01076 0.00070
O6 -0.00070 0.00154 0.00424
O7 -0.00167 -0.03948 -0.01170
O8 -0.00167 0.02153 -0.00515
O9 0.00274 -0.01888 -0.01003
O10 0.00939 -0.02755 -0.00330
O11 -0.00093 0.01343 -0.00306
O12 -0.00322 0.01744 0.00100
O13 0.00925 0.00405 -0.00413
O14 0.00057 -0.00666 -0.00207
O15 -0.00092 0.00856 0.00510
O16 -0.00284 -0.00322 0.00761
O17 -0.00770 -0.05277 0.03355
O18 -0.00612 -0.02052 0.00181
O19 -0.00284 -0.00262 0.00470
O20 0.00256 -0.00510 -0.00321
O21 0.00134 0.01247 0.00050
O22 -0.00018 0.00140 0.00441
O23 -0.00462 0.00085 -0.00622
O24 0.00344 -0.00043 -0.00212
Al1 -0.02307 -0.03828 -0.00313
Al2 -0.00074 -0.00437 -0.00449
Al3 -0.02270 -0.03296 -0.00239
Al4 -0.01112 -0.01552 0.01747
Al5 -0.00227 0.00509 0.00411
Al6 0.00907 0.02071 0.00103
Al7 0.00225 0.00705 0.00356
Al8 0.00699 -0.02797 0.01618
Sc1 -0.00492 0.03307 -0.02100
Sc2 -0.02937 0.24840 0.02802
Sc3 0.02012 -0.01113 0.01673
Sc4 0.03119 -0.03142 -0.02504
Sc5 0.00344 -0.00685 -0.00323
Ce1 0.03289 -0.03729 -0.02049
Ce2 0.00131 0.02971 -0.00492
Ce3 -0.00216 -0.00737 0.00387

Sc2 moved by -0.00276 -0.00315 0.01440
O1 -0.00222 0.00260 -0.01490
O2 -0.00106 -0.00437 -0.00320
O3 -0.01047 -0.00129 -0.00581
O4 -0.00156 -0.00004 0.02916
O5 0.00318 0.00662 -0.00990
O6 -0.00255 -0.00321 -0.00857
O7 0.00122 0.00471 0.02868
O8 -0.00137 0.00130 0.01203
O9 -0.00607 0.00345 0.00275
O10 -0.02345 -0.00135 0.02793
O11 -0.00518 0.00938 0.01231
O12 -0.00834 0.00385 0.01144
O13 0.00816 0.00211 0.01230
O14 0.00117 -0.00049 0.00228
O15 -0.00168 -0.00193 0.00205
O16 0.00433 -0.00599 -0.00865
O17 -0.01470 -0.04921 0.07874
O18 0.00357 -0.00673 0.02965
O19 0.00409 -0.00551 -0.01197
O20 0.00364 0.00270 -0.02069
O21 0.00437 0.00943 -0.00761
O22 -0.00062 -0.00551 -0.00776
O23 -0.00781 0.00545 -0.01719
O24 0.00683 0.00464 -0.01382
Al1 0.00870 0.00278 -0.01667
Al2 0.00394 0.00055 0.00794
Al3 0.01061 0.00209 -0.01927
Al4 -0.02152 -0.02405 0.01590
Al5 -0.00634 -0.00196 0.01507
Al6 -0.02312 0.00043 -0.01893
Al7 -0.00081 0.00169 0.01833
Al8 0.01344 -0.03861 0.01805
Sc1 0.00989 0.01957 0.05712
Sc2 0.03608 0.02082 -0.26128
Sc3 0.02857 -0.01475 -0.00577
Sc4 -0.02028 0.02026 -0.01125
Sc5 -0.00094 0.00267 0.02117
Ce1 -0.01026 0.01781 -0.01019
Ce2 0.02128 0.02164 0.06268
Ce3 -0.00270 -0.00153 0.00786

Sc2 moved by 0.00276 0.00315 -0.01440
O1 0.00352 0.00042 0.00315
O2 0.00117 -0.00018 0.00235
O3 0.00513 0.00169 0.00628
O4 0.00168 -0.00007 -0.02594
O5 -0.00188 -0.00624 0.00827
O6 0.00072 0.00525 0.01035
O7 0.00316 -0.00405 -0.03008
O8 0.00115 0.00139 -0.01406
O9 0.01784 -0.00413 -0.00830
O10 0.02197 0.00216 -0.02663
O11 -0.01131 -0.00351 -0.00622
O12 0.00882 -0.00784 -0.00621
O13 -0.00723 -0.00081 -0.01148
O14 0.00235 -0.00109 -0.00297
O15 0.00007 0.00086 -0.00148
O16 -0.00554 0.00681 0.01069
O17 0.01352 0.04311 -0.07095
O18 -0.00348 0.00799 -0.02521
O19 -0.00458 0.00430 0.00964
O20 -0.00046 -0.00419 0.01811
O21 -0.00334 -0.00966 0.00477
O22 0.00023 0.00687 0.00826
O23 0.00638 -0.00573 0.01634
O24 -0.00570 -0.00189 0.01677
Al1 -0.00927 -0.00504 0.01294
Al2 -0.00317 -0.00180 -0.00639
Al3 -0.00905 -0.00062 0.01725
Al4 0.02293 0.02446 -0.01708
Al5 0.00284 0.00160 -0.01245
Al6 0.02334 -0.00162 0.01567
Al7 0.00343 0.00144 -0.01504
Al8 -0.01183 0.03861 -0.01725
Sc1 -0.01511 -0.01964 -0.06470
Sc2 -0.03034 -0.02301 0.25903
Sc3 -0.02842 0.01140 0.00921
Sc4 0.01337 -0.01614 0.00719
Sc5 0.00492 -0.00500 -0.01631
Ce1 0.01339 -0.01892 0.00512
Ce2 -0.02208 -0.02182 -0.05693
Ce3 0.00089 0.00466 -0.00566

Sc3 moved by 0.01500 -0.00001 0.00000
O1 0.01424 -0.00016 -0.00546
O2 0.00722 0.00528 0.00074
O3 0.02394 -0.00378 -0.00229
O4 0.00065 0.00434 0.00180
O5 -0.01304 -0.00674 -0.00013
O6 0.00215 0.00384 0.00230
O7 -0.00447 -0.00167 -0.00339
O8 0.02183 0.01049 0.00630
O9 0.03692 -0.00202 -0.00156
O10 -0.01012 -0.00176 0.00288
O11 -0.04464 0.01496 0.01590
O12 -0.00242 0.00079 0.00635
O13 0.00342 -0.00076 0.00137
O14 0.00357 -0.00067 -0.00059
O15 0.00417 0.00027 0.00392
O16 -0.00144 0.00135 -0.00030
O17 -0.00153 0.00229 -0.00522
O18 0.02428 0.00107 0.00501
O19 -0.00487 -0.00242 -0.00103
O20 0.00129 0.00075 0.00491
O21 -0.00023 -0.00085 -0.00300
O22 -0.00090 0.00100 -0.00061
O23 -0.00063 -0.00183 -0.00455
O24 -0.02471 -0.00343 -0.01680
Al1 -0.01218 0.00693 -0.00741
Al2 -0.00639 -0.00091 0.00673
Al3 0.00906 0.00107 -0.02048
Al4 0.07498 0.01437 -0.00048
Al5 -0.00222 0.00144 -0.00459
Al6 -0.00278 0.00424 -0.00875
Al7 0.00888 0.01924 0.01393
Al8 0.00456 0.00003 0.00184
Sc1 -0.01224 -0.03326 -0.02640
Sc2 0.01543 -0.02299 0.02992
Sc3 -0.11205 0.00174 -0.01694
Sc4 -0.01024 -0.00100 0.01350
Sc5 0.00430 0.00040 0.00064
Ce1 0.01161 -0.00834 -0.00084
Ce2 -0.00087 -0.00367 0.01240
Ce3 -0.00450 0.00033 0.00042

Sc3 moved by -0.01500 0.00001 0.00000
O1 -0.01294 0.00324 -0.00648
O2 -0.00733 -0.00962 -0.00152
O3 -0.02936 0.00454 0.00286
O4 -0.00034 -0.00401 0.00147
O5 0.01429 0.00690 -0.00127
O6 -0.00396 -0.00181 -0.00053
O7 0.00883 0.00187 0.00151
O8 -0.02203 -0.00730 -0.00792
O9 -0.01905 -0.00237 -0.00135
O10 0.00839 0.00301 -0.00201
O11 0.02786 -0.00915 -0.00986
O12 0.00298 -0.00498 -0.00118
O13 -0.00271 0.00214 -0.00065
O14 -0.00009 -0.00095 -0.00026
O15 -0.00587 -0.00138 -0.00345
O16 0.00027 -0.00043 0.00240
O17 0.00106 -0.00265 0.00493
O18 -0.02426 0.00028 -0.00070
O19 0.00437 0.00115 -0.00127
O20 0.00190 -0.00224 -0.00743
O21 0.00127 0.00057 0.00020
O22 0.00041 0.00039 0.00113
O23 -0.00085 0.00155 0.00372
O24 0.02587 0.00633 0.02020
Al1 0.01145 -0.00951 0.00365
Al2 0.00722 -0.00051 -0.00510
Al3 -0.00742 0.00073 0.01877
Al4 -0.07358 -0.01410 -0.00081
Al5 -0.00136 -0.00177 0.00721
Al6 0.00346 -0.00544 0.00571
Al7 -0.00602 -0.01641 -0.01072
Al8 -0.00312 0.00053 -0.00127
Sc1 0.00708 0.03321 0.01940
Sc2 -0.01035 0.01612 -0.02584
Sc3 0.10695 -0.00348 0.02015
Sc4 0.00304 0.00513 -0.01758
Sc5 -0.00032 -0.00264 0.00404
Ce1 -0.00822 0.00704 -0.00461
Ce2 -0.00026 0.00316 -0.00734
Ce3 0.00273 0.00286 0.00179

Sc3 moved by -0.00056 0.01499 0.00000
O1 -0.00207 0.01412 0.01368
O2 0.01469 -0.04068 0.00654
O3 0.00153 0.03245 0.00493
O4 0.00056 -0.02055 0.00634
O5 -0.00404 -0.00063 0.00515
O6 -0.00240 -0.01176 -0.00086
O7 0.00331 0.00902 -0.00085
O8 0.00208 0.02225 -0.01020
O9 0.00651 0.03108 0.00356
O10 -0.00567 -0.00709 0.00434
O11 0.00847 0.01326 0.00132
O12 -0.00182 -0.00623 -0.00292
O13 0.00443 -0.01493 -0.00357
O14 -0.00058 0.00008 0.00533
O15 0.00164 0.00213 -0.00391
O16 -0.00263 0.00432 0.00022
O17 -0.00008 -0.00359 0.00277
O18 0.00235 0.03316 0.00462
O19 -0.00193 -0.01165 -0.00322
O20 0.00365 0.00313 -0.01202
O21 0.00046 -0.00230 -0.00670
O22 0.00329 -0.00117 0.00443
O23 -0.00410 -0.00222 -0.01165
O24 -0.00417 0.01801 -0.00348
Al1 0.00248 0.05359 0.00694
Al2 0.00103 0.01992 -0.02536
Al3 -0.00046 -0.00371 0.00693
Al4 -0.00711 -0.02594 -0.00822
Al5 0.00475 -0.01386 -0.00326
Al6 0.00961 0.01822 -0.01920
Al7 0.03229 0.00824 0.02700
Al8 0.00276 0.00805 0.00726
Sc1 -0.04289 0.03721 0.01800
Sc2 -0.01431 0.00627 -0.01404
Sc3 0.00610 -0.16639 -0.03411
Sc4 -0.00591 -0.03291 0.01968
Sc5 0.00094 0.00739 0.00216
Ce1 -0.00596 0.02348 -0.00099
Ce2 -0.00381 -0.01004 0.00133
Ce3 -0.00297 0.01029 0.01201

Sc3 moved by 0.00056 -0.01499 0.00000
O1 0.00334 -0.01076 -0.02557
O2 -0.01425 0.03574 -0.00715
O3 -0.00773 -0.03705 -0.00698
O4 -0.00042 0.02073 -0.00315
O5 0.00532 0.00123 -0.00670
O6 0.00049 0.01372 0.00270
O7 0.00089 -0.00887 -0.00088
O8 -0.00145 -0.01738 0.00987
O9 0.00624 -0.03394 -0.00631
O10 0.00406 0.00816 -0.00345
O11 -0.02496 -0.00702 0.00496
O12 0.00236 0.00210 0.00808
O13 -0.00361 0.01628 0.00411
O14 0.00402 -0.00166 -0.00623
O15 -0.00326 -0.00328 0.00441
O16 0.00135 -0.00340 0.00187
O17 -0.00045 0.00310 -0.00307
O18 -0.00227 -0.03280 0.00121
O19 0.00153 0.01036 0.00093
O20 -0.00058 -0.00477 0.00939
O21 0.00054 0.00198 0.00385
O22 -0.00371 0.00258 -0.00391
O23 0.00274 0.00190 0.01086
O24 0.00536 -0.01537 0.00631
Al1 -0.00294 -0.05535 -0.01016
Al2 -0.00018 -0.02121 0.02631
Al3 0.00221 0.00538 -0.00903
Al4 0.00832 0.02566 0.00727
Al5 -0.00823 0.01351 0.00597
Al6 -0.00924 -0.01946 0.01640
Al7 -0.03016 -0.00499 -0.02411
Al8 -0.00131 -0.00743 -0.00670
Sc1 0.03877 -0.03704 -0.02514
Sc2 0.01964 -0.01265 0.01778
Sc3 -0.00713 0.16706 0.03727
Sc4 -0.00118 0.03693 -0.02358
Sc5 0.00301 -0.00974 0.00261
Ce1 0.00892 -0.02492 -0.00422
Ce2 0.00280 0.00961 0.00383
Ce3 0.00117 -0.00693 -0.00963

Sc3 moved by -0.00276 -0.00315 0.01440
O1 0.00006 0.01501 -0.03785
O2 -0.00450 0.00867 0.01721
O3 -0.00590 -0.00724 0.01669
O4 -0.00029 -0.00158 0.01214
O5 0.00773 0.00643 0.00721
O6 0.00150 0.00615 -0.00362
O7 -0.00400 0.00201 -0.00883
O8 0.00130 -0.00216 0.02629
O9 0.00478 -0.00601 0.03040
O10 0.00548 0.00900 0.00416
O11 0.00878 -0.00436 0.01623
O12 0.00005 -0.00592 -0.00110
O13 0.00409 0.00622 0.00027
O14 0.00663 -0.00067 -0.02013
O15 0.00541 -0.00732 -0.01260
O16 0.00270 0.00397 -0.01365
O17 -0.00405 0.00080 -0.00892
O18 -0.00723 -0.00424 0.02373
O19 -0.00138 -0.00452 0.00101
O20 0.00404 -0.00865 -0.01141
O21 -0.00131 -0.00527 -0.01239
O22 -0.00762 0.00538 -0.00534
O23 -0.00185 -0.00250 -0.00934
O24 -0.01272 -0.00014 0.00086
Al1 -0.00626 0.01049 -0.02199
Al2 0.00932 -0.03337 0.00663
Al3 -0.00648 0.00566 0.00728
Al4 -0.01148 -0.00664 -0.02279
Al5 -0.01869 0.00687 0.03364
Al6 -0.02285 -0.03030 0.01909
Al7 0.01324 0.01282 0.00877
Al8 0.00305 0.00213 0.00872
Sc1 -0.01685 0.01917 -0.00886
Sc2 0.02939 -0.01521 -0.00589
Sc3 0.00147 -0.00143 -0.13069
Sc4 0.00973 0.02209 0.05667
Sc5 0.00154 -0.00407 0.01000
Ce1 0.00467 -0.00114 -0.01950
Ce2 0.00980 0.00123 0.02871
Ce3 -0.00131 0.00866 0.01920

Sc3 moved by 0.00276 0.00315 -0.01440
O1 0.00144 -0.01179 0.02514
O2 0.00465 -0.01312 -0.01817
O3 0.00049 0.00775 -0.01628
O4 0.00055 0.00186 -0.00882
O5 -0.00649 -0.00594 -0.00887
O6 -0.00336 -0.00432 0.00528
O7 0.00815 -0.00187 0.00713
O8 -0.00129 0.00531 -0.02782
O9 0.00730 0.00352 -0.03305
O10 -0.00706 -0.00778 -0.00313
O11 -0.02532 0.01036 -0.00972
O12 0.00051 0.00176 0.00632
O13 -0.00330 -0.00471 0.00046
O14 -0.00315 -0.00082 0.01926
O15 -0.00696 0.00603 0.01302
O16 -0.00405 -0.00310 0.01571
O17 0.00351 -0.00122 0.00867
O18 0.00756 0.00315 -0.01517
O19 0.00092 0.00316 -0.00341
O20 -0.00100 0.00728 0.00869
O21 0.00228 0.00487 0.00945
O22 0.00727 -0.00409 0.00578
O23 0.00045 0.00220 0.00840
O24 0.01395 0.00299 0.00181
Al1 0.00561 -0.01300 0.01814
Al2 -0.00870 0.03267 -0.00506
Al3 0.00805 -0.00385 -0.00943
Al4 0.01273 0.00642 0.02194
Al5 0.01549 -0.00737 -0.03135
Al6 0.02298 0.02850 -0.02189
Al7 -0.01059 -0.00964 -0.00531
Al8 -0.00155 -0.00151 -0.00815
Sc1 0.01187 -0.01870 0.00247
Sc2 -0.02391 0.00861 0.00930
Sc3 -0.00207 -0.00059 0.12968
Sc4 -0.01639 -0.01744 -0.05958
Sc5 0.00244 0.00185 -0.00505
Ce1 -0.00147 -0.00031 0.01408
Ce2 -0.01100 -0.00175 -0.02364
Ce3 -0.00052 -0.00534 -0.01681

Sc4 moved by 0.01500 -0.00001 0.00000
O1 0.00026 0.00095 -0.00433
O2 0.00005 -0.00303 -0.00009
O3 -0.00322 0.00025 -0.00052
O4 0.00222 0.00351 0.00506
O5 0.00038 0.00091 -0.00283
O6 0.00220 0.00260 0.00682
O7 0.01064 0.00137 -0.00266
O8 0.02055 0.00431 -0.00358
O9 0.00902 -0.00036 0.00272
O10 -0.00912 0.00382 0.00186
O11 -0.02075 0.00106 -0.00281
O12 -0.02057 -0.00343 0.00074
O13 0.00063 0.00214 -0.00318
O14 -0.00295 -0.00769 0.00318
O15 0.07717 -0.00586 -0.01244
O16 0.02163 0.00116 -0.00040
O17 0.00060 0.00504 -0.00162
O18 0.02617 0.00733 0.00621
O19 0.00014 -0.00126 -0.00164
O20 0.00571 0.00197 0.00286
O21 0.02525 0.00447 0.00276
O22 -0.00802 -0.00106 -0.00164
O23 -0.00549 0.00078 -0.00097
O24 0.00093 0.00206 -0.00142
Al1 -0.00559 -0.00128 0.00094
Al2 0.00495 0.00018 -0.00454
Al3 0.08564 0.01427 0.01048
Al4 0.00315 0.00127 -0.00126
Al5 -0.00909 0.00329 -0.00854
Al6 0.00884 0.01514 0.00724
Al7 0.00268 0.00135 0.00183
Al8 0.00931 0.01149 0.00480
Sc1 -0.00435 -0.00113 -0.00724
Sc2 -0.00265 -0.03875 -0.02451
Sc3 -0.00634 -0.00421 0.01350
Sc4 -0.23670 0.03089 -0.00151
Sc5 -0.00447 -0.00045 0.01599
Ce1 0.00510 -0.00214 -0.00268
Ce2 0.01731 -0.01278 0.02351
Ce3 -0.00124 -0.03814 -0.02009

Sc4 moved by -0.01500 0.00001 0.00000
O1 0.00101 0.00209 -0.00745
O2 -0.00002 -0.00145 -0.00079
O3 -0.00221 0.00007 0.00099
O4 -0.00192 -0.00315 -0.00176
O5 0.00099 -0.00049 0.00135
O6 -0.00412 -0.00061 -0.00513
O7 -0.00179 -0.00263 0.00049
O8 -0.02102 -0.00175 0.00180
O9 0.00313 -0.00207 -0.00539
O10 0.00735 -0.00268 -0.00092
O11 0.00433 0.00483 0.00930
O12 0.02107 -0.00101 0.00439
O13 0.00006 -0.00077 0.00395
O14 0.00638 0.00626 -0.00407
O15 -0.08948 0.00668 0.01509
O16 -0.02291 -0.00012 0.00220
O17 -0.00102 -0.00533 0.00134
O18 -0.02624 -0.00602 -0.00175
O19 -0.00056 -0.00003 -0.00066
O20 -0.00265 -0.00351 -0.00554
O21 -0.02450 -0.00483 -0.00561
O22 0.00769 0.00243 0.00203
O23 0.00416 -0.00108 0.00011
O24 0.00026 0.00074 0.00435
Al1 0.00502 -0.00139 -0.00458
Al2 -0.00415 -0.00144 0.00615
Al3 -0.08400 -0.01229 -0.01295
Al4 -0.00205 -0.00128 0.00013
Al5 0.00587 -0.00362 0.01120
Al6 -0.00824 -0.01652 -0.01041
Al7 -0.00009 0.00178 0.00148
Al8 -0.00817 -0.01088 -0.00409
Sc1 -0.00052 0.00153 0.00051
Sc2 0.00759 0.03177 0.02789
Sc3 0.00693 0.00098 -0.00999
Sc4 0.23635 -0.02691 -0.00402
Sc5 0.00827 -0.00188 -0.01142
Ce1 -0.00196 0.00090 -0.00280
Ce2 -0.01857 0.01195 -0.01807
Ce3 -0.00026 0.04175 0.02264

Sc4 moved by -0.00056 0.01499 0.00000
O1 -0.00209 0.00368 -0.00232
O2 0.00326 -0.00424 0.00338
O3 -0.00250 -0.00044 -0.00473
O4 -0.00067 -0.01032 -0.00023
O5 0.00022 0.00451 0.00072
O6 0.00097 0.00296 -0.00500
O7 0.00456 0.02196 0.00043
O8 0.00449 0.04386 -0.01775
O9 0.00807 0.00304 -0.00665
O10 -0.00085 -0.00791 -0.00343
O11 -0.00618 0.00918 0.00453
O12 -0.00745 -0.00472 0.00773
O13 0.00368 -0.01706 0.00285
O14 -0.00625 -0.01167 0.00538
O15 -0.00721 0.02549 0.00463
O16 0.00058 0.02356 0.00508
O17 0.00102 -0.02085 0.00540
O18 0.00204 0.03477 0.00628
O19 -0.00039 -0.00118 -0.00372
O20 0.00140 -0.01088 -0.00288
O21 0.00709 0.04576 0.01367
O22 -0.00003 0.00830 0.00039
O23 -0.00328 -0.00905 -0.00454
O24 0.00079 -0.00001 0.00295
Al1 -0.00419 0.02299 -0.01661
Al2 0.00055 -0.00590 -0.00074
Al3 -0.01039 -0.01906 -0.00584
Al4 0.00114 -0.00468 -0.00237
Al5 0.00845 0.01472 -0.01563
Al6 0.02099 0.03235 0.00064
Al7 0.00247 0.00523 0.00652
Al8 0.02390 0.03614 0.00103
Sc1 -0.00407 0.00570 0.00205
Sc2 -0.02778 0.03043 0.02270
Sc3 -0.00265 -0.03651 0.01352
Sc4 0.03364 -0.23099 -0.04031
Sc5 0.00282 -0.03178 0.01936
Ce1 0.00164 0.00682 -0.00525
Ce2 -0.01543 0.00712 -0.01069
Ce3 -0.03234 0.03871 0.01946

Sc4 moved by 0.00056 -0.01499 0.00000
O1 0.00340 -0.00070 -0.00942
O2 -0.00318 -0.00023 -0.00415
O3 -0.00292 0.00078 0.00524
O4 0.00088 0.01061 0.00357
O5 0.00112 -0.00399 -0.00228
O6 -0.00281 -0.00094 0.00676
O7 -0.00018 -0.02185 -0.00226
O8 -0.00464 -0.04055 0.01395
O9 0.00396 -0.00551 0.00398
O10 -0.00087 0.00905 0.00443
O11 -0.01029 -0.00323 0.00158
O12 0.00777 0.00070 -0.00251
O13 -0.00282 0.01845 -0.00209
O14 0.00996 0.01017 -0.00640
O15 0.00569 -0.02655 -0.00413
O16 -0.00169 -0.02312 -0.00214
O17 -0.00168 0.02049 -0.00571
O18 -0.00290 -0.03608 -0.00428
O19 -0.00005 -0.00008 0.00142
O20 0.00171 0.00937 0.00020
O21 -0.00501 -0.04226 -0.01349
O22 -0.00041 -0.00693 0.00012
O23 0.00188 0.00876 0.00365
O24 0.00040 0.00277 -0.00001
Al1 0.00354 -0.02539 0.01261
Al2 0.00024 0.00465 0.00220
Al3 0.01233 0.02067 0.00396
Al4 0.00009 0.00471 0.00141
Al5 -0.01190 -0.01507 0.01850
Al6 -0.02098 -0.03389 -0.00383
Al7 0.00009 -0.00207 -0.00324
Al8 -0.02212 -0.03537 -0.00027
Sc1 -0.00078 -0.00533 -0.00881
Sc2 0.03359 -0.03725 -0.01952
Sc3 0.00302 0.03336 -0.01019
Sc4 -0.04153 0.23372 0.03698
Sc5 0.00112 0.02930 -0.01467
Ce1 0.00156 -0.00836 -0.00024
Ce2 0.01440 -0.00743 0.01596
Ce3 0.03002 -0.03537 -0.01686

Sc4 moved by -0.00276 -0.00315 0.01440
O1 0.00648 0.00409 -0.02096
O2 -0.00717 0.00386 -0.01594
O3 -0.00450 -0.00861 -0.01091
O4 0.00384 0.00795 -0.00415
O5 0.00217 0.00396 -0.02165
O6 0.00320 -0.00485 -0.01032
O7 0.00566 -0.00493 0.02448
O8 -0.00947 -0.02495 0.04714
O9 0.01369 -0.00897 -0.01211
O10 -0.00124 -0.00206 0.00216
O11 -0.01134 0.00396 0.00460
O12 0.00723 -0.00055 0.01439
O13 -0.00680 0.00478 0.00993
O14 0.00631 0.00761 0.01040
O15 -0.02530 -0.00052 0.02769
O16 -0.00876 -0.00277 0.01355
O17 -0.00152 -0.00340 0.01321
O18 -0.00227 0.00021 0.03037
O19 -0.00204 -0.00528 -0.01092
O20 0.00426 0.00677 -0.01107
O21 -0.00171 -0.00145 0.02517
O22 -0.00753 -0.00023 -0.00588
O23 -0.00163 -0.00167 -0.00341
O24 -0.00045 0.00306 -0.00677
Al1 0.01050 -0.03873 0.01171
Al2 -0.00204 0.00027 0.01788
Al3 -0.02143 -0.00109 -0.01898
Al4 -0.00509 -0.00276 0.01468
Al5 -0.02492 -0.02765 0.01986
Al6 0.01017 0.00280 -0.02326
Al7 0.00622 0.00219 0.00985
Al8 0.01000 0.00550 -0.01401
Sc1 -0.00668 0.00512 0.01692
Sc2 -0.01361 0.01805 -0.00643
Sc3 0.01679 0.02726 0.06209
Sc4 0.03514 0.00722 -0.23506
Sc5 0.01588 0.02133 0.05958
Ce1 0.00099 -0.00314 0.00374
Ce2 0.01989 -0.01281 -0.00142
Ce3 -0.01290 0.02044 -0.00615

Sc4 moved by 0.00276 0.00315 -0.01440
O1 -0.00512 -0.00103 0.00921
O2 0.00730 -0.00842 0.01521
O3 -0.00089 0.00905 0.01147
O4 -0.00365 -0.00782 0.00741
O5 -0.00091 -0.00351 0.02009
O6 -0.00504 0.00675 0.01210
O7 -0.00158 0.00517 -0.02637
O8 0.00955 0.03160 -0.05604
O9 -0.00168 0.00668 0.00942
O10 -0.00046 0.00312 -0.00127
O11 -0.00505 0.00202 0.00146
O12 -0.00680 -0.00349 -0.00932
O13 0.00765 -0.00351 -0.00931
O14 -0.00270 -0.00912 -0.01116
O15 0.02322 -0.00030 -0.02746
O16 0.00785 0.00169 -0.00772
O17 0.00102 0.00305 -0.01343
O18 0.00201 0.00070 -0.02650
O19 0.00156 0.00396 0.00860
O20 -0.00115 -0.00821 0.00852
O21 0.00282 0.00147 -0.02774
O22 0.00707 0.00160 0.00646
O23 0.00025 0.00139 0.00267
O24 0.00163 -0.00028 0.00974
Al1 -0.01130 0.03695 -0.01567
Al2 0.00277 -0.00149 -0.01643
Al3 0.02325 0.00271 0.01719
Al4 0.00641 0.00273 -0.01570
Al5 0.02131 0.02683 -0.01702
Al6 -0.00971 -0.00387 0.02024
Al7 -0.00367 0.00095 -0.00665
Al8 -0.00865 -0.00509 0.01459
Sc1 0.00186 -0.00473 -0.02371
Sc2 0.01881 -0.02450 0.01044
Sc3 -0.01681 -0.03115 -0.05973
Sc4 -0.04209 -0.00521 0.23512
Sc5 -0.01156 -0.02319 -0.05409
Ce1 0.00228 0.00180 -0.00909
Ce2 -0.02098 0.01222 0.00634
Ce3 0.01120 -0.01749 0.00812

Sc5 moved by 0.01500 -0.00001 0.00000
O1 -0.01699 0.00103 -0.00743
O2 -0.01241 -0.00490 -0.00632
O3 -0.00824 0.00242 0.00111
O4 0.00193 0.00129 0.00633
O5 0.02207 0.00569 -0.00626
O6 -0.00475 0.00655 0.00010
O7 0.00575 0.00169 0.00494
O8 -0.00057 0.00211 -0.00246
O9 0.00751 0.00133 0.00135
O10 -0.00137 0.00088 0.00005
O11 -0.00788 0.00242 0.00371
O12 -0.00033 -0.00302 0.00462
O13 0.00032 0.00120 -0.00201
O14 -0.00297 0.00009 -0.00072
O15 -0.00841 -0.00229 -0.00134
O16 0.02427 0.00483 0.00440
O17 0.00394 0.00265 0.00412
O18 0.00019 0.00011 0.00183
O19 0.02668 0.00531 0.00268
O20 0.00263 0.00438 -0.00256
O21 0.02147 0.00010 0.00000
O22 0.07098 -0.00363 -0.00932
O23 -0.00603 -0.00616 0.00233
O24 0.00196 0.00221 -0.00272
Al1 0.00257 -0.00012 -0.00273
Al2 0.08006 0.01289 0.01241
Al3 0.00543 0.00146 -0.00636
Al4 -0.00478 0.00195 0.00153
Al5 0.00734 0.01119 0.00497
Al6 0.00149 -0.00065 -0.00136
Al7 0.00913 0.01403 0.00930
Al8 -0.00677 0.00520 -0.01059
Sc1 -0.00797 -0.03237 -0.02758
Sc2 0.00057 -0.00479 -0.00194
Sc3 0.00251 -0.00266 0.00141
Sc4 -0.00979 0.00274 0.01144
Sc5 -0.21106 0.02108 -0.00074
Ce1 -0.00400 -0.00311 0.01125
Ce2 -0.00243 -0.04191 -0.01876
Ce3 0.01795 -0.01121 0.02132

Sc5 moved by -0.01500 0.00001 0.00000
O1 0.01826 0.00230 -0.00430
O2 0.01253 0.00036 0.00524
O3 0.00287 -0.00204 -0.00061
O4 -0.00178 -0.00101 -0.00305
O5 -0.02043 -0.00502 0.00443
O6 -0.00109 -0.00336 0.00201
O7 -0.00142 -0.00144 -0.00671
O8 0.00030 0.00061 0.00042
O9 0.00447 -0.00385 -0.00406
O10 -0.00032 0.00028 0.00091
O11 -0.00844 0.00343 0.00260
O12 0.00089 -0.00108 0.00061
O13 0.00049 0.00016 0.00277
O14 0.00643 -0.00169 -0.00008
O15 0.00674 0.00122 0.00199
O16 -0.02520 -0.00386 -0.00240
O17 -0.00438 -0.00292 -0.00426
O18 -0.00030 0.00118 0.00253
O19 -0.02719 -0.00663 -0.00508
O20 0.00039 -0.00595 -0.00003
O21 -0.02036 -0.00050 -0.00261
O22 -0.06187 0.00316 0.00824
O23 0.00470 0.00570 -0.00310
O24 -0.00066 0.00055 0.00554
Al1 -0.00311 -0.00227 -0.00090
Al2 -0.07924 -0.01443 -0.01051
Al3 -0.00376 0.00027 0.00417
Al4 0.00591 -0.00162 -0.00266
Al5 -0.01047 -0.01159 -0.00249
Al6 -0.00111 -0.00063 -0.00166
Al7 -0.00676 -0.01087 -0.00585
Al8 0.00802 -0.00469 0.01111
Sc1 0.00341 0.03316 0.02112
Sc2 0.00469 -0.00174 0.00560
Sc3 -0.00211 -0.00076 0.00187
Sc4 0.00294 0.00149 -0.01492
Sc5 0.20898 -0.02286 0.00705
Ce1 0.00690 0.00168 -0.01697
Ce2 0.00075 0.04073 0.02355
Ce3 -0.01970 0.01458 -0.01949

Sc5 moved by -0.00056 0.01499 0.00000
O1 -0.00628 -0.00236 -0.00125
O2 0.00212 0.00425 0.00055
O3 -0.00326 -0.00985 -0.00448
O4 0.00203 0.00418 -0.00426
O5 0.00858 0.05237 -0.03132
O6 0.00645 0.02330 0.00196
O7 0.00422 0.00191 -0.00668
O8 -0.00126 0.00405 0.00046
O9 0.00486 -0.01228 -0.00229
O10 -0.00098 0.00026 -0.00361
O11 -0.00464 0.00160 0.00829
O12 -0.00309 0.00026 0.00674
O13 0.00157 -0.00068 0.00229
O14 -0.00137 -0.01000 -0.00431
O15 -0.00054 0.00710 0.00017
O16 0.00385 0.03756 0.00851
O17 -0.00034 -0.01074 -0.00099
O18 -0.00034 0.00044 -0.00023
O19 0.00191 0.03371 0.00605
O20 0.00342 -0.02110 0.00404
O21 0.00299 0.02208 0.00505
O22 -0.00644 0.02785 0.00369
O23 -0.00892 -0.01183 0.00585
O24 0.00404 -0.01865 0.00408
Al1 0.00006 -0.00595 -0.00462
Al2 -0.00921 -0.02049 -0.00333
Al3 0.00103 -0.00409 -0.00246
Al4 -0.00479 0.02786 -0.01580
Al5 0.02056 0.03624 0.00151
Al6 0.00127 0.00231 0.00326
Al7 0.02251 0.03537 0.00349
Al8 0.01270 0.01662 -0.01926
Sc1 -0.03539 0.03290 0.01845
Sc2 0.00135 0.00244 0.00693
Sc3 0.00163 0.00701 0.00073
Sc4 -0.00257 -0.02835 0.01433
Sc5 0.03197 -0.24086 -0.01100
Ce1 -0.00092 -0.03219 0.00217
Ce2 -0.03179 0.03863 0.01988
Ce3 -0.01701 0.00914 -0.01258

Sc5 moved by 0.00056 -0.01499 0.00000
O1 0.00776 0.00525 -0.01051
O2 -0.00197 -0.00877 -0.00122
O3 -0.00217 0.01022 0.00496
O4 -0.00179 -0.00387 0.00751
O5 -0.00750 -0.05314 0.03272
O6 -0.00840 -0.02113 -0.00015
O7 0.00001 -0.00177 0.00487
O8 0.00103 -0.00136 -0.00244
O9 0.00719 0.00983 -0.00045
O10 -0.00074 0.00087 0.00455
O11 -0.01176 0.00428 -0.00210
O12 0.00363 -0.00435 -0.00155
O13 -0.00077 0.00207 -0.00157
O14 0.00488 0.00840 0.00350
O15 -0.00103 -0.00825 0.00031
O16 -0.00611 -0.04028 -0.00924
O17 -0.00017 0.01033 0.00078
O18 0.00024 0.00085 0.00459
O19 -0.00157 -0.03196 -0.00589
O20 -0.00018 0.01952 -0.00662
O21 -0.00211 -0.02186 -0.00871
O22 0.00623 -0.02660 -0.00323
O23 0.00732 0.01144 -0.00654
O24 -0.00290 0.02142 -0.00122
Al1 -0.00072 0.00354 0.00084
Al2 0.00979 0.01938 0.00466
Al3 0.00066 0.00582 0.00046
Al4 0.00597 -0.02778 0.01502
Al5 -0.02428 -0.03682 0.00094
Al6 -0.00087 -0.00362 -0.00630
Al7 -0.01961 -0.03198 -0.00008
Al8 -0.01118 -0.01607 0.01953
Sc1 0.02999 -0.03228 -0.02473
Sc2 0.00389 -0.00898 -0.00325
Sc3 -0.00125 -0.01031 0.00252
Sc4 -0.00443 0.03272 -0.01790
Sc5 -0.02736 0.23999 0.01404
Ce1 0.00410 0.03065 -0.00779
Ce2 0.03112 -0.03926 -0.01501
Ce3 0.01510 -0.00612 0.01471

Sc5 moved by -0.00276 -0.00315 0.01440
O1 0.00826 0.00299 0.00639
O2 -0.00313 -0.00140 0.00219
O3 -0.00363 -0.00238 0.00075
O4 0.00496 -0.00709 -0.00801
O5 -0.01392 -0.04837 0.07421
O6 0.00223 -0.00474 0.02713
O7 0.00648 -0.00563 -0.01179
O8 0.00165 0.00409 -0.01992
O9 0.01094 0.00748 -0.00757
O10 -0.00062 -0.00609 -0.00804
O11 -0.01530 0.00931 -0.01321
O12 0.00772 0.00081 -0.01300
O13 -0.00258 0.00121 -0.00898
O14 0.00050 -0.00267 -0.00327
O15 -0.00863 -0.00178 -0.00615
O16 -0.00374 -0.00376 0.02862
O17 0.00234 0.00759 -0.00949
O18 -0.00164 -0.00297 -0.00774
O19 -0.00248 -0.00063 0.02651
O20 0.00079 -0.00316 0.01200
O21 -0.00819 -0.00156 0.00690
O22 -0.01453 -0.00233 0.02764
O23 0.00285 0.00771 0.01066
O24 -0.00793 0.00753 0.01261
Al1 -0.00478 -0.00269 0.01257
Al2 -0.02208 -0.00150 -0.01761
Al3 -0.00180 0.00142 0.01639
Al4 0.01230 -0.04055 0.01673
Al5 0.00625 0.00366 -0.01595
Al6 0.00345 0.00098 0.00613
Al7 0.01127 0.00426 -0.01647
Al8 -0.02337 -0.02888 0.01797
Sc1 -0.01786 0.02019 -0.01086
Sc2 -0.00022 0.00112 0.02072
Sc3 -0.00221 -0.00365 0.00891
Sc4 0.01050 0.02505 0.05489
Sc5 0.03251 0.03490 -0.26407
Ce1 0.02554 0.02290 0.06179
Ce2 -0.01170 0.01986 -0.00654
Ce3 0.01983 -0.01122 -0.00302

Sc5 moved by 0.00276 0.00315 -0.01440
O1 -0.00685 -0.00003 -0.01801
O2 0.00321 -0.00315 -0.00281
O3 -0.00179 0.00284 -0.00016
O4 -0.00472 0.00723 0.01131
O5 0.01457 0.04316 -0.06770
O6 -0.00404 0.00670 -0.02532
O7 -0.00226 0.00593 0.00999
O8 -0.00181 -0.00135 0.01797
O9 0.00111 -0.00980 0.00491
O10 -0.00110 0.00718 0.00898
O11 -0.00114 -0.00332 0.01938
O12 -0.00726 -0.00497 0.01821
O13 0.00336 0.00016 0.00965
O14 0.00300 0.00105 0.00235
O15 0.00710 0.00068 0.00661
O16 0.00244 0.00444 -0.02675
O17 -0.00286 -0.00806 0.00920
O18 0.00157 0.00432 0.01216
O19 0.00218 -0.00015 -0.02833
O20 0.00230 0.00164 -0.01467
O21 0.00885 0.00317 -0.01346
O22 0.01444 0.00344 -0.02697
O23 -0.00433 -0.00810 -0.01159
O24 0.00906 -0.00460 -0.00962
Al1 0.00405 0.00035 -0.01629
Al2 0.02273 0.00038 0.01884
Al3 0.00353 0.00030 -0.01842
Al4 -0.01096 0.03997 -0.01750
Al5 -0.00959 -0.00394 0.01855
Al6 -0.00306 -0.00229 -0.00909
Al7 -0.00884 -0.00135 0.01978
Al8 0.02508 0.02995 -0.01764
Sc1 0.01315 -0.01991 0.00380
Sc2 0.00546 -0.00769 -0.01705
Sc3 0.00256 0.00018 -0.00585
Sc4 -0.01789 -0.02126 -0.05935
Sc5 -0.02802 -0.03341 0.26388
Ce1 -0.02184 -0.02392 -0.06644
Ce2 0.01040 -0.02021 0.01195
Ce3 -0.02176 0.01445 0.00550

Ce1 moved by 0.01500 -0.00001 0.00000
O1 -0.00375 0.00571 -0.00085
O2 0.01901 -0.00623 -0.00308
O3 -0.00953 -0.00516 0.00246
O4 0.00873 -0.00267 0.00302
O5 0.02078 0.00972 0.01129
O6 -0.01041 -0.00122 0.00070
O7 0.00411 0.00271 0.00023
O8 -0.01805 -0.00125 -0.00369
O9 0.00401 0.00097 -0.00090
O10 0.02393 -0.00371 0.00430
O11 0.00536 0.00520 0.00488
O12 0.01339 -0.00213 -0.00321
O13 0.00095 -0.00261 -0.00816
O14 0.00321 -0.00337 -0.00390
O15 -0.00093 0.00043 -0.00106
O16 -0.00191 -0.00058 -0.00178
O17 -0.00240 0.00177 0.00632
O18 -0.00348 -0.00201 0.00254
O19 0.01542 -0.00022 0.00139
O20 -0.00044 0.00094 -0.00568
O21 -0.00144 0.00039 -0.00365
O22 0.00720 0.00192 0.00629
O23 0.00212 0.00011 -0.00060
O24 0.00470 0.00063 0.00215
Al1 0.09764 0.00558 0.00621
Al2 0.01274 -0.00387 -0.02701
Al3 -0.00973 0.00061 0.00421
Al4 -0.01375 0.01336 -0.00521
Al5 0.00300 -0.00029 0.00268
Al6 -0.00051 0.02661 0.01170
Al7 -0.00658 0.00489 -0.00416
Al8 0.00157 0.00212 -0.00723
Sc1 0.01392 -0.01418 0.01786
Sc2 0.00390 -0.03412 -0.01686
Sc3 0.01004 -0.00891 0.00512
Sc4 -0.00001 0.00223 -0.00173
Sc5 -0.00343 -0.00379 0.02558
Ce1 -0.18314 0.01426 -0.03468
Ce2 -0.00478 -0.00258 0.00093
Ce3 -0.00144 -0.00124 0.01356

Ce1 moved by -0.01500 0.00001 0.00000
O1 0.00501 -0.00263 -0.01077
O2 -0.01621 0.00105 0.00124
O3 0.00418 0.00545 -0.00187
O4 -0.01157 0.00402 0.00021
O5 -0.01970 -0.00972 -0.01353
O6 0.00844 0.00317 0.00118
O7 0.00000 -0.00262 -0.00200
O8 0.01785 0.00436 0.00150
O9 0.00791 -0.00343 -0.00179
O10 -0.02550 0.00506 -0.00324
O11 -0.02154 0.00061 0.00132
O12 -0.01284 -0.00218 0.00876
O13 0.00096 0.00424 0.00942
O14 0.00033 0.00180 0.00306
O15 -0.00056 -0.00160 0.00156
O16 0.00060 0.00146 0.00378
O17 0.00180 -0.00220 -0.00667
O18 0.00345 0.00334 0.00181
O19 -0.01598 -0.00099 -0.00372
O20 0.00351 -0.00251 0.00310
O21 0.00237 -0.00073 0.00072
O22 -0.00747 -0.00056 -0.00571
O23 -0.00347 -0.00038 -0.00019
O24 -0.00344 0.00217 0.00079
Al1 -0.09760 -0.00821 -0.00938
Al2 -0.01181 0.00251 0.02792
Al3 0.01136 0.00144 -0.00645
Al4 0.01516 -0.01312 0.00430
Al5 -0.00637 -0.00012 -0.00010
Al6 0.00047 -0.02758 -0.01465
Al7 0.00889 -0.00182 0.00744
Al8 0.00013 -0.00163 0.00775
Sc1 -0.01863 0.01489 -0.02501
Sc2 0.00174 0.02803 0.02083
Sc3 -0.00976 0.00526 -0.00196
Sc4 -0.00703 0.00191 -0.00179
Sc5 0.00760 0.00151 -0.02045
Ce1 0.18459 -0.01682 0.02967
Ce2 0.00365 0.00208 0.00414
Ce3 -0.00050 0.00452 -0.01119

Ce1 moved by -0.00056 0.01499 0.00000
O1 -0.00042 -0.00329 -0.01050
O2 0.00305 0.01291 0.00271
O3 -0.00881 -0.00973 0.00343
O4 0.00015 0.02145 0.00518
O5 0.00394 0.02823 -0.00485
O6 0.00100 0.00938 0.00043
O7 0.00069 -0.01342 -0.00177
O8 -0.00299 -0.00099 0.00404
O9 0.00503 -0.01855 0.00129
O10 0.00305 0.02882 0.00581
O11 -0.00182 -0.01180 0.00473
O12 -0.00232 0.01753 0.00608
O13 -0.00313 0.01917 -0.00307
O14 -0.00119 -0.00297 -0.01084
O15 0.00320 -0.00254 0.00599
O16 -0.00065 -0.00196 -0.00329
O17 0.00160 0.00343 -0.01059
O18 -0.00158 -0.01092 0.00157
O19 0.00021 0.02340 -0.00393
O20 0.00181 -0.00376 0.00140
O21 -0.00131 0.00362 -0.00193
O22 0.00136 0.00228 -0.00429
O23 -0.00278 0.00042 0.00446
O24 0.00360 -0.01296 -0.00411
Al1 -0.01111 -0.03054 -0.01270
Al2 -0.00292 -0.00385 0.01139
Al3 0.00306 0.03107 -0.03969
Al4 0.01245 0.05971 0.02044
Al5 0.00028 0.00714 0.00788
Al6 0.03175 0.01459 0.02721
Al7 0.00929 0.02119 -0.01694
Al8 0.00632 -0.01245 -0.00333
Sc1 -0.01748 0.00860 -0.01799
Sc2 -0.03826 0.03303 0.02176
Sc3 -0.00777 0.02258 0.00476
Sc4 -0.00518 0.00972 -0.00302
Sc5 -0.00014 -0.03259 0.01874
Ce1 0.02495 -0.20534 -0.02008
Ce2 -0.00278 0.00824 0.01330
Ce3 -0.00413 -0.00885 0.00035

Ce1 moved by 0.00056 -0.01499 0.00000
O1 0.00169 0.00626 -0.00131
O2 -0.00249 -0.01750 -0.00370
O3 0.00322 0.01015 -0.00278
O4 -0.00050 -0.02088 -0.00194
O5 -0.00347 -0.02926 0.00192
O6 -0.00282 -0.00729 0.00128
O7 0.00366 0.01358 -0.00021
O8 0.00284 0.00351 -0.00599
O9 0.00713 0.01611 -0.00387
O10 -0.00483 -0.02454 -0.00383
O11 -0.01445 0.01627 0.00142
O12 0.00276 -0.02178 -0.00043
O13 0.00403 -0.01790 0.00389
O14 0.00466 0.00139 0.00984
O15 -0.00479 0.00135 -0.00555
O16 -0.00050 0.00287 0.00521
O17 -0.00202 -0.00360 0.01030
O18 0.00143 0.01216 0.00278
O19 -0.00098 -0.02403 0.00050
O20 0.00128 0.00233 -0.00397
O21 0.00232 -0.00394 -0.00096
O22 -0.00172 -0.00090 0.00481
O23 0.00137 -0.00069 -0.00521
O24 -0.00243 0.01573 0.00713
Al1 0.01005 0.02819 0.00883
Al2 0.00363 0.00270 -0.00967
Al3 -0.00132 -0.02930 0.03834
Al4 -0.01163 -0.06042 -0.02216
Al5 -0.00365 -0.00747 -0.00521
Al6 -0.03066 -0.01603 -0.02964
Al7 -0.00667 -0.01812 0.01992
Al8 -0.00480 0.01283 0.00380
Sc1 0.01257 -0.00842 0.01111
Sc2 0.04249 -0.03928 -0.01766
Sc3 0.00826 -0.02577 -0.00169
Sc4 -0.00186 -0.00537 -0.00063
Sc5 0.00422 0.03030 -0.01358
Ce1 -0.01964 0.20381 0.01533
Ce2 0.00133 -0.00888 -0.00806
Ce3 0.00233 0.01183 0.00166

Ce1 moved by -0.00276 -0.00315 0.01440
O1 0.00123 -0.00284 -0.01112
O2 -0.01339 -0.00041 0.02554
O3 0.00370 0.01106 0.00418
O4 0.00261 -0.00265 0.02418
O5 0.01056 0.00215 0.02648
O6 -0.00465 0.00438 -0.00847
O7 0.00518 0.00671 -0.00515
O8 0.00700 0.00634 0.01076
O9 0.00573 -0.00241 0.00765
O10 0.00173 -0.00444 0.01283
O11 -0.01120 0.00422 0.02609
O12 -0.00192 -0.00813 0.01301
O13 -0.00697 -0.00137 0.00980
O14 0.00093 -0.00383 -0.00911
O15 -0.00870 0.00514 -0.00588
O16 -0.00237 -0.00393 -0.00983
O17 0.00316 -0.00981 -0.00966
O18 -0.00120 -0.00282 0.00613
O19 -0.00246 -0.00747 0.01921
O20 -0.00180 -0.00073 -0.01072
O21 0.00417 0.00406 -0.01586
O22 0.00484 -0.00584 -0.01521
O23 0.00327 -0.00082 -0.01903
O24 0.00380 0.00439 0.00049
Al1 -0.01071 -0.00514 -0.03407
Al2 -0.01049 0.00479 0.01538
Al3 0.00934 -0.04422 0.01279
Al4 -0.00462 0.01440 -0.02308
Al5 0.00013 0.00244 0.01065
Al6 0.01082 0.01661 0.00295
Al7 -0.01543 -0.02521 0.02188
Al8 -0.01732 0.00728 0.03456
Sc1 0.01745 -0.01177 -0.00811
Sc2 -0.00987 0.01122 -0.00708
Sc3 0.00178 -0.00374 -0.01583
Sc4 -0.00376 -0.00195 0.00423
Sc5 0.01690 0.01099 0.06216
Ce1 0.00169 0.02182 -0.19595
Ce2 -0.00085 0.00812 0.02148
Ce3 0.01173 0.00342 0.03171

Ce1 moved by 0.00276 0.00315 -0.01440
O1 0.00004 0.00585 -0.00071
O2 0.01486 -0.00454 -0.02678
O3 -0.00921 -0.01076 -0.00376
O4 -0.00246 0.00299 -0.02103
O5 -0.00995 -0.00272 -0.02884
O6 0.00281 -0.00235 0.01010
O7 -0.00093 -0.00635 0.00348
O8 -0.00716 -0.00368 -0.01258
O9 0.00626 -0.00005 -0.01037
O10 -0.00358 0.00527 -0.01206
O11 -0.00523 0.00130 -0.02000
O12 0.00210 0.00318 -0.00542
O13 0.00795 0.00249 -0.00875
O14 0.00252 0.00227 0.00829
O15 0.00695 -0.00617 0.00639
O16 0.00116 0.00490 0.01188
O17 -0.00357 0.00921 0.00950
O18 0.00112 0.00418 -0.00166
O19 0.00140 0.00777 -0.02423
O20 0.00491 -0.00082 0.00798
O21 -0.00306 -0.00434 0.01293
O22 -0.00529 0.00736 0.01581
O23 -0.00465 0.00041 0.01813
O24 -0.00255 -0.00172 0.00236
Al1 0.00992 0.00291 0.03006
Al2 0.01154 -0.00616 -0.01367
Al3 -0.00742 0.04497 -0.01490
Al4 0.00580 -0.01409 0.02224
Al5 -0.00356 -0.00283 -0.00795
Al6 -0.01052 -0.01794 -0.00624
Al7 0.01815 0.02884 -0.01872
Al8 0.01840 -0.00649 -0.03352
Sc1 -0.02246 0.01215 0.00168
Sc2 0.01528 -0.01799 0.01032
Sc3 -0.00144 0.00045 0.01904
Sc4 -0.00329 0.00607 -0.00810
Sc5 -0.01342 -0.01375 -0.05796
Ce1 0.00220 -0.02106 0.19259
Ce2 -0.00031 -0.00867 -0.01638
Ce3 -0.01328 -0.00005 -0.02916

Ce2 moved by 0.01500 -0.00001 0.00000
O1 -0.00443 -0.00305 -0.01769
O2 0.00174 -0.00503 -0.00367
O3 -0.00230 0.00101 -0.00125
O4 -0.00103 -0.00094 -0.00079
O5 -0.00101 0.00260 0.00592
O6 -0.00487 -0.00142 0.00065
O7 0.01736 -0.00060 0.00294
O8 -0.00184 0.00241 -0.00488
O9 0.00357 -0.00018 -0.00312
O10 0.00619 0.00162 0.00592
O11 -0.00618 0.00359 0.00389
O12 0.00438 -0.00283 0.00370
O13 -0.00284 0.00408 0.00419
O14 0.00509 -0.00091 0.00312
O15 -0.01050 -0.00657 0.00448
O16 0.01163 -0.00283 0.00161
O17 0.01768 0.00638 0.00882
O18 -0.00649 -0.00066 0.00174
O19 0.00207 0.00137 -0.00016
O20 -0.01574 -0.00600 -0.00130
O21 -0.00070 0.00274 -0.00130
O22 0.02294 -0.00603 0.00232
O23 0.01218 0.00154 0.00118
O24 0.01448 0.00314 -0.00926
Al1 0.00382 -0.00096 -0.00047
Al2 0.00264 0.02563 0.01478
Al3 -0.00696 0.00422 -0.00773
Al4 0.00209 0.00155 -0.00844
Al5 0.09070 0.00698 0.00655
Al6 0.00968 -0.00259 -0.02504
Al7 -0.00975 0.00182 0.00715
Al8 -0.01256 0.01195 -0.00429
Sc1 0.00076 0.00115 -0.00443
Sc2 -0.00256 -0.00522 0.02299
Sc3 -0.00019 -0.00499 0.01160
Sc4 0.01454 -0.01201 0.01954
Sc5 0.00072 -0.03256 -0.01615
Ce1 -0.00271 -0.00295 -0.00407
Ce2 -0.16121 0.02260 -0.02277
Ce3 0.00961 -0.00803 0.00372

Ce2 moved by -0.01500 0.00001 0.00000
O1 0.00656 0.00620 0.00622
O2 -0.00148 0.00044 0.00297
O3 -0.00302 -0.00064 0.00177
O4 0.00129 0.00119 0.00399
O5 0.00226 -0.00218 -0.00757
O6 0.00310 0.00343 0.00108
O7 -0.01304 0.00103 -0.00494
O8 0.00161 0.00028 0.00296
O9 0.00840 -0.00223 0.00039
O10 -0.00782 -0.00053 -0.00491
O11 -0.01021 0.00239 0.00232
O12 -0.00379 -0.00126 0.00140
O13 0.00365 -0.00265 -0.00345
O14 0.00049 -0.00125 -0.00458
O15 0.00891 0.00523 -0.00397
O16 -0.01566 0.00503 0.00029
O17 -0.01835 -0.00694 -0.00940
O18 0.00633 0.00194 0.00274
O19 -0.00257 -0.00267 -0.00221
O20 0.01887 0.00472 -0.00158
O21 0.00159 -0.00312 -0.00161
O22 -0.02301 0.00762 -0.00147
O23 -0.01317 -0.00201 -0.00193
O24 -0.01329 -0.00054 0.01239
Al1 -0.00448 -0.00140 -0.00332
Al2 -0.00229 -0.02653 -0.01329
Al3 0.00843 -0.00258 0.00573
Al4 -0.00069 -0.00165 0.00737
Al5 -0.09364 -0.00755 -0.00348
Al6 -0.00920 0.00119 0.02159
Al7 0.01226 0.00156 -0.00397
Al8 0.01421 -0.01129 0.00488
Sc1 -0.00560 -0.00090 -0.00212
Sc2 0.00796 -0.00116 -0.01907
Sc3 0.00047 0.00159 -0.00842
Sc4 -0.02147 0.01650 -0.02372
Sc5 0.00372 0.03068 0.02133
Ce1 0.00579 0.00160 -0.00118
Ce2 0.15838 -0.02468 0.02803
Ce3 -0.01148 0.01117 -0.00127

Ce2 moved by -0.00056 0.01499 0.00000
O1 -0.00446 0.02045 -0.01052
O2 -0.00244 -0.00498 -0.01140
O3 0.00231 -0.00054 0.00668
O4 -0.00001 -0.00227 -0.00246
O5 0.00239 0.00421 -0.01203
O6 -0.00306 -0.01094 -0.00151
O7 0.00188 0.02382 -0.00165
O8 0.00019 -0.00024 0.00190
O9 0.00386 0.00275 -0.00075
O10 0.00039 0.00244 -0.00393
O11 -0.01016 0.00462 0.00878
O12 0.00335 -0.01649 -0.00202
O13 -0.00103 -0.00353 -0.00504
O14 0.00763 0.01279 -0.00072
O15 -0.00859 -0.01040 0.00577
O16 -0.00095 0.02294 0.00433
O17 -0.00053 0.02459 -0.00874
O18 0.00168 0.00795 0.00230
O19 -0.00235 -0.01452 -0.00163
O20 -0.00270 -0.00225 0.00444
O21 0.00075 -0.01892 0.00136
O22 0.00318 0.03724 0.00807
O23 0.00695 -0.01138 0.00099
O24 -0.00355 0.02101 0.00464
Al1 0.00160 0.00563 0.00470
Al2 0.03280 0.01131 0.03197
Al3 0.00816 0.01859 -0.02101
Al4 0.00702 -0.01380 -0.00557
Al5 -0.01221 -0.03003 -0.00671
Al6 -0.00210 -0.00484 0.00806
Al7 0.00293 0.03219 -0.03889
Al8 0.01200 0.05718 0.02028
Sc1 -0.00340 0.00958 -0.00508
Sc2 0.00092 -0.03320 0.01672
Sc3 -0.00327 -0.01149 -0.00019
Sc4 -0.01654 0.00933 -0.01664
Sc5 -0.03952 0.03756 0.02444
Ce1 -0.00065 0.00776 0.00765
Ce2 0.02938 -0.21558 -0.01154
Ce3 -0.01184 0.03148 0.00498

Ce2 moved by 0.00056 -0.01499 0.00000
O1 0.00569 -0.01685 -0.00090
O2 0.00259 0.00044 0.01061
O3 -0.00770 0.00082 -0.00626
O4 0.00031 0.00251 0.00572
O5 -0.00100 -0.00364 0.01040
O6 0.00122 0.01300 0.00318
O7 0.00217 -0.02274 -0.00095
O8 -0.00040 0.00300 -0.00383
O9 0.00812 -0.00519 -0.00192
O10 -0.00215 -0.00140 0.00480
O11 -0.00626 0.00136 -0.00251
O12 -0.00291 0.01249 0.00730
O13 0.00186 0.00483 0.00574
O14 -0.00419 -0.01475 -0.00022
O15 0.00678 0.00929 -0.00518
O16 -0.00061 -0.02157 -0.00214
O17 -0.00032 -0.02546 0.00815
O18 -0.00176 -0.00663 0.00211
O19 0.00199 0.01319 -0.00086
O20 0.00581 0.00055 -0.00711
O21 0.00041 0.01869 -0.00421
O22 -0.00314 -0.03121 -0.00523
O23 -0.00785 0.00922 -0.00110
O24 0.00459 -0.01900 -0.00105
Al1 -0.00229 -0.00801 -0.00849
Al2 -0.03152 -0.01265 -0.03009
Al3 -0.00639 -0.01695 0.01862
Al4 -0.00568 0.01359 0.00437
Al5 0.00854 0.02989 0.00929
Al6 0.00240 0.00360 -0.01098
Al7 -0.00045 -0.02920 0.04329
Al8 -0.01090 -0.05754 -0.02038
Sc1 -0.00144 -0.00912 -0.00163
Sc2 0.00449 0.02693 -0.01286
Sc3 0.00358 0.00814 0.00317
Sc4 0.00947 -0.00536 0.01277
Sc5 0.04279 -0.03953 -0.01914
Ce1 0.00370 -0.00905 -0.01288
Ce2 -0.02986 0.21259 0.01308
Ce3 0.01031 -0.02828 -0.00269

Ce2 moved by -0.00276 -0.00315 0.01440
O1 -0.00907 -0.00223 0.00152
O2 -0.00060 -0.00522 -0.00835
O3 -0.01264 0.00579 -0.00781
O4 -0.00162 -0.00421 -0.00947
O5 0.00424 -0.01096 -0.01027
O6 -0.00148 -0.00183 0.00415
O7 -0.00059 -0.00468 0.01154
O8 -0.00268 0.00179 -0.01015
O9 0.01066 0.00215 -0.01578
O10 0.00465 -0.00654 -0.01518
O11 -0.00467 0.00187 -0.01667
O12 0.00355 0.00185 0.00272
O13 0.00040 -0.00366 -0.00412
O14 -0.00022 -0.00182 0.01889
O15 0.00774 0.01065 0.00136
O16 -0.00151 -0.00124 0.02376
O17 0.00488 -0.00474 0.02007
O18 -0.00356 0.00352 -0.00829
O19 0.00232 0.00791 -0.00532
O20 0.01034 0.00586 0.00839
O21 0.00070 -0.00055 0.00853
O22 0.00146 -0.00132 0.01402
O23 -0.00436 0.00112 0.02305
O24 -0.00373 -0.00703 0.02399
Al1 0.00173 0.00083 0.00700
Al2 0.01060 0.01746 0.00485
Al3 -0.01624 -0.02640 0.02201
Al4 -0.01935 0.00880 0.03739
Al5 -0.01218 -0.00206 -0.02925
Al6 -0.01053 0.00427 0.01166
Al7 0.01241 -0.04761 0.01719
Al8 -0.00484 0.01274 -0.02189
Sc1 -0.00356 -0.00558 0.00407
Sc2 0.01776 0.01086 0.05855
Sc3 0.01051 0.00022 0.02786
Sc4 0.01564 -0.00876 -0.00549
Sc5 -0.00927 0.01271 -0.00844
Ce1 0.00137 0.00817 0.01629
Ce2 0.00024 0.02755 -0.17569
Ce3 0.00152 0.00032 -0.01668

Ce2 moved by 0.00276 0.00315 -0.01440
O1 0.01034 0.00534 -0.01269
O2 0.00063 0.00074 0.00772
O3 0.00706 -0.00528 0.00834
O4 0.00183 0.00451 0.01283
O5 -0.00279 0.01118 0.00878
O6 -0.00032 0.00394 -0.00231
O7 0.00413 0.00649 -0.01591
O8 0.00247 0.00093 0.00811
O9 0.00150 -0.00454 0.01307
O10 -0.00641 0.00781 0.01624
O11 -0.01175 0.00403 0.02278
O12 -0.00303 -0.00605 0.00246
O13 0.00034 0.00505 0.00476
O14 0.00431 0.00000 -0.02017
O15 -0.00944 -0.01181 -0.00097
O16 0.00022 0.00239 -0.02183
O17 -0.00591 0.00422 -0.02061
O18 0.00349 -0.00220 0.01259
O19 -0.00282 -0.00897 0.00314
O20 -0.00716 -0.00738 -0.01082
O21 0.00032 0.00027 -0.01144
O22 -0.00167 0.00307 -0.01338
O23 0.00305 -0.00151 -0.02367
O24 0.00406 0.00858 -0.01761
Al1 -0.00242 -0.00322 -0.01071
Al2 -0.01001 -0.01871 -0.00377
Al3 0.01806 0.02859 -0.02419
Al4 0.02014 -0.00860 -0.03780
Al5 0.00854 0.00192 0.03159
Al6 0.01117 -0.00568 -0.01451
Al7 -0.00950 0.04977 -0.01392
Al8 0.00641 -0.01196 0.02262
Sc1 -0.00129 0.00582 -0.01096
Sc2 -0.01292 -0.01769 -0.05557
Sc3 -0.01000 -0.00351 -0.02463
Sc4 -0.02280 0.01296 0.00204
Sc5 0.01359 -0.01525 0.01284
Ce1 0.00204 -0.00970 -0.02188
Ce2 -0.00010 -0.02831 0.18062
Ce3 -0.00336 0.00278 0.01887

Ce3 moved by 0.01500 -0.00001 0.00000
O1 0.00488 0.00055 -0.00521
O2 0.00316 -0.00208 -0.00050
O3 0.00335 0.00186 0.00496
O4 -0.00152 0.00117 -0.00052
O5 -0.00150 0.00180 -0.00503
O6 0.01470 0.00140 0.00407
O7 -0.00214 -0.00279 -0.00113
O8 -0.00104 0.00331 0.00466
O9 0.00511 -0.00229 -0.00364
O10 -0.00165 0.00162 -0.00072
O11 -0.00676 0.00051 -0.00026
O12 -0.00122 -0.00577 -0.00641
O13 0.01363 0.00115 -0.00721
O14 0.01495 0.00140 0.00192
O15 0.02364 -0.00608 0.00281
O16 -0.00165 0.00364 0.00116
O17 -0.01863 -0.00560 0.00030
O18 0.00205 0.00288 0.00342
O19 -0.00890 -0.00214 -0.00168
O20 0.02120 0.00784 0.00947
O21 0.01839 -0.00582 0.00021
O22 -0.00889 -0.00497 0.00470
O23 0.00406 0.00018 0.00293
O24 -0.00361 0.00459 0.00538
Al1 -0.00007 0.00029 -0.00892
Al2 -0.00779 0.00167 -0.00499
Al3 0.00066 0.02669 0.01153
Al4 0.00502 0.00010 0.00098
Al5 -0.01482 0.01197 -0.00328
Al6 -0.00929 -0.00115 0.00373
Al7 0.01095 -0.00088 -0.02278
Al8 0.09630 0.00748 0.00581
Sc1 -0.00705 -0.00244 0.01880
Sc2 0.00594 -0.00182 0.00082
Sc3 -0.00342 -0.00390 0.00000
Sc4 -0.00421 -0.02936 -0.02149
Sc5 0.02077 -0.01668 0.02455
Ce1 0.00123 -0.00387 0.00948
Ce2 0.00986 -0.01093 0.00480
Ce3 -0.17568 0.02649 -0.03270

Ce3 moved by -0.01500 0.00001 0.00000
O1 -0.00364 0.00246 -0.00650
O2 -0.00310 -0.00248 -0.00032
O3 -0.00888 -0.00147 -0.00450
O4 0.00181 -0.00091 0.00386
O5 0.00286 -0.00130 0.00340
O6 -0.01651 0.00052 -0.00227
O7 0.00634 0.00298 -0.00063
O8 0.00089 -0.00058 -0.00659
O9 0.00696 -0.00010 0.00100
O10 -0.00020 -0.00049 0.00165
O11 -0.00972 0.00547 0.00643
O12 0.00061 0.00140 0.01105
O13 -0.01289 0.00036 0.00759
O14 -0.01165 -0.00283 -0.00277
O15 -0.02540 0.00478 -0.00242
O16 0.00053 -0.00263 0.00087
O17 0.01810 0.00485 -0.00031
O18 -0.00206 -0.00150 0.00095
O19 0.00855 0.00088 -0.00075
O20 -0.01781 -0.00885 -0.01140
O21 -0.01413 0.00426 -0.00309
O22 0.00841 0.00648 -0.00426
O23 -0.00753 0.00001 -0.00314
O24 0.00485 -0.00187 -0.00252
Al1 -0.00080 -0.00257 0.00523
Al2 0.00880 -0.00281 0.00644
Al3 0.00143 -0.02528 -0.01361
Al4 -0.00384 -0.00011 -0.00195
Al5 0.01124 -0.01257 0.00579
Al6 0.00975 -0.00043 -0.00652
Al7 -0.00849 0.00411 0.02652
Al8 -0.09544 -0.00665 -0.00574
Sc1 0.00202 0.00277 -0.02581
Sc2 -0.00071 -0.00464 0.00264
Sc3 0.00380 0.00051 0.00319
Sc4 -0.00325 0.03311 0.01746
Sc5 -0.01689 0.01404 -0.01928
Ce1 0.00215 0.00249 -0.01493
Ce2 -0.01098 0.01064 0.00035
Ce3 0.17482 -0.02203 0.03492

Ce3 moved by -0.00056 0.01499 0.00000
O1 0.00371 -0.01208 -0.01060
O2 -0.00196 -0.00131 0.00538
O3 -0.00166 0.00048 -0.00492
O4 -0.00151 0.00385 0.00180
O5 0.00073 -0.00297 0.00239
O6 -0.00060 0.02475 0.00020
O7 0.00047 -0.01119 -0.00297
O8 0.00111 0.00291 -0.01073
O9 0.00625 -0.00376 -0.00535
O10 0.00351 -0.00146 0.00660
O11 -0.01100 0.00101 -0.00721
O12 -0.00317 0.01607 -0.00124
O13 -0.00208 0.02080 0.00419
O14 0.00801 -0.01293 -0.00004
O15 0.00181 0.01938 0.00218
O16 -0.00093 -0.01874 0.00425
O17 -0.00500 -0.00059 0.00617
O18 -0.00119 -0.01158 0.00138
O19 0.00126 0.00757 -0.00172
O20 0.00371 0.02517 -0.00762
O21 -0.00150 0.02165 0.00216
O22 -0.00793 -0.00970 0.00516
O23 0.00543 0.01385 0.00077
O24 -0.00050 -0.00285 -0.00386
Al1 0.00451 -0.01310 -0.00618
Al2 0.00708 0.01816 -0.01748
Al3 0.03010 0.01418 0.02763
Al4 0.00226 0.00714 0.00594
Al5 0.00947 0.05544 0.02168
Al6 0.00153 0.02796 -0.04048
Al7 -0.00125 -0.00231 0.01223
Al8 -0.00876 -0.03063 -0.00986
Sc1 -0.00457 -0.03151 0.01352
Sc2 0.00145 0.00576 0.00034
Sc3 -0.00096 0.00696 0.01054
Sc4 -0.04290 0.03859 0.01845
Sc5 -0.01148 0.00658 -0.01255
Ce1 -0.00111 -0.01091 -0.00404
Ce2 -0.01114 0.02922 0.00580
Ce3 0.02880 -0.18984 -0.01187

Ce3 moved by 0.00056 -0.01499 0.00000
O1 -0.00243 0.01513 -0.00131
O2 0.00201 -0.00326 -0.00620
O3 -0.00375 0.00000 0.00550
O4 0.00172 -0.00357 0.00153
O5 0.00057 0.00334 -0.00396
O6 -0.00093 -0.02339 0.00262
O7 0.00386 0.01152 0.00114
O8 -0.00138 -0.00030 0.00885
O9 0.00577 0.00140 0.00268
O10 -0.00522 0.00270 -0.00561
O11 -0.00534 0.00488 0.01353
O12 0.00375 -0.02023 0.00633
O13 0.00304 -0.01915 -0.00402
O14 -0.00460 0.01278 -0.00093
O15 -0.00338 -0.02383 -0.00273
O16 -0.00031 0.01973 -0.00239
O17 0.00441 0.00051 -0.00629
O18 0.00106 0.01298 0.00314
O19 -0.00178 -0.00892 -0.00057
O20 0.00014 -0.02552 0.00608
O21 0.00323 -0.02234 -0.00500
O22 0.00779 0.01116 -0.00462
O23 -0.00715 -0.01398 -0.00124
O24 0.00164 0.00569 0.00670
Al1 -0.00523 0.01092 0.00256
Al2 -0.00636 -0.01935 0.01925
Al3 -0.02908 -0.01223 -0.03020
Al4 -0.00109 -0.00714 -0.00696
Al5 -0.01257 -0.05517 -0.01847
Al6 -0.00126 -0.02941 0.03682
Al7 0.00389 0.00531 -0.00910
Al8 0.01076 0.03114 0.01043
Sc1 -0.00036 0.03175 -0.02046
Sc2 0.00380 -0.01240 0.00329
Sc3 0.00132 -0.01041 -0.00744
Sc4 0.03687 -0.03470 -0.02266
Sc5 0.01558 -0.00872 0.01756
Ce1 0.00453 0.00961 -0.00129
Ce2 0.00935 -0.03024 -0.00056
Ce3 -0.03290 0.19373 0.01402

Ce3 moved by -0.00276 -0.00315 0.01440
O1 0.00343 0.00424 -0.00614
O2 0.00490 -0.00286 -0.01982
O3 0.00123 -0.00775 -0.01455
O4 0.00371 0.00422 -0.01341
O5 -0.00274 0.00039 -0.01072
O6 -0.00205 -0.00718 0.02133
O7 0.00107 -0.00325 0.00219
O8 0.00248 -0.00788 -0.01119
O9 0.00525 -0.00561 -0.01146
O10 -0.00891 0.00597 -0.00567
O11 -0.00956 0.00027 -0.00498
O12 -0.00673 -0.00496 0.01109
O13 -0.00116 -0.00333 0.00715
O14 -0.00179 0.00056 0.02329
O15 0.00082 -0.00626 0.01298
O16 -0.00022 -0.00003 0.01077
O17 0.00824 0.00623 0.00909
O18 0.00225 0.00739 -0.00346
O19 -0.00470 0.00190 -0.01051
O20 0.00928 -0.00235 0.02274
O21 0.00017 -0.00242 0.02118
O22 0.00864 0.01196 0.00204
O23 -0.00659 0.00015 0.02200
O24 0.00091 -0.00250 -0.00235
Al1 -0.01802 0.00653 0.03178
Al2 -0.01614 -0.02699 0.02243
Al3 0.01047 0.01780 0.00390
Al4 0.00262 0.00178 0.00878
Al5 -0.00732 0.01272 -0.01990
Al6 0.00769 -0.04432 0.01181
Al7 -0.00867 0.00720 0.01521
Al8 -0.00876 -0.00341 -0.03008
Sc1 0.01238 0.01442 0.05624
Sc2 0.00294 -0.00785 0.00868
Sc3 0.00047 0.00732 0.02015
Sc4 -0.01561 0.01717 -0.00965
Sc5 0.02098 -0.01227 -0.00198
Ce1 0.01409 0.00191 0.02787
Ce2 0.00170 -0.00094 -0.01511
Ce3 -0.00674 0.02203 -0.18171

Ce3 moved by 0.00276 0.00315 -0.01440
O1 -0.00220 -0.00104 -0.00548
O2 -0.00481 -0.00157 0.01915
O3 -0.00662 0.00799 0.01499
O4 -0.00360 -0.00402 0.01677
O5 0.00404 0.00008 0.00930
O6 0.00080 0.00782 -0.01687
O7 0.00322 0.00346 -0.00414
O8 -0.00280 0.01077 0.00913
O9 0.00676 0.00316 0.00879
O10 0.00737 -0.00497 0.00657
O11 -0.00683 0.00567 0.01114
O12 0.00700 0.00118 -0.00623
O13 0.00231 0.00533 -0.00870
O14 0.00542 -0.00177 -0.02384
O15 -0.00224 0.00556 -0.01212
O16 -0.00086 0.00108 -0.00874
O17 -0.00881 -0.00649 -0.00946
O18 -0.00237 -0.00624 0.00774
O19 0.00421 -0.00327 0.00832
O20 -0.00546 0.00193 -0.02445
O21 0.00107 0.00202 -0.02382
O22 -0.00887 -0.01041 -0.00131
O23 0.00413 -0.00023 -0.02237
O24 0.00031 0.00529 0.00535
Al1 0.01780 -0.00912 -0.03602
Al2 0.01673 0.02524 -0.02088
Al3 -0.00874 -0.01602 -0.00572
Al4 -0.00142 -0.00180 -0.00988
Al5 0.00394 -0.01344 0.02234
Al6 -0.00754 0.04396 -0.01463
Al7 0.01099 -0.00394 -0.01210
Al8 0.01038 0.00382 0.03091
Sc1 -0.01671 -0.01350 -0.06240
Sc2 0.00230 0.00144 -0.00486
Sc3 -0.00009 -0.01068 -0.01703
Sc4 0.00848 -0.01271 0.00637
Sc5 -0.01678 0.00992 0.00648
Ce1 -0.01110 -0.00335 -0.03357
Ce2 -0.00310 0.00006 0.02021
Ce3 0.00373 -0.02119 0.18107
```

### The modes' shifts

Each relaxed mode's eigenvector was applied to the two cells' dynamical matrices, which gives its frequency in each to first order and keeps the modes paired. The bulk modulus from the two cells is 3.2217/0.02400 = 134.2 GPa. For the highest mode the slope is (890.08 − 876.67)/3.2217 = 4.16 cm⁻¹ per GPa, and its Grüneisen parameter, the modulus times the slope over the frequency, is 134.2 × 4.16/883.7 = 0.63. An error bar is half the difference between the slopes from squeezing and from stretching, so it holds both the noise and the curvature.

| cm⁻¹ | Symmetry | Squeezed | Stretched | Slope (cm⁻¹ per GPa) | Grüneisen parameter | Kinetic energy and motion |
| --- | --- | --- | --- | --- | --- | --- |
| 77.64 | A | 76.68 | 78.86 | -0.68 ± 0.10 | -1.17 | Ce 71% |
| 91.13 | A | 94.20 | 89.42 | 1.48 ± 0.39 | 2.19 | Ce 45%, Sc 26%, O 22% |
| 96.44 | A | 97.85 | 95.55 | 0.71 ± 0.15 | 0.99 | Ce 72% |
| 105.11 | A | 106.20 | 104.68 | 0.47 ± 0.20 | 0.60 | Ce 52%, O 27% |
| 111.11 | A | 110.96 | 113.46 | -0.78 ± 0.71 | -0.94 | Sc 42%, O 35% |
| 117.49 | A | 117.68 | 119.46 | -0.55 ± 0.69 | -0.63 | Sc 41%, O 33%, Ce 20% |
| 119.89 | A | 122.27 | 118.35 | 1.22 ± 0.23 | 1.36 | Ce 38%, O 27%, Sc 27% |
| 125.36 | A | 127.99 | 123.28 | 1.46 ± 0.14 | 1.57 | Ce 68%, O 16% |
| 136.13 | A | 138.40 | 134.08 | 1.34 ± 0.04 | 1.32 | Ce 77% |
| 140.52 | A | 141.67 | 139.52 | 0.67 ± 0.03 | 0.64 | Ce 56%, Sc 20%, O 17% |
| 145.08 | A | 147.77 | 143.00 | 1.48 ± 0.15 | 1.37 | O 35%, Sc 30%, Al 19% |
| 154.73 | A | 157.02 | 152.74 | 1.33 ± 0.07 | 1.15 | Sc 35%, Ce 28%, O 22% |
| 159.22 | A | 162.57 | 156.24 | 1.96 ± 0.06 | 1.66 | Sc 40%, O 31%, Ce 18% |
| 164.78 | A | 167.03 | 162.65 | 1.36 ± 0.01 | 1.11 | Ce 34%, O 25%, Sc 25% |
| 166.24 | A | 169.05 | 163.63 | 1.68 ± 0.02 | 1.36 | O 39%, Ce 24%, Sc 21% |
| 170.33 | A | 171.59 | 169.22 | 0.74 ± 0.03 | 0.58 | Sc 42%, O 35% |
| 178.87 | A | 179.82 | 177.57 | 0.70 ± 0.13 | 0.52 | O 53%, Sc 24%, Al 16% |
| 181.96 | A | 182.73 | 181.05 | 0.52 ± 0.06 | 0.38 | O 43%, Al 23%, Sc 19% |
| 194.70 | A | 195.78 | 193.39 | 0.74 ± 0.10 | 0.51 | O 42%, Al 24%, Sc 23% |
| 203.52 | A | 204.78 | 201.54 | 1.00 ± 0.26 | 0.66 | O 50%, Al 31% |
| 204.57 | A | 206.37 | 202.80 | 1.11 ± 0.03 | 0.73 | O 52%, Al 26% |
| 220.38 | A | 220.53 | 220.30 | 0.07 ± 0.02 | 0.04 | O 52%, Sc 30%, Al 15% |
| 223.89 | A | 225.00 | 222.97 | 0.63 ± 0.05 | 0.38 | O 64%, Sc 19% |
| 226.79 | A | 227.80 | 225.73 | 0.64 ± 0.04 | 0.38 | Sc 37%, O 35%, Al 27% |
| 235.19 | A | 235.11 | 234.91 | 0.06 ± 0.12 | 0.04 | O 54%, Sc 21%, Al 20% |
| 239.57 | A | 241.46 | 237.04 | 1.37 ± 0.24 | 0.77 | O 57%, Sc 25% |
| 243.17 | A | 244.43 | 242.06 | 0.74 ± 0.03 | 0.41 | O 54%, Sc 28% |
| 248.81 | A | 249.13 | 247.52 | 0.50 ± 0.32 | 0.27 | O 62%, Al 18%, Sc 16% |
| 254.03 | A | 256.45 | 251.19 | 1.63 ± 0.18 | 0.86 | O 55%, Al 22%, Sc 21% |
| 256.50 | A | 259.93 | 253.04 | 2.14 ± 0.07 | 1.12 | O 55%, Al 26% |
| 268.35 | A | 271.90 | 264.20 | 2.39 ± 0.25 | 1.19 | O 48%, Sc 32% |
| 271.96 | A | 275.07 | 268.79 | 1.95 ± 0.07 | 0.96 | O 59%, Sc 23%, Al 16% |
| 273.58 | A | 276.70 | 270.26 | 2.00 ± 0.12 | 0.98 | O 68% |
| 277.21 | A | 280.63 | 273.72 | 2.15 ± 0.08 | 1.04 | O 69%, Al 20% |
| 285.08 | A | 287.94 | 282.11 | 1.81 ± 0.09 | 0.85 | O 62%, Al 19%, Sc 16% |
| 289.11 | A | 291.09 | 287.25 | 1.19 ± 0.01 | 0.55 | O 65%, Sc 17% |
| 289.96 | A | 293.80 | 286.17 | 2.37 ± 0.05 | 1.10 | O 60%, Sc 19%, Al 16% |
| 294.04 | A | 297.88 | 290.20 | 2.39 ± 0.07 | 1.09 | O 65%, Sc 21% |
| 294.35 | A | 299.46 | 288.98 | 3.25 ± 0.17 | 1.48 | O 63%, Sc 17%, Al 15% |
| 298.12 | A | 300.84 | 295.32 | 1.71 ± 0.08 | 0.77 | O 73% |
| 300.57 | A | 304.37 | 296.77 | 2.36 ± 0.07 | 1.05 | O 75% |
| 306.09 | A | 310.05 | 301.96 | 2.51 ± 0.13 | 1.10 | O 71%, Sc 16% |
| 309.28 | A | 314.22 | 304.48 | 3.02 ± 0.04 | 1.31 | O 68% |
| 313.83 | A | 316.01 | 310.99 | 1.56 ± 0.26 | 0.67 | O 43%, Sc 33%, Al 22% |
| 318.17 | A | 321.23 | 315.11 | 1.90 ± 0.06 | 0.80 | O 52%, Al 28%, Sc 19% |
| 321.83 | A | 324.88 | 318.86 | 1.87 ± 0.03 | 0.78 | O 56%, Sc 23%, Al 19% |
| 326.41 | A | 329.50 | 323.11 | 1.99 ± 0.12 | 0.82 | O 79% |
| 329.10 | A | 334.63 | 323.36 | 3.50 ± 0.17 | 1.43 | O 73% |
| 333.68 | A | 337.06 | 330.08 | 2.16 ± 0.13 | 0.87 | O 81% |
| 337.65 | A | 340.33 | 334.78 | 1.72 ± 0.11 | 0.68 | O 83% |
| 342.52 | A | 345.60 | 339.27 | 1.97 ± 0.11 | 0.77 | O 52%, Al 25%, Sc 22% |
| 344.91 | A | 349.00 | 340.44 | 2.66 ± 0.20 | 1.04 | O 77% |
| 349.00 | A | 353.74 | 344.25 | 2.95 ± 0.09 | 1.13 | O 75%, Sc 17% |
| 351.95 | A | 356.80 | 347.02 | 3.04 ± 0.11 | 1.16 | O 84% |
| 357.49 | A | 362.83 | 352.17 | 3.31 ± 0.09 | 1.24 | O 72% |
| 360.96 | A | 365.39 | 356.65 | 2.71 ± 0.04 | 1.01 | O 69%, Sc 21% |
| 365.99 | A | 370.74 | 361.33 | 2.92 ± 0.05 | 1.07 | O 71%, Sc 18% |
| 368.24 | A | 371.48 | 365.06 | 1.99 ± 0.04 | 0.73 | O 74%, Al 16% |
| 370.70 | A | 374.21 | 367.35 | 2.13 ± 0.01 | 0.77 | O 82% |
| 377.35 | A | 381.24 | 373.21 | 2.49 ± 0.15 | 0.89 | O 74%, Al 17% |
| 382.71 | A | 386.82 | 378.66 | 2.53 ± 0.05 | 0.89 | O 86% |
| 397.62 | A | 401.08 | 394.30 | 2.11 ± 0.02 | 0.71 | O 60%, Al 33% |
| 400.31 | A | 402.47 | 398.34 | 1.28 ± 0.03 | 0.43 | O 55%, Al 36% |
| 404.41 | A | 408.61 | 400.20 | 2.61 ± 0.08 | 0.87 | O 83% |
| 410.00 | A | 414.63 | 405.33 | 2.89 ± 0.09 | 0.95 | O 84% |
| 415.62 | A | 420.30 | 410.83 | 2.94 ± 0.12 | 0.95 | O 82% |
| 418.78 | A | 423.54 | 413.95 | 2.98 ± 0.11 | 0.95 | O 70%, Al 17% |
| 426.04 | A | 430.65 | 421.55 | 2.83 ± 0.05 | 0.89 | O 72%, Al 21% |
| 426.44 | A | 430.66 | 422.17 | 2.64 ± 0.10 | 0.83 | O 84% |
| 431.52 | A | 436.01 | 426.89 | 2.83 ± 0.12 | 0.88 | O 55%, Al 23%, Sc 21% |
| 436.65 | A | 441.13 | 432.10 | 2.80 ± 0.10 | 0.86 | O 65%, Al 22% |
| 439.19 | A | 444.07 | 434.33 | 3.02 ± 0.08 | 0.92 | O 47%, Sc 30%, Al 22% |
| 452.31 | A | 454.21 | 450.54 | 1.14 ± 0.02 | 0.34 | O 72%, Al 23% |
| 456.54 | A | 461.03 | 451.86 | 2.85 ± 0.14 | 0.84 | O 89% |
| 472.09 | A | 475.63 | 468.43 | 2.23 ± 0.10 | 0.64 | O 68%, Al 16%, Sc 15% |
| 473.95 | A | 478.01 | 469.54 | 2.63 ± 0.19 | 0.75 | O 55%, Al 27%, Sc 18% |
| 485.51 | A | 489.29 | 481.71 | 2.35 ± 0.07 | 0.65 | O 51%, Al 31%, Sc 18% |
| 493.73 | A | 498.22 | 489.34 | 2.75 ± 0.05 | 0.75 | O 74%, Al 20% |
| 497.48 | A | 500.99 | 493.92 | 2.19 ± 0.08 | 0.59 | O 70%, Al 20% |
| 501.09 | A | 505.29 | 496.84 | 2.62 ± 0.09 | 0.70 | O 77%, Al 17% |
| 509.70 | A | 513.59 | 505.84 | 2.41 ± 0.06 | 0.63 | O 73%, Al 16% |
| 521.17 | A | 525.74 | 516.61 | 2.84 ± 0.08 | 0.73 | O 72%, Al 20% |
| 524.02 | A | 528.54 | 519.50 | 2.81 ± 0.08 | 0.72 | O 75%, Al 17% |
| 529.78 | A | 534.22 | 525.36 | 2.75 ± 0.07 | 0.70 | O 76%, Al 18% |
| 535.16 | A | 539.77 | 530.50 | 2.88 ± 0.10 | 0.72 | O 64%, Al 22% |
| 550.14 | A | 554.29 | 545.88 | 2.61 ± 0.11 | 0.64 | O 57%, Al 37% |
| 563.89 | A | 568.16 | 559.54 | 2.68 ± 0.10 | 0.64 | Al 51%, O 44% |
| 579.13 | A | 583.44 | 574.79 | 2.69 ± 0.09 | 0.62 | O 55%, Al 41% |
| 584.12 | A | 587.26 | 581.01 | 1.94 ± 0.05 | 0.45 | O 54%, Al 42% |
| 594.33 | A | 598.16 | 590.41 | 2.41 ± 0.10 | 0.54 | Al 53%, O 45% |
| 608.56 | A | 613.61 | 603.28 | 3.21 ± 0.16 | 0.71 | O 62%, Al 34% |
| 615.48 | A | 620.15 | 610.49 | 3.00 ± 0.19 | 0.65 | O 52%, Al 45% |
| 634.55 | A | 637.60 | 631.06 | 2.03 ± 0.20 | 0.43 | O 54%, Al 44% |
| 695.79 | A | 709.35 | 682.36 | 8.38 ± 0.19 | 1.62 | O 75%, Al 24%; stretches Al–O |
| 709.46 | A | 721.00 | 697.87 | 7.18 ± 0.21 | 1.36 | O 81%, Al 18%; stretches Al–O |
| 718.20 | A | 729.69 | 706.48 | 7.20 ± 0.27 | 1.35 | O 68%, Al 32%; stretches Al–O |
| 723.08 | A | 734.36 | 711.65 | 7.05 ± 0.24 | 1.31 | O 69%, Al 30%; stretches Al–O |
| 730.18 | A | 740.56 | 719.71 | 6.47 ± 0.21 | 1.19 | O 69%, Al 30%; stretches Al–O |
| 742.14 | A | 753.81 | 730.28 | 7.30 ± 0.26 | 1.32 | O 65%, Al 35%; stretches Al–O |
| 744.28 | A | 755.37 | 733.20 | 6.88 ± 0.19 | 1.24 | O 67%, Al 33%; stretches Al–O |
| 752.45 | A | 762.14 | 742.60 | 6.07 ± 0.22 | 1.08 | O 67%, Al 33%; stretches Al–O |
| 755.20 | A | 764.72 | 745.67 | 5.91 ± 0.17 | 1.05 | O 73%, Al 27%; stretches Al–O |
| 762.56 | A | 769.52 | 755.38 | 4.39 ± 0.19 | 0.77 | O 76%, Al 24%; stretches Al–O |
| 765.95 | A | 777.48 | 754.42 | 7.16 ± 0.20 | 1.25 | O 68%, Al 32%; stretches Al–O |
| 773.76 | A | 782.96 | 764.53 | 5.72 ± 0.17 | 0.99 | O 72%, Al 28%; stretches Al–O |
| 784.11 | A | 794.03 | 774.06 | 6.20 ± 0.22 | 1.06 | O 66%, Al 34%; stretches Al–O |
| 791.56 | A | 799.61 | 783.15 | 5.11 ± 0.26 | 0.87 | O 71%, Al 28%; stretches Al–O |
| 797.57 | A | 804.69 | 790.26 | 4.48 ± 0.18 | 0.75 | O 76%, Al 23%; stretches Al–O |
| 798.78 | A | 805.44 | 792.02 | 4.17 ± 0.15 | 0.70 | O 75%, Al 25%; stretches Al–O |
| 811.06 | A | 820.44 | 801.65 | 5.83 ± 0.17 | 0.97 | O 70%, Al 29%; stretches Al–O |
| 815.97 | A | 822.72 | 809.06 | 4.24 ± 0.17 | 0.70 | O 74%, Al 25%; stretches Al–O |
| 819.48 | A | 825.46 | 813.46 | 3.72 ± 0.12 | 0.61 | O 81%, Al 19%; stretches Al–O |
| 822.31 | A | 829.33 | 815.17 | 4.40 ± 0.16 | 0.72 | O 80%, Al 19%; stretches Al–O |
| 827.84 | A | 833.56 | 821.94 | 3.61 ± 0.16 | 0.59 | O 79%, Al 20%; stretches Al–O |
| 845.21 | A | 851.66 | 838.51 | 4.08 ± 0.19 | 0.65 | O 71%, Al 27%; stretches Al–O |
| 873.90 | A | 879.87 | 867.30 | 3.90 ± 0.31 | 0.60 | O 80%, Al 20%; stretches Al–O |
| 883.66 | A | 890.08 | 876.67 | 4.16 ± 0.29 | 0.63 | O 77%, Al 22%; stretches Al–O |

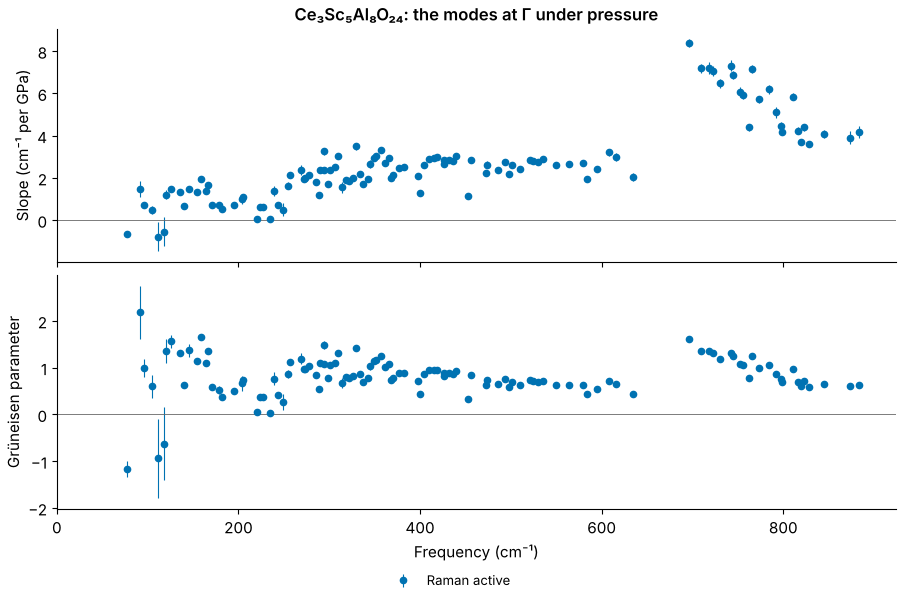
The slope with pressure (top) and the Grüneisen parameter (bottom) of each mode at Γ of polymorph F1 of Ce3Sc5Al8O24. An error bar is half the difference between the slopes from squeezing and from stretching.

The error bars are numerical, and rounded up. They leave out the functional's own error, which is usually the larger, and all effects of temperature.

```
Our DFT code, r²SCAN+rVV10+U with spin, the forces in the squeezed cell: 40 atoms (P1 at rest), 4×3×3 k-points, 500 eV, 19 s (median of 241 runs) on one NVIDIA GB200 GPU
Our DFT code, r²SCAN+rVV10+U with spin, the forces in the stretched cell: 40 atoms (P1 at rest), 4×3×3 k-points, 500 eV, 19 s (median of 241 runs) on one NVIDIA GB200 GPU
```

## The linear electro-optic effect: polymorph F1 of Ce3Sc5Al8O24

The state of this polymorph that was run is S1.

The modes are from r²SCAN+rVV10 with a Hubbard U of 3.66 eV on Ce, and the response to a field from HSE06, in our DFT code. The log of the vibrations tells of the spins and the U.

A field changes the inverse of ε∞ by r times the field, which is the linear electro-optic effect. In a field too fast for the crystal to change its shape, r has two parts. The electrons' is −4d/n⁴ along a principal axis, from the second-harmonic tensor d that was calculated for the second harmonics, in HSE06. In pm/V, with the light's pairs xx, yy, zz, yz, xz and xy as rows and the field along x, y and z as columns, it is:

```
-0.028   0.005   0.084
 0.069  -0.142  -0.021
 0.075   0.034   0.011
 0.001  -0.018   0.035
 0.082   0.000   0.079
 0.001   0.069   0.002
```

The ions' part comes from modes that both carry a dipole p and have a Raman tensor R. A field E moves the mode by p·E/ω², which changes ε∞ by 4πR/V times that. The dipoles and tensors are those calculated for the infrared and Raman spectra. The tensors are from frozen modes in HSE06, in version 0.2.0. Each mode gives the following to r₂₁, the largest entry of the whole, and to its own largest entry, in pm/V:

| cm⁻¹ | Symmetry | Size of p (e/√amu) | Size of R (Å²/√amu) | To r₂₁ | Its largest |
| --- | --- | --- | --- | --- | --- |
| 77.6 | A | 0.1410 | 0.070 | 0.0296 | 0.0572 |
| 91.1 | A | 0.2505 | 0.098 | 0.0083 | 0.0934 |
| 96.4 | A | 0.1778 | 0.173 | 0.0166 | 0.0734 |
| 105.1 | A | 0.0714 | 0.405 | -0.0060 | 0.0608 |
| 111.1 | A | 0.3494 | 0.283 | -0.1675 | 0.1954 |
| 117.5 | A | 0.4364 | 0.829 | 0.8044 | 0.8044 |
| 119.9 | A | 0.3654 | 0.350 | 0.3104 | 0.3943 |
| 125.4 | A | 0.2546 | 0.297 | -0.0817 | 0.1706 |
| 136.1 | A | 0.0153 | 0.161 | 0.0026 | 0.0030 |
| 140.5 | A | 0.1210 | 0.272 | -0.0034 | 0.0444 |
| 145.1 | A | 0.2409 | 0.282 | -0.0292 | 0.0986 |
| 154.7 | A | 0.2021 | 0.349 | 0.0507 | 0.1074 |
| 159.2 | A | 0.5055 | 0.274 | 0.0456 | 0.1633 |
| 164.8 | A | 0.5193 | 0.193 | -0.0325 | 0.1005 |
| 166.2 | A | 0.7773 | 0.368 | 0.0996 | 0.2895 |
| 170.3 | A | 0.2973 | 0.207 | -0.0019 | 0.0528 |
| 178.9 | A | 0.3797 | 0.221 | 0.0118 | 0.0881 |
| 182.0 | A | 0.4788 | 0.357 | 0.1680 | 0.1819 |
| 194.7 | A | 0.1226 | 0.466 | -0.0504 | 0.0537 |
| 203.5 | A | 0.1444 | 0.343 | 0.0110 | 0.0268 |
| 204.6 | A | 0.4677 | 0.272 | -0.0413 | 0.0895 |
| 220.4 | A | 0.2618 | 0.374 | -0.0485 | 0.0668 |
| 223.9 | A | 0.5282 | 0.103 | -0.0011 | 0.0350 |
| 226.8 | A | 0.2052 | 0.663 | -0.0385 | 0.0647 |
| 235.2 | A | 0.5937 | 0.250 | 0.0138 | 0.1041 |
| 239.6 | A | 0.5438 | 0.460 | 0.1532 | 0.1532 |
| 243.2 | A | 0.2641 | 0.267 | -0.0320 | 0.0320 |
| 248.8 | A | 0.6342 | 0.536 | 0.1549 | 0.1782 |
| 254.0 | A | 0.3998 | 0.842 | -0.0778 | 0.1075 |
| 256.5 | A | 0.1299 | 0.455 | -0.0125 | 0.0209 |
| 268.3 | A | 0.8136 | 0.330 | -0.1313 | 0.1313 |
| 272.0 | A | 0.4302 | 0.431 | -0.0110 | 0.0727 |
| 273.6 | A | 0.6215 | 0.363 | 0.0366 | 0.0652 |
| 277.2 | A | 0.3152 | 0.202 | 0.0059 | 0.0461 |
| 285.1 | A | 0.2566 | 0.538 | -0.0060 | 0.0885 |
| 289.1 | A | 0.1587 | 0.148 | 0.0036 | 0.0075 |
| 290.0 | A | 0.2019 | 0.425 | -0.0026 | 0.0459 |
| 294.0 | A | 0.3328 | 0.361 | -0.0092 | 0.0474 |
| 294.3 | A | 0.4069 | 0.281 | 0.0023 | 0.0525 |
| 298.1 | A | 0.1995 | 0.661 | 0.0314 | 0.0564 |
| 300.6 | A | 0.1771 | 0.521 | -0.0212 | 0.0397 |
| 306.1 | A | 0.2129 | 0.669 | -0.0274 | 0.0514 |
| 309.3 | A | 0.2885 | 0.371 | 0.0043 | 0.0438 |
| 313.8 | A | 0.0906 | 0.704 | 0.0011 | 0.0252 |
| 318.2 | A | 0.2220 | 0.241 | 0.0066 | 0.0222 |
| 321.8 | A | 0.1282 | 0.358 | -0.0163 | 0.0163 |
| 326.4 | A | 0.3338 | 0.573 | -0.0057 | 0.0374 |
| 329.1 | A | 0.0853 | 0.807 | -0.0017 | 0.0321 |
| 333.7 | A | 0.5317 | 0.931 | -0.0079 | 0.1593 |
| 337.6 | A | 0.2014 | 1.081 | -0.0006 | 0.0775 |
| 342.5 | A | 0.1043 | 0.535 | 0.0063 | 0.0131 |
| 344.9 | A | 0.1337 | 0.416 | -0.0071 | 0.0194 |
| 349.0 | A | 0.8720 | 0.784 | 0.0588 | 0.1518 |
| 351.9 | A | 0.3177 | 0.531 | 0.0193 | 0.0327 |
| 357.5 | A | 0.3977 | 0.958 | 0.0727 | 0.1404 |
| 361.0 | A | 1.2155 | 0.750 | -0.0974 | 0.1814 |
| 366.0 | A | 1.1886 | 0.888 | -0.0115 | 0.3000 |
| 368.2 | A | 0.2191 | 0.294 | -0.0006 | 0.0227 |
| 370.7 | A | 0.1957 | 1.188 | 0.0036 | 0.0775 |
| 377.3 | A | 1.7314 | 0.299 | -0.0082 | 0.0894 |
| 382.7 | A | 0.6635 | 0.543 | 0.0033 | 0.0722 |
| 397.6 | A | 0.1870 | 0.508 | -0.0012 | 0.0180 |
| 400.3 | A | 0.2100 | 0.496 | 0.0055 | 0.0182 |
| 404.4 | A | 0.2696 | 1.116 | -0.0077 | 0.0386 |
| 410.0 | A | 0.1267 | 1.748 | -0.0066 | 0.0304 |
| 415.6 | A | 0.1505 | 0.459 | -0.0030 | 0.0090 |
| 418.8 | A | 0.3443 | 0.301 | 0.0174 | 0.0174 |
| 426.0 | A | 1.5951 | 0.400 | 0.0183 | 0.0740 |
| 426.4 | A | 0.8532 | 0.256 | 0.0377 | 0.0440 |
| 431.5 | A | 0.4298 | 0.436 | -0.0238 | 0.0238 |
| 436.6 | A | 0.3693 | 0.399 | 0.0204 | 0.0204 |
| 439.2 | A | 0.2123 | 0.512 | 0.0022 | 0.0156 |
| 452.3 | A | 0.0954 | 0.497 | 0.0000 | 0.0060 |
| 456.5 | A | 0.1215 | 0.327 | -0.0002 | 0.0054 |
| 472.1 | A | 0.1818 | 0.358 | 0.0044 | 0.0117 |
| 474.0 | A | 0.2344 | 0.298 | -0.0035 | 0.0050 |
| 485.5 | A | 0.9439 | 0.241 | 0.0237 | 0.0237 |
| 493.7 | A | 0.2813 | 0.205 | -0.0049 | 0.0066 |
| 497.5 | A | 0.4579 | 0.161 | 0.0020 | 0.0102 |
| 501.1 | A | 0.0659 | 0.259 | -0.0007 | 0.0024 |
| 509.7 | A | 0.2985 | 0.321 | -0.0040 | 0.0099 |
| 521.2 | A | 0.0753 | 0.507 | -0.0060 | 0.0060 |
| 524.0 | A | 0.1390 | 0.328 | 0.0004 | 0.0044 |
| 529.8 | A | 0.0997 | 0.530 | -0.0006 | 0.0050 |
| 535.2 | A | 0.2514 | 0.744 | -0.0261 | 0.0261 |
| 550.1 | A | 0.8423 | 0.295 | 0.0281 | 0.0308 |
| 563.9 | A | 0.5229 | 0.396 | -0.0028 | 0.0259 |
| 579.1 | A | 0.0983 | 0.574 | -0.0009 | 0.0076 |
| 584.1 | A | 0.2461 | 0.678 | 0.0090 | 0.0202 |
| 594.3 | A | 0.1570 | 0.823 | -0.0069 | 0.0149 |
| 608.6 | A | 0.1375 | 0.556 | 0.0029 | 0.0061 |
| 615.5 | A | 0.4144 | 0.932 | -0.0112 | 0.0402 |
| 634.6 | A | 0.1792 | 1.012 | 0.0003 | 0.0118 |
| 695.8 | A | 0.9345 | 0.230 | 0.0071 | 0.0146 |
| 709.5 | A | 0.7564 | 0.351 | -0.0013 | 0.0174 |
| 718.2 | A | 1.7259 | 0.414 | 0.0013 | 0.0309 |
| 723.1 | A | 1.0100 | 0.323 | 0.0006 | 0.0198 |
| 730.2 | A | 0.8817 | 0.238 | 0.0170 | 0.0170 |
| 742.1 | A | 0.4142 | 0.700 | 0.0033 | 0.0214 |
| 744.3 | A | 0.5852 | 0.661 | 0.0157 | 0.0237 |
| 752.5 | A | 0.6247 | 0.713 | -0.0060 | 0.0198 |
| 755.2 | A | 0.2586 | 0.399 | 0.0010 | 0.0078 |
| 762.6 | A | 1.2760 | 0.169 | -0.0020 | 0.0107 |
| 765.9 | A | 0.3453 | 0.879 | 0.0003 | 0.0175 |
| 773.8 | A | 0.2200 | 0.410 | 0.0006 | 0.0048 |
| 784.1 | A | 0.2053 | 1.140 | 0.0000 | 0.0154 |
| 791.6 | A | 1.0971 | 0.318 | 0.0071 | 0.0190 |
| 797.6 | A | 0.5307 | 0.396 | -0.0040 | 0.0090 |
| 798.8 | A | 0.8648 | 0.266 | -0.0075 | 0.0087 |
| 811.1 | A | 1.0230 | 0.313 | 0.0050 | 0.0104 |
| 816.0 | A | 0.3145 | 0.346 | -0.0009 | 0.0051 |
| 819.5 | A | 0.0934 | 0.344 | 0.0016 | 0.0016 |
| 822.3 | A | 0.2081 | 0.872 | -0.0074 | 0.0076 |
| 827.8 | A | 0.2463 | 0.354 | -0.0012 | 0.0026 |
| 845.2 | A | 0.3512 | 0.240 | 0.0004 | 0.0031 |
| 873.9 | A | 0.4594 | 0.348 | -0.0042 | 0.0043 |
| 883.7 | A | 0.5682 | 0.197 | 0.0001 | 0.0046 |

Together with the electrons' part, the tensor at zero strain is:

```
 0.732  -0.465   0.410
 1.304  -0.602   1.236
 1.093  -0.715   0.400
 0.413   0.133   0.602
 0.570  -0.341   0.386
-0.048   0.416   0.001
```

So r₂₁ is 0.069 from the electrons plus 1.235 from the ions, or 1.304 pm/V. The estimate for d gives an error of 0.001, an error of 0.0136 Å² in each atom's Raman slopes 0.008, the tests of the frequencies 0.004 and the error of ε∞ 0.006, which is 0.011 in quadrature. A slow field also strains the crystal, which adds a part that isn't included. The light's frequency is taken as zero.

The entries depend on the axes, which are the Cartesian ones of the relaxed cell. Over all directions the largest coefficient is 2.36, with the light polarised along (0.24, 0.77, 0.59) and the field along (0.73, -0.19, 0.66).

### A check with other Raman tensors

The tensors above were kept so that r agrees with the Raman spectrum. Averaged over the symmetry, they are these slopes of the cell's polarisability in Å², for a shift of one atom of each site along each axis, as xx, yy, zz, yz, xz and xy:

```
O1 x -1.095 -0.043 -0.205 -0.127 0.180 -0.055
O1 y -0.475 -0.699 -1.298 0.580 -0.250 -0.158
O1 z -0.134 0.026 2.171 -0.721 -0.693 -0.162
O2 x -2.468 0.081 -0.397 -0.233 1.092 0.580
O2 y 0.277 -1.367 -0.257 0.410 -0.462 -0.025
O2 z 0.186 -0.405 0.432 0.124 -0.759 -0.008
O3 x 1.319 -0.442 -0.695 0.652 -0.336 -0.722
O3 y -2.502 -0.540 -0.410 0.566 0.293 0.429
O3 z -0.162 1.269 0.310 0.489 -0.156 0.487
O4 x 1.747 0.536 -0.729 0.046 -0.168 -0.584
O4 y -0.464 0.755 0.821 0.641 0.440 1.057
O4 z -0.639 -0.282 -0.908 1.160 -0.344 0.388
O5 x -1.263 -0.838 -1.101 0.518 0.133 -0.271
O5 y -0.761 -0.078 1.305 0.073 0.353 0.202
O5 z 0.833 -0.137 -0.636 2.346 0.222 0.160
O6 x 1.335 0.933 -0.101 0.367 0.153 -0.160
O6 y -0.754 0.491 0.474 0.325 0.318 1.015
O6 z -0.362 0.509 -1.248 1.642 -0.342 0.487
O7 x -1.234 -1.203 0.149 -0.423 0.039 0.091
O7 y 0.855 -0.468 -0.776 -0.175 -0.319 -0.800
O7 z 0.576 -0.457 1.318 -1.576 0.518 -0.340
O8 x 1.260 0.969 1.117 -0.385 0.008 0.449
O8 y 1.000 -0.250 -0.862 -0.457 -0.106 -0.272
O8 z -0.450 0.150 1.281 -1.760 -0.132 -0.169
O9 x -1.083 0.515 1.608 0.137 0.629 0.215
O9 y 0.450 -1.150 -0.908 -0.803 -0.503 -0.518
O9 z 0.596 0.214 0.445 -1.051 0.406 -0.549
O10 x -2.183 1.164 1.050 -0.067 0.319 0.694
O10 y 2.072 -0.493 -0.078 -0.861 -0.169 0.049
O10 z -0.276 -1.638 -0.938 -0.462 0.291 0.078
O11 x 2.389 0.747 0.881 0.104 -0.667 -0.528
O11 y -0.472 1.013 0.158 -0.409 0.374 0.381
O11 z -0.120 0.086 -0.844 0.129 0.587 0.062
O12 x 0.975 -0.036 0.297 0.166 0.017 0.132
O12 y 0.016 0.256 1.194 -0.526 0.329 0.338
O12 z 0.495 0.013 -2.014 0.797 0.881 0.091
O13 x -0.937 0.064 -0.312 -0.179 -0.042 -0.060
O13 y -0.228 -0.548 -0.963 0.377 -0.278 -0.238
O13 z -0.580 -0.162 1.965 -0.846 -0.843 0.004
O14 x -2.136 0.020 0.019 -0.388 0.875 0.739
O14 y 0.546 -1.250 -0.092 0.339 -0.342 -0.254
O14 z 0.225 -0.113 0.690 0.021 -0.404 0.000
O15 x 1.700 -1.011 -1.054 0.171 -0.214 -0.704
O15 y -2.143 0.367 -0.051 1.060 0.315 -0.148
O15 z 0.360 1.918 1.338 0.349 -0.300 0.113
O16 x 1.693 0.575 -0.693 0.153 -0.187 -0.548
O16 y -0.688 1.340 0.751 0.801 0.420 1.021
O16 z -0.466 -0.296 -0.902 1.115 -0.225 0.420
O17 x -1.439 -0.937 -1.159 0.596 0.236 -0.383
O17 y -0.547 0.156 1.407 -0.158 0.169 -0.028
O17 z 0.995 0.118 -0.405 2.135 0.540 0.264
O18 x 0.936 1.062 0.192 0.209 0.375 -0.326
O18 y -1.054 0.233 0.632 0.034 -0.090 0.951
O18 z -0.089 0.874 -0.615 1.778 0.028 -0.024
O19 x -1.403 -0.968 0.110 -0.365 -0.269 0.102
O19 y 0.917 -1.055 -0.845 -0.081 -0.263 -0.838
O19 z 0.413 -0.481 1.002 -1.620 0.321 -0.439
O20 x 1.674 0.944 1.225 -0.544 -0.258 0.318
O20 y 0.663 -0.005 -1.267 -0.209 -0.295 -0.165
O20 z -0.946 -0.248 0.246 -2.210 -0.246 -0.165
O21 x -1.694 -0.624 0.731 -0.097 0.249 0.574
O21 y 0.689 -1.441 -0.761 -0.620 -0.427 -1.036
O21 z 0.833 0.070 1.072 -1.097 0.380 -0.589
O22 x -1.810 0.883 0.780 -0.283 0.269 0.887
O22 y 2.532 -0.194 0.159 -0.892 -0.317 0.031
O22 z -0.186 -1.738 -0.804 -0.298 0.275 -0.115
O23 x 1.942 -0.060 0.111 0.366 -0.910 -0.633
O23 y -0.508 1.224 0.196 -0.417 0.358 0.172
O23 z -0.138 0.300 -0.464 0.092 0.642 0.179
O24 x 0.785 0.249 0.519 0.171 0.045 0.182
O24 y 0.416 0.561 1.387 -0.665 0.167 0.082
O24 z 0.824 0.180 -2.164 0.899 1.038 -0.128
Al1 x 1.836 0.564 0.527 -0.313 -0.585 -0.401
Al1 y -0.921 1.090 0.569 0.187 -0.053 0.620
Al1 z 1.073 1.234 -0.547 0.281 0.187 -0.636
Al2 x 1.845 0.644 -0.636 0.507 -0.911 -0.409
Al2 y 0.078 -0.337 1.424 -0.834 0.337 0.439
Al2 z -0.082 -0.047 -0.896 0.623 0.692 0.161
Al3 x -1.596 -0.446 0.506 -0.310 0.649 0.121
Al3 y -0.333 -0.417 -1.177 0.188 -0.373 -0.567
Al3 z -0.029 -0.293 0.685 -0.620 -0.613 -0.326
Al4 x -1.344 -0.404 -0.523 0.223 0.455 0.195
Al4 y 0.806 -1.360 -1.576 0.340 -0.343 -0.501
Al4 z -0.462 -0.634 2.035 -0.786 0.250 0.775
Al5 x 1.084 0.128 0.030 -0.174 -0.654 -0.265
Al5 y -0.320 0.878 0.997 -0.314 0.143 0.646
Al5 z 0.444 0.848 -1.280 0.593 -0.033 -0.378
Al6 x 2.188 0.468 -0.911 0.757 -0.593 -0.609
Al6 y 0.501 0.616 1.081 0.062 0.365 0.331
Al6 z 0.236 0.188 -0.380 0.731 0.607 0.105
Al7 x -0.452 0.043 1.053 -0.948 0.710 -0.130
Al7 y -0.953 -0.417 -1.705 0.508 -0.227 -0.316
Al7 z 0.152 -0.079 0.756 -0.969 -0.565 -0.246
Al8 x -1.292 -0.017 0.019 0.039 0.739 0.303
Al8 y 0.410 -0.788 -1.144 0.630 -0.123 -0.433
Al8 z -0.534 -0.777 1.263 -0.514 -0.066 0.495
Sc1 x 0.596 1.228 0.176 0.133 0.726 0.014
Sc1 y -0.858 -1.059 -0.306 0.038 -0.596 -0.095
Sc1 z 1.000 0.800 1.829 0.140 0.909 0.089
Sc2 x -1.217 -2.382 -0.608 -0.342 -0.778 0.792
Sc2 y 0.401 1.959 0.796 0.093 0.795 -0.332
Sc2 z -1.032 -0.603 -1.492 -0.190 -1.358 -0.190
Sc3 x -1.104 -1.942 -2.850 -0.549 -1.503 -0.253
Sc3 y 1.708 2.740 0.523 1.037 0.158 -1.005
Sc3 z -0.481 -1.998 -0.929 -0.226 -0.626 0.199
Sc4 x 1.039 2.125 0.578 0.135 0.370 -0.419
Sc4 y -0.569 -1.432 -0.416 -0.302 -0.371 0.381
Sc4 z 0.239 0.499 0.356 0.047 0.720 0.375
Sc5 x -0.927 -1.969 -0.370 -0.121 -0.408 0.582
Sc5 y 0.689 1.627 1.000 -0.135 0.469 -0.347
Sc5 z -1.215 -0.257 -1.507 -0.315 -1.075 -0.179
Ce1 x 0.055 -0.715 0.603 0.242 0.350 0.582
Ce1 y -0.512 0.097 0.271 -0.364 -0.077 -0.197
Ce1 z -0.364 1.690 0.609 -0.060 -0.312 -0.140
Ce2 x 0.520 0.164 0.980 0.312 0.402 0.460
Ce2 y -0.708 -0.488 0.158 -0.587 0.226 0.206
Ce2 z -1.059 0.977 -0.693 -0.251 -0.618 -0.236
Ce3 x -0.240 -0.068 -0.918 -0.158 -0.538 -0.550
Ce3 y 0.744 0.432 -0.411 0.522 -0.043 -0.079
Ce3 z 0.326 -1.319 -0.137 0.082 0.217 0.088
```

With them the tensor at zero strain, in pm/V, is:

```
 0.755  -0.372   0.552
 1.152  -1.368   0.482
 1.017  -0.628   0.440
 0.258  -0.169   0.164
 0.610  -0.205   0.486
-0.174   0.377  -0.059
```

So they differ from the spectrum's by 51.8% in root mean square, have an estimated error of 2.9% of their largest entry, and give r₂₁ = 1.15, which is 11.6% from the first value.

The error bars are numerical, and rounded up. They leave out the functional's own error, which is usually the larger, and all effects of temperature.

For polymorph F1 of Ce3Sc5Al8O24, the program warns that its third-order run isn't converged in its k-points, as a finer mesh didn't fit in the GPU's memory, and that the Raman and second-harmonic tensors of that run may each be off by about 3%; the program warns that it left out part of an open shell's relaxation, as too slow or unstable, so its third-order tensors aren't the fully static ones, and may be far off.

## Optical properties of Ce3Sc5Al8O24 in polymorph F1

Values are for ordering S1 (P1) alone. It stands for 100% of this polymorph's weight at 300 K, which includes any orderings that have no DFT of their own.

#### Set-up

The cell has 40 atoms, and these vectors in Å, which fix the axes x, y and z and all fractional coordinates: a₁ = (6.7301, 0.0000, 0.0000); a₂ = (-0.2803, 7.8575, 0.0000); a₃ = (-1.7286, -1.9740, 9.0491). The ground state is that of r²SCAN+rVV10 in VASP, at 600 eV on a 3×2×2 mesh, with 259 valence electrons. A Hubbard U − J of 4.3 eV on the f shell of Ce is added, as calculated in VASP for this composition, chosen within the range tried to match HSE06's gap, and the structure is kept as it was relaxed, without a U and with the relaxation's own spins. The spins are in the lowest collinear order that was found for a cell of 40 atoms, with opposed sublattices. Another run from that start ended 0.42 eV per cell lower, at E0 = -494.07857 eV, so this one has probably filled other orbitals of an open shell than the lowest state does.

```
       N       E                     dE             d eps       ncg     rms          rms(c)
DAV:   1     0.506986900034E+04    0.50699E+04   -0.11625E+05  5720   0.190E+03
DAV:   2     0.832377564914E+03   -0.42375E+04   -0.39560E+04  8000   0.907E+02
DAV:   3    -0.377788698754E+03   -0.12102E+04   -0.10730E+04 10540   0.465E+02
DAV:   4    -0.620643138219E+03   -0.24285E+03   -0.23663E+03 11200   0.250E+02
DAV:   5    -0.645665757176E+03   -0.25023E+02   -0.24260E+02 11200   0.927E+01
DAV:   6    -0.648679824540E+03   -0.30141E+01   -0.28883E+01 11200   0.289E+01    0.625E+01
DAV:   7    -0.502975151312E+03    0.14570E+03   -0.40508E+01  9600   0.357E+01    0.424E+01
DAV:   8    -0.494799118057E+03    0.81760E+01   -0.96397E+01  9880   0.383E+01    0.605E+01
DAV:   9    -0.489864228114E+03    0.49349E+01   -0.17040E+01 10470   0.247E+01    0.556E+01
DAV:  10    -0.490918861494E+03   -0.10546E+01   -0.30660E+00 10570   0.110E+01    0.494E+01
DAV:  11    -0.492048818262E+03   -0.11300E+01   -0.96825E-01 10420   0.587E+00    0.448E+01
DAV:  12    -0.492849944522E+03   -0.80113E+00   -0.76388E-01  9810   0.574E+00    0.363E+01
DAV:  13    -0.490353792034E+03    0.24962E+01   -0.25995E+00  9370   0.943E+00    0.178E+01
DAV:  14    -0.490544176814E+03   -0.19038E+00   -0.26033E+00 10140   0.748E+00    0.136E+01
DAV:  15    -0.490114311021E+03    0.42987E+00   -0.59133E-01 10670   0.415E+00    0.175E+01
DAV:  16    -0.491134687157E+03   -0.10204E+01   -0.58233E-02 10740   0.149E+00    0.171E+01
DAV:  17    -0.492793779327E+03   -0.16591E+01   -0.26257E-01  9850   0.246E+00    0.141E+01
DAV:  18    -0.493396768478E+03   -0.60299E+00   -0.44766E-01  9800   0.309E+00    0.900E+00
DAV:  19    -0.493478212595E+03   -0.81444E-01   -0.17228E-01 10720   0.182E+00    0.585E+00
DAV:  20    -0.493503970159E+03   -0.25758E-01   -0.17765E-02 10600   0.791E-01    0.497E+00
DAV:  21    -0.493563519458E+03   -0.59549E-01   -0.14124E-02 10380   0.571E-01    0.418E+00
DAV:  22    -0.493603759829E+03   -0.40240E-01   -0.15145E-02 10320   0.592E-01    0.329E+00
DAV:  23    -0.493627144068E+03   -0.23384E-01   -0.12277E-02 10030   0.592E-01    0.255E+00
DAV:  24    -0.493639752261E+03   -0.12608E-01   -0.15049E-02 10230   0.483E-01    0.206E+00
DAV:  25    -0.493643272478E+03   -0.35202E-02   -0.49577E-03 10120   0.300E-01    0.166E+00
DAV:  26    -0.493643770314E+03   -0.49784E-03   -0.12847E-03  9780   0.138E-01    0.158E+00
DAV:  27    -0.493651481473E+03   -0.77112E-02   -0.28310E-03 10310   0.294E-01    0.135E+00
DAV:  28    -0.493663562201E+03   -0.12081E-01   -0.69863E-03 10220   0.399E-01    0.835E-01
DAV:  29    -0.493669240590E+03   -0.56784E-02   -0.24343E-03  9870   0.220E-01    0.670E-01
DAV:  30    -0.493671491920E+03   -0.22513E-02   -0.35363E-04  9130   0.100E-01    0.664E-01
DAV:  31    -0.493673045169E+03   -0.15532E-02   -0.21079E-04  7550   0.501E-02    0.654E-01
DAV:  32    -0.493668436839E+03    0.46083E-02   -0.23899E-04  6380   0.110E-01    0.685E-01
DAV:  33    -0.493673938164E+03   -0.55013E-02   -0.21837E-04  6560   0.120E-01    0.658E-01
DAV:  34    -0.493676807386E+03   -0.28692E-02   -0.21302E-04  8830   0.716E-02    0.650E-01
DAV:  35    -0.493676563321E+03    0.24407E-03   -0.91823E-05  5940   0.415E-02    0.650E-01
DAV:  36    -0.493669368919E+03    0.71944E-02   -0.47890E-04  7890   0.133E-01    0.711E-01
DAV:  37    -0.493674676762E+03   -0.53078E-02   -0.42230E-04  9170   0.148E-01    0.744E-01
DAV:  38    -0.493681060514E+03   -0.63838E-02   -0.79434E-04 10160   0.143E-01    0.799E-01
DAV:  39    -0.493679639599E+03    0.14209E-02   -0.16535E-04  7340   0.729E-02    0.798E-01
DAV:  40    -0.493678140594E+03    0.14990E-02   -0.86034E-05  6200   0.397E-02    0.799E-01
DAV:  41    -0.493681511325E+03   -0.33707E-02   -0.13981E-04  6500   0.979E-02    0.854E-01
DAV:  42    -0.493672212780E+03    0.92985E-02   -0.95076E-04  8250   0.213E-01    0.773E-01
DAV:  43    -0.493666922415E+03    0.52904E-02   -0.13888E-03 10070   0.194E-01    0.762E-01
DAV:  44    -0.493658752163E+03    0.81703E-02   -0.30605E-03 10410   0.319E-01    0.729E-01
DAV:  45    -0.493656528141E+03    0.22240E-02   -0.19237E-03  8880   0.167E-01    0.750E-01
DAV:  46    -0.493657683753E+03   -0.11556E-02   -0.42794E-04  8490   0.984E-02    0.711E-01
DAV:  47    -0.493660050314E+03   -0.23666E-02   -0.33467E-03 10160   0.307E-01    0.613E-01
DAV:  48    -0.493669047598E+03   -0.89973E-02   -0.77567E-03 10020   0.496E-01    0.595E-01
DAV:  49    -0.493673557299E+03   -0.45097E-02   -0.57126E-03  9500   0.333E-01    0.591E-01
DAV:  50    -0.493675204608E+03   -0.16473E-02   -0.21315E-03 10090   0.186E-01    0.626E-01
DAV:  51    -0.493676019410E+03   -0.81480E-03   -0.60336E-04  8850   0.119E-01    0.639E-01
DAV:  52    -0.493684095540E+03   -0.80761E-02   -0.27157E-03  9650   0.304E-01    0.579E-01
DAV:  53    -0.493684327456E+03   -0.23192E-03   -0.11079E-03  8580   0.122E-01    0.604E-01
DAV:  54    -0.493685784586E+03   -0.14571E-02   -0.15436E-04  6680   0.622E-02    0.612E-01
DAV:  55    -0.493691921662E+03   -0.61371E-02   -0.87301E-04 10270   0.147E-01    0.674E-01
DAV:  56    -0.493691684549E+03    0.23711E-03   -0.20435E-04  7100   0.538E-02    0.680E-01
DAV:  57    -0.493678158794E+03    0.13526E-01   -0.58824E-03  9980   0.504E-01    0.417E-01
DAV:  58    -0.493685894201E+03   -0.77354E-02   -0.22059E-03 10290   0.238E-01    0.548E-01
DAV:  59    -0.493685909965E+03   -0.15764E-04   -0.32327E-04  7990   0.792E-02    0.561E-01
DAV:  60    -0.493685603111E+03    0.30685E-03   -0.35905E-05  6320   0.330E-02    0.554E-01
DAV:  61    -0.493681477045E+03    0.41261E-02   -0.28824E-04  7400   0.102E-01    0.532E-01
DAV:  62    -0.493681110781E+03    0.36626E-03   -0.65635E-04  9660   0.126E-01    0.540E-01
DAV:  63    -0.493678930743E+03    0.21800E-02   -0.68465E-04  9610   0.122E-01    0.590E-01
DAV:  64    -0.493677003045E+03    0.19277E-02   -0.11417E-03 10020   0.145E-01    0.693E-01
DAV:  65    -0.493677240856E+03   -0.23781E-03   -0.14603E-03  9420   0.100E-01    0.800E-01
DAV:  66    -0.493681150092E+03   -0.39092E-02   -0.40687E-03 10060   0.252E-01    0.104E+00
DAV:  67    -0.493684774377E+03   -0.36243E-02   -0.54580E-03  9920   0.203E-01    0.126E+00
DAV:  68    -0.493685076364E+03   -0.30199E-03   -0.15735E-03  8800   0.115E-01    0.133E+00
DAV:  69    -0.493685802403E+03   -0.72604E-03   -0.22306E-04  6590   0.483E-02    0.138E+00
DAV:  70    -0.493687180533E+03   -0.13781E-02   -0.30835E-03  9070   0.984E-02    0.154E+00
DAV:  71    -0.493688638363E+03   -0.14578E-02   -0.23153E-03  7970   0.772E-02    0.165E+00
DAV:  72    -0.493694900269E+03   -0.62619E-02   -0.14272E-03  9280   0.124E-01    0.162E+00
DAV:  73    -0.493695341206E+03   -0.44094E-03   -0.45190E-03  8650   0.117E-01    0.178E+00
DAV:  74    -0.493695680162E+03   -0.33896E-03   -0.52164E-03  9480   0.120E-01    0.199E+00
DAV:  75    -0.493698049624E+03   -0.23695E-02   -0.97212E-03  9100   0.123E-01    0.219E+00
DAV:  76    -0.493701235815E+03   -0.31862E-02   -0.31321E-02  9080   0.238E-01    0.259E+00
DAV:  77    -0.493703929821E+03   -0.26940E-02   -0.15286E-02  9940   0.243E-01    0.287E+00
DAV:  78    -0.493703302544E+03    0.62728E-03   -0.81461E-02  9530   0.326E-01    0.335E+00
DAV:  79    -0.493699059834E+03    0.42427E-02   -0.75849E-03  9880   0.211E-01    0.349E+00
DAV:  80    -0.493696203916E+03    0.28559E-02   -0.44903E-03  9260   0.115E-01    0.355E+00
DAV:  81    -0.493690569581E+03    0.56343E-02   -0.10487E-03  9040   0.120E-01    0.352E+00
DAV:  82    -0.493690797932E+03   -0.22835E-03   -0.11517E-03  7740   0.987E-02    0.357E+00
DAV:  83    -0.493681631790E+03    0.91661E-02   -0.54574E-03 10160   0.249E-01    0.358E+00
DAV:  84    -0.493667790026E+03    0.13842E-01   -0.51044E-03 10290   0.328E-01    0.349E+00
DAV:  85    -0.493668004518E+03   -0.21449E-03   -0.22845E-03  9220   0.130E-01    0.350E+00
DAV:  86    -0.493667042591E+03    0.96193E-03   -0.25176E-04  7100   0.629E-02    0.351E+00
DAV:  87    -0.493660286323E+03    0.67563E-02   -0.50816E-03 10240   0.278E-01    0.344E+00
DAV:  88    -0.493656506818E+03    0.37795E-02   -0.20549E-03 10270   0.166E-01    0.331E+00
DAV:  89    -0.493656503222E+03    0.35959E-05   -0.93911E-04  7550   0.708E-02    0.329E+00
DAV:  90    -0.493656514690E+03   -0.11468E-04   -0.70425E-05  6010   0.274E-02
   1 F= -.49365651E+03 E0= -.49365651E+03  d E =-.558020E-15  mag=     1.0011
```

Its density was then held while many empty bands were found on other meshes. ε₂ is the sum of the squared dipoles of all the vertical transitions at each energy, broadened by Gaussians of 0.1 eV, since tetrahedra need too much memory in so large a cell. This treats electrons and holes as independent, so it has no excitons, no local fields and no transitions that need a phonon. These are the optical run's main settings.

```
ENCUT = 600
NBANDS = 274
ISMEAR = 0
SIGMA = 0.1
ISPIN = 2
LDAU = True
LDAUL = -1 -1 -1 3
LDAUU = 0.0 0.0 0.0 4.3
METAGGA = R2SCAN
LUSE_VDW = True
BPARAM = 11.95
CPARAM = 0.0093
ICHARG = 11
LOPTICS = True
OMEGAMAX = 120
NEDOS = 12001
CSHIFT = 1e-06
```

#### Convergence

On the 3×2×2 mesh VASP's real part begins with the static tensor:

```
  frequency dependent      REAL DIELECTRIC FUNCTION (independent particle, no local field effects) density-density
     E(ev)        X           Y           Z
    0.000000    3.398928    3.486000    3.491761
```

On the 4×3×3 mesh VASP's real part begins with the static tensor:

```
  frequency dependent      REAL DIELECTRIC FUNCTION (independent particle, no local field effects) density-density
     E(ev)        X           Y           Z
    0.000000    3.437335    3.521146    3.526932
```

| Mesh | Distinct points | Bands | Complete to (eV) | Least direct gap (eV) | ε₁(0) along x | Along y | Along z | Mean |
| --- | --- | --- | --- | --- | --- | --- | --- | --- |
| 3×2×2 | 8 | 280 | 20.22 | 3.165 | 3.399 | 3.486 | 3.492 | 3.459 |
| 4×3×3 | 19 | 300 | 22.62 | 3.165 | 3.437 | 3.521 | 3.527 | 3.495 |

A run is complete up to its top band's lowest level, measured from the valence top. VASP rounds the number of bands up to suit its processors, so two meshes can have unlike numbers. The finer mesh is the one used from here on. As a check, the static limit was also summed directly from the dipoles at the mesh's points, as ε = 1 + (8π e²/V) Σ w r²/ΔE, where r² is the squared dipole as a mean over x, y and z, with e² = 14.400 eV Å, V = 478.54 Å³ and w each point's weight with its spins. That gives 3.495, against 3.495 from VASP. Up to 18 eV, where both runs are complete, this sum is 3.122 on the coarser mesh and 3.121 on the finer. The table shows how this sum and the oscillator strengths build up with the transitions' energy.

| Up to (eV) | ε₁(0) so far | Electrons' worth of strength |
| --- | --- | --- |
| 4 | 1.002 | 0.01 |
| 5 | 1.009 | 0.06 |
| 6 | 1.115 | 1.24 |
| 7 | 1.371 | 5.04 |
| 8 | 1.683 | 11.15 |
| 9 | 2.015 | 19.50 |
| 10 | 2.334 | 29.46 |
| 11 | 2.554 | 37.84 |
| 12 | 2.684 | 43.77 |
| 14 | 2.857 | 53.82 |
| 16 | 3.004 | 65.31 |
| 18 | 3.121 | 76.95 |
| 20 | 3.214 | 88.59 |
| 22 | 3.319 | 104.68 |
| 24 | 3.387 | 117.12 |
| 26 | 3.422 | 124.61 |
| 28 | 3.434 | 127.56 |
| 30 | 3.438 | 128.79 |
| all | 3.495 | 151.70 |

A complete set of bands would give about the cell's 259 electrons, so 107 are missing, all in transitions above 22.62 eV. One electron's strength at the energy ΔE adds (4π e² ħ²/mV)/ΔE² = 2.88 eV²/ΔE² to the static permittivity. So the permittivity here is too low, by at most 107 × 2.88/22.62² = 0.60, and by less as far as those transitions lie higher.

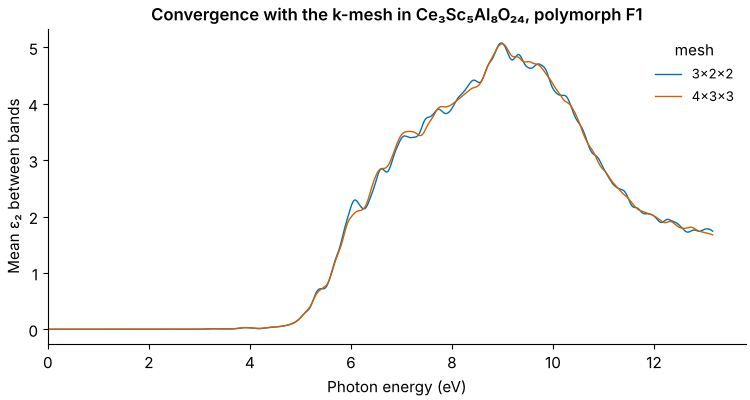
The mean ε₂ of transitions between bands on each k-mesh, as calculated, with no shift and no further smoothing.

#### The gap

The band edges were sought on the finer mesh and in a further run at the held density, at Γ and at the points where the band edges lay without a U. These are VASP's levels in eV round the gap, where the edges and the least direct gap lie.

```
 spin component 1
 k-point     1 :       0.0000    0.0000    0.0000
  band No.  band energies     occupation
    129       5.9280      1.00000
    130       5.9646      1.00000
    131       9.1296      0.00000
    132       9.2727      0.00000
 spin component 1
 k-point    17 :       0.2500   -0.3333    0.3333
  band No.  band energies     occupation
    129       5.9280      1.00000
    130       5.9533      1.00000
    131       9.1253      0.00000
    132       9.2816      0.00000
```

So r²SCAN+rVV10+U has the valence top at Γ, spin 1 and the conduction bottom at (0.25, -0.333, 0.333), spin 1, and its gap is 9.1253 − 5.9646 = 3.161 eV. The least direct gap is 3.165 eV, at Γ, spin 1.

A semilocal functional tends to make gaps too narrow, so the levels were calculated again in the hybrid HSE06, with no U. A gap needs fewer k-points than a spectrum does. It was run at 500 eV on a 2×2×2 mesh, with the points where the band edges lay without a U added at no weight where the mesh lacks them. r²SCAN+U was run first with the same settings and no rVV10, to give the starting orbitals and a gap to compare with.

```
 spin component 1
 k-point     1 :       0.0000    0.0000    0.0000
  band No.  band energies     occupation
    129       5.6694      1.00000
    130       5.8275      1.00000
    131       9.1422      0.00000
    132       9.2872      0.00000
 k-point     2 :       0.5000    0.0000    0.0000
  band No.  band energies     occupation
    129       5.6700      1.00000
    130       5.8293      1.00000
    131       9.1480      0.00000
    132       9.3926      0.00000
 k-point     3 :       0.0000    0.5000    0.0000
  band No.  band energies     occupation
    129       5.6737      1.00000
    130       5.8255      1.00000
    131       9.1491      0.00000
    132       9.2930      0.00000
 k-point     4 :       0.5000    0.5000    0.0000
  band No.  band energies     occupation
    129       5.6743      1.00000
    130       5.8271      1.00000
    131       9.1460      0.00000
    132       9.3460      0.00000
 k-point     5 :       0.0000    0.0000    0.5000
  band No.  band energies     occupation
    129       5.6695      1.00000
    130       5.8273      1.00000
    131       9.1468      0.00000
    132       9.2854      0.00000
 k-point     6 :       0.5000    0.0000    0.5000
  band No.  band energies     occupation
    129       5.6694      1.00000
    130       5.8283      1.00000
    131       9.1463      0.00000
    132       9.3953      0.00000
 k-point     7 :       0.0000    0.5000    0.5000
  band No.  band energies     occupation
    129       5.6738      1.00000
    130       5.8259      1.00000
    131       9.1376      0.00000
    132       9.2697      0.00000
 k-point     8 :       0.5000    0.5000    0.5000
  band No.  band energies     occupation
    129       5.6750      1.00000
    130       5.8279      1.00000
    131       9.1329      0.00000
    132       9.3189      0.00000
 spin component 2
 k-point     1 :       0.0000    0.0000    0.0000
  band No.  band energies     occupation
    128       4.2644      1.00000
    129       5.6454      1.00000
    130       9.1441      0.00000
    131       9.2900      0.00000
 k-point     2 :       0.5000    0.0000    0.0000
  band No.  band energies     occupation
    128       4.2507      1.00000
    129       5.6431      1.00000
    130       9.1494      0.00000
    131       9.3921      0.00000
 k-point     3 :       0.0000    0.5000    0.0000
  band No.  band energies     occupation
    128       4.2708      1.00000
    129       5.6360      1.00000
    130       9.1496      0.00000
    131       9.2925      0.00000
 k-point     4 :       0.5000    0.5000    0.0000
  band No.  band energies     occupation
    128       4.2565      1.00000
    129       5.6345      1.00000
    130       9.1479      0.00000
    131       9.3497      0.00000
 k-point     5 :       0.0000    0.0000    0.5000
  band No.  band energies     occupation
    128       4.2468      1.00000
    129       5.6452      1.00000
    130       9.1476      0.00000
    131       9.2907      0.00000
 k-point     6 :       0.5000    0.0000    0.5000
  band No.  band energies     occupation
    128       4.3131      1.00000
    129       5.6426      1.00000
    130       9.1475      0.00000
    131       9.3974      0.00000
 k-point     7 :       0.0000    0.5000    0.5000
  band No.  band energies     occupation
    128       4.2661      1.00000
    129       5.6356      1.00000
    130       9.1367      0.00000
    131       9.2650      0.00000
 k-point     8 :       0.5000    0.5000    0.5000
  band No.  band energies     occupation
    128       4.3635      1.00000
    129       5.6346      1.00000
    130       9.1354      0.00000
    131       9.3213      0.00000
```

Its gap is 9.1329 − 5.8293 = 3.304 eV, and its least direct gap among these few points 3.305 eV. The hybrid then took these settings and cycles.

```
ENCUT = 500
NBANDS = 168
ISPIN = 2
GGA = PE
LHFCALC = True
HFSCREEN = 0.20787
PRECFOCK = Fast
```

```
       N       E                     dE             d eps       ncg     rms          rms(c)
DAV:   1    -0.412421329706E+03   -0.41242E+03   -0.57541E+00  9232   0.141E+01    0.135E+01
DAV:   2    -0.412493314496E+03   -0.71985E-01   -0.59069E-01  9792   0.408E+00    0.150E+01
DAV:   3    -0.412482755658E+03    0.10559E-01   -0.87795E-02 10600   0.147E+00    0.127E+01
DAV:   4    -0.412475994033E+03    0.67616E-02   -0.16217E-02  9648   0.634E-01    0.985E+00
DAV:   5    -0.412472673297E+03    0.33207E-02   -0.37072E-03  6288   0.400E-01    0.743E+00
DAV:   6    -0.412471492298E+03    0.11810E-02   -0.50778E-03  6680   0.358E-01    0.559E+00
DAV:   7    -0.412471129145E+03    0.36315E-03   -0.22091E-03  5472   0.278E-01
   1 F= -.41247113E+03 E0= -.41247113E+03  d E =-.631234E-30  mag=     1.0000
```

These are its levels at every point that was run.

```
 spin component 1
 k-point     1 :       0.0000    0.0000    0.0000
  band No.  band energies     occupation
    129       6.1447      1.00000
    130       6.3025      1.00000
    131       9.7846      0.00000
    132       9.9008      0.00000
 k-point     2 :       0.5000    0.0000    0.0000
  band No.  band energies     occupation
    129       6.1455      1.00000
    130       6.3039      1.00000
    131       9.8102      0.00000
    132      10.0202      0.00000
 k-point     3 :       0.0000    0.5000    0.0000
  band No.  band energies     occupation
    129       6.1472      1.00000
    130       6.3015      1.00000
    131       9.8096      0.00000
    132       9.9113      0.00000
 k-point     4 :       0.5000    0.5000    0.0000
  band No.  band energies     occupation
    129       6.1480      1.00000
    130       6.3030      1.00000
    131       9.8028      0.00000
    132       9.9671      0.00000
 k-point     5 :       0.0000    0.0000    0.5000
  band No.  band energies     occupation
    129       6.1445      1.00000
    130       6.3017      1.00000
    131       9.8049      0.00000
    132       9.8998      0.00000
 k-point     6 :       0.5000    0.0000    0.5000
  band No.  band energies     occupation
    129       6.1449      1.00000
    130       6.3027      1.00000
    131       9.8073      0.00000
    132      10.0263      0.00000
 k-point     7 :       0.0000    0.5000    0.5000
  band No.  band energies     occupation
    129       6.1473      1.00000
    130       6.3016      1.00000
    131       9.7780      0.00000
    132       9.8947      0.00000
 k-point     8 :       0.5000    0.5000    0.5000
  band No.  band energies     occupation
    129       6.1481      1.00000
    130       6.3031      1.00000
    131       9.7718      0.00000
    132       9.9327      0.00000
 spin component 2
 k-point     1 :       0.0000    0.0000    0.0000
  band No.  band energies     occupation
    128       3.4821      1.00000
    129       6.1098      1.00000
    130       9.7876      0.00000
    131       9.9048      0.00000
 k-point     2 :       0.5000    0.0000    0.0000
  band No.  band energies     occupation
    128       3.4558      1.00000
    129       6.1093      1.00000
    130       9.8112      0.00000
    131      10.0193      0.00000
 k-point     3 :       0.0000    0.5000    0.0000
  band No.  band energies     occupation
    128       3.4854      1.00000
    129       6.1052      1.00000
    130       9.8089      0.00000
    131       9.9107      0.00000
 k-point     4 :       0.5000    0.5000    0.0000
  band No.  band energies     occupation
    128       3.4606      1.00000
    129       6.1047      1.00000
    130       9.8044      0.00000
    131       9.9727      0.00000
 k-point     5 :       0.0000    0.0000    0.5000
  band No.  band energies     occupation
    128       3.4596      1.00000
    129       6.1095      1.00000
    130       9.8059      0.00000
    131       9.9068      0.00000
 k-point     6 :       0.5000    0.0000    0.5000
  band No.  band energies     occupation
    128       3.5313      1.00000
    129       6.1085      1.00000
    130       9.8081      0.00000
    131      10.0300      0.00000
 k-point     7 :       0.0000    0.5000    0.5000
  band No.  band energies     occupation
    128       3.4763      1.00000
    129       6.1050      1.00000
    130       9.7730      0.00000
    131       9.8907      0.00000
 k-point     8 :       0.5000    0.5000    0.5000
  band No.  band energies     occupation
    128       3.5867      1.00000
    129       6.1045      1.00000
    130       9.7753      0.00000
    131       9.9361      0.00000
```

The valence top lies at (0.5, 0, 0) in spin 1 and the conduction bottom at (0.5, 0.5, 0.5) in spin 1, so the gap is 9.7718 − 6.3039 = 3.468 eV. Among these points the least direct gap is 3.469 eV, at (0.5, 0.5, 0.5). At the same settings the hybrid thus changes the gap by +0.164 eV. Those settings, with no rVV10, a lower cutoff and fewer points, take the gap from r²SCAN+rVV10+U's 3.161 to 3.304 eV, which no error bar here covers. Against the gap of the spectrum's own bands, HSE06's lies 3.4679 − 3.1607 = 0.3072 eV higher. Moving all their empty levels up by that puts their least direct gap at 3.165 + 0.307 = 3.47 eV.

U was chosen so that r²SCAN+U gives HSE06's gap in this composition, so the two gaps agree largely by construction.

These are the gaps within each spin, from the levels of those two runs.

| Spin | r²SCAN+U (eV) | HSE06 (eV) | Change |
| --- | --- | --- | --- |
| 1 | 3.304 | 3.468 | +0.164 |
| 2 | 3.490 | 3.663 | +0.173 |

Heavy atoms' orbitals make up part of the band edges, so r²SCAN+U was also run with spinors and spin–orbit coupling, self-consistently on a 2×2×2 mesh with the points where the band edges lay without a U added, and with the spins along z. These are the edges without the coupling, and then with it, where each level holds one electron.

```
 spin component 1
 k-point     2 :       0.5000    0.0000    0.0000
  band No.  band energies     occupation
    129       5.6789      1.00000
    130       5.8241      1.00000
    131       9.1483      0.00000
    132       9.3929      0.00000
 spin component 1
 k-point     8 :       0.5000    0.5000    0.5000
  band No.  band energies     occupation
    129       5.6792      1.00000
    130       5.8220      1.00000
    131       9.1333      0.00000
    132       9.3191      0.00000
```

```
 k-point     2 :       0.5000    0.0000    0.0000
  band No.  band energies     occupation
    256       4.2540      1.00000
    257       5.6725      1.00000
    258       5.6931      1.00000
    259       5.8465      1.00000
    260       9.1485      0.00000
    261       9.1491      0.00000
    262       9.3916      0.00000
    263       9.3931      0.00000
 k-point     8 :       0.5000    0.5000    0.5000
  band No.  band energies     occupation
    256       4.3655      1.00000
    257       5.6726      1.00000
    258       5.6931      1.00000
    259       5.8424      1.00000
    260       9.1334      0.00000
    261       9.1347      0.00000
    262       9.3184      0.00000
    263       9.3219      0.00000
```

The gap goes from 9.1333 − 5.8241 = 3.309 eV to 9.1334 − 5.8465 = 3.287 eV, a change of -0.022 eV. That change isn't used, since the run without the coupling has another gap than the spectrum's. The spectrum below leaves the coupling out.

#### Which transitions are allowed

A transition's oscillator strength along an axis is f = ΔE |r|² / (ħ²/2m), with r the dipole between its two states, read from VASP's file WAVEDER. It is added up over degenerate levels, for one spin. ħ²/2m is 3.810 eV Å². Here and below, physical constants are CODATA's. V1 is the highest filled band and C1 the lowest empty one. Here a transition counts as allowed if f reaches 0.05 along some axis, as forbidden if it stays under 0.001, and as weak in between. These are the lowest at the points of the further run, among those from at most the 11 highest filled bands to at most the 7 lowest empty ones, with r²SCAN+rVV10+U's own energies.

At Γ:

| ΔE (eV) | Spin | From | To | r² along x, y, z (Å²) | f along x | f along y | f along z | Kind |
| --- | --- | --- | --- | --- | --- | --- | --- | --- |
| 3.165 | 1 | V1 (Ce f 97%) | C1 (Sc d 91%) | 0.0001, 0.0042, 0.0002 | 0.0001 | 0.0034 | 0.0002 | weak |
| 3.202 | 1 | V2 (Ce f 97%) | C1 (Sc d 91%) | 0.0000, 0.0002, 0.0012 | 0.0000 | 0.0002 | 0.0010 | weak |
| 3.289 | 2 | V1 (Ce f 96%) | C1 (Sc d 91%) | 0.0006, 0.0004, 0.0000 | 0.0005 | 0.0004 | 0.0000 | forbidden |
| 3.308 | 1 | V1 (Ce f 97%) | C2 (Sc d 88%) | 0.0031, 0.0017, 0.0000 | 0.0027 | 0.0015 | 0.0000 | weak |
| 3.345 | 1 | V2 (Ce f 97%) | C2 (Sc d 88%) | 0.0007, 0.0004, 0.0001 | 0.0006 | 0.0004 | 0.0001 | forbidden |
| 3.433 | 2 | V1 (Ce f 96%) | C2 (Sc d 88%) | 0.0011, 0.0002, 0.0000 | 0.0010 | 0.0002 | 0.0000 | forbidden |
| 3.545 | 1 | V1 (Ce f 97%) | C3 (Sc d 88%) | 0.0002, 0.0007, 0.0001 | 0.0001 | 0.0007 | 0.0001 | forbidden |
| 3.582 | 1 | V2 (Ce f 97%) | C3 (Sc d 88%) | 0.0004, 0.0004, 0.0003 | 0.0003 | 0.0004 | 0.0003 | forbidden |
| 3.670 | 2 | V1 (Ce f 96%) | C3 (Sc d 89%) | 0.0003, 0.0014, 0.0001 | 0.0002 | 0.0013 | 0.0001 | weak |
| 3.796 | 1 | V1 (Ce f 97%) | C4 (Sc d 77%) | 0.0026, 0.0003, 0.0005 | 0.0026 | 0.0003 | 0.0005 | weak |
| 3.833 | 1 | V2 (Ce f 97%) | C4 (Sc d 77%) | 0.0036, 0.0032, 0.0002 | 0.0036 | 0.0032 | 0.0002 | weak |
| 3.930 | 2 | V1 (Ce f 96%) | C4 (Sc d 77%) | 0.0005, 0.0030, 0.0003 | 0.0005 | 0.0031 | 0.0003 | weak |

At (0.5, 0, 0):

| ΔE (eV) | Spin | From | To | r² along x, y, z (Å²) | f along x | f along y | f along z | Kind |
| --- | --- | --- | --- | --- | --- | --- | --- | --- |
| 3.175 | 1 | V1 (Ce f 97%) | C1 (Sc d 92%) | 0.0009, 0.0005, 0.0002 | 0.0007 | 0.0004 | 0.0002 | forbidden |
| 3.208 | 1 | V2 (Ce f 97%) | C1 (Sc d 92%) | 0.0000, 0.0000, 0.0018 | 0.0000 | 0.0000 | 0.0015 | weak |
| 3.301 | 2 | V1 (Ce f 96%) | C1 (Sc d 92%) | 0.0002, 0.0000, 0.0000 | 0.0001 | 0.0000 | 0.0000 | forbidden |
| 3.418 | 1 | V1 (Ce f 97%) | C2 (Sc d 88%) | 0.0000, 0.0005, 0.0001 | 0.0000 | 0.0005 | 0.0001 | forbidden |
| 3.452 | 1 | V2 (Ce f 97%) | C2 (Sc d 88%) | 0.0000, 0.0000, 0.0014 | 0.0000 | 0.0000 | 0.0013 | weak |
| 3.543 | 2 | V1 (Ce f 96%) | C2 (Sc d 88%) | 0.0003, 0.0001, 0.0000 | 0.0002 | 0.0001 | 0.0000 | forbidden |
| 3.560 | 1 | V1 (Ce f 97%) | C3 (Sc d 89%) | 0.0004, 0.0006, 0.0002 | 0.0004 | 0.0005 | 0.0002 | forbidden |
| 3.594 | 1 | V2 (Ce f 97%) | C3 (Sc d 89%) | 0.0000, 0.0004, 0.0001 | 0.0000 | 0.0003 | 0.0001 | forbidden |
| 3.688 | 2 | V1 (Ce f 96%) | C3 (Sc d 89%) | 0.0001, 0.0022, 0.0012 | 0.0001 | 0.0022 | 0.0012 | weak |
| 3.838 | 1 | V1 (Ce f 97%) | C4 (Sc d 74% and O p 10%) | 0.0033, 0.0001, 0.0007 | 0.0033 | 0.0001 | 0.0007 | weak |
| 3.871 | 1 | V2 (Ce f 97%) | C4 (Sc d 74% and O p 10%) | 0.0037, 0.0023, 0.0002 | 0.0038 | 0.0024 | 0.0002 | weak |
| 3.964 | 1 | V1 (Ce f 97%) | C5 (Sc d 78%) | 0.0013, 0.0003, 0.0000 | 0.0014 | 0.0003 | 0.0000 | weak |

At (0, 0, 0.5):

| ΔE (eV) | Spin | From | To | r² along x, y, z (Å²) | f along x | f along y | f along z | Kind |
| --- | --- | --- | --- | --- | --- | --- | --- | --- |
| 3.170 | 1 | V1 (Ce f 97%) | C1 (Sc d 92%) | 0.0001, 0.0033, 0.0001 | 0.0001 | 0.0028 | 0.0001 | weak |
| 3.207 | 1 | V2 (Ce f 97%) | C1 (Sc d 92%) | 0.0003, 0.0001, 0.0000 | 0.0002 | 0.0001 | 0.0000 | forbidden |
| 3.294 | 2 | V1 (Ce f 96%) | C1 (Sc d 92%) | 0.0000, 0.0001, 0.0003 | 0.0000 | 0.0001 | 0.0002 | forbidden |
| 3.308 | 1 | V1 (Ce f 97%) | C2 (Sc d 89%) | 0.0036, 0.0013, 0.0000 | 0.0031 | 0.0011 | 0.0000 | weak |
| 3.345 | 1 | V2 (Ce f 97%) | C2 (Sc d 89%) | 0.0011, 0.0003, 0.0001 | 0.0009 | 0.0003 | 0.0000 | forbidden |
| 3.434 | 2 | V1 (Ce f 96%) | C2 (Sc d 89%) | 0.0001, 0.0003, 0.0002 | 0.0001 | 0.0002 | 0.0002 | forbidden |
| 3.545 | 1 | V1 (Ce f 97%) | C3 (Sc d 89%) | 0.0003, 0.0011, 0.0005 | 0.0003 | 0.0010 | 0.0005 | weak |
| 3.582 | 1 | V2 (Ce f 97%) | C3 (Sc d 89%) | 0.0000, 0.0000, 0.0002 | 0.0000 | 0.0000 | 0.0002 | forbidden |
| 3.668 | 2 | V1 (Ce f 96%) | C3 (Sc d 89%) | 0.0002, 0.0000, 0.0001 | 0.0002 | 0.0000 | 0.0001 | forbidden |
| 3.732 | 1 | V1 (Ce f 97%) | C4 (Sc d 74% and Ce d 11%) | 0.0033, 0.0001, 0.0001 | 0.0032 | 0.0001 | 0.0001 | weak |
| 3.769 | 1 | V2 (Ce f 97%) | C4 (Sc d 74% and Ce d 11%) | 0.0020, 0.0018, 0.0000 | 0.0020 | 0.0018 | 0.0000 | weak |
| 3.856 | 2 | V1 (Ce f 96%) | C4 (Sc d 74% and Ce d 10%) | 0.0042, 0.0022, 0.0002 | 0.0042 | 0.0022 | 0.0002 | weak |

The lowest transition, at Γ, goes from Ce f 97% to Sc d 91%. It is weak, with f = 0.003 along y. None of the transitions listed is allowed.

#### The spectrum

These are rows of VASP's imaginary part, every 0.1 eV and then every 0.5, on the 4×3×3 mesh, from just under the gap, before any shift.

```
  frequency dependent IMAGINARY DIELECTRIC FUNCTION (independent particle, no local field effects) density-density
     E(ev)      X         Y         Z
    2.900000    0.000002    0.000004    0.000001
    3.000000    0.000230    0.000375    0.000149
    3.100000    0.003030    0.004463    0.002708
    3.200000    0.007526    0.008965    0.007744
    3.300000    0.011283    0.009639    0.006316
    3.400000    0.010980    0.008265    0.006388
    3.500000    0.007350    0.005841    0.006083
    3.600000    0.005899    0.007371    0.006736
    3.700000    0.012616    0.008968    0.007168
    3.800000    0.038147    0.019176    0.007762
    3.900000    0.043108    0.032903    0.012338
    4.000000    0.030146    0.030951    0.014831
    4.100000    0.016719    0.020159    0.010450
    4.200000    0.008517    0.017702    0.014259
    4.300000    0.014302    0.021119    0.032752
    4.400000    0.028477    0.031079    0.040231
    4.500000    0.040089    0.038319    0.046618
    4.600000    0.049575    0.044332    0.054194
    4.700000    0.067531    0.054227    0.069305
    4.800000    0.092846    0.068684    0.104013
    4.900000    0.122875    0.113653    0.148791
    5.000000    0.165821    0.226902    0.207585
    5.100000    0.250639    0.372682    0.290700
    5.200000    0.388966    0.503616    0.355858
    5.300000    0.609455    0.688680    0.506494
    5.400000    0.779819    0.728724    0.600004
    5.500000    0.803436    0.833792    0.664392
    5.600000    0.870583    1.124587    0.845581
    5.700000    1.099774    1.398049    1.195450
    5.800000    1.319664    1.494812    1.577655
    5.900000    1.596266    1.710422    2.073420
    6.000000    1.703638    1.903097    2.365591
    6.100000    1.742924    2.015048    2.470494
    6.200000    1.814308    1.927042    2.584932
    6.300000    2.086944    1.817085    2.732086
    6.400000    2.469754    2.038700    2.936051
    6.500000    2.789607    2.357830    3.036997
    6.600000    2.894608    2.607756    3.058678
    6.700000    2.888796    2.670349    3.045712
    6.800000    3.113003    2.874612    3.081651
    6.900000    3.376591    3.189069    3.222529
    7.000000    3.574169    3.450683    3.313359
    7.100000    3.522135    3.605209    3.393833
    7.200000    3.403224    3.653092    3.457646
    7.300000    3.435962    3.630454    3.365661
    7.400000    3.441901    3.636210    3.262384
    7.500000    3.502025    3.822280    3.436203
    7.600000    3.612975    3.930068    3.631512
    7.700000    3.757322    4.191218    3.707342
    7.800000    3.751698    4.331078    3.755579
    7.900000    3.715548    4.323891    3.803411
    8.000000    3.775185    4.281474    3.923764
    8.100000    3.849315    4.282374    4.049522
    8.200000    3.952748    4.359811    4.080426
    8.300000    4.004532    4.454241    4.178295
    8.400000    4.048828    4.528636    4.244962
    8.500000    4.079044    4.486538    4.341248
    8.600000    4.112767    4.661790    4.514396
    8.700000    4.317108    4.983673    4.633048
    8.800000    4.618037    5.102262    4.752496
    8.900000    4.821703    5.238818    4.912570
    9.000000    4.776212    5.398460    5.010493
    9.100000    4.628112    5.296066    4.972786
    9.200000    4.563785    5.057904    4.912086
    9.300000    4.576779    5.072845    4.842753
    9.400000    4.483051    5.021118    4.754239
    9.500000    4.436913    5.049873    4.758301
    9.600000    4.291841    5.122529    4.741690
    9.700000    4.120669    5.126069    4.840203
    9.800000    4.051709    4.952459    4.822745
    9.900000    4.143903    4.636649    4.679130
   10.000000    4.204984    4.325876    4.523468
   10.100000    4.121668    4.117058    4.400830
   10.200000    3.962084    3.941262    4.347126
   10.300000    3.795855    3.813823    4.442523
   10.400000    3.776171    3.627317    4.301248
   10.500000    3.690163    3.459391    3.979681
   10.600000    3.457581    3.220216    3.722138
   10.700000    3.307667    3.044288    3.496472
   10.800000    3.225255    2.898614    3.321724
   10.900000    3.031407    2.692614    3.139686
   11.000000    2.920332    2.583946    2.985379
   11.100000    2.737918    2.513769    2.902856
   11.200000    2.559680    2.434624    2.778530
   11.300000    2.467832    2.325304    2.675812
   11.400000    2.441660    2.227994    2.514379
   11.500000    2.353564    2.214980    2.362612
   11.600000    2.202845    2.133888    2.255869
   11.700000    2.106522    2.047156    2.209998
   11.800000    2.035969    2.018626    2.200411
   11.900000    2.073550    1.956839    2.112303
   12.000000    2.090654    1.918335    2.017194
   12.100000    1.985281    1.903255    1.965899
   12.200000    1.891077    1.906619    1.882986
   12.300000    1.894019    1.963979    1.878001
   12.400000    1.827259    1.938225    1.859610
   12.500000    1.763774    1.869737    1.786159
   12.600000    1.786067    1.838513    1.746853
   12.700000    1.775994    1.832420    1.812847
   12.800000    1.781106    1.763724    1.824516
   12.900000    1.710898    1.714389    1.786431
   13.000000    1.708675    1.722395    1.707633
   13.100000    1.758800    1.709316    1.620489
   13.500000    1.715544    1.727204    1.608712
   14.000000    1.696618    1.789351    1.454072
   14.500000    1.697639    1.798207    1.653704
   15.000000    1.659467    1.715364    1.639964
   15.500000    1.768965    1.837129    1.794278
   16.000000    1.746227    1.808592    1.895381
   16.500000    1.528386    1.649513    1.707950
   17.000000    1.439553    1.546231    1.591518
   17.500000    1.438510    1.392759    1.438524
   18.000000    1.456131    1.427438    1.473380
   18.500000    1.447176    1.330664    1.442469
   19.000000    1.395625    1.342451    1.388489
   19.500000    1.461902    1.280213    1.320977
   20.000000    1.570519    1.427403    1.420336
   20.500000    1.731529    1.636004    1.585868
   21.000000    1.972693    1.764734    1.670383
   21.500000    1.996074    1.734780    1.726055
   22.000000    1.506361    1.550776    1.568422
   22.500000    1.302903    1.494172    1.300769
```

Every transition under 30 eV was moved up by the 0.307 eV that brings the gap to HSE06's, with its dipole kept, and ε₁ was found again. That takes the mean static permittivity from 3.49 to 3.42, with principal values from 3.31 to 3.52.

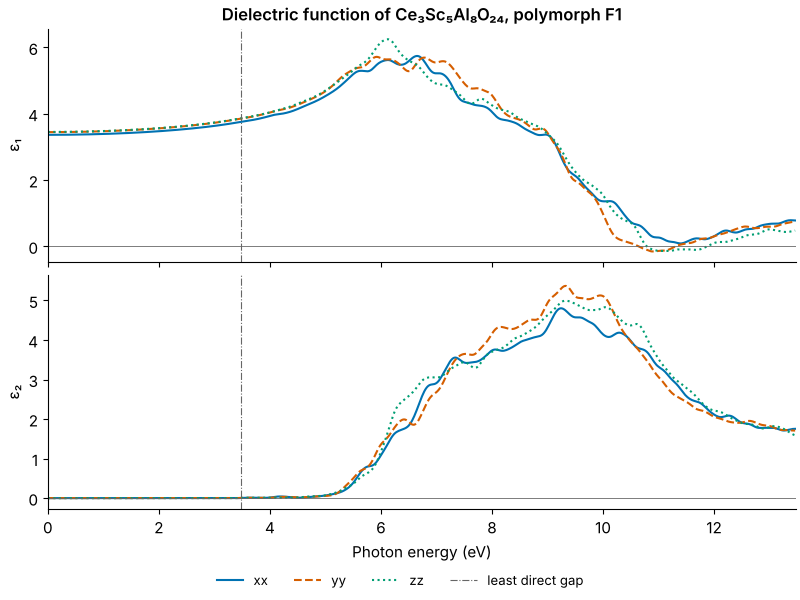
The real (top) and imaginary (bottom) diagonal parts of the dielectric tensor from independent transitions in r²SCAN+rVV10+U, moved up by 0.31 eV to HSE06's gap, smoothed by 0.05 eV.

The table gives the tensor that results, in the axes above, each value as a mean over 0.02 eV. The complex index is n + ik = √ε, the absorption coefficient is α = 4πk/λ, and the reflectance face on is |(√ε − 1)/(√ε + 1)|². In the table n, k and α are those of the mean of the tensor's diagonal, and R is the mean over its three principal polarisations.

| Energy (eV) | ε₁ xx | ε₁ yy | ε₁ zz | ε₁ xy | ε₁ xz | ε₁ yz | ε₂ xx | ε₂ yy | ε₂ zz | ε₂ xy | ε₂ xz | ε₂ yz | n | k | α (1/µm) | R (%) |
| --- | --- | --- | --- | --- | --- | --- | --- | --- | --- | --- | --- | --- | --- | --- | --- | --- |
| 0.0 | 3.36 | 3.45 | 3.45 | -0.05 | 0.05 | 0.07 | 0.00 | 0.00 | 0.00 | 0.00 | 0.00 | 0.00 | 1.849 | 0.000 | 0.00 | 8.9 |
| 0.5 | 3.37 | 3.45 | 3.46 | -0.05 | 0.05 | 0.07 | 0.00 | 0.00 | 0.00 | 0.00 | 0.00 | 0.00 | 1.851 | 0.000 | 0.00 | 8.9 |
| 1.0 | 3.39 | 3.47 | 3.48 | -0.05 | 0.05 | 0.07 | 0.00 | 0.00 | 0.00 | 0.00 | 0.00 | 0.00 | 1.857 | 0.000 | 0.00 | 9.0 |
| 1.5 | 3.42 | 3.51 | 3.51 | -0.05 | 0.05 | 0.07 | 0.00 | 0.00 | 0.00 | 0.00 | 0.00 | 0.00 | 1.866 | 0.000 | 0.00 | 9.1 |
| 2.0 | 3.47 | 3.56 | 3.57 | -0.05 | 0.05 | 0.08 | 0.00 | 0.00 | 0.00 | 0.00 | 0.00 | 0.00 | 1.879 | 0.000 | 0.00 | 9.3 |
| 2.5 | 3.54 | 3.63 | 3.64 | -0.05 | 0.05 | 0.08 | 0.00 | 0.00 | 0.00 | 0.00 | 0.00 | 0.00 | 1.898 | 0.000 | 0.00 | 9.6 |
| 2.6 | 3.56 | 3.65 | 3.65 | -0.05 | 0.05 | 0.08 | 0.00 | 0.00 | 0.00 | 0.00 | 0.00 | 0.00 | 1.903 | 0.000 | 0.00 | 9.7 |
| 2.7 | 3.57 | 3.67 | 3.67 | -0.05 | 0.05 | 0.08 | 0.00 | 0.00 | 0.00 | 0.00 | 0.00 | 0.00 | 1.907 | 0.000 | 0.00 | 9.7 |
| 2.8 | 3.59 | 3.68 | 3.69 | -0.05 | 0.05 | 0.08 | 0.00 | 0.00 | 0.00 | 0.00 | 0.00 | 0.00 | 1.912 | 0.000 | 0.00 | 9.8 |
| 2.9 | 3.61 | 3.71 | 3.71 | -0.05 | 0.05 | 0.08 | 0.00 | 0.00 | 0.00 | 0.00 | 0.00 | 0.00 | 1.918 | 0.000 | 0.00 | 9.9 |
| 3.0 | 3.63 | 3.73 | 3.74 | -0.05 | 0.05 | 0.08 | 0.00 | 0.00 | 0.00 | 0.00 | 0.00 | 0.00 | 1.923 | 0.000 | 0.00 | 10.0 |
| 3.1 | 3.66 | 3.75 | 3.76 | -0.06 | 0.05 | 0.09 | 0.00 | 0.00 | 0.00 | 0.00 | 0.00 | 0.00 | 1.929 | 0.000 | 0.00 | 10.1 |
| 3.2 | 3.68 | 3.78 | 3.78 | -0.06 | 0.05 | 0.09 | 0.00 | 0.00 | 0.00 | 0.00 | 0.00 | 0.00 | 1.935 | 0.000 | 0.00 | 10.2 |
| 3.3 | 3.71 | 3.80 | 3.81 | -0.06 | 0.05 | 0.09 | 0.00 | 0.00 | 0.00 | 0.00 | 0.00 | 0.00 | 1.942 | 0.000 | 0.00 | 10.3 |
| 3.4 | 3.73 | 3.83 | 3.84 | -0.06 | 0.05 | 0.09 | 0.00 | 0.00 | 0.00 | 0.00 | 0.00 | 0.00 | 1.950 | 0.000 | 0.00 | 10.4 |
| 3.5 | 3.76 | 3.86 | 3.87 | -0.06 | 0.06 | 0.09 | 0.01 | 0.01 | 0.01 | 0.00 | 0.00 | 0.00 | 1.957 | 0.002 | 0.07 | 10.5 |
| 3.6 | 3.79 | 3.89 | 3.90 | -0.06 | 0.06 | 0.09 | 0.01 | 0.01 | 0.01 | 0.00 | 0.00 | 0.00 | 1.964 | 0.002 | 0.08 | 10.6 |
| 3.7 | 3.81 | 3.92 | 3.93 | -0.07 | 0.06 | 0.10 | 0.01 | 0.01 | 0.01 | 0.00 | 0.00 | 0.00 | 1.971 | 0.002 | 0.08 | 10.7 |
| 3.8 | 3.85 | 3.95 | 3.96 | -0.07 | 0.06 | 0.10 | 0.01 | 0.01 | 0.01 | 0.00 | 0.00 | 0.00 | 1.980 | 0.002 | 0.06 | 10.8 |
| 3.9 | 3.89 | 3.99 | 4.00 | -0.07 | 0.06 | 0.10 | 0.01 | 0.01 | 0.01 | 0.00 | 0.00 | 0.00 | 1.990 | 0.002 | 0.07 | 11.0 |
| 4.0 | 3.94 | 4.04 | 4.04 | -0.07 | 0.06 | 0.10 | 0.01 | 0.01 | 0.01 | 0.00 | 0.00 | 0.00 | 2.001 | 0.002 | 0.09 | 11.1 |
| 4.1 | 3.98 | 4.08 | 4.09 | -0.07 | 0.06 | 0.11 | 0.04 | 0.02 | 0.01 | -0.01 | -0.01 | 0.00 | 2.012 | 0.005 | 0.21 | 11.3 |
| 4.2 | 3.99 | 4.12 | 4.13 | -0.06 | 0.07 | 0.11 | 0.04 | 0.03 | 0.01 | -0.02 | -0.01 | 0.01 | 2.021 | 0.007 | 0.31 | 11.4 |
| 4.3 | 4.03 | 4.16 | 4.18 | -0.06 | 0.08 | 0.11 | 0.03 | 0.03 | 0.01 | -0.01 | 0.00 | 0.01 | 2.030 | 0.006 | 0.28 | 11.6 |
| 4.4 | 4.08 | 4.21 | 4.24 | -0.07 | 0.07 | 0.11 | 0.02 | 0.02 | 0.01 | 0.00 | 0.01 | 0.01 | 2.043 | 0.004 | 0.18 | 11.7 |
| 4.5 | 4.14 | 4.27 | 4.31 | -0.07 | 0.07 | 0.11 | 0.01 | 0.02 | 0.01 | 0.00 | 0.00 | 0.01 | 2.059 | 0.003 | 0.15 | 12.0 |
| 4.6 | 4.22 | 4.34 | 4.37 | -0.08 | 0.08 | 0.12 | 0.01 | 0.02 | 0.03 | 0.00 | 0.01 | 0.01 | 2.076 | 0.005 | 0.25 | 12.2 |
| 4.7 | 4.29 | 4.41 | 4.43 | -0.07 | 0.08 | 0.12 | 0.03 | 0.03 | 0.04 | -0.01 | 0.01 | 0.01 | 2.092 | 0.008 | 0.37 | 12.5 |
| 4.8 | 4.36 | 4.49 | 4.51 | -0.07 | 0.08 | 0.13 | 0.04 | 0.04 | 0.05 | -0.01 | 0.02 | 0.01 | 2.110 | 0.010 | 0.47 | 12.7 |
| 4.9 | 4.44 | 4.57 | 4.60 | -0.08 | 0.08 | 0.14 | 0.05 | 0.04 | 0.05 | 0.00 | 0.02 | 0.01 | 2.130 | 0.011 | 0.57 | 13.0 |
| 5.0 | 4.53 | 4.68 | 4.70 | -0.08 | 0.07 | 0.14 | 0.07 | 0.05 | 0.07 | -0.01 | 0.01 | 0.01 | 2.153 | 0.014 | 0.73 | 13.4 |
| 5.1 | 4.63 | 4.80 | 4.81 | -0.07 | 0.08 | 0.16 | 0.09 | 0.07 | 0.10 | -0.01 | 0.01 | 0.01 | 2.179 | 0.020 | 1.02 | 13.8 |
| 5.2 | 4.74 | 4.96 | 4.93 | -0.06 | 0.10 | 0.19 | 0.12 | 0.11 | 0.14 | 0.01 | 0.01 | 0.02 | 2.209 | 0.028 | 1.49 | 14.2 |
| 5.3 | 4.88 | 5.13 | 5.06 | -0.07 | 0.12 | 0.21 | 0.16 | 0.22 | 0.20 | 0.03 | 0.03 | 0.07 | 2.242 | 0.043 | 2.32 | 14.7 |
| 5.4 | 5.04 | 5.24 | 5.18 | -0.11 | 0.13 | 0.17 | 0.24 | 0.36 | 0.29 | 0.05 | 0.05 | 0.14 | 2.270 | 0.066 | 3.59 | 15.1 |
| 5.5 | 5.20 | 5.34 | 5.31 | -0.16 | 0.14 | 0.09 | 0.37 | 0.49 | 0.35 | 0.02 | 0.08 | 0.12 | 2.301 | 0.088 | 4.90 | 15.6 |
| 5.6 | 5.30 | 5.39 | 5.45 | -0.15 | 0.13 | 0.09 | 0.59 | 0.67 | 0.49 | -0.03 | 0.17 | 0.06 | 2.324 | 0.126 | 7.16 | 16.0 |
| 5.7 | 5.29 | 5.42 | 5.53 | -0.12 | 0.01 | 0.12 | 0.77 | 0.73 | 0.60 | -0.02 | 0.22 | 0.03 | 2.332 | 0.150 | 8.66 | 16.2 |
| 5.8 | 5.27 | 5.59 | 5.70 | -0.12 | -0.09 | 0.18 | 0.81 | 0.82 | 0.66 | 0.00 | 0.15 | 0.05 | 2.355 | 0.162 | 9.54 | 16.5 |
| 5.9 | 5.45 | 5.74 | 5.96 | -0.16 | -0.09 | 0.18 | 0.86 | 1.10 | 0.83 | 0.04 | 0.08 | 0.09 | 2.398 | 0.193 | 11.56 | 17.2 |
| 6.0 | 5.58 | 5.67 | 6.17 | -0.27 | -0.12 | 0.19 | 1.09 | 1.38 | 1.16 | 0.02 | 0.08 | 0.10 | 2.422 | 0.250 | 15.20 | 17.7 |
| 6.1 | 5.63 | 5.63 | 6.26 | -0.32 | -0.16 | 0.24 | 1.31 | 1.49 | 1.55 | -0.12 | 0.02 | 0.13 | 2.435 | 0.298 | 18.42 | 18.0 |
| 6.2 | 5.60 | 5.65 | 6.21 | -0.24 | -0.17 | 0.23 | 1.58 | 1.70 | 2.04 | -0.21 | -0.05 | 0.26 | 2.440 | 0.363 | 22.78 | 18.4 |
| 6.3 | 5.48 | 5.55 | 5.92 | -0.18 | -0.19 | 0.12 | 1.69 | 1.89 | 2.35 | -0.25 | -0.10 | 0.33 | 2.412 | 0.410 | 26.18 | 18.3 |
| 6.4 | 5.47 | 5.39 | 5.72 | -0.09 | -0.22 | -0.03 | 1.75 | 2.02 | 2.47 | -0.27 | -0.18 | 0.35 | 2.391 | 0.434 | 28.17 | 18.2 |
| 6.5 | 5.58 | 5.24 | 5.60 | 0.04 | -0.24 | -0.16 | 1.81 | 1.94 | 2.58 | -0.23 | -0.37 | 0.23 | 2.381 | 0.443 | 29.16 | 18.1 |
| 6.6 | 5.74 | 5.41 | 5.52 | 0.09 | -0.07 | -0.15 | 2.06 | 1.81 | 2.71 | -0.07 | -0.60 | 0.07 | 2.401 | 0.457 | 30.57 | 18.5 |
| 6.7 | 5.75 | 5.66 | 5.40 | -0.03 | 0.22 | -0.06 | 2.44 | 2.02 | 2.91 | 0.06 | -0.69 | 0.01 | 2.421 | 0.508 | 34.46 | 19.2 |
| 6.8 | 5.54 | 5.71 | 5.18 | -0.20 | 0.56 | -0.03 | 2.78 | 2.34 | 3.04 | 0.06 | -0.60 | 0.04 | 2.407 | 0.565 | 38.93 | 19.5 |
| 6.9 | 5.26 | 5.59 | 5.00 | -0.34 | 0.77 | -0.06 | 2.89 | 2.59 | 3.06 | -0.09 | -0.32 | 0.03 | 2.375 | 0.599 | 41.89 | 19.3 |
| 7.0 | 5.21 | 5.53 | 4.90 | -0.31 | 0.78 | -0.09 | 2.88 | 2.67 | 3.05 | -0.31 | -0.04 | -0.02 | 2.362 | 0.606 | 43.02 | 19.1 |
| 7.1 | 5.22 | 5.60 | 4.89 | -0.14 | 0.70 | -0.08 | 3.09 | 2.85 | 3.07 | -0.44 | 0.15 | -0.13 | 2.374 | 0.633 | 45.55 | 19.4 |
| 7.2 | 5.08 | 5.55 | 4.84 | 0.07 | 0.59 | 0.06 | 3.36 | 3.17 | 3.22 | -0.43 | 0.31 | -0.20 | 2.372 | 0.684 | 49.95 | 19.9 |
| 7.3 | 4.78 | 5.37 | 4.71 | 0.17 | 0.42 | 0.18 | 3.57 | 3.44 | 3.31 | -0.29 | 0.36 | -0.16 | 2.343 | 0.734 | 54.28 | 20.0 |
| 7.4 | 4.45 | 5.13 | 4.61 | 0.19 | 0.35 | 0.24 | 3.53 | 3.60 | 3.39 | -0.21 | 0.34 | -0.10 | 2.304 | 0.760 | 57.03 | 19.8 |
| 7.5 | 4.35 | 4.91 | 4.43 | 0.23 | 0.28 | 0.26 | 3.41 | 3.66 | 3.46 | -0.09 | 0.34 | -0.03 | 2.272 | 0.772 | 58.69 | 19.6 |
| 7.6 | 4.32 | 4.75 | 4.28 | 0.14 | 0.22 | 0.29 | 3.43 | 3.63 | 3.37 | 0.02 | 0.32 | 0.03 | 2.247 | 0.774 | 59.60 | 19.3 |
| 7.7 | 4.25 | 4.77 | 4.35 | 0.05 | 0.20 | 0.24 | 3.44 | 3.63 | 3.26 | 0.03 | 0.28 | 0.11 | 2.246 | 0.766 | 59.75 | 19.2 |
| 7.8 | 4.25 | 4.75 | 4.49 | 0.01 | 0.23 | 0.20 | 3.49 | 3.81 | 3.42 | 0.01 | 0.28 | 0.10 | 2.262 | 0.790 | 62.43 | 19.6 |
| 7.9 | 4.20 | 4.67 | 4.37 | 0.00 | 0.20 | 0.20 | 3.61 | 3.93 | 3.63 | 0.03 | 0.32 | 0.10 | 2.258 | 0.824 | 66.02 | 20.0 |
| 8.0 | 4.06 | 4.58 | 4.25 | -0.10 | 0.17 | 0.19 | 3.75 | 4.17 | 3.70 | 0.03 | 0.30 | 0.10 | 2.246 | 0.863 | 69.97 | 20.3 |
| 8.1 | 3.87 | 4.30 | 4.15 | -0.14 | 0.20 | 0.21 | 3.76 | 4.33 | 3.76 | -0.10 | 0.31 | 0.08 | 2.214 | 0.892 | 73.19 | 20.3 |
| 8.2 | 3.82 | 4.06 | 4.11 | -0.04 | 0.17 | 0.26 | 3.71 | 4.33 | 3.80 | -0.13 | 0.36 | 0.11 | 2.192 | 0.900 | 74.82 | 20.2 |
| 8.3 | 3.79 | 3.92 | 4.08 | -0.06 | 0.13 | 0.28 | 3.77 | 4.28 | 3.91 | -0.09 | 0.38 | 0.18 | 2.183 | 0.913 | 76.79 | 20.3 |
| 8.4 | 3.74 | 3.87 | 3.96 | -0.07 | 0.05 | 0.25 | 3.84 | 4.28 | 4.04 | -0.14 | 0.39 | 0.26 | 2.174 | 0.932 | 79.37 | 20.5 |
| 8.5 | 3.66 | 3.82 | 3.84 | -0.02 | 0.03 | 0.16 | 3.95 | 4.35 | 4.08 | -0.14 | 0.33 | 0.29 | 2.164 | 0.953 | 82.14 | 20.7 |
| 8.6 | 3.53 | 3.73 | 3.78 | -0.01 | 0.05 | 0.10 | 4.00 | 4.45 | 4.16 | -0.11 | 0.34 | 0.24 | 2.153 | 0.976 | 85.06 | 20.9 |
| 8.7 | 3.45 | 3.58 | 3.70 | -0.02 | 0.01 | 0.12 | 4.04 | 4.53 | 4.24 | -0.10 | 0.34 | 0.19 | 2.139 | 0.998 | 88.03 | 21.1 |
| 8.8 | 3.37 | 3.51 | 3.64 | -0.06 | -0.01 | 0.16 | 4.08 | 4.49 | 4.34 | -0.12 | 0.29 | 0.17 | 2.128 | 1.011 | 90.19 | 21.2 |
| 8.9 | 3.35 | 3.59 | 3.55 | -0.01 | 0.04 | 0.23 | 4.11 | 4.63 | 4.50 | -0.17 | 0.26 | 0.22 | 2.136 | 1.033 | 93.18 | 21.6 |
| 9.0 | 3.39 | 3.44 | 3.39 | 0.02 | 0.10 | 0.20 | 4.30 | 4.96 | 4.63 | -0.12 | 0.29 | 0.31 | 2.140 | 1.082 | 98.73 | 22.3 |
| 9.1 | 3.23 | 3.14 | 3.24 | -0.01 | 0.14 | 0.15 | 4.59 | 5.10 | 4.74 | -0.13 | 0.36 | 0.35 | 2.120 | 1.135 | 104.70 | 23.0 |
| 9.2 | 2.88 | 2.94 | 3.06 | 0.01 | 0.10 | 0.08 | 4.81 | 5.23 | 4.90 | -0.14 | 0.48 | 0.37 | 2.092 | 1.191 | 111.05 | 23.7 |
| 9.3 | 2.48 | 2.59 | 2.75 | -0.01 | 0.01 | -0.01 | 4.79 | 5.39 | 5.01 | -0.14 | 0.53 | 0.33 | 2.037 | 1.242 | 117.10 | 24.2 |
| 9.4 | 2.23 | 2.13 | 2.47 | 0.02 | -0.05 | -0.01 | 4.64 | 5.32 | 4.98 | -0.18 | 0.59 | 0.22 | 1.968 | 1.264 | 120.47 | 24.3 |
| 9.5 | 2.14 | 1.96 | 2.25 | 0.05 | -0.21 | 0.11 | 4.56 | 5.06 | 4.92 | -0.17 | 0.65 | 0.16 | 1.924 | 1.259 | 121.25 | 24.0 |
| 9.6 | 1.96 | 1.87 | 2.07 | 0.08 | -0.42 | 0.24 | 4.58 | 5.07 | 4.85 | -0.15 | 0.57 | 0.25 | 1.896 | 1.275 | 124.07 | 24.3 |
| 9.7 | 1.75 | 1.69 | 1.94 | 0.09 | -0.48 | 0.24 | 4.50 | 5.03 | 4.76 | -0.17 | 0.39 | 0.45 | 1.855 | 1.283 | 126.16 | 24.3 |
| 9.8 | 1.61 | 1.57 | 1.85 | 0.21 | -0.43 | 0.09 | 4.44 | 5.04 | 4.76 | -0.14 | 0.29 | 0.55 | 1.831 | 1.296 | 128.74 | 24.5 |
| 9.9 | 1.40 | 1.34 | 1.71 | 0.22 | -0.43 | 0.00 | 4.30 | 5.12 | 4.75 | 0.05 | 0.26 | 0.56 | 1.794 | 1.317 | 132.12 | 24.8 |
| 10.0 | 1.35 | 0.98 | 1.57 | 0.10 | -0.46 | -0.11 | 4.13 | 5.13 | 4.83 | 0.15 | 0.22 | 0.58 | 1.756 | 1.337 | 135.47 | 25.1 |
| 10.1 | 1.36 | 0.59 | 1.27 | -0.05 | -0.48 | -0.24 | 4.06 | 4.97 | 4.83 | 0.17 | 0.13 | 0.56 | 1.705 | 1.354 | 138.63 | 25.5 |
| 10.2 | 1.35 | 0.30 | 1.03 | -0.17 | -0.45 | -0.31 | 4.13 | 4.66 | 4.69 | 0.10 | 0.06 | 0.47 | 1.655 | 1.358 | 140.38 | 25.7 |
| 10.3 | 1.13 | 0.19 | 0.87 | -0.27 | -0.45 | -0.36 | 4.20 | 4.35 | 4.53 | 0.00 | 0.03 | 0.42 | 1.605 | 1.358 | 141.80 | 25.8 |
| 10.4 | 0.92 | 0.15 | 0.78 | -0.27 | -0.43 | -0.43 | 4.13 | 4.13 | 4.41 | -0.18 | -0.07 | 0.34 | 1.562 | 1.351 | 142.45 | 25.8 |
| 10.5 | 0.71 | 0.09 | 0.72 | -0.18 | -0.35 | -0.44 | 3.98 | 3.95 | 4.34 | -0.24 | -0.12 | 0.25 | 1.522 | 1.344 | 143.07 | 25.7 |
| 10.6 | 0.66 | 0.04 | 0.55 | -0.15 | -0.29 | -0.45 | 3.80 | 3.82 | 4.43 | -0.29 | -0.12 | 0.18 | 1.492 | 1.346 | 144.60 | 25.8 |
| 10.7 | 0.60 | -0.06 | 0.19 | -0.06 | -0.26 | -0.43 | 3.77 | 3.63 | 4.32 | -0.35 | -0.13 | 0.09 | 1.442 | 1.355 | 146.97 | 26.2 |
| 10.8 | 0.41 | -0.11 | -0.04 | 0.01 | -0.23 | -0.41 | 3.70 | 3.47 | 4.01 | -0.33 | -0.13 | 0.03 | 1.381 | 1.350 | 147.76 | 26.4 |
| 10.9 | 0.26 | -0.17 | -0.09 | 0.06 | -0.21 | -0.37 | 3.48 | 3.24 | 3.74 | -0.33 | -0.13 | -0.05 | 1.320 | 1.320 | 145.87 | 26.0 |
| 11.0 | 0.28 | -0.13 | -0.15 | 0.12 | -0.20 | -0.29 | 3.31 | 3.06 | 3.51 | -0.30 | -0.15 | -0.10 | 1.283 | 1.284 | 143.10 | 25.3 |
| 11.1 | 0.21 | -0.14 | -0.13 | 0.14 | -0.16 | -0.21 | 3.24 | 2.91 | 3.32 | -0.26 | -0.19 | -0.09 | 1.253 | 1.260 | 141.76 | 24.9 |
| 11.2 | 0.13 | -0.10 | -0.15 | 0.13 | -0.07 | -0.19 | 3.05 | 2.71 | 3.16 | -0.24 | -0.18 | -0.07 | 1.211 | 1.227 | 139.26 | 24.2 |
| 11.3 | 0.13 | 0.01 | -0.10 | 0.16 | -0.02 | -0.16 | 2.93 | 2.59 | 2.99 | -0.26 | -0.13 | -0.08 | 1.193 | 1.189 | 136.13 | 23.2 |
| 11.4 | 0.07 | 0.05 | -0.09 | 0.19 | -0.01 | -0.14 | 2.75 | 2.52 | 2.91 | -0.21 | -0.07 | -0.06 | 1.170 | 1.165 | 134.62 | 22.8 |
| 11.5 | 0.13 | 0.09 | -0.09 | 0.17 | -0.03 | -0.14 | 2.57 | 2.44 | 2.78 | -0.21 | -0.02 | -0.08 | 1.149 | 1.130 | 131.70 | 22.0 |
| 11.6 | 0.21 | 0.10 | -0.10 | 0.22 | -0.06 | -0.09 | 2.47 | 2.34 | 2.69 | -0.22 | -0.03 | -0.08 | 1.134 | 1.102 | 129.57 | 21.3 |
| 11.7 | 0.25 | 0.19 | -0.11 | 0.23 | -0.05 | -0.07 | 2.44 | 2.23 | 2.53 | -0.18 | -0.02 | -0.07 | 1.121 | 1.071 | 127.01 | 20.6 |
| 11.8 | 0.20 | 0.24 | -0.07 | 0.25 | -0.09 | -0.04 | 2.37 | 2.22 | 2.38 | -0.18 | 0.01 | -0.05 | 1.107 | 1.048 | 125.35 | 20.1 |
| 11.9 | 0.23 | 0.24 | 0.02 | 0.27 | -0.12 | -0.03 | 2.21 | 2.14 | 2.27 | -0.15 | -0.04 | -0.02 | 1.090 | 1.013 | 122.17 | 19.3 |
| 12.0 | 0.30 | 0.30 | 0.11 | 0.29 | -0.06 | -0.04 | 2.11 | 2.05 | 2.21 | -0.13 | -0.07 | 0.00 | 1.089 | 0.974 | 118.50 | 18.1 |
| 12.1 | 0.41 | 0.36 | 0.14 | 0.29 | -0.05 | -0.04 | 2.04 | 2.02 | 2.20 | -0.08 | -0.02 | 0.01 | 1.097 | 0.950 | 116.54 | 17.4 |
| 12.2 | 0.49 | 0.40 | 0.13 | 0.28 | -0.09 | -0.06 | 2.07 | 1.96 | 2.12 | -0.08 | -0.02 | 0.00 | 1.099 | 0.933 | 115.35 | 16.9 |
| 12.3 | 0.44 | 0.46 | 0.16 | 0.33 | -0.09 | -0.03 | 2.10 | 1.92 | 2.03 | -0.05 | -0.06 | -0.02 | 1.096 | 0.918 | 114.50 | 16.6 |
| 12.4 | 0.40 | 0.53 | 0.21 | 0.32 | -0.06 | 0.01 | 1.99 | 1.91 | 1.97 | 0.01 | -0.05 | 0.02 | 1.089 | 0.898 | 112.86 | 16.1 |
| 12.5 | 0.47 | 0.58 | 0.27 | 0.29 | -0.06 | -0.03 | 1.89 | 1.90 | 1.89 | 0.05 | -0.04 | 0.05 | 1.092 | 0.868 | 109.91 | 15.2 |
| 12.6 | 0.53 | 0.60 | 0.35 | 0.27 | -0.07 | -0.03 | 1.89 | 1.96 | 1.88 | 0.07 | -0.04 | 0.04 | 1.110 | 0.860 | 109.82 | 14.8 |
| 12.7 | 0.52 | 0.55 | 0.35 | 0.25 | -0.07 | -0.03 | 1.84 | 1.94 | 1.86 | 0.08 | -0.06 | 0.05 | 1.098 | 0.856 | 110.24 | 14.7 |
| 12.8 | 0.60 | 0.55 | 0.38 | 0.23 | -0.04 | -0.02 | 1.77 | 1.88 | 1.79 | 0.09 | -0.06 | 0.07 | 1.093 | 0.829 | 107.50 | 14.0 |
| 12.9 | 0.65 | 0.59 | 0.47 | 0.21 | -0.02 | -0.05 | 1.78 | 1.84 | 1.75 | 0.10 | -0.05 | 0.10 | 1.106 | 0.809 | 105.73 | 13.2 |
| 13.0 | 0.68 | 0.59 | 0.53 | 0.19 | -0.01 | -0.08 | 1.77 | 1.83 | 1.81 | 0.08 | -0.02 | 0.08 | 1.119 | 0.807 | 106.30 | 13.1 |
| 13.1 | 0.68 | 0.59 | 0.48 | 0.23 | -0.05 | -0.08 | 1.78 | 1.77 | 1.82 | 0.06 | 0.01 | 0.07 | 1.110 | 0.807 | 107.10 | 13.2 |
| 13.2 | 0.70 | 0.66 | 0.45 | 0.26 | -0.08 | -0.10 | 1.71 | 1.72 | 1.79 | 0.14 | -0.02 | 0.08 | 1.106 | 0.787 | 105.29 | 12.8 |
| 13.3 | 0.78 | 0.70 | 0.43 | 0.19 | -0.08 | -0.12 | 1.71 | 1.73 | 1.72 | 0.19 | -0.05 | 0.06 | 1.110 | 0.774 | 104.29 | 12.4 |
| 13.4 | 0.79 | 0.73 | 0.45 | 0.16 | -0.06 | -0.13 | 1.76 | 1.71 | 1.62 | 0.16 | -0.07 | 0.04 | 1.113 | 0.762 | 103.45 | 12.0 |
| 13.5 | 0.78 | 0.78 | 0.52 | 0.16 | -0.03 | -0.14 | 1.74 | 1.71 | 1.55 | 0.18 | -0.06 | 0.01 | 1.118 | 0.745 | 101.99 | 11.5 |
| 14.0 | 0.84 | 0.83 | 0.67 | 0.07 | 0.01 | -0.08 | 1.70 | 1.72 | 1.59 | 0.19 | -0.06 | 0.00 | 1.145 | 0.730 | 103.53 | 10.8 |
| 14.5 | 0.88 | 0.80 | 0.91 | -0.01 | 0.04 | 0.03 | 1.67 | 1.74 | 1.52 | 0.24 | -0.06 | -0.04 | 1.167 | 0.705 | 103.65 | 10.1 |
| 15.0 | 0.87 | 0.77 | 0.91 | -0.19 | 0.09 | -0.05 | 1.73 | 1.73 | 1.66 | 0.15 | 0.01 | 0.06 | 1.174 | 0.726 | 110.31 | 10.7 |
| 15.5 | 0.87 | 0.84 | 0.97 | -0.13 | 0.00 | 0.00 | 1.67 | 1.80 | 1.75 | -0.01 | 0.05 | 0.02 | 1.194 | 0.728 | 114.40 | 10.7 |
| 16.0 | 0.79 | 0.75 | 0.88 | -0.12 | -0.01 | -0.01 | 1.70 | 1.82 | 1.92 | -0.08 | 0.04 | 0.08 | 1.181 | 0.767 | 124.31 | 11.6 |
| 16.5 | 0.60 | 0.53 | 0.58 | -0.01 | -0.04 | -0.06 | 1.64 | 1.77 | 1.79 | -0.12 | 0.04 | 0.06 | 1.095 | 0.793 | 132.60 | 12.7 |
| 17.0 | 0.67 | 0.53 | 0.57 | 0.01 | -0.03 | -0.07 | 1.52 | 1.58 | 1.67 | -0.15 | 0.04 | 0.12 | 1.069 | 0.744 | 128.17 | 11.5 |
| 17.5 | 0.71 | 0.49 | 0.50 | 0.13 | -0.12 | -0.21 | 1.41 | 1.46 | 1.56 | -0.08 | 0.05 | 0.06 | 1.037 | 0.713 | 126.41 | 11.2 |
| 18.0 | 0.75 | 0.59 | 0.59 | 0.12 | -0.13 | -0.16 | 1.47 | 1.44 | 1.46 | -0.02 | -0.03 | -0.04 | 1.057 | 0.688 | 125.49 | 10.4 |
| 18.5 | 0.72 | 0.56 | 0.55 | 0.07 | -0.06 | -0.12 | 1.44 | 1.40 | 1.47 | 0.09 | -0.12 | -0.05 | 1.042 | 0.689 | 129.18 | 10.4 |
| 19.0 | 0.75 | 0.64 | 0.52 | 0.05 | -0.02 | -0.18 | 1.38 | 1.29 | 1.38 | 0.03 | -0.08 | -0.05 | 1.032 | 0.655 | 126.06 | 9.6 |
| 19.5 | 0.82 | 0.67 | 0.57 | 0.09 | -0.01 | -0.17 | 1.45 | 1.28 | 1.35 | 0.01 | -0.07 | -0.10 | 1.051 | 0.647 | 127.96 | 9.3 |
| 20.0 | 0.78 | 0.75 | 0.66 | 0.07 | -0.04 | -0.08 | 1.47 | 1.29 | 1.33 | 0.04 | -0.06 | -0.15 | 1.066 | 0.638 | 129.43 | 8.9 |
| 20.5 | 0.80 | 0.86 | 0.72 | 0.03 | 0.06 | -0.07 | 1.72 | 1.58 | 1.43 | 0.13 | -0.04 | -0.15 | 1.131 | 0.697 | 144.90 | 10.0 |
| 21.0 | 0.80 | 0.68 | 0.64 | 0.14 | -0.14 | 0.02 | 1.92 | 1.81 | 1.98 | 0.06 | -0.21 | -0.08 | 1.170 | 0.814 | 173.22 | 13.0 |
| 21.5 | 0.31 | 0.34 | 0.31 | 0.05 | 0.07 | 0.05 | 2.00 | 1.76 | 1.80 | 0.19 | -0.24 | -0.13 | 1.049 | 0.884 | 192.63 | 15.7 |
| 22.0 | -0.25 | 0.03 | 0.01 | -0.38 | 0.46 | 0.08 | 1.82 | 1.68 | 1.55 | 0.12 | -0.09 | -0.13 | 0.898 | 0.937 | 209.01 | 20.2 |
| 22.5 | -0.19 | 0.06 | -0.14 | -0.09 | 0.09 | 0.14 | 1.56 | 1.70 | 1.48 | -0.09 | 0.27 | 0.04 | 0.864 | 0.913 | 208.29 | 20.5 |

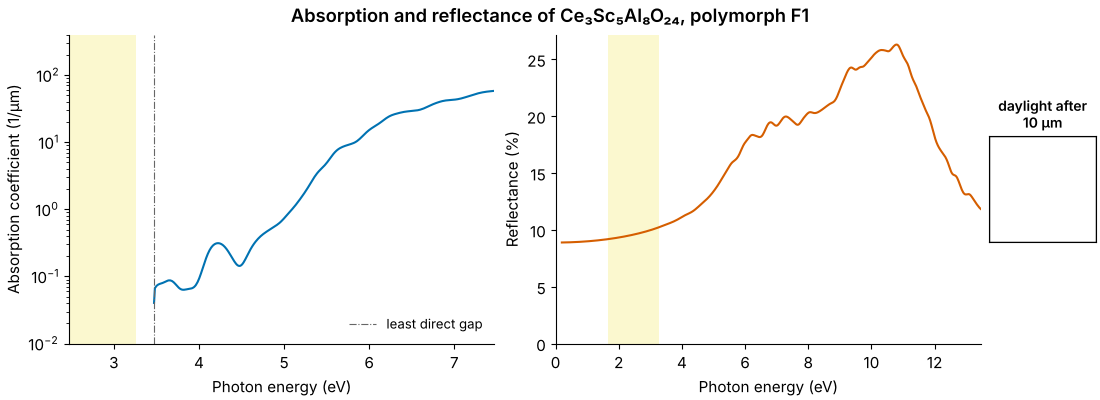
The absorption coefficient of the mean permittivity (left), and the reflectance face on as a mean over polarisations, smoothed by 0.05 eV (middle), moved up by 0.31 eV to HSE06's gap. Yellow marks the visible range. The square is the colour of daylight after 10 µm of the crystal, with no loss to reflection.

Daylight that has passed 10 µm of the crystal has the CIELAB coordinates L* 100, a* 0, b* 0, which is colourless. With no shift it has L* 100, a* 0, b* 0, which is colourless. Daylight and the eye are the CIE's standards, D65 and the observer of 1931. Excitons, which are left out, absorb below the gap, and so could colour it.

These are the most prominent peaks of the mean ε₂ between bands below 13 eV, after smoothing by 0.1 eV. The shares are those of the transitions within 0.25 eV of each, by the shells on which they start and end.

| Energy (eV) | ε₂ | Largest shares |
| --- | --- | --- |
| 9.30 | 4.99 | O p → Ce f 32%, O p → Sc d 31% and O p → Ce d 14% |

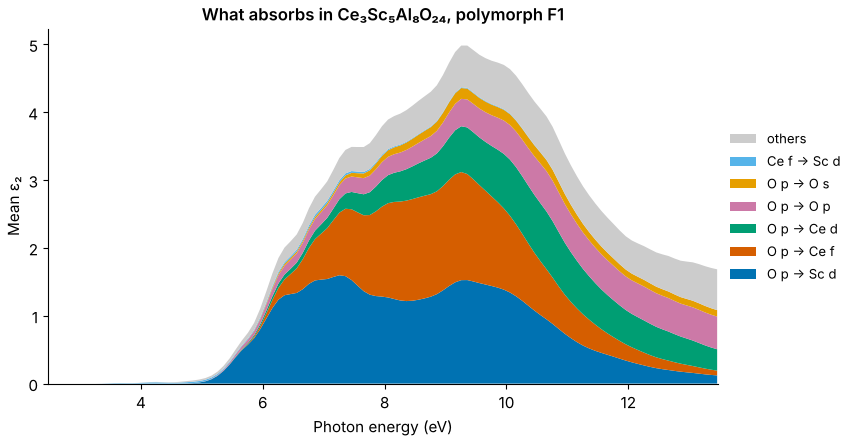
The mean ε₂, moved up by 0.31 eV to HSE06's gap, smoothed by 0.1 eV and split by the shells on which its transitions start and end. The shares are those at the coarser mesh's points, by the states' weights in the atoms' spheres.

#### Energy loss and films

A fast electron loses energy in proportion to −Im(1/ε), which peaks at a plasmon, where ε₁ passes through zero. A peak at which ε₁ stays far from zero comes from transitions between bands, and the main plasmon can lie above the range shown. Local fields, which are left out, move such peaks, and transitions above 30 eV count here only by their static part. The curve is highest near the end of its range, and isn't reliable there, since local fields can damp such a rise strongly and the calculated bands are running out.

A free-standing film of thickness d passes the share |(1 − r²) e^(iδ) / (1 − r² e^(2iδ))|² of the light, with r = (√ε − 1)/(√ε + 1) and δ = 2π √ε d/λ. The table gives it in %, for the mean permittivity.

| Wavelength (nm) | 50 nm | 200 nm | 1000 nm |
| --- | --- | --- | --- |
| 193 | 16.2 | 0.2 | 0.0 |
| 248 | 86.2 | 52.2 | 33.1 |
| 355 | 66.1 | 83.0 | 91.6 |
| 405 | 67.0 | 95.7 | 66.9 |
| 486 | 70.5 | 68.8 | 88.1 |
| 589 | 75.5 | 78.8 | 71.0 |
| 656 | 78.4 | 92.1 | 78.9 |
| 1064 | 89.4 | 77.7 | 69.6 |
| 1550 | 94.5 | 69.9 | 72.2 |
| 2500 | 97.8 | 78.4 | 70.0 |

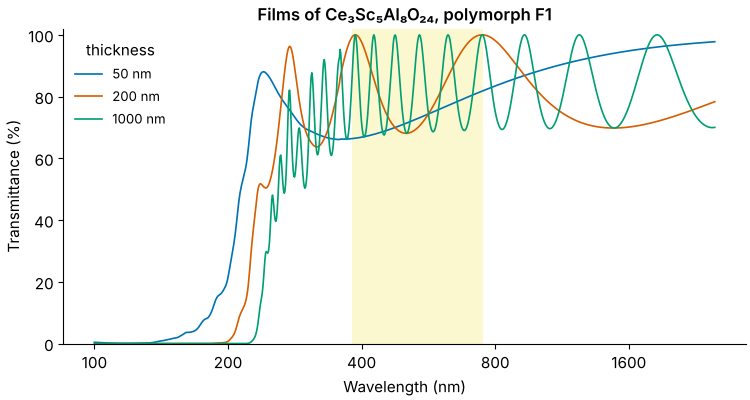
The transmittance of free-standing films of fine grains, with their interference fringes, moved up by 0.31 eV to HSE06's gap. Yellow marks the visible range.

#### Refractive index

Under the gap the principal indices are the roots of the tensor's eigenvalues, and the birefringence is the greatest less the least. The lattice's part, which lowers the index in the infrared, is left out.

| Wavelength (nm) | Least | Middle | Greatest | Mean | Birefringence |
| --- | --- | --- | --- | --- | --- |
| 405 | 1.891 | 1.931 | 1.957 | 1.927 | 0.066 |
| 486 | 1.866 | 1.905 | 1.929 | 1.900 | 0.063 |
| 589 | 1.850 | 1.887 | 1.911 | 1.883 | 0.061 |
| 656 | 1.844 | 1.880 | 1.904 | 1.876 | 0.060 |
| 1064 | 1.828 | 1.863 | 1.886 | 1.859 | 0.058 |
| 1550 | 1.823 | 1.858 | 1.881 | 1.854 | 0.058 |
| 2500 | 1.820 | 1.855 | 1.878 | 1.851 | 0.058 |
| 5000 | 1.819 | 1.854 | 1.876 | 1.850 | 0.057 |

The Abbe number is (n₅₈₉ − 1)/(n₄₈₆ − n₆₅₆) = 0.8828/0.02427 = 36. Infrared phonons and excitons, which are missing, would both lower it.

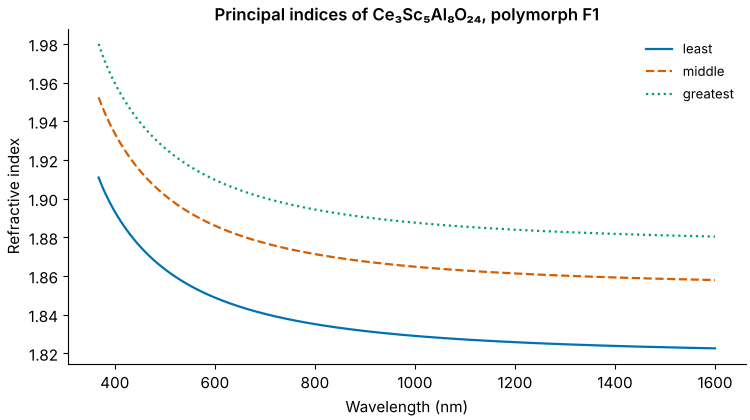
The three principal refractive indices where the crystal doesn't absorb by direct transitions, moved up by 0.31 eV to HSE06's gap. The lattice's part is left out.

Up to 2.60 eV the mean permittivity fits Sellmeier's form n² = 1.8632 + 1.5572 λ²/(λ² − 0.02581), with λ in µm, and misses by 2.2e-05 as a root mean square. From it come the group index, n − λ dn/dλ, and the dispersion of the group velocity, λ³/(2πc²) d²n/dλ². The lattice's part, which turns the dispersion negative in the infrared, is left out.

| Wavelength (nm) | Index | Group index | Dispersion (fs²/mm) |
| --- | --- | --- | --- |
| 486 | 1.900 | 2.013 | 333 |
| 589 | 1.883 | 1.955 | 246 |
| 656 | 1.876 | 1.932 | 211 |
| 1064 | 1.859 | 1.879 | 116 |
| 1550 | 1.854 | 1.863 | 77 |
| 2500 | 1.851 | 1.855 | 47 |

#### As a solar absorber

A film of thickness d with a mirror behind it absorbs the share 1 − exp(−2αd) of each energy in the standard spectrum AM1.5G (ASTM G173, 1000 W/m²), which gives its short-circuit current J. Its dark current is taken as the emission of a perfect absorber with its gap of 3.4679 eV, without spin–orbit coupling, at 300 K: J₀ = 2πq (kT)³ (x² + 2x + 2) exp(−x)/(h³c²) = 2.76e-52 mA/cm², with q the electron's charge and x the gap over kT. So a weak edge lowers the current, and isn't allowed to raise the open-circuit voltage, V = kT ln(J/J₀ + 1)/q. The efficiency is the greatest power on the diode's curve, J × V × the fill factor, over the sunlight's. All the sunlight above the gap would give 0.5 mA/cm² and 1.4%, which is Shockley and Queisser's limit. Defects, reflection and transport are left out.

| Thickness (nm) | J (mA/cm²) | Share of the light above the gap (%) | V (V) | Fill factor | Efficiency (%) |
| --- | --- | --- | --- | --- | --- |
| 50 | 0.00 | 1 | 2.924 | 0.950 | 0.0 |
| 100 | 0.01 | 1 | 2.942 | 0.950 | 0.0 |
| 200 | 0.01 | 3 | 2.960 | 0.950 | 0.0 |
| 500 | 0.04 | 7 | 2.983 | 0.951 | 0.1 |
| 1000 | 0.07 | 14 | 3.000 | 0.951 | 0.2 |
| 2000 | 0.13 | 26 | 3.016 | 0.951 | 0.4 |
| 5000 | 0.26 | 52 | 3.034 | 0.951 | 0.7 |

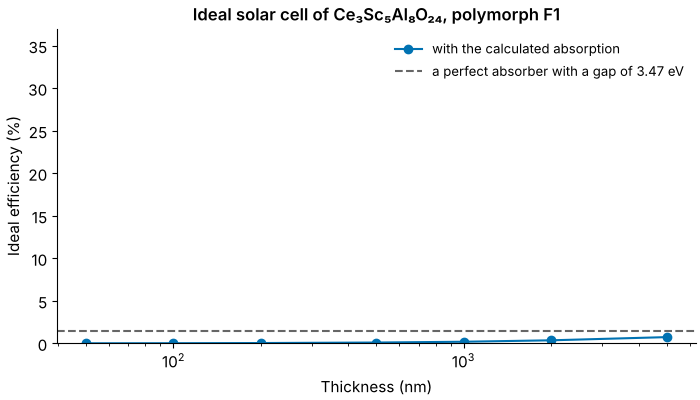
An ideal solar cell's efficiency against the film's thickness, with two passes of the light and a perfect absorber's dark current.

#### Error bars

Each value was found again from the coarser mesh's spectrum, and its error bar is the size of the change. That covers the sampling of the Brillouin zone alone. The last column has each value with r²SCAN+rVV10+U's own gap. Neither covers excitons, local fields or the lattice's motion.

|  | Finer mesh | Coarser mesh | ± | With no shift |
| --- | --- | --- | --- | --- |
| Mean electronic permittivity after the shift | 3.420 | 3.422 | 0.002 | 3.495 |
| Least principal permittivity | 3.307 | 3.308 | 0.001 | 3.378 |
| Greatest principal permittivity | 3.519 | 3.521 | 0.002 | 3.597 |
| Mean index at 589 nm | 1.8828 | 1.8833 | 0.0005 | 1.9069 |
| Birefringence at 589 nm without local fields | 0.0610 | 0.0613 | 0.0002 | 0.0633 |
| Abbe number | 36.4 | 36.3 | 0.1 | 33.0 |
| Energy at which absorption first reaches 1 per µm (eV) | 5.093 | 5.099 | 0.005 | 4.805 |
| Absorption 0.5 eV above the least direct gap (1/µm) | 0.08 | 0.08 | 0.00 | 0.07 |
| Absorption 1 eV above the least direct gap (1/µm) | 0.14 | 0.15 | 0.01 | 0.13 |
| Ideal solar efficiency of a 500 nm film (%) | 0.10 | 0.10 | 0.00 | 0.24 |
| Ideal solar efficiency of a 2 µm film (%) | 0.36 | 0.36 | 0.00 | 0.84 |
| Solar limit of a perfect absorber with the same gap (%) | 1.41 | 1.41 | 0.00 | 3.07 |
| Reflectance at 589 nm (%) | 9.38 | 9.39 | 0.01 | 9.73 |

#### Limits

HSE06's gap rests on a 2×2×2 mesh alone and has no error bar, because on the other mesh the electrons didn't settle.

The r²SCAN+U run that starts HSE06 has a gap of 3.30 eV, against the spectrum's 3.16. It may have filled other orbitals of the open shell, or missed an edge's k-point, so what rests on it is uncertain by about that difference.

The r²SCAN+U run that is the reference for spin–orbit coupling has a gap of 3.31 eV, against the spectrum's 3.16. It may have filled other orbitals of the open shell, or missed an edge's k-point, so what rests on it is uncertain by about that difference.

The filling of the f shell comes from one start, and other fillings weren't searched here.

The shift rests on HSE06. Another hybrid can give another gap, which the error bars don't cover.

Local fields differ between the axes, so they can change the birefringence by far more than its error bar here. A self-consistent response to a field includes them, and this spectrum doesn't.

Gaussians at a few k-points give the absorption just above the edge as separate bumps, and what they spill under the least direct gap is cut from ε₂ but kept in ε₁. So the onset and any thin film's efficiency are rough.

Transitions within an open shell (d–d or f–f), which are weak but can set a crystal's colour, aren't described by independent electrons. Nor are the multiplets and the pull of a hole left in such a shell, so an edge that starts on one is rough.

Not in the ±, here or in VASP's other gaps of this compound: VASP holds cerium's core frozen, which misplaces its 4f levels. In the tests below, freezing the cores in our DFT code narrows HSE06's gap by 4% in CeO₂ and by 5%, or 0.08 eV, in CeCr₂AgO₈, which has cerium(III) as this compound does. So the gaps that start on the filled 4f level are probably too narrow by about as much (2% of this one), both in HSE06 and with a U that was matched to it. VASP's own error was tested only in CeO₂.

Tests of cerium's frozen core, in VASP and our DFT code, each compound in one cell and on one k-mesh.

```
| Compound and functional | Code and cores | Gap (eV) | Below the all-electron gap by |
| --- | --- | --- | --- |
| CeO₂, HSE06 | Our DFT code, all electrons (LAPW) | 3.791 |  |
| CeO₂, HSE06 | Our DFT code, PAW with responding cores | 3.790 | 0.001 eV, or 0% |
| CeO₂, HSE06 | Our DFT code, PAW with frozen cores | 3.650 | 0.141 eV, or 4% |
| CeO₂, HSE06 | VASP, PAW with frozen cores | 3.629 | 0.162 eV, or 4% |
| CeCr₂AgO₈, HSE06 | Our DFT code, all electrons (LAPW) | 1.562 |  |
| CeCr₂AgO₈, HSE06 | Our DFT code, PAW with frozen cores | 1.482 | 0.080 eV, or 5% |
```

```

mean index at 589 nm: 1.917, not 1.883 (2% more)
local fields are still left out, and the other values, tables and pictures keep the first bands
```

Further known sources of error: the limited number of empty bands; the electrons' incomplete convergence.

## The gap against temperature of Ce3Sc5Al8O24 in polymorph F1

Structure: S1 (P1), 40 atoms; these results are for that ordering alone
Spins: collinear, with opposed sublattices (Ce↑, Ce↑, Ce↓), held fully ordered at every temperature; U − J: Ce 4.3 eV, from the calculation of the Hubbard U

Atoms move even at 0 K, and that moves the band edges. The shift is found here by freezing the motion. In a supercell every phonon is given its root mean square amplitude at a temperature, with a random sign, and DFT gives the levels of that one arrangement. Each pattern of signs is calculated forward and reversed, which cancels every term that is odd in the displacements, and several patterns show how much is left of the cross terms between modes. The same signs serve at every temperature. Freezing the atoms is sound between levels that lie far more than a phonon's energy apart, and is rough for closer ones.

The levels are from VASP with r²SCAN+rVV10+U at a cutoff of 500 eV. The density is summed at the one wave vector (¼, ¼, ¼) of the supercell, which can split degenerate levels a little, and the wave vectors of the band edges are added with no weight. The weighted point alone sets the Fermi level, so the occupations that VASP prints at the others mean nothing, and the edges are found by counting bands. Only differences from the same supercell at rest are used. A single edge's shift is measured from the cell's mean electrostatic potential, and only the gap's is free of that reference.

### The magnetic state

The crystal's own cell was first run in r²SCAN+rVV10+U with its moment free, at 600 eV and on a 4×3×3 mesh. VASP's last line, and its levels at the edges, were:

```
   1 F= -.49407819E+03 E0= -.49407819E+03  d E =-.172484E-48  mag=     1.0000
 spin component 1
 k-point     3 :       0.5000    0.0000    0.0000
  band No.  band energies     occupation
    129       5.6729      1.00000
    130       5.8272      1.00000
    131       9.1305      0.00000
    132       9.3772      0.00000
 spin component 1
 k-point    18 :       0.5000   -0.3333    0.3333
  band No.  band energies     occupation
    129       5.6756      1.00000
    130       5.8255      1.00000
    131       9.1201      0.00000
    132       9.3224      0.00000
```

The moments within the atoms' spheres, in μB, are +0.95 on Ce, +0.95 on Ce and −0.95 on Ce, and the gap is 3.293 eV. Every supercell is held at this cell's net moment, 1 μB for each cell in it, and takes these edges' wave vectors. The supercells' energies can't be compared with this one, as their cutoff and wave vectors differ.

### The supercells and their phonons

A displaced supercell samples only the phonons whose waves fit it, so it should be wide in every direction. Among the multiples of the cell of its size, the roundest was taken, and a smaller one to show how much the size matters.

| Supercell | Atoms | Rows, in the cell's vectors | Lengths (Å) | Volume (Å³) |
| --- | --- | --- | --- | --- |
| Main | 80 | 1 1 0; 1 0 1; 1 −1 0 | 10.17, 10.53, 10.53 | 957 |
| Small | 40 | 1 0 0; 0 1 0; 0 0 1 | 6.73, 7.86, 9.42 | 479 |

The phonons come from PET-MAD, a potential learned from r²SCAN, which is the one meant here unless another is named, by displacements of 0.02 Å at DFT's lattice. Its atoms were first relaxed, and moved by at most 0.064 Å. The modes are then laid on DFT's own positions. The main supercell has 237 modes besides the translations, all real. Their frequencies in THz are:

```
2.24 2.25 2.51 2.52 2.62 2.75 2.84 2.88 2.95 3.12 3.19 3.22 3.36 3.36 3.47 3.64
3.69 3.71 3.75 3.80 3.96 3.99 4.08 4.11 4.41 4.43 4.60 4.63 4.70 4.72 4.85 4.88
4.95 4.96 5.06 5.15 5.24 5.28 5.36 5.61 5.74 5.87 5.90 5.92 5.98 6.30 6.35 6.43
6.45 6.62 6.75 6.81 6.84 6.87 6.96 7.01 7.09 7.14 7.25 7.32 7.33 7.51 7.60 7.69
7.71 7.74 7.82 7.83 7.86 7.88 7.95 7.99 8.05 8.13 8.22 8.23 8.23 8.31 8.37 8.41
8.43 8.47 8.47 8.55 8.55 8.57 8.64 8.74 8.80 8.96 8.97 9.03 9.05 9.06 9.11 9.13
9.27 9.40 9.46 9.48 9.60 9.65 9.70 9.76 9.84 9.90 9.93 9.96 10.03 10.07 10.13 10.17
10.22 10.27 10.32 10.37 10.40 10.44 10.49 10.53 10.56 10.69 10.86 10.96 10.99 11.02 11.07 11.27
11.42 11.48 11.49 11.67 11.71 11.76 11.82 11.85 11.89 12.03 12.04 12.08 12.10 12.24 12.24 12.32
12.37 12.54 12.67 12.77 12.83 12.88 12.99 13.07 13.22 13.31 13.40 13.44 13.49 13.56 13.59 13.75
13.93 13.98 14.06 14.24 14.27 14.45 14.51 14.70 14.87 15.00 15.18 15.18 15.31 15.73 16.00 16.15
16.19 16.41 16.43 16.49 16.57 16.75 16.95 17.10 17.25 17.47 17.54 17.61 17.88 20.51 20.65 20.82
20.90 20.92 21.10 21.23 21.35 21.40 21.48 21.71 21.73 21.88 21.94 22.11 22.18 22.24 22.30 22.37
22.41 22.61 22.63 22.67 22.82 22.88 22.96 23.00 23.15 23.18 23.24 23.26 23.35 23.51 23.55 23.66
23.69 23.77 23.86 23.86 24.04 24.06 24.27 24.34 24.91 25.51 25.53 25.73 25.78
```

A mode of angular frequency ω has the mean square amplitude σ² = (ħ/2ω) coth(ħω/2kT), in coordinates weighted by the square root of the mass. Summed over the modes, that gives each element's root mean square displacement along one axis, in pm:

| T (K) | O | Al | Sc | Ce |
| --- | --- | --- | --- | --- |
| 0 | 5.6 | 4.2 | 4.2 | 3.0 |
| 75 | 5.8 | 4.3 | 4.4 | 3.4 |
| 150 | 6.3 | 4.8 | 5.2 | 4.3 |
| 300 | 7.9 | 6.0 | 6.8 | 5.9 |
| 600 | 10.6 | 8.1 | 9.4 | 8.3 |

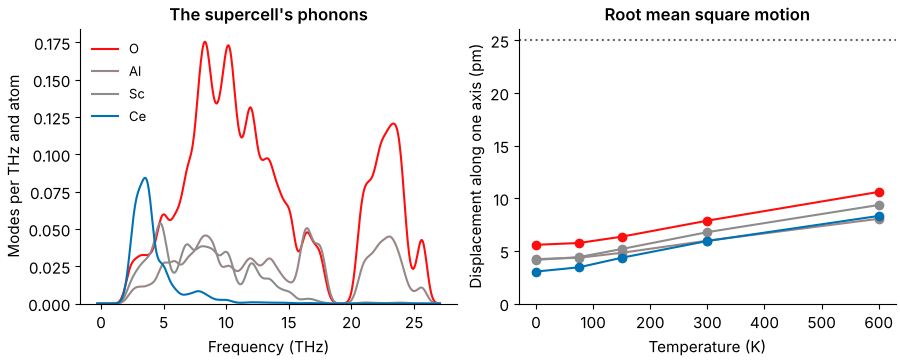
The phonons from which the supercell of 80 atoms is displaced, divided among the elements by their shares of each mode's kinetic energy (left), and each element's harmonic motion (right). Temperatures at which any element passes the dotted line aren't used.

Harmonic motion is taken as a guide only up to 25 pm, and the supercells are displaced as at 0, 300 and 600 K.

### The main supercell, of 80 atoms

At rest its 518 electrons fill 260 and 258 bands in the two spins. VASP's settings, its cycles and its levels round the gap were:

```
ENCUT = 500
EDIFF = 2.4e-05
NBANDS = 350
ISMEAR = 0
SIGMA = 0.02
ISPIN = 2
NUPDOWN = 2
LDAU = True
LDAUL = -1 -1 -1 3
LDAUU = 0.0 0.0 0.0 4.3
METAGGA = R2SCAN
LUSE_VDW = True
BPARAM = 11.95
CPARAM = 0.0093
ISYM = -1
```

```
       N       E                     dE             d eps       ncg     rms          rms(c)
DAV:   1    -0.988035654144E+03   -0.98804E+03   -0.84882E-04  5800   0.836E-02    0.127E-02
DAV:   2    -0.988035663489E+03   -0.93447E-05   -0.78199E-05  4110   0.246E-02    0.119E-02
DAV:   3    -0.988035665024E+03   -0.15347E-05   -0.13965E-05  3970   0.145E-02    0.110E-02
DAV:   4    -0.988035666934E+03   -0.19099E-05   -0.42184E-06  3790   0.161E-02    0.653E-03
DAV:   5    -0.988035668320E+03   -0.13866E-05   -0.50494E-06  3660   0.127E-02    0.573E-03
DAV:   6    -0.988035668615E+03   -0.29420E-06   -0.53750E-06  3580   0.141E-02    0.563E-03
DAV:   7    -0.988035668753E+03   -0.13859E-06   -0.22821E-06  3390   0.891E-03    0.579E-03
DAV:   8    -0.988035669130E+03   -0.37735E-06   -0.17136E-06  3300   0.931E-03    0.589E-03
DAV:   9    -0.988035669538E+03   -0.40794E-06   -0.15290E-06  3210   0.701E-03    0.622E-03
DAV:  10    -0.988035670200E+03   -0.66138E-06   -0.26688E-06  3160   0.105E-02    0.907E-03
DAV:  11    -0.988035670826E+03   -0.62615E-06   -0.17254E-06  3060   0.106E-02    0.745E-03
DAV:  12    -0.988035674334E+03   -0.35081E-05   -0.10840E-06  3060   0.863E-03
   1 F= -.98803567E+03 E0= -.98803567E+03  d E =-.202706E-32  mag=     2.0000
```

```
 spin component 1
 k-point     2 :      -0.5000   -0.5000   -0.5000
  band No.  band energies     occupation
    255       4.2280      1.00000
    256       4.2466      1.00000
    257       5.6660      1.00000
    258       5.6817      1.00000
    259       5.8265      1.00000
    260       5.8327      1.00000
    261       9.1233      0.00000
    262       9.1344      0.00000
    263       9.2554      0.00000
    264       9.3808      0.00000
    265       9.4667      0.00000
    266       9.5211      0.00000
 spin component 1
 k-point     1 :       0.2500    0.2500    0.2500
  band No.  band energies     occupation
    255       4.2464      1.00000
    256       4.3234      1.00000
    257       5.6659      1.00000
    258       5.6818      1.00000
    259       5.8285      1.00000
    260       5.8309      1.00000
    261       9.1217      0.00000
    262       9.1328      0.00000
    263       9.2840      0.00000
    264       9.3306      0.00000
    265       9.4957      0.00000
    266       9.5111      0.00000
```

In the supercell's zone the valence edge lies at (−0.5, −0.5, −0.5) in spin 1, and the conduction edge at (0.25, 0.25, 0.25) in spin 1 (the other spin's is within 10 meV). The gap at rest is 9.1217 − 5.8327 = 3.2890 eV, the energy is −988.0357 eV, and the root mean square force 0.056 eV/Å.

Vibrations mix levels that are closer than a phonon's energy, which here reaches 107 meV. So each edge is followed as the mean of a group of levels, cut off at the widest spacing that starts within 100 meV of the edge and ends beyond 35 meV. That is the mean of 2 levels within 0.006 eV for the valence edge, at 5.8296 eV, and the mean of 2 levels within 0.011 eV for the conduction edge, at 9.1273 eV. Their separation at rest is 3.2976 eV, and its change is taken as the gap's shift.

#### Main supercell at 0 K

Pattern 1, forward: 12 cycles, energy −984.6802 eV, root mean square force 0.855 eV/Å.

```
 spin component 1
 k-point     2 :      -0.5000   -0.5000   -0.5000
  band No.  band energies     occupation
    255       4.3753      1.00000
    256       4.3943      1.00000
    257       5.5276      1.00000
    258       5.9587      1.00000
    259       5.9947      1.00000
    260       6.1615      1.00000
    261       8.7528      0.00000
    262       8.9258      0.00000
    263       8.9746      0.00000
    264       9.2237      0.00000
    265       9.2562      0.00000
    266       9.3571      0.00000
 spin component 1
 k-point     1 :       0.2500    0.2500    0.2500
  band No.  band energies     occupation
    255       4.3716      1.00000
    256       4.4416      1.00000
    257       5.5279      1.00000
    258       5.9587      1.00000
    259       5.9948      1.00000
    260       6.1614      1.00000
    261       8.7512      0.00000
    262       8.9250      0.00000
    263       8.9786      0.00000
    264       9.2062      0.00000
    265       9.2752      0.00000
    266       9.3590      0.00000
```

Pattern 1, reversed: 12 cycles, energy −984.7737 eV, root mean square force 0.860 eV/Å.

```
 spin component 1
 k-point     2 :      -0.5000   -0.5000   -0.5000
  band No.  band energies     occupation
    255       4.4720      1.00000
    256       4.7096      1.00000
    257       5.3970      1.00000
    258       5.5362      1.00000
    259       5.7038      1.00000
    260       5.8350      1.00000
    261       9.2809      0.00000
    262       9.3934      0.00000
    263       9.5214      0.00000
    264       9.5732      0.00000
    265       9.6507      0.00000
    266       9.7026      0.00000
 spin component 1
 k-point     1 :       0.2500    0.2500    0.2500
  band No.  band energies     occupation
    255       4.4695      1.00000
    256       4.7231      1.00000
    257       5.3980      1.00000
    258       5.5362      1.00000
    259       5.7042      1.00000
    260       5.8345      1.00000
    261       9.2828      0.00000
    262       9.3944      0.00000
    263       9.5094      0.00000
    264       9.6064      0.00000
    265       9.6533      0.00000
    266       9.6929      0.00000
```

Pattern 2, forward: 12 cycles, energy −984.6463 eV, root mean square force 0.899 eV/Å.

```
 spin component 1
 k-point     2 :      -0.5000   -0.5000   -0.5000
  band No.  band energies     occupation
    255       4.4111      1.00000
    256       4.4688      1.00000
    257       5.3148      1.00000
    258       5.6077      1.00000
    259       5.9529      1.00000
    260       6.0983      1.00000
    261       9.1484      0.00000
    262       9.3122      0.00000
    263       9.3757      0.00000
    264       9.4473      0.00000
    265       9.5268      0.00000
    266       9.5719      0.00000
 spin component 1
 k-point     1 :       0.2500    0.2500    0.2500
  band No.  band energies     occupation
    255       4.4391      1.00000
    256       4.4951      1.00000
    257       5.3149      1.00000
    258       5.6078      1.00000
    259       5.9530      1.00000
    260       6.0985      1.00000
    261       9.1487      0.00000
    262       9.3310      0.00000
    263       9.3446      0.00000
    264       9.4648      0.00000
    265       9.5116      0.00000
    266       9.5975      0.00000
```

Pattern 2, reversed: 12 cycles, energy −984.7412 eV, root mean square force 0.818 eV/Å.

```
 spin component 1
 k-point     2 :      -0.5000   -0.5000   -0.5000
  band No.  band energies     occupation
    255       4.3502      1.00000
    256       4.5462      1.00000
    257       5.3479      1.00000
    258       5.7210      1.00000
    259       5.7829      1.00000
    260       6.4490      1.00000
    261       8.8482      0.00000
    262       8.9959      0.00000
    263       9.1594      0.00000
    264       9.2633      0.00000
    265       9.2787      0.00000
    266       9.4677      0.00000
 spin component 1
 k-point     1 :       0.2500    0.2500    0.2500
  band No.  band energies     occupation
    255       4.3819      1.00000
    256       4.5629      1.00000
    257       5.3468      1.00000
    258       5.7212      1.00000
    259       5.7831      1.00000
    260       6.4492      1.00000
    261       8.8466      0.00000
    262       9.0003      0.00000
    263       9.1528      0.00000
    264       9.2522      0.00000
    265       9.2852      0.00000
    266       9.5132      0.00000
```

Pattern 3, forward: 12 cycles, energy −984.6857 eV, root mean square force 0.895 eV/Å.

```
 spin component 1
 k-point     2 :      -0.5000   -0.5000   -0.5000
  band No.  band energies     occupation
    255       4.4483      1.00000
    256       4.5635      1.00000
    257       5.5517      1.00000
    258       5.6350      1.00000
    259       5.9419      1.00000
    260       5.9550      1.00000
    261       8.8814      0.00000
    262       9.0681      0.00000
    263       9.1987      0.00000
    264       9.2286      0.00000
    265       9.3857      0.00000
    266       9.4953      0.00000
 spin component 1
 k-point     1 :       0.2500    0.2500    0.2500
  band No.  band energies     occupation
    255       4.4378      1.00000
    256       4.5825      1.00000
    257       5.5519      1.00000
    258       5.6348      1.00000
    259       5.9436      1.00000
    260       5.9538      1.00000
    261       8.8782      0.00000
    262       9.0654      0.00000
    263       9.1957      0.00000
    264       9.2355      0.00000
    265       9.3773      0.00000
    266       9.4944      0.00000
```

Pattern 3, reversed: 12 cycles, energy −984.7855 eV, root mean square force 0.813 eV/Å.

```
 spin component 1
 k-point     2 :      -0.5000   -0.5000   -0.5000
  band No.  band energies     occupation
    255       4.4060      1.00000
    256       4.5273      1.00000
    257       5.4347      1.00000
    258       5.7256      1.00000
    259       5.8289      1.00000
    260       6.0638      1.00000
    261       9.1327      0.00000
    262       9.2735      0.00000
    263       9.4340      0.00000
    264       9.4636      0.00000
    265       9.5832      0.00000
    266       9.5850      0.00000
 spin component 1
 k-point     1 :       0.2500    0.2500    0.2500
  band No.  band energies     occupation
    255       4.4098      1.00000
    256       4.5491      1.00000
    257       5.4351      1.00000
    258       5.7258      1.00000
    259       5.8288      1.00000
    260       6.0640      1.00000
    261       9.1313      0.00000
    262       9.2736      0.00000
    263       9.4274      0.00000
    264       9.5015      0.00000
    265       9.5516      0.00000
    266       9.5938      0.00000
```

| Pattern | Separation, forward (eV) | Reversed (eV) | Their mean (eV) | Less that at rest (meV) | Valence edge's shift (meV) | Conduction edge's shift (meV) |
| --- | --- | --- | --- | --- | --- | --- |
| 1 | 2.7600 | 3.5692 | 3.1646 | −133.0 | +94.1 | −38.9 |
| 2 | 3.2143 | 2.8075 | 3.0109 | −286.8 | +241.2 | −45.6 |
| 3 | 3.0233 | 3.2561 | 3.1397 | −157.9 | +117.8 | −40.1 |

The mean shift of the gap is −192.6 meV, with a standard error of 47.6 meV over the 3 patterns.

#### Main supercell at 300 K

Pattern 2, forward: 12 cycles, energy −983.2862 eV, root mean square force 0.979 eV/Å.

```
 spin component 1
 k-point     2 :      -0.5000   -0.5000   -0.5000
  band No.  band energies     occupation
    255       4.4621      1.00000
    256       4.5326      1.00000
    257       5.2562      1.00000
    258       5.5910      1.00000
    259       6.0180      1.00000
    260       6.1763      1.00000
    261       9.1652      0.00000
    262       9.3190      0.00000
    263       9.3850      0.00000
    264       9.4289      0.00000
    265       9.5405      0.00000
    266       9.6065      0.00000
 spin component 1
 k-point     1 :       0.2500    0.2500    0.2500
  band No.  band energies     occupation
    255       4.4859      1.00000
    256       4.5531      1.00000
    257       5.2564      1.00000
    258       5.5910      1.00000
    259       6.0179      1.00000
    260       6.1766      1.00000
    261       9.1681      0.00000
    262       9.3377      0.00000
    263       9.3479      0.00000
    264       9.4565      0.00000
    265       9.5297      0.00000
    266       9.6239      0.00000
```

Pattern 2, reversed: 12 cycles, energy −983.3732 eV, root mean square force 0.898 eV/Å.

```
 spin component 1
 k-point     2 :      -0.5000   -0.5000   -0.5000
  band No.  band energies     occupation
    255       4.4027      1.00000
    256       4.6292      1.00000
    257       5.3831      1.00000
    258       5.6721      1.00000
    259       5.8435      1.00000
    260       6.6565      1.00000
    261       8.8431      0.00000
    262       8.9668      0.00000
    263       9.1816      0.00000
    264       9.2785      0.00000
    265       9.2988      0.00000
    266       9.4398      0.00000
 spin component 1
 k-point     1 :       0.2500    0.2500    0.2500
  band No.  band energies     occupation
    255       4.4368      1.00000
    256       4.6414      1.00000
    257       5.3827      1.00000
    258       5.6721      1.00000
    259       5.8438      1.00000
    260       6.6567      1.00000
    261       8.8411      0.00000
    262       8.9698      0.00000
    263       9.1683      0.00000
    264       9.2786      0.00000
    265       9.3018      0.00000
    266       9.5035      0.00000
```

Pattern 3, forward: 12 cycles, energy −983.3084 eV, root mean square force 0.973 eV/Å.

```
 spin component 1
 k-point     2 :      -0.5000   -0.5000   -0.5000
  band No.  band energies     occupation
    255       4.5193      1.00000
    256       4.6732      1.00000
    257       5.5085      1.00000
    258       5.6417      1.00000
    259       5.9184      1.00000
    260       6.0098      1.00000
    261       8.9058      0.00000
    262       9.0835      0.00000
    263       9.1993      0.00000
    264       9.2473      0.00000
    265       9.4039      0.00000
    266       9.4991      0.00000
 spin component 1
 k-point     1 :       0.2500    0.2500    0.2500
  band No.  band energies     occupation
    255       4.5063      1.00000
    256       4.6927      1.00000
    257       5.5082      1.00000
    258       5.6416      1.00000
    259       5.9187      1.00000
    260       6.0095      1.00000
    261       8.9007      0.00000
    262       9.0794      0.00000
    263       9.2025      0.00000
    264       9.2492      0.00000
    265       9.3969      0.00000
    266       9.4993      0.00000
```

Pattern 3, reversed: 12 cycles, energy −983.3867 eV, root mean square force 0.896 eV/Å.

```
 spin component 1
 k-point     2 :      -0.5000   -0.5000   -0.5000
  band No.  band energies     occupation
    255       4.4766      1.00000
    256       4.5994      1.00000
    257       5.3493      1.00000
    258       5.7429      1.00000
    259       5.7954      1.00000
    260       6.1713      1.00000
    261       9.2512      0.00000
    262       9.4008      0.00000
    263       9.4521      0.00000
    264       9.5235      0.00000
    265       9.6355      0.00000
    266       9.7097      0.00000
 spin component 1
 k-point     1 :       0.2500    0.2500    0.2500
  band No.  band energies     occupation
    255       4.4754      1.00000
    256       4.6194      1.00000
    257       5.3498      1.00000
    258       5.7429      1.00000
    259       5.7952      1.00000
    260       6.1715      1.00000
    261       9.2509      0.00000
    262       9.3921      0.00000
    263       9.4693      0.00000
    264       9.5456      0.00000
    265       9.6034      0.00000
    266       9.6986      0.00000
```

| Pattern | Separation, forward (eV) | Reversed (eV) | Their mean (eV) | Less that at rest (meV) | Valence edge's shift (meV) | Conduction edge's shift (meV) |
| --- | --- | --- | --- | --- | --- | --- |
| 2 | 3.1558 | 2.6555 | 2.9056 | −392.0 | +344.0 | −48.1 |
| 3 | 3.0259 | 3.3382 | 3.1821 | −115.6 | +144.1 | +28.5 |

The mean shift of the gap is −253.8 meV, with a standard error of 138.2 meV over the 2 patterns.

#### Main supercell at 600 K

Pattern 1, forward: 12 cycles, energy −980.4961 eV, root mean square force 1.113 eV/Å.

```
 spin component 1
 k-point     2 :      -0.5000   -0.5000   -0.5000
  band No.  band energies     occupation
    255       4.5189      1.00000
    256       4.6227      1.00000
    257       5.2222      1.00000
    258       6.1001      1.00000
    259       6.1213      1.00000
    260       6.4455      1.00000
    261       8.8123      0.00000
    262       8.8519      0.00000
    263       9.0242      0.00000
    264       9.1879      0.00000
    265       9.2441      0.00000
    266       9.4090      0.00000
 spin component 1
 k-point     1 :       0.2500    0.2500    0.2500
  band No.  band energies     occupation
    255       4.5113      1.00000
    256       4.6327      1.00000
    257       5.2223      1.00000
    258       6.1003      1.00000
    259       6.1213      1.00000
    260       6.4452      1.00000
    261       8.8117      0.00000
    262       8.8464      0.00000
    263       9.0325      0.00000
    264       9.1846      0.00000
    265       9.2747      0.00000
    266       9.3848      0.00000
```

Pattern 1, reversed: 12 cycles, energy −980.1218 eV, root mean square force 1.158 eV/Å.

```
 spin component 1
 k-point     2 :      -0.5000   -0.5000   -0.5000
  band No.  band energies     occupation
    255       4.6750      1.00000
    256       4.9473      1.00000
    257       5.3062      1.00000
    258       5.3524      1.00000
    259       5.5530      1.00000
    260       6.2114      1.00000
    261       9.3274      0.00000
    262       9.5022      0.00000
    263       9.5361      0.00000
    264       9.6156      0.00000
    265       9.6870      0.00000
    266       9.7751      0.00000
 spin component 1
 k-point     1 :       0.2500    0.2500    0.2500
  band No.  band energies     occupation
    255       4.6689      1.00000
    256       4.9551      1.00000
    257       5.3068      1.00000
    258       5.3525      1.00000
    259       5.5530      1.00000
    260       6.2114      1.00000
    261       9.3353      0.00000
    262       9.4964      0.00000
    263       9.5388      0.00000
    264       9.6331      0.00000
    265       9.6811      0.00000
    266       9.7670      0.00000
```

Pattern 2, forward: 12 cycles, energy −980.2480 eV, root mean square force 1.202 eV/Å.

```
 spin component 1
 k-point     2 :      -0.5000   -0.5000   -0.5000
  band No.  band energies     occupation
    255       4.5777      1.00000
    256       4.6439      1.00000
    257       5.1835      1.00000
    258       5.5738      1.00000
    259       6.1042      1.00000
    260       6.3755      1.00000
    261       9.1650      0.00000
    262       9.2884      0.00000
    263       9.3840      0.00000
    264       9.4310      0.00000
    265       9.5500      0.00000
    266       9.6183      0.00000
 spin component 1
 k-point     1 :       0.2500    0.2500    0.2500
  band No.  band energies     occupation
    255       4.5789      1.00000
    256       4.6644      1.00000
    257       5.1837      1.00000
    258       5.5735      1.00000
    259       6.1039      1.00000
    260       6.3758      1.00000
    261       9.1707      0.00000
    262       9.2931      0.00000
    263       9.3744      0.00000
    264       9.4443      0.00000
    265       9.5354      0.00000
    266       9.6354      0.00000
```

Pattern 2, reversed: 12 cycles, energy −980.3845 eV, root mean square force 1.103 eV/Å.

```
 spin component 1
 k-point     2 :      -0.5000   -0.5000   -0.5000
  band No.  band energies     occupation
    255       4.5016      1.00000
    256       4.7569      1.00000
    257       5.3496      1.00000
    258       5.6299      1.00000
    259       5.9449      1.00000
    260       6.9729      1.00000
    261       8.7846      0.00000
    262       8.8871      0.00000
    263       9.1595      0.00000
    264       9.2458      0.00000
    265       9.3485      0.00000
    266       9.3972      0.00000
 spin component 1
 k-point     1 :       0.2500    0.2500    0.2500
  band No.  band energies     occupation
    255       4.5376      1.00000
    256       4.7669      1.00000
    257       5.3489      1.00000
    258       5.6298      1.00000
    259       5.9452      1.00000
    260       6.9731      1.00000
    261       8.7826      0.00000
    262       8.8887      0.00000
    263       9.1460      0.00000
    264       9.2502      0.00000
    265       9.3666      0.00000
    266       9.4445      0.00000
```

Pattern 3, forward: 12 cycles, energy −980.2530 eV, root mean square force 1.204 eV/Å.

```
 spin component 1
 k-point     2 :      -0.5000   -0.5000   -0.5000
  band No.  band energies     occupation
    255       4.6707      1.00000
    256       4.8599      1.00000
    257       5.3916      1.00000
    258       5.7245      1.00000
    259       5.9315      1.00000
    260       6.1408      1.00000
    261       8.8870      0.00000
    262       9.0728      0.00000
    263       9.1563      0.00000
    264       9.3072      0.00000
    265       9.4269      0.00000
    266       9.5001      0.00000
 spin component 1
 k-point     1 :       0.2500    0.2500    0.2500
  band No.  band energies     occupation
    255       4.6577      1.00000
    256       4.8781      1.00000
    257       5.3916      1.00000
    258       5.7239      1.00000
    259       5.9319      1.00000
    260       6.1407      1.00000
    261       8.8788      0.00000
    262       9.0678      0.00000
    263       9.1609      0.00000
    264       9.3078      0.00000
    265       9.4275      0.00000
    266       9.4987      0.00000
```

Pattern 3, reversed: 12 cycles, energy −980.3059 eV, root mean square force 1.123 eV/Å.

```
 spin component 1
 k-point     2 :      -0.5000   -0.5000   -0.5000
  band No.  band energies     occupation
    255       4.6122      1.00000
    256       4.7287      1.00000
    257       5.2485      1.00000
    258       5.7302      1.00000
    259       5.8291      1.00000
    260       6.2883      1.00000
    261       9.3332      0.00000
    262       9.4060      0.00000
    263       9.5166      0.00000
    264       9.6082      0.00000
    265       9.6867      0.00000
    266       9.7322      0.00000
 spin component 1
 k-point     1 :       0.2500    0.2500    0.2500
  band No.  band energies     occupation
    255       4.6033      1.00000
    256       4.7433      1.00000
    257       5.2495      1.00000
    258       5.7301      1.00000
    259       5.8289      1.00000
    260       6.2885      1.00000
    261       9.3323      0.00000
    262       9.4107      0.00000
    263       9.5112      0.00000
    264       9.6120      0.00000
    265       9.6811      0.00000
    266       9.7617      0.00000
```

| Pattern | Separation, forward (eV) | Reversed (eV) | Their mean (eV) | Less that at rest (meV) | Valence edge's shift (meV) | Conduction edge's shift (meV) |
| --- | --- | --- | --- | --- | --- | --- |
| 1 | 2.5456 | 3.5336 | 3.0396 | −258.0 | +253.2 | −4.8 |
| 2 | 2.9920 | 2.3768 | 2.6844 | −613.2 | +519.8 | −93.5 |
| 3 | 2.9372 | 3.3128 | 3.1250 | −172.7 | +217.8 | +45.1 |

The mean shift of the gap is −348.0 meV, with a standard error of 134.9 meV over the 3 patterns.

Pattern 1 at 300 K isn't used, since a run didn't finish.

### The small supercell, of 40 atoms

At rest its 259 electrons fill 130 and 129 bands in the two spins. VASP's settings, its cycles and its levels round the gap were:

```
ENCUT = 500
EDIFF = 1.2e-05
NBANDS = 175
ISMEAR = 0
SIGMA = 0.02
ISPIN = 2
NUPDOWN = 1
LDAU = True
LDAUL = -1 -1 -1 3
LDAUU = 0.0 0.0 0.0 4.3
METAGGA = R2SCAN
LUSE_VDW = True
BPARAM = 11.95
CPARAM = 0.0093
ISYM = -1
```

```
       N       E                     dE             d eps       ncg     rms          rms(c)
DAV:   1    -0.494036665752E+03   -0.49404E+03   -0.19410E-04  3210   0.708E-02    0.621E-03
DAV:   2    -0.494036666915E+03   -0.11637E-05   -0.92659E-06  2250   0.178E-02    0.588E-03
DAV:   3    -0.494036667303E+03   -0.38777E-06   -0.20239E-06  2160   0.125E-02    0.577E-03
DAV:   4    -0.494036668422E+03   -0.11190E-05   -0.11716E-06  2115   0.989E-03    0.463E-03
DAV:   5    -0.494036670030E+03   -0.16082E-05   -0.10125E-06  1935   0.986E-03    0.354E-03
DAV:   6    -0.494036670676E+03   -0.64573E-06   -0.88875E-07  1890   0.848E-03    0.356E-03
DAV:   7    -0.494036671181E+03   -0.50476E-06   -0.76402E-07  1890   0.706E-03    0.357E-03
DAV:   8    -0.494036671376E+03   -0.19560E-06   -0.57006E-07  1740   0.642E-03    0.366E-03
DAV:   9    -0.494036671389E+03   -0.12496E-07   -0.41691E-07  1665   0.556E-03    0.375E-03
DAV:  10    -0.494036672389E+03   -0.10005E-05   -0.32606E-07  1575   0.544E-03    0.351E-03
DAV:  11    -0.494036674914E+03   -0.25241E-05   -0.48552E-07  1350   0.682E-03    0.301E-03
DAV:  12    -0.494036675610E+03   -0.69598E-06   -0.18320E-06  1515   0.560E-03
   1 F= -.49403668E+03 E0= -.49403668E+03  d E =-.325308E-11  mag=     1.0000
```

```
 spin component 1
 k-point     2 :      -0.5000    0.0000    0.0000
  band No.  band energies     occupation
    125       4.0362      1.00000
    126       4.1120      1.00000
    127       4.2155      1.00000
    128       4.2263      1.00000
    129       5.6779      1.00000
    130       5.8324      1.00000
    131       9.1320      0.00000
    132       9.3790      0.00000
    133       9.5187      0.00000
    134       9.8008      0.00000
    135       9.9356      0.00000
    136       9.9787      0.00000
 spin component 1
 k-point     3 :      -0.5000   -0.3333    0.3333
  band No.  band energies     occupation
    125       4.0264      1.00000
    126       4.1411      1.00000
    127       4.2442      1.00000
    128       4.3328      1.00000
    129       5.6813      1.00000
    130       5.8307      1.00000
    131       9.1214      0.00000
    132       9.3242      0.00000
    133       9.5275      0.00000
    134       9.7918      0.00000
    135       9.9333      0.00000
    136      10.0171      0.00000
```

In the supercell's zone the valence edge lies at (−0.5, 0, 0) in spin 1, and the conduction edge at (−0.5, −0.333, 0.333) in spin 1 (the other spin's is within 10 meV). The gap at rest is 9.1214 − 5.8324 = 3.2890 eV, the energy is −494.0367 eV, and the root mean square force 0.055 eV/Å.

Vibrations mix levels that are closer than a phonon's energy, which here reaches 106 meV. So each edge is followed as the mean of a group of levels, cut off at the widest spacing that starts within 100 meV of the edge and ends beyond 35 meV. That is one level for the valence edge, at 5.8324 eV, and one level for the conduction edge, at 9.1214 eV. Their separation at rest is 3.2890 eV, and its change is taken as the gap's shift.

#### Small supercell at 300 K

Pattern 1, forward: 12 cycles, energy −491.6616 eV, root mean square force 0.971 eV/Å.

```
 spin component 1
 k-point     2 :      -0.5000    0.0000    0.0000
  band No.  band energies     occupation
    125       4.1333      1.00000
    126       4.2534      1.00000
    127       4.3892      1.00000
    128       4.4117      1.00000
    129       5.4006      1.00000
    130       5.9824      1.00000
    131       9.1554      0.00000
    132       9.4317      0.00000
    133       9.4881      0.00000
    134       9.7235      0.00000
    135       9.8839      0.00000
    136      10.0312      0.00000
 spin component 1
 k-point     3 :      -0.5000   -0.3333    0.3333
  band No.  band energies     occupation
    125       4.1560      1.00000
    126       4.2083      1.00000
    127       4.3941      1.00000
    128       4.4442      1.00000
    129       5.4034      1.00000
    130       5.9835      1.00000
    131       9.1341      0.00000
    132       9.3565      0.00000
    133       9.5187      0.00000
    134       9.7231      0.00000
    135       9.8765      0.00000
    136      10.0751      0.00000
```

Pattern 1, reversed: 12 cycles, energy −491.6760 eV, root mean square force 0.952 eV/Å.

```
 spin component 1
 k-point     2 :      -0.5000    0.0000    0.0000
  band No.  band energies     occupation
    125       4.2165      1.00000
    126       4.2799      1.00000
    127       4.4198      1.00000
    128       4.6426      1.00000
    129       5.3452      1.00000
    130       6.4917      1.00000
    131       9.1073      0.00000
    132       9.3063      0.00000
    133       9.6149      0.00000
    134       9.6835      0.00000
    135       9.7446      0.00000
    136       9.8993      0.00000
 spin component 1
 k-point     3 :      -0.5000   -0.3333    0.3333
  band No.  band energies     occupation
    125       4.2055      1.00000
    126       4.3110      1.00000
    127       4.5059      1.00000
    128       4.6525      1.00000
    129       5.3463      1.00000
    130       6.4852      1.00000
    131       9.1027      0.00000
    132       9.2712      0.00000
    133       9.5799      0.00000
    134       9.7206      0.00000
    135       9.7740      0.00000
    136       9.9100      0.00000
```

Pattern 2, forward: 12 cycles, energy −491.7653 eV, root mean square force 0.953 eV/Å.

```
 spin component 1
 k-point     2 :      -0.5000    0.0000    0.0000
  band No.  band energies     occupation
    125       4.1336      1.00000
    126       4.1928      1.00000
    127       4.2432      1.00000
    128       4.5120      1.00000
    129       5.3573      1.00000
    130       6.1121      1.00000
    131       9.2077      0.00000
    132       9.5015      0.00000
    133       9.6182      0.00000
    134       9.7328      0.00000
    135       9.9743      0.00000
    136      10.0220      0.00000
 spin component 1
 k-point     3 :      -0.5000   -0.3333    0.3333
  band No.  band energies     occupation
    125       4.1226      1.00000
    126       4.1870      1.00000
    127       4.3469      1.00000
    128       4.5051      1.00000
    129       5.3576      1.00000
    130       6.1040      1.00000
    131       9.2144      0.00000
    132       9.4301      0.00000
    133       9.6151      0.00000
    134       9.7642      0.00000
    135       9.9164      0.00000
    136      10.0372      0.00000
```

Pattern 2, reversed: 12 cycles, energy −491.7263 eV, root mean square force 0.892 eV/Å.

```
 spin component 1
 k-point     2 :      -0.5000    0.0000    0.0000
  band No.  band energies     occupation
    125       4.3361      1.00000
    126       4.4157      1.00000
    127       4.5201      1.00000
    128       4.6308      1.00000
    129       5.6119      1.00000
    130       6.0100      1.00000
    131       9.0762      0.00000
    132       9.3199      0.00000
    133       9.3805      0.00000
    134       9.7756      0.00000
    135       9.8620      0.00000
    136       9.9185      0.00000
 spin component 1
 k-point     3 :      -0.5000   -0.3333    0.3333
  band No.  band energies     occupation
    125       4.2950      1.00000
    126       4.4488      1.00000
    127       4.5296      1.00000
    128       4.6635      1.00000
    129       5.6129      1.00000
    130       6.0127      1.00000
    131       9.0519      0.00000
    132       9.2777      0.00000
    133       9.3871      0.00000
    134       9.7671      0.00000
    135       9.8521      0.00000
    136       9.9793      0.00000
```

| Pattern | Separation, forward (eV) | Reversed (eV) | Their mean (eV) | Less that at rest (meV) | Valence edge's shift (meV) | Conduction edge's shift (meV) |
| --- | --- | --- | --- | --- | --- | --- |
| 1 | 3.1517 | 2.6110 | 2.8814 | −407.6 | +404.7 | −3.0 |
| 2 | 3.1023 | 3.0419 | 3.0721 | −216.9 | +228.7 | +11.8 |

The mean shift of the gap is −312.3 meV, with a standard error of 95.4 meV over the 2 patterns.

### Wider groups of levels

Displacements also make the edge's levels repel those a little further out. That narrows the gap in the real crystal too, but a supercell holds only a few of those levels, and one that happens to lie close can push far too hard. In a flat band the outermost level is also just that of the site which the displacements favour most. The mean of a wider group, cut off at the widest spacing between 0.15 and 0.35 eV from the edge, has none of these effects among its own levels, real or not, though it keeps those with deeper ones, and may take in other bands that move differently. Its difference from the edge's own shift is counted as an error. In the main supercell the wide groups have 4 and 4 of the valence and conduction levels, whose means lie 3.4656 eV apart at rest. In the small supercell the wide groups have 2 and 2 of the valence and conduction levels, whose means lie 3.4676 eV apart at rest.

| Supercell | T (K) | Pattern | Separation, forward (eV) | Reversed (eV) | Their mean less that at rest (meV) |
| --- | --- | --- | --- | --- | --- |
| Main | 0 | 1 | 3.0546 | 3.8302 | −23.1 |
| Main | 0 | 2 | 3.5789 | 3.2378 | −57.2 |
| Main | 0 | 3 | 3.3228 | 3.5702 | −19.1 |
| Main | 300 | 2 | 3.5672 | 3.1757 | −94.1 |
| Main | 300 | 3 | 3.3384 | 3.6498 | +28.5 |
| Main | 600 | 1 | 2.9965 | 3.8951 | −19.7 |
| Main | 600 | 2 | 3.5114 | 3.0426 | −188.6 |
| Main | 600 | 3 | 3.3067 | 3.6925 | +34.1 |
| Small | 300 | 1 | 3.5538 | 3.2685 | −56.5 |
| Small | 300 | 2 | 3.5876 | 3.3538 | +3.1 |

### The amplitudes against DFT's forces

The displaced supercells also test the amplitudes. DFT's forces F do the work W = −F·u against the displacements u, which for harmonic motion is twice the energy E above rest. So 2E − W/2 is the quadratic part of DFT's energy, which should equal the potential's harmonic energy, and W/2 − E is the quartic part.

| T (K) | Pattern | Potential's harmonic energy (eV) | E, mean of the pair (eV) | W, mean of the pair (eV) | Quadratic part (eV) | Quartic part (eV) |
| --- | --- | --- | --- | --- | --- | --- |
| 0 | 1 | 2.967 | 3.309 | 6.625 | 3.305 | 0.004 |
| 0 | 2 | 2.967 | 3.342 | 6.698 | 3.335 | 0.007 |
| 0 | 3 | 2.967 | 3.300 | 6.660 | 3.270 | 0.030 |
| 300 | 2 | 4.146 | 4.706 | 9.470 | 4.677 | 0.029 |
| 300 | 3 | 4.146 | 4.688 | 9.526 | 4.613 | 0.075 |
| 600 | 1 | 6.722 | 7.727 | 15.606 | 7.651 | 0.076 |
| 600 | 2 | 6.722 | 7.719 | 15.666 | 7.606 | 0.114 |
| 600 | 3 | 6.722 | 7.756 | 16.038 | 7.493 | 0.263 |

The mean work over twice the potential's mean harmonic energy is r = 1.122 at 0 K, r = 1.145 at 300 K and r = 1.173 at 600 K. A ratio above 1, from either part, means that DFT's own amplitudes would be smaller. Their squares, and with them the shift, go as 1/√r at 0 K and nearer to 1/r when warm.

### Polar waves longer than the supercell

A periodic supercell holds no wave longer than itself, and so misses the long-range field of those longitudinal optical phonons, which binds a free electron and a free hole. That part is added by Fröhlich's model, to lowest order, over a sphere of wave vectors with the volume of the supercell's zone. Its radius is q = (6π²/957)^(1/3) = 0.3955 Å⁻¹. A phonon of energy ħω and strength s moves an edge of mass m into the gap by s (e²k/π) [(n + 1) arctan(q/k) + (n/2) ln|(q − k)/(q + k)|], where k = √(2mω/ħ), n is its Bose occupation and e² = 14.400 eV Å. The second term, for absorption, works against the first, so this part need not grow on warming. Its singularity at q = k is rounded off over a tenth of k.

The phonons and strengths are the poles of the inverse of the direction-averaged permittivity, from this structure's Born charges, modes at Γ and electronic permittivity, ε∞ = 3.404. Those three are taken from the calculation of the permittivity and Born charges, by perturbation theory and finite displacements. The strengths add up to 0.2173, which is 1/ε∞ less the inverse of the static permittivity. The bands' curvatures are second differences of VASP's r²SCAN levels in the relaxed structure, at each edge and 0.05 Å⁻¹ to either side of it:

| Inverse mass (1/mₑ) | Along x | Along y | Along z |
| --- | --- | --- | --- |
| Holes | 0.000 | 0.000 | 0.000 |
| Electrons | 0.021 | −0.031 | 0.147 |

The masses are the inverses of these, and are capped at 50 electron masses. An inverse mass under 0.1 means that the level moves by under 1 meV over that step, or the wrong way, so it shows little more than that the band is flat there. The formula is averaged over 400 directions d, along each of which the inverse mass is the sum of d²/m over x, y and z. Those masses are from a run without a U that started from parallel spins, and the permittivity has its own calculation's spin order and U, so they need not be of the supercell's electronic state.

| Phonon (meV) | Strength s | Hole at 0 K (meV) | Electron at 0 K (meV) | Hole at 300 K (meV) | Electron at 300 K (meV) | Hole at 600 K (meV) | Electron at 600 K (meV) |
| --- | --- | --- | --- | --- | --- | --- | --- |
| 9.66 | 0.0004 | 0.6 | 0.5 | −0.2 | 0.7 | −1.1 | 0.9 |
| 11.38 | 0.0008 | 1.2 | 0.9 | −0.7 | 1.0 | −3.0 | 1.1 |
| 12.00 | 0.0005 | 0.7 | 0.6 | −0.4 | 0.6 | −1.7 | 0.6 |
| 13.88 | 0.0007 | 1.0 | 0.8 | −0.2 | 0.7 | −1.7 | 0.5 |
| 14.69 | 0.0005 | 0.7 | 0.5 | 0.0 | 0.5 | −0.9 | 0.3 |
| 15.11 | 0.0023 | 3.4 | 2.8 | 0.2 | 2.3 | −4.1 | 1.6 |
| 15.67 | 0.0018 | 2.6 | 2.2 | 0.4 | 1.7 | −2.6 | 1.2 |
| 18.04 | 0.0003 | 0.5 | 0.4 | 0.2 | 0.3 | −0.2 | 0.2 |
| 19.86 | 0.0004 | 0.6 | 0.5 | 0.3 | 0.4 | 0.0 | 0.2 |
| 21.03 | 0.0005 | 0.7 | 0.6 | 0.5 | 0.5 | 0.1 | 0.3 |
| 21.51 | 0.0033 | 5.2 | 4.4 | 3.4 | 3.5 | 0.7 | 2.1 |
| 22.30 | 0.0006 | 0.9 | 0.8 | 0.6 | 0.6 | 0.2 | 0.4 |
| 23.08 | 0.0055 | 8.6 | 7.3 | 6.2 | 5.8 | 2.4 | 3.6 |
| 24.16 | 0.0002 | 0.3 | 0.3 | 0.2 | 0.2 | 0.1 | 0.1 |
| 25.60 | 0.0017 | 2.7 | 2.3 | 2.1 | 1.9 | 1.2 | 1.2 |
| 27.36 | 0.0001 | 0.2 | 0.2 | 0.2 | 0.2 | 0.1 | 0.1 |
| 27.94 | 0.0007 | 1.1 | 1.0 | 0.9 | 0.8 | 0.6 | 0.5 |
| 28.17 | 0.0004 | 0.6 | 0.5 | 0.5 | 0.5 | 0.4 | 0.3 |
| 29.33 | 0.0005 | 0.9 | 0.7 | 0.7 | 0.6 | 0.5 | 0.4 |
| 29.92 | 0.0008 | 1.4 | 1.2 | 1.2 | 1.0 | 0.9 | 0.7 |
| 30.22 | 0.0005 | 0.8 | 0.7 | 0.7 | 0.6 | 0.5 | 0.4 |
| 31.14 | 0.0011 | 1.8 | 1.6 | 1.6 | 1.4 | 1.2 | 0.9 |
| 31.67 | 0.0010 | 1.7 | 1.4 | 1.5 | 1.2 | 1.1 | 0.8 |
| 31.84 | 0.0004 | 0.7 | 0.6 | 0.6 | 0.5 | 0.5 | 0.4 |
| 33.51 | 0.0004 | 0.7 | 0.6 | 0.6 | 0.5 | 0.5 | 0.4 |
| 33.79 | 0.0001 | 0.2 | 0.2 | 0.2 | 0.1 | 0.1 | 0.1 |
| 34.27 | 0.0005 | 0.8 | 0.7 | 0.7 | 0.6 | 0.6 | 0.4 |
| 34.80 | 0.0036 | 6.0 | 5.2 | 5.5 | 4.5 | 4.5 | 3.2 |
| 35.44 | 0.0008 | 1.3 | 1.2 | 1.2 | 1.0 | 1.0 | 0.7 |
| 35.99 | 0.0003 | 0.5 | 0.4 | 0.5 | 0.4 | 0.4 | 0.3 |
| 36.74 | 0.0014 | 2.3 | 2.0 | 2.1 | 1.8 | 1.8 | 1.3 |
| 37.03 | 0.0007 | 1.2 | 1.0 | 1.1 | 0.9 | 0.9 | 0.7 |
| 37.31 | 0.0005 | 0.8 | 0.7 | 0.8 | 0.6 | 0.6 | 0.5 |
| 37.99 | 0.0002 | 0.4 | 0.3 | 0.4 | 0.3 | 0.3 | 0.2 |
| 38.42 | 0.0005 | 0.8 | 0.7 | 0.8 | 0.6 | 0.7 | 0.5 |
| 39.48 | 0.0001 | 0.2 | 0.2 | 0.2 | 0.2 | 0.2 | 0.1 |
| 40.52 | 0.0002 | 0.3 | 0.3 | 0.3 | 0.2 | 0.3 | 0.2 |
| 41.49 | 0.0004 | 0.6 | 0.5 | 0.6 | 0.5 | 0.5 | 0.4 |
| 43.46 | 0.0003 | 0.5 | 0.4 | 0.5 | 0.4 | 0.4 | 0.3 |
| 43.68 | 0.0001 | 0.2 | 0.2 | 0.2 | 0.2 | 0.2 | 0.2 |
| 45.01 | 0.0002 | 0.4 | 0.3 | 0.4 | 0.3 | 0.3 | 0.2 |
| 45.88 | 0.0004 | 0.7 | 0.7 | 0.7 | 0.6 | 0.7 | 0.5 |
| 46.00 | 0.0002 | 0.4 | 0.3 | 0.4 | 0.3 | 0.3 | 0.2 |
| 49.25 | 0.0005 | 0.9 | 0.8 | 0.9 | 0.7 | 0.8 | 0.6 |
| 49.55 | 0.0009 | 1.5 | 1.4 | 1.5 | 1.3 | 1.4 | 1.0 |
| 49.92 | 0.0024 | 4.0 | 3.6 | 3.9 | 3.4 | 3.6 | 2.7 |
| 50.38 | 0.0030 | 5.1 | 4.6 | 5.0 | 4.3 | 4.6 | 3.4 |
| 50.85 | 0.0002 | 0.3 | 0.3 | 0.3 | 0.3 | 0.3 | 0.2 |
| 54.09 | 0.0001 | 0.2 | 0.2 | 0.2 | 0.2 | 0.2 | 0.1 |
| 56.58 | 0.0002 | 0.3 | 0.3 | 0.3 | 0.3 | 0.3 | 0.2 |
| 58.05 | 0.0104 | 17.8 | 16.1 | 17.5 | 15.3 | 16.7 | 12.9 |
| 58.60 | 0.0008 | 1.3 | 1.2 | 1.3 | 1.2 | 1.3 | 1.0 |
| 58.94 | 0.0028 | 4.8 | 4.4 | 4.7 | 4.2 | 4.5 | 3.5 |
| 61.10 | 0.0009 | 1.6 | 1.5 | 1.6 | 1.4 | 1.5 | 1.2 |
| 61.47 | 0.0011 | 1.9 | 1.7 | 1.9 | 1.7 | 1.8 | 1.4 |
| 62.96 | 0.0038 | 6.4 | 5.9 | 6.4 | 5.6 | 6.1 | 4.9 |
| 64.31 | 0.0173 | 29.7 | 27.1 | 29.4 | 26.1 | 28.3 | 22.6 |
| 64.66 | 0.0022 | 3.8 | 3.5 | 3.8 | 3.4 | 3.7 | 2.9 |
| 65.08 | 0.0037 | 6.3 | 5.7 | 6.2 | 5.5 | 6.0 | 4.8 |
| 65.71 | 0.0005 | 0.9 | 0.9 | 0.9 | 0.8 | 0.9 | 0.7 |
| 66.47 | 0.0017 | 2.8 | 2.6 | 2.8 | 2.5 | 2.7 | 2.2 |
| 69.20 | 0.0055 | 9.5 | 8.7 | 9.4 | 8.5 | 9.2 | 7.5 |
| 70.92 | 0.0150 | 25.8 | 23.7 | 25.6 | 23.1 | 24.9 | 20.5 |
| 71.83 | 0.0006 | 1.1 | 1.0 | 1.0 | 0.9 | 1.0 | 0.8 |
| 72.58 | 0.0029 | 5.0 | 4.6 | 4.9 | 4.5 | 4.8 | 4.0 |
| 73.74 | 0.0007 | 1.2 | 1.1 | 1.2 | 1.1 | 1.2 | 1.0 |
| 75.47 | 0.0002 | 0.3 | 0.3 | 0.3 | 0.3 | 0.3 | 0.3 |
| 76.53 | 0.0020 | 3.5 | 3.3 | 3.5 | 3.2 | 3.4 | 2.9 |
| 78.71 | 0.0003 | 0.4 | 0.4 | 0.4 | 0.4 | 0.4 | 0.4 |
| 86.55 | 0.0006 | 1.1 | 1.0 | 1.1 | 1.0 | 1.1 | 0.9 |
| 88.08 | 0.0002 | 0.3 | 0.3 | 0.3 | 0.3 | 0.3 | 0.3 |
| 89.47 | 0.0002 | 0.3 | 0.3 | 0.3 | 0.3 | 0.3 | 0.2 |
| 90.26 | 0.0005 | 0.8 | 0.8 | 0.8 | 0.8 | 0.8 | 0.7 |
| 91.59 | 0.0021 | 3.7 | 3.4 | 3.6 | 3.4 | 3.6 | 3.2 |
| 92.10 | 0.0002 | 0.4 | 0.4 | 0.4 | 0.4 | 0.4 | 0.3 |
| 92.71 | 0.0017 | 2.9 | 2.7 | 2.9 | 2.7 | 2.8 | 2.5 |
| 93.52 | 0.0005 | 0.9 | 0.8 | 0.9 | 0.8 | 0.9 | 0.8 |
| 93.72 | 0.0006 | 1.0 | 0.9 | 1.0 | 0.9 | 1.0 | 0.9 |
| 95.87 | 0.0005 | 0.9 | 0.8 | 0.9 | 0.8 | 0.9 | 0.8 |
| 96.46 | 0.0047 | 8.2 | 7.7 | 8.2 | 7.6 | 8.1 | 7.2 |
| 97.25 | 0.0002 | 0.3 | 0.3 | 0.3 | 0.3 | 0.3 | 0.3 |
| 98.59 | 0.0006 | 1.0 | 0.9 | 1.0 | 0.9 | 1.0 | 0.9 |
| 99.99 | 0.0016 | 2.7 | 2.5 | 2.7 | 2.5 | 2.7 | 2.4 |
| 101.92 | 0.0001 | 0.2 | 0.2 | 0.2 | 0.2 | 0.2 | 0.2 |
| 102.59 | 0.0003 | 0.6 | 0.6 | 0.6 | 0.6 | 0.6 | 0.5 |
| 104.54 | 0.0035 | 6.1 | 5.8 | 6.1 | 5.7 | 6.1 | 5.5 |
| 106.90 | 0.0256 | 44.8 | 42.1 | 44.7 | 41.9 | 44.4 | 40.5 |
| 108.85 | 0.0048 | 8.4 | 7.9 | 8.4 | 7.9 | 8.4 | 7.7 |
| 111.86 | 0.0529 | 92.7 | 87.4 | 92.7 | 87.1 | 92.1 | 84.6 |
| Sum | 0.2173 | 371.1 | 340.3 | 350.0 | 327.6 | 315.2 | 293.7 |

Both edges move into the gap, so its shift is minus their sum. A band isn't parabolic over the whole sphere, so the sum is repeated with every mass halved and doubled, and the larger change is its error bar.

| T (K) | Shift of the gap (meV) | With the masses halved | Doubled | Error bar |
| --- | --- | --- | --- | --- |
| 0 | −711.4 | −663.0 | −743.8 | 48.5 |
| 300 | −677.6 | −640.5 | −717.5 | 39.9 |
| 600 | −608.9 | −580.0 | −669.2 | 60.2 |

Fröhlich's coupling constant, the sum of s e²k/2ħω averaged over directions, is 22.37 for holes and 14.60 for electrons with these masses. Thermally averaged masses and one effective phonon would give other constants.

### Thermal expansion

The supercells keep the static lattice. In the calculation of compression and biaxial strain, VASP's relaxations under pressure changed this polymorph's gap by dE/d ln V = 2.66 eV. The calculation of thermal expansion and heat capacity works to first order in the phonons' Grüneisen tensors, in the structure search's learned potential, which isn't PET-MAD. It gave the volume's expansion coefficient, in 10⁻⁶/K, as 4.5 at 100 K, 10.7 at 200 K, 14.6 at 300 K, 16.7 at 400 K and 18.8 at 600 K. That is joined by straight lines from zero at 0 K and integrated. This leaves out the expansion by zero-point motion, and takes the cell to swell in the shape in which it shrinks under pressure.

| T (K) | ΔV/V | Shift of the gap (meV) |
| --- | --- | --- |
| 300 | 0.00225 | 2.66 eV × 0.00225 = +6.0 |
| 600 | 0.00737 | 2.66 eV × 0.00737 = +19.6 |

### Error bars and the sum

The sampling error is the standard error over the patterns. The error from the choice of levels is the difference from the wide groups' mean shifts, of −33.1 meV at 0 K, −32.8 meV at 300 K and −58.1 meV at 600 K. The error from the size is the difference between the two supercells' wide groups at 300 K, |−32.8 − (−26.7)| = 6.1 meV, or that difference's standard error of 68.2 meV if it is more. It includes the smaller supercell's sampling noise and its coarser sum over the electrons' wave vectors, and tests no direction in which the two are equally long. At another temperature it is multiplied by the ratio of the wide groups' shifts, capped at 2. The error from the amplitudes is the shift times |1/√r − 1| at 0 K, and times |1/r − 1| above.

| T (K) | Sampling (meV) | Choice of levels (meV) | Supercell's size, by the wider groups (meV) | Amplitudes (meV) | In quadrature (meV) | DFT's restoring work over the harmonic one |
| --- | --- | --- | --- | --- | --- | --- |
| 0 | 47.6 | 159.5 | 68.8 | 10.8 | 180.4 | 1.12 |
| 300 | 138.2 | 221.0 | 68.2 | 32.2 | 271.4 | 1.15 |
| 600 | 134.9 | 289.9 | 120.6 | 51.3 | 345.6 | 1.17 |

The parts add up as follows, and their bars in quadrature.

| T (K) | In the supercell (meV) | By longer polar waves (meV) | By expansion (meV) | In all (meV) |
| --- | --- | --- | --- | --- |
| 0 | −193 ± 180 | −711 ± 48 | 0 | −904 ± 187 |
| 300 | −254 ± 271 | −678 ± 40 | +6 | −926 ± 274 |
| 600 | −348 ± 346 | −609 ± 60 | +20 | −937 ± 351 |

Between 300 and 600 K the slope is (−937 − (−926))/300 = −0.037 meV/K. The patterns' own slopes in the supercell are −0.737 and −0.190 meV/K, with a standard error of 0.274. The errors from the levels, the size and the amplitudes change between those temperatures by 0.230, 0.175 and 0.064 meV/K, and all four in quadrature give ±0.403 meV/K.

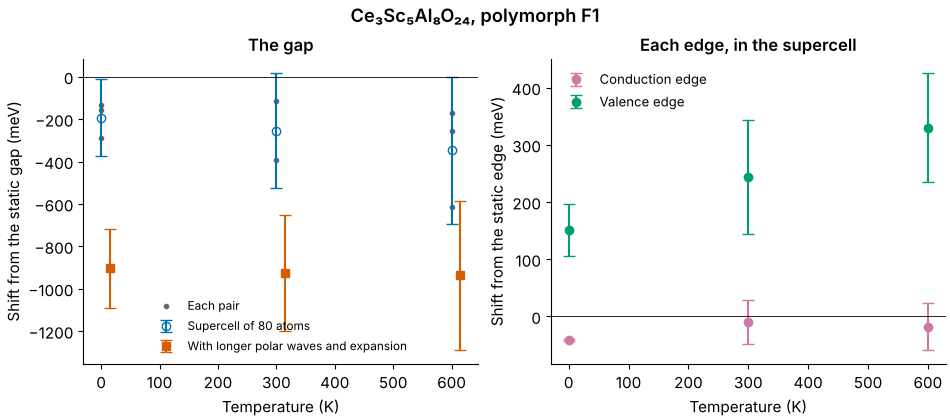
The gap's shift from its value with the atoms at rest, with its error bars (left), and each edge's shift in the main supercell, with its standard error (right). Points of one temperature are set a little apart.

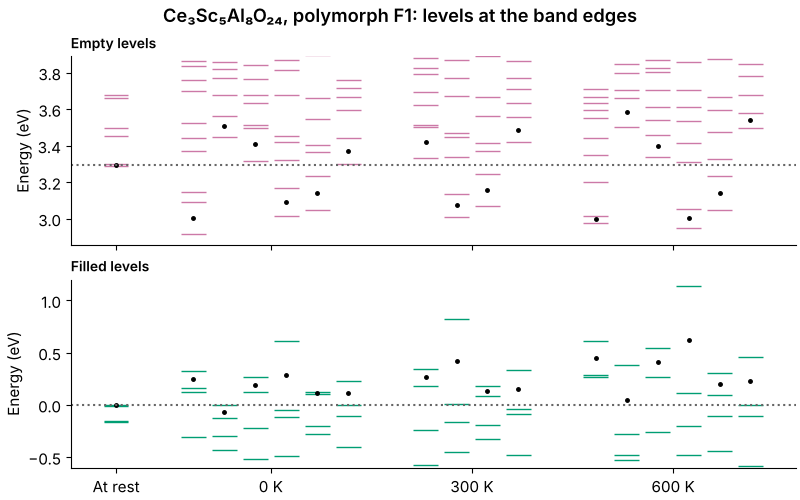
The levels at each band edge's wave vector in the main supercell, at rest and in each displaced arrangement that is used, measured from the highest filled level at rest. Black dots are the means that stand for the edges, and the dotted lines are those at rest.

### Limits

No bar covers the functional's error in the coupling, or the error of the expansion's part. Self-trapping, spin disorder and spin–orbit coupling are left out. Each edge is followed at one wave vector and in one spin, and another may pass it.

Fröhlich's coupling constant is 22.4 for holes and 14.6 for electrons, from the masses at the very edges and summed over all polar phonons (thermally averaged masses and one effective phonon, as used for mobility, give other values). The longer polar waves are taken only to lowest order, which no bar covers.

The longer polar waves' part is for a free electron and a free hole, and would be smaller for a bound pair. Its bar is from halving and doubling the masses. They come from a run without a U that started from parallel spins, so this state's own may lie outside that range.

The expansion by zero-point motion is left out.

### Wall time and hardware

Phonons by finite displacements in PET-MAD, supercells of 80 and 40 atoms: 74 s of wall time on 16 virtual x86-64 CPUs (AMD EPYC), loading included
